# Simulated properties of Mn2Zn3Cu2Ni2Cl18, polymorph F2 (part 3 of 6)

The nominal charges in Mn2Zn3Cu2Ni2Cl18 are Mn +2, Zn +2, Cu +2, Ni +2 and Cl -1. A structure search gave the polymorphs and their orderings their names. Our DFT code, like VASP, is a plane-wave DFT code. These logs supplement a report on the compound, whose other calculations supply the inputs that aren't derived here.

S469, an ordered state of polymorph F2, as relaxed in r²SCAN+rVV10 with no U, in fractional coordinates:
P1; a 6.228, b 12.157, c 15.694, α 75.9, β 84.2, γ 79.0
Mn 0.499 0.994 0.496
Mn 0.943 0.109 0.553
Mn 0.833 0.336 0.666
Mn 0.279 0.450 0.723
Zn 0.056 0.897 0.948
Zn 0.723 0.566 0.781
Zn 0.168 0.676 0.837
Zn 0.612 0.767 0.383
Zn 0.056 0.878 0.439
Zn 0.500 0.011 0.003
Cu 0.943 0.119 0.058
Cu 0.388 0.226 0.112
Cu 0.833 0.332 0.166
Cu 0.278 0.439 0.219
Ni 0.612 0.788 0.893
Ni 0.388 0.222 0.609
Ni 0.723 0.546 0.273
Ni 0.167 0.657 0.328
Cl 0.929 0.866 0.817
Cl 0.735 0.798 0.517
Cl 0.389 0.974 0.871
Cl 0.493 0.757 0.761
Cl 0.295 0.711 0.970
Cl 0.171 0.910 0.575
Cl 0.303 0.204 0.978
Cl 0.079 0.143 0.689
Cl 0.697 0.302 0.530
Cl 0.839 0.090 0.928
Cl 0.610 0.034 0.634
Cl 0.505 0.252 0.743
Cl 0.606 0.534 0.645
Cl 0.401 0.487 0.860
Cl 0.044 0.646 0.702
Cl 0.166 0.411 0.585
Cl 0.947 0.374 0.805
Cl 0.841 0.602 0.915
Cl 0.940 0.842 0.305
Cl 0.726 0.820 0.025
Cl 0.377 0.956 0.359
Cl 0.489 0.731 0.251
Cl 0.285 0.687 0.459
Cl 0.157 0.936 0.082
Cl 0.271 0.193 0.476
Cl 0.020 0.146 0.190
Cl 0.757 0.305 0.033
Cl 0.830 0.070 0.414
Cl 0.582 0.040 0.140
Cl 0.464 0.253 0.245
Cl 0.640 0.517 0.138
Cl 0.394 0.472 0.345
Cl 0.053 0.619 0.199
Cl 0.201 0.412 0.087
Cl 0.918 0.357 0.298
Cl 0.847 0.578 0.402
Mn has 6 Cl at 2.51–2.53 Å; Zn has 6 Cl at 2.38–2.57 Å; Cu has 6 Cl at 2.29–2.73 Å; Ni has 6 Cl at 2.34–2.46 Å.
By those neighbours, the Mn polyhedra share edges with one another and form chains; the Zn polyhedra share edges with one another and form chains; the Cu polyhedra share edges with one another and form chains; the Ni polyhedra share edges with one another and form isolated groups and chains. All the bonds between cations and anions together form sheets.

S1056, one ordering of polymorph F2, as relaxed in r²SCAN+rVV10 with no U, in fractional coordinates:
P1; a 10.472, b 10.830, c 12.202, α 107.6, β 106.8, γ 108.6
Mn 0.167 0.330 0.660
Mn 0.166 0.668 0.842
Mn 0.506 0.672 0.833
Mn 0.826 0.326 0.669
Zn 0.504 0.007 0.004
Zn 0.492 0.986 0.504
Zn 0.840 0.011 0.997
Zn 0.834 0.334 0.168
Zn 0.833 0.657 0.338
Zn 0.828 0.991 0.497
Cu 0.172 0.015 0.003
Cu 0.161 0.985 0.499
Cu 0.497 0.327 0.665
Cu 0.836 0.670 0.837
Ni 0.172 0.341 0.166
Ni 0.162 0.658 0.335
Ni 0.499 0.338 0.167
Ni 0.498 0.663 0.333
Cl 0.096 0.101 0.160
Cl 0.270 0.260 0.509
Cl 0.087 0.419 0.325
Cl 0.248 0.583 0.671
Cl 0.073 0.725 0.490
Cl 0.248 0.922 0.849
Cl 0.084 0.076 0.654
Cl 0.263 0.273 0.014
Cl 0.084 0.415 0.831
Cl 0.251 0.581 0.179
Cl 0.063 0.738 0.994
Cl 0.237 0.897 0.341
Cl 0.408 0.095 0.159
Cl 0.567 0.232 0.505
Cl 0.418 0.426 0.325
Cl 0.609 0.601 0.681
Cl 0.410 0.741 0.489
Cl 0.587 0.925 0.841
Cl 0.392 0.058 0.652
Cl 0.581 0.249 0.009
Cl 0.425 0.418 0.825
Cl 0.586 0.580 0.178
Cl 0.426 0.765 0.004
Cl 0.576 0.901 0.338
Cl 0.755 0.089 0.161
Cl 0.906 0.233 0.498
Cl 0.739 0.409 0.325
Cl 0.907 0.579 0.677
Cl 0.744 0.749 0.493
Cl 0.940 0.938 0.849
Cl 0.745 0.073 0.660
Cl 0.924 0.255 0.009
Cl 0.723 0.396 0.821
Cl 0.918 0.575 0.175
Cl 0.765 0.765 0.997
Cl 0.927 0.911 0.344
Mn has 6 Cl at 2.45–2.57 Å; Zn has 6 Cl at 2.36–2.58 Å; Cu has 5 or 6 Cl at 2.29–2.75 Å (uncounted ones from 2.78); Ni has 6 Cl at 2.34–2.46 Å.
By those neighbours, the Mn polyhedra share edges with one another and form isolated groups; the Zn polyhedra share edges with one another and form isolated groups; the Cu polyhedra share corners and edges with one another and form isolated groups; the Ni polyhedra share edges with one another and form isolated groups. All the bonds between cations and anions together form sheets.

A calculation below may use another cell or other axes, or relax the structure again.

## The vibrations under pressure: polymorph F2 of Mn2Zn3Cu2Ni2Cl18

### Ordering S469 (P1)

It stands for 75% of the polymorph at 300 K. Its modes are its own, so what follows isn't averaged with other orderings.

The modes are from r²SCAN+rVV10 with a Hubbard U of 3.21 eV on Cu, 2.66 eV on Mn and 4.2 eV on Ni, in our DFT code. The log of the vibrations tells of the spins and the U.

Pressure shortens bonds and usually raises their frequencies, and a mode that falls instead may point to a coming distortion. The elastic constants and the atoms' shifts under strain, from strained cells, gave the cell and the atoms for a small pressure of each sign. Each of those cells then had its force constants calculated as the relaxed one had, by displacements of 0.015 Å in r²SCAN+rVV10 with a Hubbard U of 3.21 eV on Cu, 2.66 eV on Mn and 4.2 eV on Ni, in our DFT code.

The relaxed cell was strained in each of the six ways, in both senses, with the atoms held at their fractional places. The stress in GPa, positive in tension, and the forces in eV/Å are from r²SCAN+rVV10 with a Hubbard U of 3.21 eV on Cu, 2.66 eV on Mn and 4.2 eV on Ni on a mesh of 6×3×2 k-points. Shears are engineering strains, and tensors are listed as xx, yy, zz, yz, xz and xy. Our DFT code returned:

```
strain xx +1%
stress 0.8824 0.4233 0.3998 0.0164 0.0557 -0.0324
Cl1 0.00781 -0.02617 0.04831
Cl2 -0.00355 0.02379 -0.04557
Cl3 0.01342 -0.02155 0.04608
Cl4 0.01411 -0.02963 0.04130
Cl5 -0.00698 0.02794 -0.04763
Cl6 0.00330 0.02579 -0.05147
Cl7 0.01904 -0.02465 0.04131
Cl8 0.01348 0.02585 -0.04487
Cl9 -0.01390 -0.02595 0.04520
Cl10 0.01230 -0.02412 0.04573
Cl11 0.00396 0.02697 -0.04828
Cl12 0.00440 0.02827 -0.04743
Cl13 -0.00332 -0.02595 0.05101
Cl14 -0.00411 0.02777 -0.04370
Cl15 0.00434 -0.02371 0.04530
Cl16 -0.00421 -0.02748 0.04802
Cl17 0.00355 0.03175 -0.04845
Cl18 -0.01171 0.02109 -0.04744
Cl19 0.01313 -0.02141 0.04622
Cl20 -0.00994 0.02632 -0.04370
Cl21 0.00255 -0.02661 0.04452
Cl22 0.00591 -0.01997 0.04857
Cl23 -0.01547 0.02820 -0.04166
Cl24 -0.01404 0.02524 -0.04595
Cl25 -0.00507 -0.02801 0.04784
Cl26 -0.01505 0.02169 -0.04205
Cl27 0.01515 -0.02622 0.04008
Cl28 -0.00338 -0.03179 0.04876
Cl29 -0.01918 0.02200 -0.04413
Cl30 -0.01623 0.02605 -0.03971
Cl31 0.01869 -0.02423 0.04115
Cl32 -0.00571 0.02080 -0.04728
Cl33 0.00595 -0.02924 0.04230
Cl34 0.01605 -0.02155 0.04289
Cl35 -0.01863 0.02096 -0.04170
Cl36 -0.00591 0.02932 -0.04295
Mn1 0.00017 -0.00073 0.00007
Mn2 0.00043 -0.00177 -0.00066
Mn3 0.00043 0.00194 0.00081
Mn4 -0.00053 0.00043 -0.00046
Ni1 -0.00049 0.00099 0.00103
Ni2 0.00011 0.00018 -0.00014
Ni3 -0.00087 -0.00141 -0.00068
Ni4 0.00040 0.00041 0.00030
Cu1 -0.00041 -0.00315 -0.00185
Cu2 -0.00041 -0.00038 -0.00062
Cu3 0.00074 0.00120 0.00031
Cu4 0.00064 0.00330 0.00155
Zn1 -0.00077 0.00217 0.00272
Zn2 0.00019 0.00224 0.00128
Zn3 -0.00157 -0.00341 -0.00075
Zn4 0.00126 0.00058 -0.00052
Zn5 0.00040 -0.00168 -0.00106
Zn6 -0.00047 -0.00244 -0.00199

strain xx -1%
stress -0.9395 -0.4424 -0.4166 -0.0179 -0.0390 0.0234
Cl1 -0.00470 0.02703 -0.05059
Cl2 0.00022 -0.02455 0.04759
Cl3 -0.00977 0.02281 -0.04740
Cl4 -0.01137 0.03097 -0.04306
Cl5 0.00306 -0.02955 0.05099
Cl6 -0.00678 -0.02687 0.05378
Cl7 -0.01783 0.02601 -0.04265
Cl8 -0.01810 -0.02717 0.04736
Cl9 0.01837 0.02733 -0.04818
Cl10 -0.00962 0.02586 -0.04730
Cl11 -0.00724 -0.02850 0.05039
Cl12 -0.00759 -0.02942 0.05016
Cl13 0.00646 0.02695 -0.05370
Cl14 0.00047 -0.02946 0.04617
Cl15 -0.00053 0.02467 -0.04761
Cl16 0.00761 0.02892 -0.05053
Cl17 -0.00694 -0.03364 0.05113
Cl18 0.00847 -0.02209 0.05019
Cl19 -0.00975 0.02248 -0.04885
Cl20 0.00720 -0.02769 0.04594
Cl21 0.00114 0.02837 -0.04690
Cl22 -0.00205 0.02143 -0.05124
Cl23 0.01229 -0.02939 0.04315
Cl24 0.01096 -0.02680 0.04726
Cl25 0.00834 0.02919 -0.05072
Cl26 0.01394 -0.02173 0.04395
Cl27 -0.01376 0.02629 -0.04140
Cl28 0.00678 0.03369 -0.05180
Cl29 0.01827 -0.02264 0.04569
Cl30 0.01486 -0.02666 0.04167
Cl31 -0.01685 0.02537 -0.04170
Cl32 0.00197 -0.02167 0.04904
Cl33 -0.00271 0.03081 -0.04459
Cl34 -0.01495 0.02147 -0.04405
Cl35 0.01721 -0.02220 0.04285
Cl36 0.00244 -0.03108 0.04443
Mn1 -0.00055 0.00080 0.00062
Mn2 -0.00030 0.00176 0.00155
Mn3 -0.00041 -0.00199 -0.00062
Mn4 0.00068 -0.00044 -0.00013
Ni1 0.00124 -0.00074 -0.00193
Ni2 -0.00022 -0.00009 0.00035
Ni3 0.00000 0.00109 0.00072
Ni4 -0.00068 -0.00084 0.00046
Cu1 0.00049 0.00378 0.00137
Cu2 0.00000 -0.00022 -0.00031
Cu3 0.00020 -0.00081 0.00040
Cu4 -0.00021 -0.00269 -0.00166
Zn1 0.00126 -0.00219 -0.00269
Zn2 -0.00001 -0.00217 -0.00155
Zn3 0.00168 0.00381 -0.00013
Zn4 -0.00160 -0.00094 0.00123
Zn5 -0.00051 0.00135 0.00211
Zn6 -0.00060 0.00198 0.00079

strain yy +1%
stress 0.4251 1.0424 0.4435 0.0747 0.0306 -0.0169
Cl1 0.00453 -0.04912 0.04377
Cl2 -0.00608 0.05390 -0.04858
Cl3 0.00693 -0.05928 0.05005
Cl4 -0.00344 -0.05196 0.04130
Cl5 -0.00481 0.05302 -0.04556
Cl6 -0.01127 0.05041 -0.04264
Cl7 0.01597 -0.04696 0.05710
Cl8 -0.00733 0.06280 -0.03990
Cl9 0.00735 -0.06244 0.04019
Cl10 0.00441 -0.04065 0.05457
Cl11 -0.00510 0.06259 -0.03856
Cl12 -0.00879 0.05259 -0.04013
Cl13 0.01159 -0.05124 0.04281
Cl14 0.00665 0.06141 -0.04085
Cl15 0.00660 -0.05421 0.04752
Cl16 0.00526 -0.06260 0.03796
Cl17 0.00089 0.05296 -0.04073
Cl18 -0.00120 0.06334 -0.04629
Cl19 0.00250 -0.06489 0.04643
Cl20 0.00399 0.05118 -0.04105
Cl21 -0.00793 -0.06164 0.04125
Cl22 0.00705 -0.06114 0.04493
Cl23 0.00264 0.05218 -0.04194
Cl24 -0.00827 0.05851 -0.04690
Cl25 0.00812 -0.05246 0.04049
Cl26 -0.02000 0.05968 -0.05555
Cl27 0.02021 -0.05901 0.05629
Cl28 -0.00094 -0.05191 0.04000
Cl29 -0.01723 0.06635 -0.05182
Cl30 -0.02001 0.05655 -0.05488
Cl31 0.01432 -0.07267 0.04296
Cl32 -0.01485 0.05405 -0.05183
Cl33 0.00718 -0.05903 0.03557
Cl34 0.01944 -0.05925 0.05699
Cl35 -0.02004 0.06053 -0.05635
Cl36 -0.00368 0.05259 -0.03948
Mn1 0.00143 -0.00064 -0.00245
Mn2 -0.00164 0.00368 -0.00020
Mn3 0.00154 -0.00312 0.00091
Mn4 -0.00156 0.00084 0.00271
Ni1 -0.00091 0.00310 0.00148
Ni2 -0.00003 0.00025 -0.00002
Ni3 0.00982 -0.02118 -0.00316
Ni4 -0.00141 -0.00526 -0.00143
Cu1 -0.00949 0.01848 0.00345
Cu2 0.00000 -0.00059 -0.00099
Cu3 -0.00105 0.00339 -0.00218
Cu4 0.01209 -0.01729 -0.00774
Zn1 -0.00061 -0.00088 0.00474
Zn2 -0.00317 0.00221 0.00201
Zn3 0.00333 0.00155 0.00286
Zn4 -0.00087 -0.00581 0.00006
Zn5 0.00320 -0.00216 -0.00128
Zn6 -0.00533 0.01924 0.00409

strain yy -1%
stress -0.4408 -1.1359 -0.4598 -0.0727 -0.0350 0.0467
Cl1 -0.00733 0.05405 -0.04543
Cl2 0.00876 -0.05909 0.05059
Cl3 -0.00912 0.06663 -0.05174
Cl4 0.00140 0.05749 -0.04279
Cl5 0.00714 -0.05868 0.04823
Cl6 0.01381 -0.05593 0.04408
Cl7 -0.01944 0.05477 -0.05880
Cl8 0.00990 -0.06845 0.04148
Cl9 -0.01008 0.06814 -0.04228
Cl10 -0.00636 0.04783 -0.05606
Cl11 0.00784 -0.06953 0.03958
Cl12 0.01153 -0.05829 0.04194
Cl13 -0.01449 0.05678 -0.04462
Cl14 -0.00494 -0.06772 0.04271
Cl15 -0.00878 0.05959 -0.04978
Cl16 -0.00791 0.06946 -0.03937
Cl17 0.00110 -0.05908 0.04235
Cl18 0.00378 -0.07005 0.04882
Cl19 -0.00500 0.07181 -0.04887
Cl20 -0.00174 -0.05695 0.04276
Cl21 0.00624 0.06798 -0.04294
Cl22 -0.00990 0.06796 -0.04699
Cl23 -0.00106 -0.05770 0.04322
Cl24 0.01181 -0.06763 0.04836
Cl25 -0.01079 0.05818 -0.04243
Cl26 0.02464 -0.06933 0.05763
Cl27 -0.02485 0.06903 -0.05839
Cl28 -0.00102 0.05789 -0.04189
Cl29 0.02281 -0.07595 0.05402
Cl30 0.02441 -0.06716 0.05751
Cl31 -0.01917 0.08267 -0.04385
Cl32 0.01776 -0.06136 0.05311
Cl33 -0.01165 0.06755 -0.03710
Cl34 -0.02396 0.06897 -0.05842
Cl35 0.02416 -0.06979 0.05792
Cl36 0.00616 -0.05854 0.04039
Mn1 -0.00171 0.00015 0.00315
Mn2 0.00179 -0.00326 0.00104
Mn3 -0.00133 0.00257 -0.00077
Mn4 0.00153 -0.00031 -0.00337
Ni1 0.00164 -0.00336 -0.00212
Ni2 -0.00013 -0.00021 0.00024
Ni3 -0.01108 0.02422 0.00231
Ni4 0.00102 0.00562 0.00191
Cu1 0.00957 -0.02089 -0.00301
Cu2 -0.00022 -0.00046 0.00029
Cu3 0.00195 -0.00266 0.00291
Cu4 -0.01157 0.02120 0.00652
Zn1 0.00121 -0.00004 -0.00421
Zn2 0.00342 -0.00193 -0.00225
Zn3 -0.00362 -0.00137 -0.00374
Zn4 0.00075 0.00605 0.00034
Zn5 -0.00330 0.00170 0.00214
Zn6 0.00443 -0.02255 -0.00432

strain zz +1%
stress 0.3979 0.4452 0.8908 0.0531 0.0548 -0.0243
Cl1 0.00407 -0.02313 0.09249
Cl2 0.00713 0.01357 -0.08800
Cl3 0.00038 -0.01531 0.08746
Cl4 0.00190 -0.02124 0.09760
Cl5 -0.00480 0.02398 -0.08581
Cl6 0.00488 0.01652 -0.08300
Cl7 0.02519 -0.02462 0.10226
Cl8 -0.00011 0.01171 -0.08915
Cl9 0.00125 -0.01166 0.08804
Cl10 0.01584 -0.02370 0.09416
Cl11 -0.00186 0.01367 -0.08514
Cl12 0.00135 0.01486 -0.08740
Cl13 -0.00474 -0.01688 0.08205
Cl14 -0.00765 0.02021 -0.08695
Cl15 -0.00745 -0.01430 0.08846
Cl16 0.00115 -0.01385 0.08515
Cl17 -0.00756 0.02015 -0.08033
Cl18 0.00126 0.01701 -0.08561
Cl19 -0.00129 -0.01670 0.08731
Cl20 -0.00945 0.02251 -0.09742
Cl21 0.00885 -0.01977 0.08623
Cl22 0.00411 -0.01474 0.08839
Cl23 -0.00401 0.01914 -0.09975
Cl24 -0.01301 0.02700 -0.08881
Cl25 -0.00114 -0.01474 0.08692
Cl26 -0.02977 0.02489 -0.10030
Cl27 0.02911 -0.02631 0.09946
Cl28 0.00853 -0.01975 0.08079
Cl29 -0.02490 0.02692 -0.09410
Cl30 -0.02763 0.02775 -0.10148
Cl31 0.02690 -0.02011 0.10411
Cl32 -0.01059 0.01197 -0.09009
Cl33 0.01675 -0.02152 0.09768
Cl34 0.03044 -0.02490 0.10054
Cl35 -0.02072 0.01120 -0.10323
Cl36 -0.00683 0.01852 -0.09839
Mn1 -0.00167 -0.00272 0.00055
Mn2 0.00145 -0.00069 0.00253
Mn3 -0.00131 -0.00013 -0.00197
Mn4 0.00165 0.00303 -0.00115
Ni1 0.00155 0.00228 0.00135
Ni2 -0.00030 -0.00009 -0.00038
Ni3 -0.01007 -0.01063 -0.01568
Ni4 0.00064 -0.00142 -0.00282
Cu1 0.00883 0.01074 0.01452
Cu2 -0.00026 0.00041 0.00094
Cu3 0.00187 -0.00169 0.00189
Cu4 -0.01091 -0.01398 -0.01231
Zn1 0.00181 0.00439 -0.00039
Zn2 0.00367 0.00230 0.00183
Zn3 -0.00311 0.00195 0.00008
Zn4 0.00046 -0.00196 -0.00489
Zn5 -0.00350 -0.00170 -0.00151
Zn6 0.00362 0.01158 0.01324

strain zz -1%
stress -0.4187 -0.4579 -0.9566 -0.0744 -0.0699 0.0163
Cl1 -0.00541 0.02068 -0.09779
Cl2 -0.00694 -0.01146 0.09322
Cl3 -0.00019 0.01354 -0.09197
Cl4 -0.00277 0.01916 -0.10361
Cl5 0.00553 -0.02239 0.09173
Cl6 -0.00449 -0.01465 0.08762
Cl7 -0.02939 0.02244 -0.11005
Cl8 0.00073 -0.00970 0.09397
Cl9 -0.00211 0.00970 -0.09315
Cl10 -0.01817 0.02202 -0.10082
Cl11 0.00287 -0.01154 0.08928
Cl12 -0.00011 -0.01279 0.09297
Cl13 0.00403 0.01501 -0.08702
Cl14 0.00833 -0.01867 0.09196
Cl15 0.00781 0.01245 -0.09401
Cl16 -0.00203 0.01162 -0.08976
Cl17 0.00881 -0.01834 0.08465
Cl18 -0.00073 -0.01520 0.09103
Cl19 0.00093 0.01495 -0.09287
Cl20 0.01104 -0.02062 0.10393
Cl21 -0.00972 0.01823 -0.09098
Cl22 -0.00507 0.01317 -0.09371
Cl23 0.00453 -0.01676 0.10567
Cl24 0.01381 -0.02549 0.09379
Cl25 -0.00017 0.01265 -0.09254
Cl26 0.03417 -0.02126 0.10894
Cl27 -0.03303 0.02266 -0.10710
Cl28 -0.00983 0.01795 -0.08545
Cl29 0.02850 -0.02452 0.10026
Cl30 0.03128 -0.02460 0.11008
Cl31 -0.03003 0.01751 -0.11028
Cl32 0.01288 -0.00902 0.09603
Cl33 -0.01883 0.01922 -0.10411
Cl34 -0.03478 0.02113 -0.10858
Cl35 0.02480 -0.00887 0.11064
Cl36 0.00821 -0.01644 0.10367
Mn1 0.00129 0.00257 -0.00006
Mn2 -0.00117 0.00097 -0.00142
Mn3 0.00136 -0.00014 0.00186
Mn4 -0.00157 -0.00286 0.00082
Ni1 -0.00098 -0.00219 -0.00254
Ni2 0.00017 0.00022 0.00065
Ni3 0.00966 0.01146 0.01825
Ni4 -0.00089 0.00117 0.00374
Cu1 -0.00909 -0.01128 -0.01742
Cu2 -0.00002 -0.00113 -0.00188
Cu3 -0.00103 0.00222 -0.00117
Cu4 0.01174 0.01572 0.01498
Zn1 -0.00143 -0.00459 0.00014
Zn2 -0.00351 -0.00208 -0.00202
Zn3 0.00316 -0.00181 -0.00092
Zn4 -0.00062 0.00189 0.00574
Zn5 0.00344 0.00115 0.00243
Zn6 -0.00500 -0.01308 -0.01681

strain yz +2%
stress 0.0317 0.1277 0.1155 0.5606 -0.0225 0.0167
Cl1 0.00087 0.04567 -0.01843
Cl2 0.01174 -0.05202 0.00441
Cl3 -0.00844 0.05171 -0.01679
Cl4 0.00080 0.05506 -0.00812
Cl5 -0.00144 -0.04811 0.02435
Cl6 0.00639 -0.04230 0.00992
Cl7 -0.00740 0.05680 -0.00976
Cl8 -0.00707 -0.05250 0.00480
Cl9 0.00638 0.05388 -0.00528
Cl10 -0.00788 0.05174 -0.01168
Cl11 -0.00865 -0.04553 0.01309
Cl12 -0.00339 -0.05278 0.00587
Cl13 -0.00662 0.04252 -0.01018
Cl14 -0.00410 -0.03975 0.01043
Cl15 -0.01214 0.05034 -0.00512
Cl16 0.00856 0.04524 -0.01385
Cl17 -0.01032 -0.04042 0.01200
Cl18 0.00554 -0.05068 0.02451
Cl19 -0.00555 0.05105 -0.02247
Cl20 -0.00103 -0.04608 0.00877
Cl21 0.00545 0.04122 -0.00943
Cl22 0.00006 0.05436 -0.02295
Cl23 -0.00147 -0.05455 0.00493
Cl24 0.01259 -0.03393 0.02235
Cl25 0.00413 0.05366 -0.00566
Cl26 0.01003 -0.05022 0.01637
Cl27 -0.01046 0.05273 -0.01580
Cl28 0.00948 0.03975 -0.01182
Cl29 0.01058 -0.04009 0.02404
Cl30 0.01123 -0.05092 0.01679
Cl31 -0.00210 0.05092 -0.00774
Cl32 0.00407 -0.06414 0.01317
Cl33 0.00236 0.04275 -0.01308
Cl34 -0.00952 0.04974 -0.01705
Cl35 0.00927 -0.06800 0.00946
Cl36 -0.00476 -0.05577 0.00749
Mn1 -0.00235 0.00053 0.00189
Mn2 0.00132 0.00162 0.00288
Mn3 -0.00184 -0.00176 -0.00358
Mn4 0.00241 -0.00012 -0.00153
Ni1 0.00246 0.00053 0.00048
Ni2 -0.00035 -0.00063 -0.00020
Ni3 -0.01378 -0.00012 -0.01297
Ni4 0.00080 -0.00211 -0.00313
Cu1 0.01094 0.00053 0.01046
Cu2 -0.00047 -0.00372 -0.00160
Cu3 0.00261 0.00006 0.00444
Cu4 -0.01367 0.00011 -0.00571
Zn1 0.00413 0.00107 -0.00316
Zn2 0.00491 0.00121 0.00252
Zn3 -0.00306 0.00307 0.00110
Zn4 -0.00020 0.00084 -0.00532
Zn5 -0.00497 -0.00075 -0.00213
Zn6 0.00397 -0.00169 0.00796

strain yz -2%
stress -0.0371 -0.1677 -0.1385 -0.5749 0.0031 -0.0265
Cl1 -0.00237 -0.04472 0.01726
Cl2 -0.01077 0.05248 -0.00371
Cl3 0.00789 -0.05028 0.01576
Cl4 -0.00267 -0.05403 0.00586
Cl5 0.00184 0.04649 -0.02163
Cl6 -0.00556 0.04298 -0.00944
Cl7 0.00319 -0.05727 0.00435
Cl8 0.00771 0.05156 -0.00345
Cl9 -0.00722 -0.05296 0.00337
Cl10 0.00478 -0.05189 0.00710
Cl11 0.01004 0.04395 -0.01133
Cl12 0.00490 0.05396 -0.00372
Cl13 0.00550 -0.04329 0.00929
Cl14 0.00502 0.03744 -0.00796
Cl15 0.01168 -0.05046 0.00419
Cl16 -0.00986 -0.04380 0.01179
Cl17 0.01148 0.03892 -0.00945
Cl18 -0.00499 0.04909 -0.02229
Cl19 0.00520 -0.04943 0.02007
Cl20 0.00301 0.04518 -0.00501
Cl21 -0.00624 -0.03864 0.00676
Cl22 -0.00062 -0.05253 0.02073
Cl23 0.00304 0.05380 -0.00270
Cl24 -0.01174 0.03266 -0.01967
Cl25 -0.00563 -0.05479 0.00327
Cl26 -0.00586 0.05226 -0.00908
Cl27 0.00696 -0.05511 0.00977
Cl28 -0.01069 -0.03839 0.00871
Cl29 -0.00720 0.03944 -0.02020
Cl30 -0.00789 0.05285 -0.00977
Cl31 -0.00109 -0.05032 0.00365
Cl32 -0.00096 0.06516 -0.00919
Cl33 -0.00445 -0.04238 0.00896
Cl34 0.00553 -0.05207 0.01034
Cl35 -0.00501 0.06811 -0.00448
Cl36 0.00682 0.05451 -0.00577
Mn1 0.00203 -0.00006 -0.00147
Mn2 -0.00087 -0.00140 -0.00159
Mn3 0.00178 0.00173 0.00340
Mn4 -0.00239 -0.00037 0.00133
Ni1 -0.00192 -0.00041 -0.00191
Ni2 0.00022 0.00076 0.00044
Ni3 0.01246 0.00014 0.01516
Ni4 -0.00062 0.00126 0.00508
Cu1 -0.01041 0.00000 -0.01299
Cu2 -0.00058 0.00361 -0.00026
Cu3 -0.00112 0.00014 -0.00316
Cu4 0.01323 0.00086 0.00760
Zn1 -0.00434 -0.00082 0.00209
Zn2 -0.00507 -0.00124 -0.00303
Zn3 0.00303 -0.00305 -0.00235
Zn4 0.00014 -0.00117 0.00680
Zn5 0.00516 0.00041 0.00351
Zn6 -0.00448 0.00112 -0.01106

strain xz +2%
stress 0.0753 0.0568 0.0933 -0.0134 0.5336 -0.0024
Cl1 0.05909 -0.00225 -0.01031
Cl2 -0.04040 0.00842 0.01065
Cl3 0.04736 -0.00645 0.00641
Cl4 0.04904 0.00211 0.00602
Cl5 -0.05810 0.00303 0.01318
Cl6 -0.06329 0.00568 0.01181
Cl7 0.05146 -0.01067 0.04779
Cl8 -0.06255 -0.00641 0.01054
Cl9 0.06367 0.00637 -0.00751
Cl10 0.05584 -0.01043 0.02906
Cl11 -0.06723 -0.01006 -0.00464
Cl12 -0.07297 -0.00484 0.00138
Cl13 0.06296 -0.00612 -0.01187
Cl14 -0.04790 -0.00256 -0.01188
Cl15 0.03997 -0.00977 -0.01187
Cl16 0.06720 0.01019 0.00306
Cl17 -0.06748 -0.01041 -0.00655
Cl18 -0.04568 0.00497 0.00020
Cl19 0.04346 -0.00539 -0.00108
Cl20 -0.05805 0.00279 -0.01686
Cl21 0.04865 0.00263 0.01371
Cl22 0.06118 -0.00121 -0.00514
Cl23 -0.04988 -0.00327 -0.00961
Cl24 -0.04767 0.01897 -0.01825
Cl25 0.07384 0.00565 -0.00097
Cl26 -0.05671 0.01733 -0.05382
Cl27 0.05317 -0.01742 0.05517
Cl28 0.06834 0.00984 0.00848
Cl29 -0.05022 0.01628 -0.04164
Cl30 -0.05254 0.01842 -0.05227
Cl31 0.06072 -0.00862 0.04991
Cl32 -0.06959 0.00314 -0.01788
Cl33 0.07209 -0.00746 0.01456
Cl34 0.05688 -0.01763 0.05304
Cl35 -0.05357 0.00663 -0.04958
Cl36 -0.06628 -0.00309 -0.00099
Mn1 -0.00013 0.00144 0.00547
Mn2 -0.00235 -0.00225 0.00096
Mn3 0.00068 0.00105 -0.00130
Mn4 0.00000 -0.00080 -0.00492
Ni1 0.00340 0.00277 -0.00055
Ni2 -0.00017 -0.00034 -0.00005
Ni3 -0.00437 -0.00757 -0.01025
Ni4 0.00003 -0.00477 -0.00200
Cu1 0.00073 0.00774 0.00745
Cu2 -0.00092 0.00031 -0.00066
Cu3 0.00192 -0.00037 0.00290
Cu4 -0.00114 -0.00708 -0.00357
Zn1 0.00333 0.00019 -0.00402
Zn2 0.00431 0.00024 -0.00111
Zn3 -0.00081 0.00550 -0.00092
Zn4 -0.00192 -0.00541 -0.00334
Zn5 -0.00407 0.00101 0.00291
Zn6 -0.00329 0.00993 0.01072

strain xz -2%
stress -0.1144 -0.0748 -0.1558 0.0123 -0.5432 -0.0044
Cl1 -0.05970 0.00393 0.00216
Cl2 0.04120 -0.00957 -0.00391
Cl3 -0.04781 0.00721 -0.01330
Cl4 -0.05118 -0.00045 -0.01419
Cl5 0.05765 -0.00570 -0.00422
Cl6 0.06226 -0.00788 -0.00560
Cl7 -0.05382 0.01149 -0.05691
Cl8 0.06038 0.00504 -0.00271
Cl9 -0.06167 -0.00502 -0.00089
Cl10 -0.05873 0.01158 -0.03920
Cl11 0.06545 0.00849 0.01174
Cl12 0.07248 0.00334 0.00634
Cl13 -0.06227 0.00834 0.00523
Cl14 0.04845 0.00061 0.01966
Cl15 -0.04027 0.01124 0.00483
Cl16 -0.06532 -0.00875 -0.01051
Cl17 0.06620 0.00783 0.01415
Cl18 0.04641 -0.00613 0.00765
Cl19 -0.04409 0.00654 -0.00675
Cl20 0.06010 -0.00431 0.02612
Cl21 -0.04916 -0.00060 -0.02141
Cl22 -0.06037 0.00300 -0.00345
Cl23 0.05158 0.00215 0.01772
Cl24 0.04783 -0.01926 0.02566
Cl25 -0.07329 -0.00425 -0.00691
Cl26 0.05818 -0.01514 0.06440
Cl27 -0.05388 0.01481 -0.06401
Cl28 -0.06710 -0.00727 -0.01667
Cl29 0.05125 -0.01585 0.04908
Cl30 0.05318 -0.01610 0.06185
Cl31 -0.06092 0.00810 -0.05715
Cl32 0.07093 -0.00232 0.02867
Cl33 -0.07155 0.00699 -0.02427
Cl34 -0.05837 0.01501 -0.06300
Cl35 0.05557 -0.00671 0.05831
Cl36 0.06682 0.00137 0.00930
Mn1 -0.00064 -0.00085 -0.00396
Mn2 0.00282 0.00249 -0.00147
Mn3 -0.00078 -0.00117 0.00292
Mn4 0.00042 0.00020 0.00366
Ni1 -0.00239 -0.00242 -0.00074
Ni2 0.00002 0.00052 0.00032
Ni3 0.00171 0.00657 0.01096
Ni4 -0.00048 0.00382 0.00359
Cu1 0.00089 -0.00648 -0.00894
Cu2 0.00028 -0.00064 -0.00037
Cu3 -0.00082 0.00045 -0.00239
Cu4 -0.00071 0.00678 0.00412
Zn1 -0.00279 0.00027 0.00369
Zn2 -0.00424 -0.00052 0.00022
Zn3 0.00141 -0.00487 0.00000
Zn4 0.00122 0.00475 0.00460
Zn5 0.00399 -0.00120 -0.00116
Zn6 0.00370 -0.00945 -0.01289

strain xy +2%
stress -0.0787 -0.0857 -0.0456 0.0268 -0.0008 0.5457
Cl1 -0.02974 -0.01263 -0.00396
Cl2 0.02937 -0.01541 0.01103
Cl3 -0.03766 0.01793 -0.00965
Cl4 -0.02058 0.00250 0.00056
Cl5 0.03701 0.00870 0.00749
Cl6 0.03850 -0.01783 0.00379
Cl7 -0.02746 0.02466 -0.01225
Cl8 0.03433 -0.00940 -0.00513
Cl9 -0.03475 0.00979 0.00427
Cl10 -0.02153 0.00154 -0.01275
Cl11 0.04598 -0.01797 -0.00866
Cl12 0.03428 -0.02508 -0.00347
Cl13 -0.03881 0.01845 -0.00436
Cl14 0.02100 0.00275 -0.00042
Cl15 -0.02938 0.01557 -0.01060
Cl16 -0.04651 0.01825 0.00828
Cl17 0.03559 -0.00006 -0.00434
Cl18 0.03517 -0.01419 0.00688
Cl19 -0.03615 0.01512 -0.00635
Cl20 0.02182 -0.00282 0.00277
Cl21 -0.02084 -0.00466 0.00231
Cl22 -0.04240 0.00602 -0.00504
Cl23 0.01831 -0.00342 -0.00055
Cl24 0.03730 -0.01512 0.01969
Cl25 -0.03422 0.02425 0.00422
Cl26 0.02905 -0.03437 0.02048
Cl27 -0.03496 0.03241 -0.01891
Cl28 -0.03627 0.00109 0.00372
Cl29 0.03171 -0.03379 0.01943
Cl30 0.03436 -0.02896 0.01823
Cl31 -0.02697 0.04446 -0.00807
Cl32 0.04191 -0.01358 0.00692
Cl33 -0.03759 0.01482 -0.00785
Cl34 -0.02831 0.03324 -0.02205
Cl35 0.03820 -0.04431 0.01015
Cl36 0.02822 0.00148 -0.00203
Mn1 0.00209 -0.00460 0.00414
Mn2 -0.00223 -0.00323 0.00447
Mn3 0.00318 0.00208 -0.00446
Mn4 -0.00267 0.00477 -0.00432
Ni1 0.00112 -0.00115 -0.00082
Ni2 -0.00010 -0.00029 -0.00017
Ni3 -0.00609 0.01100 -0.00632
Ni4 0.00270 0.00386 0.00052
Cu1 -0.00094 -0.00801 0.00188
Cu2 -0.00169 -0.00023 -0.00151
Cu3 0.00441 -0.00259 0.00473
Cu4 0.00042 0.00349 0.00297
Zn1 0.00158 0.00490 -0.00234
Zn2 0.00573 0.00181 -0.00123
Zn3 -0.00878 0.00108 -0.00420
Zn4 0.00363 0.00413 -0.00138
Zn5 -0.00390 -0.00273 0.00100
Zn6 -0.00646 -0.01369 0.00323

strain xy -2%
stress 0.0336 0.0404 0.0362 -0.0169 -0.0038 -0.5300
Cl1 0.02821 0.01540 0.00150
Cl2 -0.02856 0.01136 -0.00882
Cl3 0.03672 -0.01180 0.00733
Cl4 0.01914 0.00109 -0.00282
Cl5 -0.03594 -0.01289 -0.00415
Cl6 -0.03755 0.01455 -0.00162
Cl7 0.02503 -0.01959 0.01105
Cl8 -0.03444 0.00479 0.00784
Cl9 0.03471 -0.00502 -0.00754
Cl10 0.02133 0.00370 0.01144
Cl11 -0.04376 0.01362 0.01080
Cl12 -0.03320 0.02117 0.00617
Cl13 0.03759 -0.01513 0.00184
Cl14 -0.02051 -0.00674 0.00336
Cl15 0.02902 -0.01139 0.00814
Cl16 0.04437 -0.01398 -0.01079
Cl17 -0.03419 -0.00284 0.00694
Cl18 -0.03316 0.00850 -0.00363
Cl19 0.03431 -0.00924 0.00335
Cl20 -0.02062 -0.00129 -0.00036
Cl21 0.02041 0.00870 -0.00506
Cl22 0.04074 -0.00003 0.00216
Cl23 -0.01732 -0.00012 0.00262
Cl24 -0.03471 0.00680 -0.01736
Cl25 0.03316 -0.02029 -0.00702
Cl26 -0.02615 0.02745 -0.01870
Cl27 0.03183 -0.02425 0.01697
Cl28 0.03492 0.00184 -0.00663
Cl29 -0.02683 0.02693 -0.01687
Cl30 -0.03131 0.02019 -0.01575
Cl31 0.02268 -0.03723 0.00638
Cl32 -0.04134 0.00693 -0.00529
Cl33 0.03400 -0.00592 0.00470
Cl34 0.02537 -0.02616 0.02102
Cl35 -0.03522 0.03739 -0.00898
Cl36 -0.02728 -0.00558 0.00409
Mn1 -0.00201 0.00485 -0.00403
Mn2 0.00229 0.00191 -0.00279
Mn3 -0.00287 -0.00095 0.00378
Mn4 0.00228 -0.00494 0.00418
Ni1 -0.00073 0.00134 0.00040
Ni2 -0.00013 0.00031 0.00038
Ni3 0.00700 -0.01114 0.00531
Ni4 -0.00284 -0.00350 -0.00052
Cu1 -0.00063 0.00798 -0.00118
Cu2 0.00158 -0.00009 0.00106
Cu3 -0.00364 0.00244 -0.00437
Cu4 0.00233 -0.00317 -0.00461
Zn1 -0.00123 -0.00432 0.00333
Zn2 -0.00551 -0.00197 0.00122
Zn3 0.00821 -0.00063 0.00354
Zn4 -0.00338 -0.00399 0.00161
Zn5 0.00384 0.00256 -0.00045
Zn6 0.00397 0.01242 -0.00317
```

### The squeezed cell

Its vectors, as rows in Å, are:

```
 6.2446  -0.0056   0.0097
 2.3411  11.9453   0.0712
 1.5745   3.5932  15.1812
```

It returned this stress in GPa, positive in tension:

```
-0.2673   0.0002   0.0004
 0.0002  -0.2694   0.0035
 0.0004   0.0035  -0.2732
```

So its pressure is +0.2740 GPa from the relaxed cell's -0.0040, at a volume -1.20% from it. The largest force left on an atom is 1.9 meV/Å. Its displaced cells returned these forces in eV/Å, with the shifts in Å:

```
at rest
Cl1 -0.00023 -0.00101 0.00133
Cl2 0.00004 0.00113 -0.00149
Cl3 0.00041 -0.00072 0.00173
Cl4 -0.00002 -0.00081 0.00123
Cl5 -0.00017 0.00059 -0.00080
Cl6 0.00002 0.00103 -0.00160
Cl7 0.00008 -0.00034 0.00129
Cl8 -0.00011 0.00078 -0.00137
Cl9 -0.00002 -0.00071 0.00123
Cl10 0.00004 -0.00023 0.00133
Cl11 0.00006 0.00080 -0.00158
Cl12 0.00013 0.00077 -0.00130
Cl13 -0.00017 -0.00104 0.00141
Cl14 -0.00001 0.00060 -0.00117
Cl15 0.00022 -0.00102 0.00137
Cl16 0.00002 -0.00084 0.00129
Cl17 0.00007 0.00063 -0.00139
Cl18 0.00001 0.00053 -0.00109
Cl19 0.00018 -0.00055 0.00108
Cl20 0.00004 0.00054 -0.00106
Cl21 -0.00001 -0.00046 0.00126
Cl22 0.00014 -0.00040 0.00115
Cl23 -0.00024 0.00088 -0.00137
Cl24 -0.00025 0.00032 -0.00138
Cl25 -0.00013 -0.00073 0.00127
Cl26 0.00003 0.00068 -0.00103
Cl27 0.00008 -0.00080 0.00123
Cl28 -0.00013 -0.00066 0.00116
Cl29 0.00020 0.00055 -0.00120
Cl30 -0.00013 0.00058 -0.00078
Cl31 0.00027 -0.00048 0.00161
Cl32 -0.00008 0.00077 -0.00157
Cl33 -0.00008 -0.00053 0.00093
Cl34 -0.00009 -0.00076 0.00125
Cl35 -0.00004 0.00030 -0.00144
Cl36 0.00006 0.00064 -0.00151
Mn1 -0.00016 -0.00004 0.00030
Mn2 0.00012 0.00002 0.00045
Mn3 0.00004 -0.00004 0.00007
Mn4 0.00002 0.00005 -0.00023
Ni1 0.00032 0.00013 -0.00042
Ni2 -0.00007 0.00003 0.00012
Ni3 -0.00048 -0.00010 0.00002
Ni4 -0.00013 -0.00010 0.00041
Cu1 0.00003 0.00012 -0.00031
Cu2 -0.00020 -0.00038 -0.00051
Cu3 0.00047 0.00028 0.00039
Cu4 0.00021 0.00045 -0.00003
Zn1 0.00022 -0.00005 0.00006
Zn2 0.00008 0.00012 -0.00010
Zn3 -0.00003 0.00011 -0.00044
Zn4 -0.00009 -0.00011 0.00034
Zn5 -0.00002 -0.00026 0.00047
Zn6 -0.00052 -0.00028 -0.00059

Cl1 moved by 0.01500 -0.00001 0.00002
Cl1 -0.06653 -0.00016 -0.00421
Cl2 0.00002 0.00118 -0.00151
Cl3 0.01788 -0.00196 0.00082
Cl4 0.01726 -0.00023 0.00146
Cl5 0.01138 -0.00520 0.00950
Cl6 0.00012 0.00098 -0.00195
Cl7 -0.00001 -0.00028 0.00132
Cl8 0.00024 0.00189 -0.00205
Cl9 -0.00006 -0.00079 0.00122
Cl10 -0.00067 0.00142 0.00188
Cl11 0.00124 -0.00012 0.00027
Cl12 0.00010 0.00077 -0.00134
Cl13 -0.00026 -0.00110 0.00138
Cl14 -0.00029 0.00097 -0.00136
Cl15 -0.00055 -0.00180 0.00063
Cl16 0.00005 -0.00085 0.00126
Cl17 0.00006 0.00077 -0.00122
Cl18 -0.00138 0.00729 -0.00288
Cl19 0.00018 -0.00054 0.00106
Cl20 -0.00102 -0.00141 -0.00780
Cl21 0.00001 -0.00044 0.00124
Cl22 0.00018 -0.00034 0.00108
Cl23 -0.00023 0.00089 -0.00139
Cl24 -0.00059 0.00017 -0.00200
Cl25 -0.00003 -0.00081 0.00135
Cl26 0.00004 0.00061 -0.00104
Cl27 0.00003 -0.00073 0.00120
Cl28 -0.00017 -0.00063 0.00120
Cl29 0.00020 0.00031 -0.00123
Cl30 -0.00015 0.00054 -0.00079
Cl31 0.00034 -0.00064 0.00176
Cl32 -0.00009 0.00078 -0.00157
Cl33 -0.00011 -0.00050 0.00097
Cl34 -0.00005 -0.00082 0.00126
Cl35 -0.00001 0.00029 -0.00138
Cl36 0.00005 0.00068 -0.00149
Mn1 -0.00026 -0.00022 0.00012
Mn2 0.00030 0.00009 0.00042
Mn3 0.00009 -0.00004 0.00001
Mn4 0.00003 0.00022 -0.00031
Ni1 0.01069 0.00332 -0.00621
Ni2 -0.00022 0.00036 0.00022
Ni3 -0.00043 -0.00020 -0.00005
Ni4 -0.00019 -0.00016 0.00039
Cu1 0.00005 0.00017 -0.00039
Cu2 -0.00028 -0.00027 -0.00056
Cu3 0.00047 0.00043 0.00043
Cu4 0.00024 0.00052 -0.00015
Zn1 0.00728 0.00263 0.00986
Zn2 -0.00028 0.00033 -0.00123
Zn3 0.00612 -0.00757 0.00213
Zn4 -0.00008 -0.00013 0.00038
Zn5 0.00001 -0.00028 0.00051
Zn6 -0.00072 0.00064 -0.00125

Cl1 moved by -0.01500 0.00001 -0.00002
Cl1 0.06754 -0.00094 0.00510
Cl2 0.00006 0.00108 -0.00147
Cl3 -0.01709 0.00078 0.00279
Cl4 -0.01729 -0.00166 0.00088
Cl5 -0.01164 0.00627 -0.01089
Cl6 -0.00008 0.00108 -0.00126
Cl7 0.00016 -0.00039 0.00127
Cl8 -0.00048 -0.00031 -0.00070
Cl9 0.00002 -0.00064 0.00124
Cl10 0.00077 -0.00195 0.00076
Cl11 -0.00113 0.00175 -0.00349
Cl12 0.00016 0.00078 -0.00126
Cl13 -0.00009 -0.00098 0.00145
Cl14 0.00027 0.00022 -0.00097
Cl15 0.00101 -0.00019 0.00215
Cl16 -0.00001 -0.00082 0.00132
Cl17 0.00009 0.00050 -0.00156
Cl18 0.00152 -0.00617 0.00067
Cl19 0.00018 -0.00057 0.00110
Cl20 0.00121 0.00250 0.00563
Cl21 -0.00003 -0.00048 0.00127
Cl22 0.00009 -0.00045 0.00122
Cl23 -0.00025 0.00087 -0.00134
Cl24 0.00009 0.00046 -0.00076
Cl25 -0.00024 -0.00064 0.00119
Cl26 0.00002 0.00074 -0.00102
Cl27 0.00013 -0.00087 0.00125
Cl28 -0.00009 -0.00069 0.00111
Cl29 0.00020 0.00079 -0.00117
Cl30 -0.00012 0.00061 -0.00077
Cl31 0.00019 -0.00031 0.00145
Cl32 -0.00007 0.00075 -0.00158
Cl33 -0.00004 -0.00056 0.00088
Cl34 -0.00013 -0.00070 0.00125
Cl35 -0.00007 0.00031 -0.00150
Cl36 0.00007 0.00062 -0.00153
Mn1 -0.00007 0.00014 0.00048
Mn2 -0.00008 -0.00006 0.00048
Mn3 -0.00002 -0.00003 0.00012
Mn4 0.00002 -0.00012 -0.00016
Ni1 -0.01191 -0.00369 0.00647
Ni2 0.00010 -0.00031 0.00001
Ni3 -0.00053 0.00001 0.00009
Ni4 -0.00006 -0.00004 0.00043
Cu1 0.00002 0.00007 -0.00022
Cu2 -0.00012 -0.00050 -0.00047
Cu3 0.00047 0.00014 0.00035
Cu4 0.00019 0.00038 0.00008
Zn1 -0.00676 -0.00250 -0.00921
Zn2 0.00041 -0.00005 0.00101
Zn3 -0.00610 0.00729 -0.00293
Zn4 -0.00009 -0.00008 0.00030
Zn5 -0.00006 -0.00022 0.00043
Zn6 -0.00034 -0.00120 0.00002

Cl1 moved by 0.00288 0.01472 0.00009
Cl1 -0.01313 -0.07596 0.00485
Cl2 0.00007 0.00092 -0.00116
Cl3 0.00424 0.00020 0.00463
Cl4 0.00122 0.00093 0.00312
Cl5 -0.00339 -0.00449 -0.00642
Cl6 -0.00001 0.00073 -0.00149
Cl7 -0.00002 0.00039 0.00167
Cl8 0.00114 0.00338 -0.00323
Cl9 -0.00003 -0.00044 0.00123
Cl10 -0.00040 0.01139 0.00910
Cl11 -0.00058 0.00081 -0.00268
Cl12 0.00011 0.00148 -0.00134
Cl13 -0.00013 -0.00019 0.00166
Cl14 0.00034 0.00053 -0.00112
Cl15 0.00159 0.01056 0.00860
Cl16 0.00007 0.00035 0.00152
Cl17 0.00019 0.00209 -0.00127
Cl18 0.00997 0.01661 -0.01039
Cl19 0.00018 -0.00060 0.00131
Cl20 -0.00307 -0.00297 0.00087
Cl21 0.00004 -0.00061 0.00144
Cl22 0.00012 -0.00047 0.00139
Cl23 -0.00025 0.00082 -0.00108
Cl24 -0.00041 -0.00048 -0.00170
Cl25 -0.00016 -0.00069 0.00115
Cl26 0.00018 0.00090 -0.00083
Cl27 -0.00014 0.00043 0.00148
Cl28 -0.00011 -0.00080 0.00121
Cl29 0.00002 0.00079 -0.00077
Cl30 -0.00013 0.00081 -0.00072
Cl31 0.00020 -0.00024 0.00139
Cl32 -0.00006 0.00081 -0.00152
Cl33 -0.00002 -0.00054 0.00093
Cl34 -0.00015 -0.00044 0.00116
Cl35 -0.00001 0.00050 -0.00136
Cl36 0.00006 0.00069 -0.00138
Mn1 -0.00007 0.00052 0.00030
Mn2 0.00014 0.00017 0.00103
Mn3 -0.00001 -0.00190 -0.00007
Mn4 0.00092 -0.00310 -0.00017
Ni1 0.00938 0.01579 -0.00488
Ni2 -0.00047 -0.00064 0.00049
Ni3 -0.00046 -0.00008 0.00000
Ni4 -0.00009 -0.00008 0.00012
Cu1 -0.00122 -0.00056 -0.00260
Cu2 -0.00020 -0.00118 -0.00089
Cu3 0.00040 -0.00048 0.00020
Cu4 0.00011 0.00024 0.00008
Zn1 0.00314 0.00619 0.00362
Zn2 -0.00193 -0.00245 -0.00159
Zn3 -0.00779 0.02107 -0.00252
Zn4 -0.00008 -0.00004 -0.00025
Zn5 0.00011 0.00010 0.00001
Zn6 0.00058 -0.00075 -0.00316

Cl1 moved by -0.00288 -0.01472 -0.00009
Cl1 0.01207 0.07596 -0.00327
Cl2 0.00000 0.00134 -0.00181
Cl3 -0.00328 -0.00165 -0.00118
Cl4 -0.00138 -0.00255 -0.00066
Cl5 0.00301 0.00579 0.00480
Cl6 0.00006 0.00133 -0.00171
Cl7 0.00018 -0.00106 0.00092
Cl8 -0.00132 -0.00168 0.00041
Cl9 0.00000 -0.00103 0.00122
Cl10 0.00050 -0.01158 -0.00623
Cl11 0.00069 0.00076 -0.00045
Cl12 0.00015 0.00008 -0.00125
Cl13 -0.00022 -0.00188 0.00117
Cl14 -0.00039 0.00071 -0.00120
Cl15 -0.00117 -0.01289 -0.00608
Cl16 -0.00001 -0.00201 0.00104
Cl17 -0.00004 -0.00082 -0.00152
Cl18 -0.01025 -0.01600 0.00857
Cl19 0.00019 -0.00049 0.00081
Cl20 0.00321 0.00403 -0.00313
Cl21 -0.00005 -0.00031 0.00107
Cl22 0.00014 -0.00035 0.00089
Cl23 -0.00024 0.00097 -0.00165
Cl24 -0.00008 0.00107 -0.00107
Cl25 -0.00010 -0.00078 0.00139
Cl26 -0.00011 0.00044 -0.00124
Cl27 0.00029 -0.00200 0.00098
Cl28 -0.00016 -0.00051 0.00109
Cl29 0.00038 0.00030 -0.00162
Cl30 -0.00013 0.00032 -0.00085
Cl31 0.00033 -0.00074 0.00184
Cl32 -0.00012 0.00070 -0.00159
Cl33 -0.00012 -0.00053 0.00091
Cl34 -0.00004 -0.00106 0.00136
Cl35 -0.00005 0.00010 -0.00148
Cl36 0.00004 0.00066 -0.00168
Mn1 -0.00026 -0.00059 0.00028
Mn2 0.00010 -0.00014 -0.00012
Mn3 0.00009 0.00181 0.00021
Mn4 -0.00090 0.00320 -0.00032
Ni1 -0.00918 -0.01564 0.00431
Ni2 0.00032 0.00071 -0.00025
Ni3 -0.00050 -0.00010 0.00003
Ni4 -0.00018 -0.00011 0.00069
Cu1 0.00125 0.00081 0.00197
Cu2 -0.00019 0.00040 -0.00013
Cu3 0.00053 0.00104 0.00057
Cu4 0.00033 0.00066 -0.00016
Zn1 -0.00247 -0.00625 -0.00305
Zn2 0.00211 0.00268 0.00138
Zn3 0.00880 -0.02255 0.00195
Zn4 -0.00009 -0.00018 0.00092
Zn5 -0.00015 -0.00061 0.00092
Zn6 -0.00162 0.00022 0.00196

Cl1 moved by 0.00151 0.00344 0.01452
Cl1 -0.01178 -0.01395 -0.08578
Cl2 0.00005 0.00133 -0.00086
Cl3 0.00321 0.00141 0.00073
Cl4 0.00078 0.00238 -0.00034
Cl5 0.00974 -0.00864 0.00368
Cl6 -0.00027 0.00115 0.00019
Cl7 -0.00003 -0.00005 0.00130
Cl8 -0.00051 -0.00017 -0.00092
Cl9 -0.00006 -0.00084 0.00144
Cl10 -0.00063 0.00966 0.00528
Cl11 0.00178 -0.00078 0.00095
Cl12 0.00004 0.00097 -0.00166
Cl13 -0.00012 -0.00045 0.00143
Cl14 -0.00018 0.00069 -0.00222
Cl15 0.00112 0.00946 0.00532
Cl16 0.00001 -0.00041 0.00149
Cl17 0.00033 0.00120 -0.00208
Cl18 -0.00062 -0.00284 -0.00336
Cl19 0.00018 -0.00033 0.00161
Cl20 -0.01134 0.00156 0.01673
Cl21 -0.00007 -0.00026 0.00200
Cl22 0.00004 -0.00031 0.00192
Cl23 -0.00030 0.00116 -0.00071
Cl24 -0.00078 0.00021 -0.00251
Cl25 0.00002 -0.00087 0.00177
Cl26 0.00014 0.00079 -0.00081
Cl27 0.00000 -0.00029 0.00142
Cl28 -0.00010 -0.00065 0.00172
Cl29 0.00010 0.00125 -0.00077
Cl30 -0.00013 0.00068 -0.00054
Cl31 0.00040 -0.00065 0.00191
Cl32 -0.00009 0.00085 -0.00120
Cl33 -0.00004 -0.00057 0.00122
Cl34 -0.00011 -0.00070 0.00131
Cl35 0.00005 0.00037 -0.00104
Cl36 0.00007 0.00084 -0.00105
Mn1 0.00005 -0.00016 -0.00105
Mn2 0.00020 0.00064 -0.00062
Mn3 -0.00021 -0.00032 0.00035
Mn4 0.00091 -0.00221 0.00086
Ni1 -0.00979 0.00035 0.01815
Ni2 0.00014 0.00054 0.00017
Ni3 -0.00048 -0.00009 -0.00083
Ni4 0.00000 -0.00040 -0.00057
Cu1 -0.00066 -0.00040 -0.00136
Cu2 -0.00009 -0.00084 -0.00069
Cu3 0.00034 0.00021 -0.00002
Cu4 0.00022 0.00052 -0.00049
Zn1 0.01485 0.01164 0.03180
Zn2 -0.00092 -0.00212 0.00225
Zn3 0.00378 -0.00635 0.00702
Zn4 -0.00017 -0.00066 -0.00106
Zn5 -0.00018 -0.00072 -0.00108
Zn6 0.00112 -0.00284 -0.00041

Cl1 moved by -0.00151 -0.00344 -0.01452
Cl1 0.01029 0.01078 0.08563
Cl2 0.00003 0.00093 -0.00211
Cl3 -0.00236 -0.00287 0.00267
Cl4 -0.00085 -0.00402 0.00287
Cl5 -0.00991 0.00964 -0.00523
Cl6 0.00034 0.00090 -0.00346
Cl7 0.00018 -0.00062 0.00129
Cl8 0.00028 0.00180 -0.00183
Cl9 0.00003 -0.00063 0.00102
Cl10 0.00072 -0.00992 -0.00256
Cl11 -0.00174 0.00242 -0.00415
Cl12 0.00022 0.00059 -0.00093
Cl13 -0.00023 -0.00163 0.00139
Cl14 0.00016 0.00049 -0.00009
Cl15 -0.00067 -0.01170 -0.00262
Cl16 0.00006 -0.00125 0.00106
Cl17 -0.00018 0.00007 -0.00069
Cl18 0.00070 0.00401 0.00115
Cl19 0.00019 -0.00076 0.00050
Cl20 0.01107 -0.00047 -0.01831
Cl21 0.00006 -0.00066 0.00050
Cl22 0.00022 -0.00051 0.00036
Cl23 -0.00020 0.00062 -0.00202
Cl24 0.00026 0.00037 -0.00031
Cl25 -0.00029 -0.00059 0.00076
Cl26 -0.00008 0.00055 -0.00126
Cl27 0.00015 -0.00129 0.00104
Cl28 -0.00016 -0.00066 0.00058
Cl29 0.00031 -0.00015 -0.00162
Cl30 -0.00013 0.00044 -0.00102
Cl31 0.00014 -0.00035 0.00133
Cl32 -0.00009 0.00066 -0.00190
Cl33 -0.00010 -0.00051 0.00062
Cl34 -0.00008 -0.00081 0.00121
Cl35 -0.00010 0.00022 -0.00180
Cl36 0.00003 0.00052 -0.00202
Mn1 -0.00038 0.00009 0.00165
Mn2 0.00003 -0.00061 0.00153
Mn3 0.00029 0.00023 -0.00021
Mn4 -0.00088 0.00232 -0.00135
Ni1 0.01017 -0.00015 -0.01893
Ni2 -0.00028 -0.00049 0.00006
Ni3 -0.00049 -0.00008 0.00086
Ni4 -0.00026 0.00020 0.00138
Cu1 0.00071 0.00066 0.00075
Cu2 -0.00030 0.00007 -0.00032
Cu3 0.00059 0.00036 0.00081
Cu4 0.00021 0.00039 0.00042
Zn1 -0.01289 -0.01058 -0.02919
Zn2 0.00107 0.00235 -0.00250
Zn3 -0.00387 0.00670 -0.00801
Zn4 0.00000 0.00045 0.00174
Zn5 0.00015 0.00021 0.00202
Zn6 -0.00214 0.00228 -0.00076

Cl2 moved by 0.01500 -0.00001 0.00002
Cl1 -0.00025 -0.00097 0.00133
Cl2 -0.06396 0.00469 -0.00239
Cl3 0.00042 -0.00071 0.00169
Cl4 0.00009 -0.00088 0.00098
Cl5 -0.00015 0.00058 -0.00083
Cl6 0.01735 0.00445 0.00071
Cl7 0.00008 -0.00033 0.00129
Cl8 -0.00010 0.00094 -0.00136
Cl9 -0.00003 -0.00056 0.00139
Cl10 0.00002 -0.00019 0.00137
Cl11 -0.00037 0.00031 -0.00216
Cl12 0.00017 0.00084 -0.00134
Cl13 0.00032 0.00091 0.00008
Cl14 0.00013 0.00046 -0.00113
Cl15 0.00150 -0.00179 0.00354
Cl16 -0.00001 -0.00081 0.00123
Cl17 0.00001 0.00058 -0.00144
Cl18 -0.00005 0.00054 -0.00102
Cl19 -0.00156 -0.00318 -0.00789
Cl20 0.00003 0.00057 -0.00107
Cl21 0.00822 -0.00629 0.01000
Cl22 -0.00014 -0.00043 0.00060
Cl23 0.01934 -0.00213 -0.00284
Cl24 -0.00021 0.00041 -0.00151
Cl25 0.00029 -0.00114 0.00103
Cl26 0.00004 0.00061 -0.00092
Cl27 0.00009 -0.00082 0.00126
Cl28 -0.00146 0.00782 -0.00101
Cl29 0.00019 0.00061 -0.00108
Cl30 -0.00009 0.00048 -0.00077
Cl31 0.00027 -0.00052 0.00161
Cl32 -0.00012 0.00074 -0.00160
Cl33 -0.00010 -0.00072 0.00099
Cl34 -0.00010 -0.00080 0.00122
Cl35 -0.00005 0.00045 -0.00152
Cl36 -0.00078 0.00228 -0.00090
Mn1 0.00680 -0.01083 0.00385
Mn2 -0.00023 -0.00057 -0.00047
Mn3 0.00017 -0.00026 0.00003
Mn4 -0.00024 0.00032 -0.00010
Ni1 0.00039 0.00013 -0.00039
Ni2 -0.00002 0.00009 0.00021
Ni3 -0.00048 -0.00011 -0.00014
Ni4 -0.00016 0.00089 -0.00013
Cu1 0.00011 -0.00001 -0.00035
Cu2 -0.00021 -0.00030 -0.00061
Cu3 0.00051 0.00039 0.00047
Cu4 0.00010 0.00057 -0.00004
Zn1 0.00022 -0.00008 0.00008
Zn2 0.00029 0.00026 0.00003
Zn3 -0.00018 -0.00004 -0.00065
Zn4 0.00567 0.00049 0.00666
Zn5 0.00887 0.00343 -0.00537
Zn6 -0.00062 -0.00038 -0.00063

Cl2 moved by -0.01500 0.00001 -0.00002
Cl1 -0.00021 -0.00105 0.00133
Cl2 0.06264 -0.00331 0.00102
Cl3 0.00040 -0.00073 0.00176
Cl4 -0.00014 -0.00074 0.00148
Cl5 -0.00018 0.00059 -0.00077
Cl6 -0.01720 -0.00210 -0.00375
Cl7 0.00007 -0.00035 0.00130
Cl8 -0.00012 0.00064 -0.00139
Cl9 -0.00002 -0.00087 0.00107
Cl10 0.00007 -0.00028 0.00130
Cl11 0.00049 0.00126 -0.00103
Cl12 0.00009 0.00071 -0.00126
Cl13 -0.00065 -0.00301 0.00275
Cl14 -0.00015 0.00072 -0.00120
Cl15 -0.00104 -0.00027 -0.00075
Cl16 0.00005 -0.00087 0.00136
Cl17 0.00014 0.00068 -0.00134
Cl18 0.00007 0.00052 -0.00115
Cl19 0.00181 0.00207 0.01005
Cl20 0.00005 0.00052 -0.00105
Cl21 -0.00833 0.00546 -0.00762
Cl22 0.00042 -0.00036 0.00170
Cl23 -0.01974 0.00358 -0.00006
Cl24 -0.00028 0.00022 -0.00125
Cl25 -0.00054 -0.00032 0.00151
Cl26 0.00003 0.00074 -0.00113
Cl27 0.00007 -0.00078 0.00120
Cl28 0.00111 -0.00912 0.00332
Cl29 0.00021 0.00050 -0.00132
Cl30 -0.00017 0.00067 -0.00079
Cl31 0.00026 -0.00043 0.00161
Cl32 -0.00004 0.00080 -0.00154
Cl33 -0.00006 -0.00034 0.00087
Cl34 -0.00008 -0.00073 0.00128
Cl35 -0.00002 0.00015 -0.00136
Cl36 0.00089 -0.00092 -0.00208
Mn1 -0.00717 0.01121 -0.00331
Mn2 0.00049 0.00056 0.00139
Mn3 -0.00009 0.00018 0.00011
Mn4 0.00028 -0.00021 -0.00037
Ni1 0.00026 0.00013 -0.00045
Ni2 -0.00012 -0.00002 0.00002
Ni3 -0.00048 -0.00008 0.00017
Ni4 -0.00007 -0.00110 0.00099
Cu1 -0.00005 0.00025 -0.00026
Cu2 -0.00019 -0.00047 -0.00041
Cu3 0.00043 0.00018 0.00031
Cu4 0.00033 0.00033 -0.00003
Zn1 0.00021 -0.00001 0.00003
Zn2 -0.00013 -0.00001 -0.00023
Zn3 0.00012 0.00026 -0.00023
Zn4 -0.00594 -0.00095 -0.00649
Zn5 -0.00734 -0.00333 0.00527
Zn6 -0.00042 -0.00018 -0.00056

Cl2 moved by 0.00288 0.01472 0.00009
Cl1 -0.00019 -0.00123 0.00158
Cl2 -0.00790 -0.07659 0.00718
Cl3 0.00041 -0.00075 0.00201
Cl4 -0.00004 -0.00110 0.00137
Cl5 -0.00013 0.00049 -0.00061
Cl6 0.00324 0.00308 0.00095
Cl7 0.00011 -0.00028 0.00137
Cl8 -0.00013 0.00163 -0.00099
Cl9 0.00007 0.00058 0.00142
Cl10 0.00006 -0.00022 0.00149
Cl11 0.00056 0.00712 0.00207
Cl12 0.00023 0.00192 -0.00104
Cl13 0.00163 0.00292 -0.00175
Cl14 -0.00005 0.00057 -0.00133
Cl15 -0.00027 -0.00125 0.00047
Cl16 -0.00007 0.00000 0.00126
Cl17 -0.00004 0.00094 -0.00143
Cl18 0.00008 0.00043 -0.00105
Cl19 -0.00282 -0.00415 0.00247
Cl20 0.00004 0.00047 -0.00082
Cl21 -0.00266 -0.00500 -0.00249
Cl22 -0.00004 -0.00084 0.00121
Cl23 0.00436 0.00206 0.00116
Cl24 -0.00024 0.00020 -0.00114
Cl25 -0.00040 0.00070 0.00147
Cl26 -0.00007 0.00075 -0.00114
Cl27 0.00009 -0.00065 0.00129
Cl28 0.00652 0.01384 -0.00641
Cl29 0.00024 0.00048 -0.00118
Cl30 -0.00021 0.00088 -0.00092
Cl31 0.00034 -0.00011 0.00187
Cl32 -0.00005 0.00142 -0.00115
Cl33 -0.00032 -0.00013 0.00155
Cl34 -0.00007 -0.00055 0.00131
Cl35 -0.00002 0.00155 -0.00121
Cl36 -0.00098 0.01262 0.00635
Mn1 -0.01204 0.03126 -0.00307
Mn2 -0.00110 -0.00258 -0.00144
Mn3 0.00010 -0.00196 -0.00006
Mn4 -0.00046 -0.00071 0.00020
Ni1 0.00042 0.00035 -0.00077
Ni2 0.00044 -0.00259 -0.00015
Ni3 -0.00164 -0.00133 -0.00239
Ni4 0.00119 -0.00062 -0.00232
Cu1 0.00006 0.00021 -0.00033
Cu2 -0.00024 -0.00049 -0.00043
Cu3 0.00038 -0.00017 0.00038
Cu4 0.00014 -0.00057 -0.00042
Zn1 0.00024 0.00001 -0.00049
Zn2 0.00021 0.00042 0.00052
Zn3 0.00008 0.00066 -0.00042
Zn4 0.00137 0.00525 0.00098
Zn5 0.01007 0.01133 -0.00405
Zn6 -0.00049 -0.00024 -0.00096

Cl2 moved by -0.00288 -0.01472 -0.00009
Cl1 -0.00027 -0.00080 0.00108
Cl2 0.00875 0.07707 -0.00916
Cl3 0.00040 -0.00068 0.00145
Cl4 -0.00001 -0.00052 0.00110
Cl5 -0.00020 0.00069 -0.00099
Cl6 -0.00307 -0.00102 -0.00414
Cl7 0.00005 -0.00040 0.00122
Cl8 -0.00009 -0.00006 -0.00176
Cl9 -0.00011 -0.00201 0.00104
Cl10 0.00003 -0.00024 0.00118
Cl11 -0.00043 -0.00539 -0.00516
Cl12 0.00003 -0.00038 -0.00156
Cl13 -0.00205 -0.00514 0.00471
Cl14 0.00003 0.00062 -0.00100
Cl15 0.00070 -0.00078 0.00225
Cl16 0.00010 -0.00167 0.00132
Cl17 0.00019 0.00032 -0.00136
Cl18 -0.00006 0.00064 -0.00112
Cl19 0.00314 0.00309 -0.00017
Cl20 0.00004 0.00062 -0.00130
Cl21 0.00270 0.00401 0.00504
Cl22 0.00032 0.00007 0.00110
Cl23 -0.00498 -0.00025 -0.00392
Cl24 -0.00026 0.00043 -0.00162
Cl25 0.00015 -0.00218 0.00106
Cl26 0.00013 0.00060 -0.00091
Cl27 0.00007 -0.00095 0.00117
Cl28 -0.00662 -0.01480 0.00848
Cl29 0.00016 0.00062 -0.00121
Cl30 -0.00006 0.00027 -0.00064
Cl31 0.00019 -0.00084 0.00134
Cl32 -0.00011 0.00012 -0.00199
Cl33 0.00017 -0.00093 0.00030
Cl34 -0.00011 -0.00098 0.00120
Cl35 -0.00006 -0.00095 -0.00168
Cl36 0.00112 -0.01162 -0.00957
Mn1 0.01062 -0.02950 0.00338
Mn2 0.00132 0.00263 0.00233
Mn3 -0.00004 0.00189 0.00020
Mn4 0.00051 0.00082 -0.00067
Ni1 0.00023 -0.00010 -0.00008
Ni2 -0.00057 0.00265 0.00039
Ni3 0.00070 0.00113 0.00245
Ni4 -0.00146 0.00037 0.00315
Cu1 0.00001 0.00004 -0.00028
Cu2 -0.00015 -0.00028 -0.00059
Cu3 0.00056 0.00075 0.00040
Cu4 0.00029 0.00148 0.00036
Zn1 0.00019 -0.00010 0.00060
Zn2 -0.00006 -0.00018 -0.00074
Zn3 -0.00014 -0.00044 -0.00046
Zn4 -0.00175 -0.00552 -0.00071
Zn5 -0.00966 -0.01188 0.00473
Zn6 -0.00054 -0.00032 -0.00024

Cl2 moved by 0.00151 0.00344 0.01452
Cl1 -0.00024 -0.00074 0.00194
Cl2 -0.00655 -0.00717 -0.07733
Cl3 0.00036 -0.00039 0.00240
Cl4 -0.00028 -0.00076 0.00281
Cl5 -0.00021 0.00086 -0.00003
Cl6 0.00177 0.00454 -0.00258
Cl7 0.00012 -0.00029 0.00178
Cl8 -0.00016 0.00127 -0.00133
Cl9 0.00013 -0.00023 0.00063
Cl10 0.00010 -0.00002 0.00187
Cl11 0.00029 0.00681 -0.00002
Cl12 0.00010 0.00108 -0.00105
Cl13 -0.00094 -0.00302 0.00234
Cl14 0.00023 0.00032 -0.00056
Cl15 0.00229 -0.00247 0.00480
Cl16 -0.00008 -0.00062 0.00092
Cl17 0.00004 0.00045 -0.00114
Cl18 0.00000 0.00063 -0.00047
Cl19 -0.00887 0.00136 0.01921
Cl20 0.00006 0.00081 -0.00043
Cl21 0.00904 -0.00898 0.00510
Cl22 -0.00032 -0.00035 0.00039
Cl23 0.00240 0.00335 -0.00246
Cl24 -0.00038 0.00039 -0.00056
Cl25 -0.00037 -0.00005 0.00054
Cl26 0.00011 0.00058 -0.00076
Cl27 0.00012 -0.00074 0.00150
Cl28 -0.00010 -0.00414 -0.00136
Cl29 0.00024 0.00045 -0.00081
Cl30 -0.00017 0.00063 -0.00072
Cl31 0.00031 -0.00027 0.00192
Cl32 -0.00015 0.00122 -0.00148
Cl33 -0.00024 0.00017 0.00133
Cl34 -0.00007 -0.00063 0.00153
Cl35 -0.00004 0.00086 -0.00117
Cl36 -0.00099 0.01090 0.00264
Mn1 0.00280 -0.00543 0.00687
Mn2 -0.00025 -0.00231 0.00243
Mn3 -0.00025 -0.00005 0.00038
Mn4 0.00023 0.00079 -0.00032
Ni1 0.00014 -0.00044 -0.00176
Ni2 0.00061 -0.00180 0.00099
Ni3 -0.00117 -0.00102 -0.00119
Ni4 0.00160 -0.00255 0.00042
Cu1 0.00002 0.00016 -0.00110
Cu2 -0.00019 -0.00025 -0.00099
Cu3 0.00035 0.00025 0.00001
Cu4 0.00037 -0.00019 -0.00040
Zn1 0.00014 -0.00075 -0.00143
Zn2 0.00023 0.00084 -0.00131
Zn3 0.00012 -0.00019 -0.00212
Zn4 0.01023 0.00878 0.02627
Zn5 -0.01212 -0.00098 0.01569
Zn6 -0.00041 -0.00065 -0.00186

Cl2 moved by -0.00151 -0.00344 -0.01452
Cl1 -0.00022 -0.00128 0.00072
Cl2 0.00745 0.01066 0.07695
Cl3 0.00045 -0.00104 0.00106
Cl4 0.00022 -0.00086 -0.00029
Cl5 -0.00012 0.00032 -0.00156
Cl6 -0.00170 -0.00248 -0.00070
Cl7 0.00003 -0.00039 0.00081
Cl8 -0.00006 0.00029 -0.00142
Cl9 -0.00017 -0.00120 0.00182
Cl10 -0.00001 -0.00044 0.00080
Cl11 -0.00017 -0.00512 -0.00315
Cl12 0.00016 0.00046 -0.00154
Cl13 0.00059 0.00091 0.00049
Cl14 -0.00025 0.00086 -0.00176
Cl15 -0.00178 0.00037 -0.00196
Cl16 0.00011 -0.00106 0.00166
Cl17 0.00011 0.00081 -0.00164
Cl18 0.00002 0.00044 -0.00170
Cl19 0.00953 -0.00247 -0.01758
Cl20 0.00002 0.00028 -0.00169
Cl21 -0.00920 0.00822 -0.00266
Cl22 0.00063 -0.00041 0.00197
Cl23 -0.00294 -0.00156 -0.00023
Cl24 -0.00012 0.00024 -0.00220
Cl25 0.00012 -0.00142 0.00199
Cl26 -0.00005 0.00077 -0.00130
Cl27 0.00004 -0.00086 0.00096
Cl28 -0.00020 0.00273 0.00372
Cl29 0.00016 0.00065 -0.00158
Cl30 -0.00009 0.00053 -0.00084
Cl31 0.00022 -0.00068 0.00130
Cl32 -0.00001 0.00033 -0.00166
Cl33 0.00008 -0.00123 0.00053
Cl34 -0.00012 -0.00090 0.00098
Cl35 -0.00003 -0.00026 -0.00171
Cl36 0.00114 -0.00981 -0.00571
Mn1 -0.00305 0.00513 -0.00617
Mn2 0.00048 0.00236 -0.00149
Mn3 0.00032 -0.00001 -0.00024
Mn4 -0.00018 -0.00066 -0.00015
Ni1 0.00050 0.00069 0.00090
Ni2 -0.00073 0.00187 -0.00074
Ni3 0.00022 0.00081 0.00123
Ni4 -0.00187 0.00234 0.00037
Cu1 0.00004 0.00007 0.00048
Cu2 -0.00020 -0.00052 -0.00003
Cu3 0.00058 0.00031 0.00076
Cu4 0.00006 0.00109 0.00032
Zn1 0.00030 0.00065 0.00153
Zn2 -0.00008 -0.00058 0.00109
Zn3 -0.00017 0.00041 0.00123
Zn4 -0.01178 -0.01002 -0.02790
Zn5 0.01237 0.00058 -0.01474
Zn6 -0.00063 0.00009 0.00067

Cl3 moved by 0.01500 -0.00001 0.00002
Cl1 0.01725 -0.00077 0.00222
Cl2 0.00005 0.00113 -0.00154
Cl3 -0.06315 0.00599 -0.00597
Cl4 -0.00100 -0.00072 0.00058
Cl5 -0.00123 0.01130 -0.00402
Cl6 0.00000 0.00107 -0.00162
Cl7 -0.00050 0.00176 0.00187
Cl8 0.00118 -0.00025 0.00074
Cl9 0.00008 -0.00081 0.00128
Cl10 0.01692 -0.00291 0.00018
Cl11 0.00022 0.00071 -0.00217
Cl12 0.00037 0.00204 -0.00205
Cl13 -0.00016 -0.00101 0.00140
Cl14 -0.00004 0.00079 -0.00096
Cl15 0.00018 -0.00101 0.00126
Cl16 -0.00002 -0.00090 0.00124
Cl17 0.00005 0.00055 -0.00149
Cl18 -0.00039 -0.00067 -0.00145
Cl19 0.00024 -0.00047 0.00093
Cl20 0.00987 -0.00772 0.00964
Cl21 -0.00001 -0.00043 0.00124
Cl22 0.00008 -0.00037 0.00122
Cl23 -0.00027 0.00093 -0.00133
Cl24 -0.00039 -0.00225 -0.01011
Cl25 -0.00018 -0.00071 0.00131
Cl26 -0.00007 0.00041 -0.00107
Cl27 0.00003 -0.00080 0.00118
Cl28 -0.00011 -0.00065 0.00112
Cl29 -0.00010 0.00037 -0.00196
Cl30 -0.00012 0.00049 -0.00079
Cl31 0.00029 -0.00059 0.00159
Cl32 -0.00005 0.00075 -0.00150
Cl33 0.00002 -0.00067 0.00104
Cl34 -0.00016 -0.00065 0.00123
Cl35 -0.00006 0.00024 -0.00145
Cl36 0.00004 0.00071 -0.00152
Mn1 -0.00012 -0.00004 0.00034
Mn2 0.00000 -0.00013 0.00029
Mn3 -0.00012 0.00024 0.00019
Mn4 0.00005 -0.00002 -0.00026
Ni1 0.01295 -0.00971 0.00422
Ni2 0.00009 0.00010 0.00015
Ni3 -0.00046 0.00001 -0.00011
Ni4 -0.00006 -0.00024 0.00034
Cu1 0.00000 0.00108 -0.00078
Cu2 -0.00022 -0.00029 -0.00065
Cu3 0.00037 0.00046 0.00037
Cu4 0.00021 0.00059 0.00003
Zn1 0.00337 0.00112 -0.00185
Zn2 0.00028 0.00026 0.00014
Zn3 -0.00061 -0.00014 -0.00161
Zn4 -0.00018 -0.00021 0.00032
Zn5 0.00000 -0.00028 0.00053
Zn6 0.00563 0.00232 0.00803

Cl3 moved by -0.01500 0.00001 -0.00002
Cl1 -0.01773 -0.00158 0.00029
Cl2 0.00003 0.00113 -0.00144
Cl3 0.06497 -0.00644 0.00788
Cl4 0.00098 -0.00085 0.00192
Cl5 0.00099 -0.01013 0.00243
Cl6 0.00005 0.00099 -0.00158
Cl7 0.00066 -0.00251 0.00068
Cl8 -0.00144 0.00189 -0.00355
Cl9 -0.00011 -0.00066 0.00117
Cl10 -0.01689 0.00275 0.00266
Cl11 -0.00012 0.00088 -0.00097
Cl12 -0.00012 -0.00048 -0.00055
Cl13 -0.00019 -0.00107 0.00142
Cl14 0.00001 0.00040 -0.00137
Cl15 0.00026 -0.00105 0.00147
Cl16 0.00008 -0.00076 0.00132
Cl17 0.00010 0.00071 -0.00129
Cl18 0.00038 0.00171 -0.00069
Cl19 0.00012 -0.00063 0.00118
Cl20 -0.00972 0.00869 -0.01160
Cl21 -0.00001 -0.00048 0.00127
Cl22 0.00018 -0.00045 0.00107
Cl23 -0.00023 0.00085 -0.00139
Cl24 0.00000 0.00287 0.00739
Cl25 -0.00008 -0.00075 0.00123
Cl26 0.00013 0.00092 -0.00100
Cl27 0.00013 -0.00077 0.00128
Cl28 -0.00015 -0.00066 0.00119
Cl29 0.00050 0.00073 -0.00043
Cl30 -0.00015 0.00063 -0.00078
Cl31 0.00025 -0.00040 0.00164
Cl32 -0.00013 0.00076 -0.00161
Cl33 -0.00016 -0.00040 0.00080
Cl34 -0.00002 -0.00086 0.00129
Cl35 0.00000 0.00036 -0.00140
Cl36 0.00006 0.00064 -0.00154
Mn1 -0.00021 -0.00003 0.00025
Mn2 0.00024 0.00017 0.00062
Mn3 0.00020 -0.00033 -0.00005
Mn4 -0.00001 0.00013 -0.00021
Ni1 -0.01212 0.00936 -0.00497
Ni2 -0.00023 -0.00004 0.00008
Ni3 -0.00050 -0.00019 0.00013
Ni4 -0.00019 0.00004 0.00047
Cu1 0.00004 -0.00084 0.00014
Cu2 -0.00016 -0.00048 -0.00036
Cu3 0.00055 0.00010 0.00041
Cu4 0.00024 0.00032 -0.00011
Zn1 -0.00425 -0.00168 0.00279
Zn2 -0.00012 -0.00002 -0.00035
Zn3 0.00053 0.00040 0.00072
Zn4 0.00001 -0.00001 0.00035
Zn5 -0.00003 -0.00023 0.00040
Zn6 -0.00663 -0.00264 -0.00873

Cl3 moved by 0.00288 0.01472 0.00009
Cl1 0.00172 0.00028 0.00353
Cl2 0.00005 0.00109 -0.00116
Cl3 -0.00642 -0.08276 0.00493
Cl4 0.00068 0.00923 0.00685
Cl5 0.00628 0.01686 -0.00907
Cl6 0.00006 0.00083 -0.00125
Cl7 -0.00018 0.01226 0.00875
Cl8 -0.00083 0.00086 -0.00253
Cl9 -0.00005 -0.00070 0.00114
Cl10 0.00341 0.00104 0.00391
Cl11 0.00003 0.00050 -0.00143
Cl12 0.00138 0.00407 -0.00355
Cl13 -0.00009 0.00023 0.00178
Cl14 0.00006 0.00206 -0.00094
Cl15 0.00016 -0.00018 0.00173
Cl16 -0.00004 -0.00053 0.00131
Cl17 0.00002 0.00146 -0.00137
Cl18 -0.00115 0.00179 -0.00071
Cl19 0.00017 -0.00060 0.00133
Cl20 -0.00257 -0.00441 -0.00537
Cl21 -0.00001 -0.00054 0.00152
Cl22 0.00016 -0.00041 0.00118
Cl23 -0.00023 0.00091 -0.00118
Cl24 -0.00292 -0.00296 -0.00056
Cl25 -0.00009 -0.00084 0.00134
Cl26 -0.00014 0.00087 -0.00069
Cl27 -0.00001 -0.00018 0.00149
Cl28 -0.00009 -0.00079 0.00138
Cl29 0.00000 -0.00037 -0.00179
Cl30 0.00000 0.00082 -0.00052
Cl31 0.00019 -0.00005 0.00146
Cl32 -0.00003 0.00095 -0.00147
Cl33 -0.00010 -0.00028 0.00085
Cl34 -0.00029 0.00038 0.00151
Cl35 -0.00005 0.00055 -0.00135
Cl36 0.00006 0.00072 -0.00146
Mn1 -0.00006 0.00027 -0.00020
Mn2 0.00021 0.00053 0.00036
Mn3 -0.00032 -0.00091 0.00037
Mn4 0.00002 -0.00186 -0.00045
Ni1 -0.00757 0.03206 -0.00488
Ni2 -0.00001 0.00019 0.00057
Ni3 -0.00058 -0.00031 0.00012
Ni4 -0.00010 -0.00012 0.00031
Cu1 0.00091 -0.00043 -0.00249
Cu2 -0.00119 -0.00077 -0.00291
Cu3 0.00048 -0.00064 0.00001
Cu4 0.00011 -0.00027 -0.00019
Zn1 0.00679 0.00953 -0.00189
Zn2 0.00069 -0.00303 -0.00052
Zn3 -0.00129 -0.00227 -0.00224
Zn4 -0.00006 -0.00007 -0.00007
Zn5 -0.00001 -0.00019 -0.00016
Zn6 0.00286 0.00611 0.00465

Cl3 moved by -0.00288 -0.01472 -0.00009
Cl1 -0.00231 -0.00227 -0.00088
Cl2 0.00003 0.00117 -0.00182
Cl3 0.00625 0.08383 -0.00263
Cl4 -0.00072 -0.01111 -0.00454
Cl5 -0.00677 -0.01611 0.00774
Cl6 -0.00001 0.00123 -0.00195
Cl7 0.00034 -0.01264 -0.00597
Cl8 0.00060 0.00072 -0.00020
Cl9 0.00001 -0.00076 0.00131
Cl10 -0.00318 -0.00153 -0.00120
Cl11 0.00007 0.00109 -0.00171
Cl12 -0.00106 -0.00239 0.00085
Cl13 -0.00026 -0.00231 0.00104
Cl14 -0.00008 -0.00087 -0.00139
Cl15 0.00028 -0.00186 0.00100
Cl16 0.00009 -0.00113 0.00126
Cl17 0.00013 -0.00020 -0.00141
Cl18 0.00120 -0.00071 -0.00145
Cl19 0.00020 -0.00050 0.00080
Cl20 0.00257 0.00560 0.00318
Cl21 -0.00001 -0.00038 0.00099
Cl22 0.00011 -0.00040 0.00111
Cl23 -0.00026 0.00086 -0.00155
Cl24 0.00247 0.00353 -0.00232
Cl25 -0.00017 -0.00063 0.00120
Cl26 0.00020 0.00046 -0.00137
Cl27 0.00016 -0.00140 0.00096
Cl28 -0.00017 -0.00053 0.00093
Cl29 0.00040 0.00144 -0.00062
Cl30 -0.00026 0.00031 -0.00104
Cl31 0.00034 -0.00092 0.00177
Cl32 -0.00014 0.00057 -0.00164
Cl33 -0.00004 -0.00078 0.00100
Cl34 0.00010 -0.00188 0.00101
Cl35 -0.00002 0.00005 -0.00150
Cl36 0.00004 0.00061 -0.00159
Mn1 -0.00027 -0.00035 0.00079
Mn2 0.00002 -0.00049 0.00054
Mn3 0.00038 0.00083 -0.00023
Mn4 0.00003 0.00196 -0.00002
Ni1 0.00942 -0.03419 0.00447
Ni2 -0.00012 -0.00012 -0.00033
Ni3 -0.00038 0.00012 -0.00009
Ni4 -0.00016 -0.00009 0.00050
Cu1 -0.00084 0.00069 0.00187
Cu2 0.00078 0.00002 0.00186
Cu3 0.00045 0.00121 0.00077
Cu4 0.00033 0.00117 0.00010
Zn1 -0.00668 -0.00959 0.00220
Zn2 -0.00054 0.00327 0.00031
Zn3 0.00124 0.00247 0.00136
Zn4 -0.00012 -0.00015 0.00075
Zn5 -0.00003 -0.00032 0.00109
Zn6 -0.00367 -0.00662 -0.00533

Cl3 moved by 0.00151 0.00344 0.01452
Cl1 0.00025 0.00236 0.00034
Cl2 0.00000 0.00140 -0.00081
Cl3 -0.01176 -0.01495 -0.08546
Cl4 -0.00011 0.00905 0.00402
Cl5 -0.00052 -0.00362 -0.00286
Cl6 0.00004 0.00126 -0.00098
Cl7 -0.00044 0.01015 0.00491
Cl8 0.00181 -0.00096 0.00154
Cl9 0.00013 -0.00089 0.00171
Cl10 0.00219 0.00176 0.00038
Cl11 -0.00052 0.00086 0.00083
Cl12 -0.00023 -0.00043 -0.00086
Cl13 -0.00015 -0.00045 0.00172
Cl14 0.00026 0.00119 -0.00186
Cl15 0.00017 -0.00041 0.00142
Cl16 -0.00001 -0.00095 0.00146
Cl17 0.00006 0.00076 -0.00178
Cl18 -0.00070 0.00127 -0.00289
Cl19 0.00009 -0.00045 0.00189
Cl20 0.01218 -0.01177 0.00548
Cl21 -0.00001 -0.00026 0.00184
Cl22 0.00016 -0.00040 0.00154
Cl23 -0.00022 0.00105 -0.00084
Cl24 -0.00991 0.00240 0.01456
Cl25 -0.00012 -0.00069 0.00182
Cl26 0.00002 0.00120 -0.00064
Cl27 -0.00001 -0.00054 0.00128
Cl28 -0.00018 -0.00043 0.00192
Cl29 -0.00032 0.00017 -0.00266
Cl30 -0.00004 0.00069 -0.00054
Cl31 0.00026 -0.00036 0.00168
Cl32 -0.00002 0.00086 -0.00124
Cl33 0.00002 -0.00060 0.00121
Cl34 -0.00015 -0.00027 0.00146
Cl35 -0.00001 0.00043 -0.00110
Cl36 0.00006 0.00070 -0.00111
Mn1 -0.00031 -0.00056 -0.00120
Mn2 0.00035 -0.00015 -0.00096
Mn3 0.00016 0.00050 0.00011
Mn4 -0.00026 -0.00020 0.00013
Ni1 0.00433 -0.00382 0.01128
Ni2 0.00004 0.00064 -0.00076
Ni3 -0.00043 -0.00003 -0.00051
Ni4 -0.00011 -0.00011 -0.00043
Cu1 0.00150 -0.00201 -0.00011
Cu2 -0.00081 -0.00069 -0.00159
Cu3 0.00055 -0.00034 0.00008
Cu4 0.00007 0.00033 -0.00042
Zn1 -0.01083 -0.00043 0.01356
Zn2 0.00088 -0.00226 0.00089
Zn3 -0.00052 -0.00225 0.00153
Zn4 0.00002 -0.00038 -0.00086
Zn5 -0.00010 -0.00079 -0.00093
Zn6 0.01323 0.01346 0.03282

Cl3 moved by -0.00151 -0.00344 -0.01452
Cl1 -0.00073 -0.00439 0.00239
Cl2 0.00007 0.00086 -0.00217
Cl3 0.01146 0.01225 0.08610
Cl4 0.00010 -0.01089 -0.00157
Cl5 0.00022 0.00491 0.00120
Cl6 0.00001 0.00079 -0.00222
Cl7 0.00058 -0.01064 -0.00228
Cl8 -0.00210 0.00263 -0.00436
Cl9 -0.00016 -0.00057 0.00074
Cl10 -0.00205 -0.00224 0.00227
Cl11 0.00066 0.00072 -0.00407
Cl12 0.00049 0.00200 -0.00174
Cl13 -0.00020 -0.00164 0.00110
Cl14 -0.00029 0.00001 -0.00046
Cl15 0.00027 -0.00164 0.00132
Cl16 0.00007 -0.00070 0.00109
Cl17 0.00009 0.00051 -0.00100
Cl18 0.00073 -0.00020 0.00076
Cl19 0.00028 -0.00064 0.00023
Cl20 -0.01189 0.01265 -0.00749
Cl21 0.00000 -0.00066 0.00067
Cl22 0.00011 -0.00042 0.00074
Cl23 -0.00028 0.00073 -0.00188
Cl24 0.00912 -0.00176 -0.01688
Cl25 -0.00014 -0.00078 0.00072
Cl26 0.00004 0.00014 -0.00143
Cl27 0.00017 -0.00105 0.00118
Cl28 -0.00008 -0.00088 0.00038
Cl29 0.00070 0.00089 0.00020
Cl30 -0.00022 0.00043 -0.00103
Cl31 0.00028 -0.00062 0.00155
Cl32 -0.00015 0.00065 -0.00186
Cl33 -0.00016 -0.00047 0.00063
Cl34 -0.00003 -0.00124 0.00106
Cl35 -0.00005 0.00017 -0.00174
Cl36 0.00004 0.00065 -0.00195
Mn1 -0.00001 0.00049 0.00180
Mn2 -0.00012 0.00019 0.00187
Mn3 -0.00009 -0.00059 0.00003
Mn4 0.00031 0.00030 -0.00060
Ni1 -0.00372 0.00424 -0.01224
Ni2 -0.00018 -0.00058 0.00100
Ni3 -0.00053 -0.00014 0.00055
Ni4 -0.00015 -0.00008 0.00124
Cu1 -0.00144 0.00224 -0.00048
Cu2 0.00040 -0.00006 0.00057
Cu3 0.00038 0.00091 0.00070
Cu4 0.00037 0.00059 0.00035
Zn1 0.01101 0.00025 -0.01346
Zn2 -0.00074 0.00252 -0.00111
Zn3 0.00046 0.00246 -0.00245
Zn4 -0.00019 0.00017 0.00154
Zn5 0.00006 0.00028 0.00186
Zn6 -0.01280 -0.01274 -0.03139

Cl4 moved by 0.01500 -0.00001 0.00002
Cl1 0.01703 -0.00293 0.00094
Cl2 0.00015 0.00109 -0.00175
Cl3 -0.00058 0.00016 0.00148
Cl4 -0.06490 -0.00021 -0.00400
Cl5 -0.00154 -0.00231 -0.01111
Cl6 0.00112 0.00042 0.00021
Cl7 0.00007 -0.00024 0.00117
Cl8 -0.00015 0.00082 -0.00140
Cl9 0.00001 -0.00073 0.00121
Cl10 0.00001 -0.00015 0.00127
Cl11 0.00023 0.00208 -0.00224
Cl12 0.00013 0.00088 -0.00111
Cl13 -0.00081 -0.00186 0.00066
Cl14 -0.00173 0.00956 -0.00355
Cl15 0.01971 -0.00017 0.00184
Cl16 -0.00002 -0.00083 0.00130
Cl17 -0.00019 0.00101 -0.00155
Cl18 0.00891 -0.00406 0.00986
Cl19 0.00019 -0.00053 0.00103
Cl20 -0.00035 0.00146 -0.00032
Cl21 -0.00006 -0.00042 0.00131
Cl22 0.00012 -0.00040 0.00115
Cl23 -0.00027 0.00094 -0.00138
Cl24 -0.00024 0.00009 -0.00141
Cl25 -0.00017 -0.00078 0.00126
Cl26 0.00002 0.00064 -0.00107
Cl27 0.00012 -0.00085 0.00121
Cl28 -0.00002 -0.00074 0.00124
Cl29 0.00018 0.00062 -0.00119
Cl30 -0.00012 0.00054 -0.00076
Cl31 0.00025 -0.00046 0.00173
Cl32 -0.00010 0.00078 -0.00152
Cl33 -0.00004 -0.00047 0.00082
Cl34 -0.00010 -0.00083 0.00135
Cl35 -0.00003 0.00030 -0.00143
Cl36 0.00006 0.00067 -0.00156
Mn1 0.00000 0.00000 0.00032
Mn2 -0.00003 0.00025 0.00048
Mn3 0.00001 0.00013 -0.00004
Mn4 -0.00026 0.00014 -0.00147
Ni1 0.01237 0.00088 0.00888
Ni2 0.00005 -0.00005 0.00001
Ni3 -0.00058 -0.00013 -0.00002
Ni4 -0.00011 -0.00010 0.00044
Cu1 -0.00011 0.00019 -0.00029
Cu2 -0.00014 -0.00030 -0.00038
Cu3 0.00045 0.00039 0.00032
Cu4 0.00030 0.00036 -0.00006
Zn1 -0.00024 0.00108 -0.00020
Zn2 0.00563 -0.00687 0.00232
Zn3 0.00624 0.00218 -0.00409
Zn4 -0.00005 -0.00014 0.00037
Zn5 -0.00014 -0.00047 0.00026
Zn6 -0.00033 -0.00063 -0.00057

Cl4 moved by -0.01500 0.00001 -0.00002
Cl1 -0.01754 0.00120 0.00191
Cl2 -0.00008 0.00117 -0.00123
Cl3 0.00140 -0.00166 0.00192
Cl4 0.06586 -0.00056 0.00477
Cl5 0.00130 0.00349 0.00952
Cl6 -0.00109 0.00166 -0.00347
Cl7 0.00009 -0.00043 0.00142
Cl8 -0.00008 0.00079 -0.00135
Cl9 -0.00005 -0.00073 0.00125
Cl10 0.00009 -0.00030 0.00141
Cl11 -0.00014 -0.00048 -0.00090
Cl12 0.00013 0.00068 -0.00149
Cl13 0.00048 -0.00017 0.00221
Cl14 0.00182 -0.00839 0.00122
Cl15 -0.01926 -0.00218 0.00072
Cl16 0.00008 -0.00084 0.00126
Cl17 0.00033 0.00025 -0.00123
Cl18 -0.00878 0.00506 -0.01184
Cl19 0.00017 -0.00056 0.00110
Cl20 0.00039 -0.00036 -0.00178
Cl21 0.00005 -0.00050 0.00120
Cl22 0.00015 -0.00042 0.00114
Cl23 -0.00023 0.00084 -0.00135
Cl24 -0.00025 0.00052 -0.00136
Cl25 -0.00009 -0.00069 0.00129
Cl26 0.00004 0.00070 -0.00100
Cl27 0.00004 -0.00072 0.00126
Cl28 -0.00025 -0.00056 0.00107
Cl29 0.00022 0.00048 -0.00121
Cl30 -0.00014 0.00059 -0.00081
Cl31 0.00029 -0.00052 0.00150
Cl32 -0.00008 0.00074 -0.00159
Cl33 -0.00011 -0.00060 0.00103
Cl34 -0.00009 -0.00067 0.00117
Cl35 -0.00003 0.00030 -0.00142
Cl36 0.00004 0.00067 -0.00150
Mn1 -0.00033 -0.00008 0.00026
Mn2 0.00027 -0.00023 0.00041
Mn3 0.00007 -0.00022 0.00019
Mn4 0.00027 0.00001 0.00099
Ni1 -0.01149 -0.00038 -0.00915
Ni2 -0.00019 0.00012 0.00022
Ni3 -0.00038 -0.00005 0.00004
Ni4 -0.00015 -0.00009 0.00037
Cu1 0.00016 0.00005 -0.00032
Cu2 -0.00025 -0.00047 -0.00064
Cu3 0.00048 0.00018 0.00046
Cu4 0.00014 0.00055 -0.00002
Zn1 0.00066 -0.00119 0.00027
Zn2 -0.00541 0.00660 -0.00246
Zn3 -0.00779 -0.00251 0.00416
Zn4 -0.00013 -0.00007 0.00030
Zn5 0.00010 -0.00004 0.00068
Zn6 -0.00070 0.00006 -0.00061

Cl4 moved by 0.00288 0.01472 0.00009
Cl1 0.00386 0.00016 0.00404
Cl2 -0.00001 0.00085 -0.00140
Cl3 0.00027 0.00974 0.00949
Cl4 -0.01290 -0.07921 0.00482
Cl5 -0.00243 -0.00308 -0.00073
Cl6 -0.00043 0.00081 -0.00250
Cl7 0.00007 0.00110 0.00150
Cl8 -0.00013 0.00150 -0.00145
Cl9 0.00008 0.00046 0.00145
Cl10 0.00009 0.00063 0.00178
Cl11 0.00126 0.00411 -0.00384
Cl12 0.00027 0.00211 -0.00110
Cl13 0.00097 0.00933 0.00803
Cl14 0.00855 0.01767 -0.01032
Cl15 0.00123 0.00082 0.00383
Cl16 0.00003 0.00007 0.00162
Cl17 0.00040 0.00059 -0.00139
Cl18 -0.00502 -0.00352 -0.00774
Cl19 0.00023 -0.00064 0.00124
Cl20 0.00092 0.00038 0.00067
Cl21 0.00004 -0.00059 0.00125
Cl22 0.00012 -0.00047 0.00139
Cl23 -0.00021 0.00064 -0.00111
Cl24 -0.00048 0.00074 -0.00082
Cl25 -0.00018 -0.00042 0.00124
Cl26 0.00005 0.00087 -0.00099
Cl27 0.00001 -0.00050 0.00111
Cl28 -0.00019 -0.00062 0.00102
Cl29 0.00014 0.00094 -0.00115
Cl30 -0.00012 0.00069 -0.00075
Cl31 0.00034 -0.00056 0.00162
Cl32 -0.00007 0.00077 -0.00144
Cl33 -0.00004 -0.00066 0.00111
Cl34 -0.00021 -0.00067 0.00103
Cl35 0.00000 0.00033 -0.00139
Cl36 0.00005 0.00058 -0.00128
Mn1 -0.00010 0.00012 0.00098
Mn2 -0.00024 -0.00077 0.00095
Mn3 0.00083 -0.00314 0.00005
Mn4 -0.00192 -0.00262 -0.00203
Ni1 0.00359 0.01083 0.00413
Ni2 0.00000 -0.00163 -0.00004
Ni3 -0.00046 -0.00003 -0.00026
Ni4 -0.00007 -0.00006 -0.00003
Cu1 -0.00005 -0.00086 -0.00067
Cu2 -0.00026 -0.00078 -0.00042
Cu3 0.00040 0.00018 0.00050
Cu4 0.00023 0.00057 0.00001
Zn1 0.00085 -0.00075 -0.00250
Zn2 -0.00767 0.02399 -0.00238
Zn3 0.00955 0.01182 -0.00463
Zn4 0.00001 0.00021 -0.00008
Zn5 0.00010 0.00031 0.00057
Zn6 -0.00133 -0.00233 -0.00302

Cl4 moved by -0.00288 -0.01472 -0.00009
Cl1 -0.00418 -0.00223 -0.00134
Cl2 0.00008 0.00141 -0.00157
Cl3 0.00055 -0.01091 -0.00584
Cl4 0.01207 0.07948 -0.00353
Cl5 0.00213 0.00421 -0.00101
Cl6 0.00049 0.00124 -0.00069
Cl7 0.00008 -0.00176 0.00110
Cl8 -0.00010 0.00010 -0.00129
Cl9 -0.00011 -0.00192 0.00100
Cl10 0.00001 -0.00108 0.00090
Cl11 -0.00110 -0.00240 0.00060
Cl12 -0.00001 -0.00055 -0.00150
Cl13 -0.00133 -0.01166 -0.00540
Cl14 -0.00882 -0.01694 0.00830
Cl15 -0.00089 -0.00286 -0.00111
Cl16 0.00002 -0.00173 0.00095
Cl17 -0.00027 0.00072 -0.00140
Cl18 0.00502 0.00465 0.00555
Cl19 0.00014 -0.00045 0.00089
Cl20 -0.00084 0.00068 -0.00277
Cl21 -0.00006 -0.00033 0.00126
Cl22 0.00014 -0.00034 0.00090
Cl23 -0.00029 0.00113 -0.00162
Cl24 -0.00001 -0.00013 -0.00194
Cl25 -0.00009 -0.00104 0.00130
Cl26 0.00001 0.00047 -0.00107
Cl27 0.00015 -0.00108 0.00135
Cl28 -0.00007 -0.00070 0.00129
Cl29 0.00027 0.00015 -0.00125
Cl30 -0.00014 0.00044 -0.00082
Cl31 0.00020 -0.00042 0.00161
Cl32 -0.00010 0.00075 -0.00168
Cl33 -0.00011 -0.00041 0.00073
Cl34 0.00003 -0.00083 0.00149
Cl35 -0.00007 0.00026 -0.00147
Cl36 0.00005 0.00076 -0.00178
Mn1 -0.00022 -0.00019 -0.00039
Mn2 0.00047 0.00081 -0.00005
Mn3 -0.00076 0.00306 0.00007
Mn4 0.00198 0.00271 0.00157
Ni1 -0.00267 -0.01036 -0.00447
Ni2 -0.00012 0.00169 0.00027
Ni3 -0.00050 -0.00015 0.00029
Ni4 -0.00019 -0.00014 0.00083
Cu1 0.00011 0.00109 0.00006
Cu2 -0.00013 0.00001 -0.00060
Cu3 0.00053 0.00038 0.00028
Cu4 0.00021 0.00034 -0.00009
Zn1 -0.00041 0.00069 0.00261
Zn2 0.00893 -0.02556 0.00249
Zn3 -0.01001 -0.01157 0.00401
Zn4 -0.00018 -0.00043 0.00075
Zn5 -0.00014 -0.00082 0.00036
Zn6 0.00027 0.00177 0.00181

Cl4 moved by 0.00151 0.00344 0.01452
Cl1 0.00196 0.00096 -0.00014
Cl2 -0.00020 0.00123 0.00002
Cl3 -0.00033 0.00754 0.00502
Cl4 -0.01126 -0.01458 -0.08534
Cl5 -0.00724 0.00300 0.01666
Cl6 0.00172 -0.00021 0.00109
Cl7 0.00007 0.00016 0.00148
Cl8 -0.00016 0.00104 -0.00170
Cl9 -0.00001 -0.00029 0.00150
Cl10 0.00008 0.00022 0.00135
Cl11 -0.00031 -0.00046 -0.00106
Cl12 0.00031 0.00133 -0.00188
Cl13 0.00058 0.00854 0.00502
Cl14 -0.00052 -0.00353 -0.00341
Cl15 0.00019 0.00226 0.00043
Cl16 -0.00001 -0.00028 0.00132
Cl17 0.00002 0.00084 -0.00241
Cl18 0.00868 -0.00635 0.00346
Cl19 0.00012 -0.00032 0.00179
Cl20 0.00099 0.00203 -0.00073
Cl21 0.00000 -0.00042 0.00181
Cl22 0.00012 -0.00021 0.00169
Cl23 -0.00025 0.00110 -0.00074
Cl24 -0.00031 0.00117 -0.00099
Cl25 -0.00014 -0.00082 0.00147
Cl26 0.00006 0.00081 -0.00080
Cl27 0.00005 -0.00072 0.00126
Cl28 0.00006 -0.00088 0.00170
Cl29 0.00020 0.00090 -0.00096
Cl30 -0.00010 0.00062 -0.00054
Cl31 0.00033 -0.00059 0.00194
Cl32 -0.00007 0.00096 -0.00116
Cl33 -0.00016 -0.00049 0.00152
Cl34 -0.00003 -0.00082 0.00144
Cl35 0.00000 0.00036 -0.00104
Cl36 0.00003 0.00092 -0.00093
Mn1 -0.00004 0.00060 -0.00072
Mn2 0.00024 0.00052 0.00041
Mn3 0.00085 -0.00232 0.00103
Mn4 -0.00076 -0.00220 0.00196
Ni1 0.01306 0.01132 0.03630
Ni2 -0.00036 -0.00019 0.00036
Ni3 -0.00040 -0.00034 -0.00094
Ni4 -0.00014 -0.00063 -0.00072
Cu1 0.00014 -0.00051 -0.00054
Cu2 -0.00027 -0.00041 -0.00075
Cu3 0.00046 0.00038 -0.00003
Cu4 0.00021 0.00047 -0.00073
Zn1 0.00129 -0.00267 0.00056
Zn2 0.00308 -0.00571 0.00669
Zn3 -0.01087 -0.00035 0.01272
Zn4 -0.00025 -0.00059 -0.00119
Zn5 0.00016 -0.00044 -0.00103
Zn6 -0.00087 -0.00193 -0.00154

Cl4 moved by -0.00151 -0.00344 -0.01452
Cl1 -0.00240 -0.00302 0.00275
Cl2 0.00030 0.00102 -0.00305
Cl3 0.00113 -0.00884 -0.00154
Cl4 0.01007 0.01163 0.08479
Cl5 0.00671 -0.00178 -0.01776
Cl6 -0.00173 0.00232 -0.00437
Cl7 0.00009 -0.00084 0.00111
Cl8 -0.00007 0.00056 -0.00104
Cl9 -0.00003 -0.00117 0.00095
Cl10 0.00002 -0.00068 0.00133
Cl11 0.00042 0.00207 -0.00209
Cl12 -0.00005 0.00023 -0.00071
Cl13 -0.00092 -0.01080 -0.00223
Cl14 0.00054 0.00482 0.00102
Cl15 0.00022 -0.00430 0.00238
Cl16 0.00006 -0.00138 0.00125
Cl17 0.00014 0.00042 -0.00036
Cl18 -0.00855 0.00731 -0.00557
Cl19 0.00024 -0.00078 0.00034
Cl20 -0.00090 -0.00094 -0.00142
Cl21 -0.00001 -0.00050 0.00070
Cl22 0.00014 -0.00060 0.00060
Cl23 -0.00024 0.00068 -0.00199
Cl24 -0.00018 -0.00055 -0.00178
Cl25 -0.00012 -0.00064 0.00107
Cl26 0.00000 0.00053 -0.00127
Cl27 0.00011 -0.00086 0.00119
Cl28 -0.00033 -0.00042 0.00060
Cl29 0.00021 0.00020 -0.00144
Cl30 -0.00016 0.00051 -0.00103
Cl31 0.00020 -0.00039 0.00128
Cl32 -0.00010 0.00056 -0.00196
Cl33 0.00002 -0.00058 0.00033
Cl34 -0.00015 -0.00069 0.00107
Cl35 -0.00007 0.00024 -0.00182
Cl36 0.00008 0.00041 -0.00212
Mn1 -0.00029 -0.00068 0.00133
Mn2 -0.00002 -0.00050 0.00049
Mn3 -0.00079 0.00225 -0.00090
Mn4 0.00080 0.00230 -0.00247
Ni1 -0.01090 -0.00986 -0.03429
Ni2 0.00024 0.00024 -0.00014
Ni3 -0.00056 0.00016 0.00097
Ni4 -0.00012 0.00044 0.00153
Cu1 -0.00009 0.00074 -0.00006
Cu2 -0.00013 -0.00036 -0.00026
Cu3 0.00047 0.00019 0.00082
Cu4 0.00023 0.00044 0.00066
Zn1 -0.00086 0.00258 -0.00042
Zn2 -0.00298 0.00613 -0.00702
Zn3 0.01059 0.00050 -0.01367
Zn4 0.00008 0.00038 0.00188
Zn5 -0.00021 -0.00007 0.00197
Zn6 -0.00017 0.00137 0.00036

Cl5 moved by 0.01500 -0.00001 0.00002
Cl1 0.01124 -0.00654 0.01153
Cl2 0.00005 0.00117 -0.00154
Cl3 -0.00076 0.00611 -0.00015
Cl4 -0.00150 -0.00281 -0.00530
Cl5 -0.06863 0.00317 -0.00158
Cl6 -0.00002 0.00109 -0.00159
Cl7 0.00007 -0.00020 0.00148
Cl8 -0.00017 0.00073 -0.00139
Cl9 -0.00004 -0.00077 0.00122
Cl10 -0.00026 0.00030 0.00112
Cl11 0.00021 0.00068 -0.00132
Cl12 0.00015 0.00082 -0.00135
Cl13 -0.00020 -0.00124 0.00140
Cl14 -0.00080 0.00180 -0.00080
Cl15 -0.00001 -0.00102 0.00099
Cl16 0.00002 -0.00087 0.00130
Cl17 -0.00001 0.00070 -0.00137
Cl18 0.01713 -0.00028 -0.00160
Cl19 0.00020 -0.00055 0.00106
Cl20 0.01762 0.00222 -0.00039
Cl21 -0.00002 -0.00044 0.00128
Cl22 0.00011 -0.00037 0.00111
Cl23 -0.00025 0.00089 -0.00137
Cl24 -0.00094 -0.00118 -0.00255
Cl25 -0.00009 -0.00075 0.00132
Cl26 0.00005 0.00055 -0.00106
Cl27 0.00003 -0.00082 0.00117
Cl28 -0.00015 -0.00063 0.00118
Cl29 0.00010 0.00048 -0.00124
Cl30 -0.00016 0.00054 -0.00078
Cl31 0.00130 -0.00165 0.00295
Cl32 -0.00011 0.00080 -0.00155
Cl33 0.00023 -0.00051 -0.00034
Cl34 -0.00001 -0.00023 0.00108
Cl35 0.00003 0.00030 -0.00135
Cl36 0.00010 0.00065 -0.00156
Mn1 -0.00018 -0.00018 0.00022
Mn2 0.00018 0.00009 0.00028
Mn3 -0.00005 0.00007 0.00006
Mn4 0.00005 0.00000 -0.00039
Ni1 0.01348 0.00430 -0.00784
Ni2 -0.00004 0.00019 0.00016
Ni3 -0.00057 -0.00025 -0.00012
Ni4 -0.00002 -0.00005 0.00044
Cu1 0.00001 0.00022 -0.00038
Cu2 -0.00017 -0.00037 -0.00059
Cu3 0.00043 0.00062 0.00052
Cu4 0.00031 0.00040 -0.00008
Zn1 0.00722 -0.00905 0.00283
Zn2 -0.00026 0.00097 -0.00083
Zn3 0.00597 0.00160 0.00663
Zn4 -0.00009 -0.00012 0.00035
Zn5 -0.00006 -0.00030 0.00047
Zn6 -0.00073 -0.00026 -0.00172

Cl5 moved by -0.01500 0.00001 -0.00002
Cl1 -0.01178 0.00463 -0.00908
Cl2 0.00003 0.00109 -0.00143
Cl3 0.00146 -0.00759 0.00363
Cl4 0.00134 0.00119 0.00783
Cl5 0.06678 -0.00304 0.00175
Cl6 0.00007 0.00096 -0.00162
Cl7 0.00009 -0.00048 0.00111
Cl8 -0.00005 0.00085 -0.00136
Cl9 0.00000 -0.00066 0.00124
Cl10 0.00035 -0.00077 0.00155
Cl11 -0.00008 0.00093 -0.00185
Cl12 0.00011 0.00072 -0.00124
Cl13 -0.00015 -0.00084 0.00143
Cl14 0.00076 -0.00055 -0.00150
Cl15 0.00045 -0.00103 0.00174
Cl16 0.00002 -0.00080 0.00129
Cl17 0.00016 0.00056 -0.00142
Cl18 -0.01713 0.00111 -0.00073
Cl19 0.00016 -0.00055 0.00110
Cl20 -0.01752 -0.00087 -0.00161
Cl21 0.00000 -0.00048 0.00124
Cl22 0.00016 -0.00042 0.00119
Cl23 -0.00023 0.00088 -0.00136
Cl24 0.00044 0.00174 -0.00026
Cl25 -0.00017 -0.00070 0.00122
Cl26 0.00002 0.00080 -0.00100
Cl27 0.00013 -0.00078 0.00129
Cl28 -0.00011 -0.00068 0.00113
Cl29 0.00030 0.00063 -0.00116
Cl30 -0.00011 0.00061 -0.00078
Cl31 -0.00075 0.00066 0.00031
Cl32 -0.00005 0.00074 -0.00158
Cl33 -0.00038 -0.00055 0.00220
Cl34 -0.00017 -0.00130 0.00142
Cl35 -0.00010 0.00031 -0.00154
Cl36 0.00002 0.00064 -0.00146
Mn1 -0.00015 0.00010 0.00037
Mn2 0.00005 -0.00006 0.00063
Mn3 0.00013 -0.00015 0.00008
Mn4 -0.00002 0.00011 -0.00008
Ni1 -0.01089 -0.00342 0.00586
Ni2 -0.00009 -0.00012 0.00007
Ni3 -0.00039 0.00006 0.00015
Ni4 -0.00023 -0.00015 0.00037
Cu1 0.00004 0.00002 -0.00023
Cu2 -0.00022 -0.00040 -0.00043
Cu3 0.00050 -0.00004 0.00027
Cu4 0.00012 0.00050 0.00002
Zn1 -0.00688 0.00954 -0.00281
Zn2 0.00043 -0.00072 0.00066
Zn3 -0.00611 -0.00157 -0.00799
Zn4 -0.00009 -0.00010 0.00032
Zn5 0.00002 -0.00021 0.00047
Zn6 -0.00029 -0.00033 0.00055

Cl5 moved by 0.00288 0.01472 0.00009
Cl1 -0.00355 -0.00618 -0.00439
Cl2 0.00003 0.00103 -0.00119
Cl3 0.01087 0.01526 -0.00766
Cl4 -0.00323 -0.00428 0.00360
Cl5 -0.00988 -0.07975 0.00697
Cl6 0.00004 0.00092 -0.00150
Cl7 0.00027 0.00082 0.00150
Cl8 -0.00018 0.00114 -0.00151
Cl9 -0.00004 -0.00050 0.00128
Cl10 0.00046 -0.00079 0.00148
Cl11 -0.00001 0.00085 -0.00168
Cl12 0.00018 0.00201 -0.00115
Cl13 -0.00039 -0.00066 0.00214
Cl14 -0.00141 0.01301 0.00654
Cl15 0.00016 -0.00148 0.00153
Cl16 0.00004 -0.00039 0.00152
Cl17 -0.00007 0.00150 -0.00096
Cl18 0.00458 0.00163 0.00183
Cl19 0.00016 -0.00065 0.00134
Cl20 0.00254 0.00253 0.00078
Cl21 0.00001 -0.00050 0.00144
Cl22 0.00014 -0.00059 0.00131
Cl23 -0.00024 0.00080 -0.00115
Cl24 0.00013 0.01178 0.00534
Cl25 -0.00013 -0.00064 0.00129
Cl26 0.00016 0.00165 -0.00069
Cl27 -0.00006 -0.00030 0.00117
Cl28 -0.00012 -0.00067 0.00125
Cl29 0.00022 0.00125 -0.00105
Cl30 -0.00012 0.00082 -0.00073
Cl31 -0.00049 0.00019 0.00049
Cl32 -0.00007 0.00073 -0.00153
Cl33 0.00003 -0.00076 0.00043
Cl34 0.00006 0.00119 0.00036
Cl35 -0.00003 0.00048 -0.00145
Cl36 0.00010 0.00056 -0.00146
Mn1 -0.00011 0.00012 0.00014
Mn2 0.00007 -0.00005 0.00058
Mn3 -0.00002 -0.00125 -0.00038
Mn4 -0.00100 -0.00151 -0.00277
Ni1 0.01044 0.01623 -0.00572
Ni2 -0.00020 -0.00049 0.00017
Ni3 -0.00056 0.00022 0.00015
Ni4 0.00004 0.00023 0.00024
Cu1 0.00102 -0.00217 0.00020
Cu2 -0.00013 -0.00165 -0.00071
Cu3 0.00041 -0.00073 0.00042
Cu4 0.00017 0.00027 0.00044
Zn1 -0.01075 0.02608 -0.00331
Zn2 0.00148 -0.00026 -0.00296
Zn3 0.00133 0.00577 0.00051
Zn4 -0.00005 0.00004 -0.00019
Zn5 0.00002 -0.00014 0.00001
Zn6 -0.00230 -0.00274 -0.00236

Cl5 moved by -0.00288 -0.01472 -0.00009
Cl1 0.00314 0.00406 0.00707
Cl2 0.00004 0.00123 -0.00177
Cl3 -0.00976 -0.01626 0.01077
Cl4 0.00314 0.00269 -0.00100
Cl5 0.01023 0.07888 -0.00743
Cl6 0.00001 0.00114 -0.00169
Cl7 -0.00011 -0.00149 0.00108
Cl8 -0.00006 0.00047 -0.00123
Cl9 0.00001 -0.00098 0.00118
Cl10 -0.00035 0.00029 0.00118
Cl11 0.00011 0.00073 -0.00145
Cl12 0.00009 -0.00046 -0.00146
Cl13 0.00005 -0.00142 0.00068
Cl14 0.00141 -0.01214 -0.00908
Cl15 0.00027 -0.00054 0.00120
Cl16 0.00002 -0.00127 0.00103
Cl17 0.00022 -0.00024 -0.00183
Cl18 -0.00471 -0.00055 -0.00401
Cl19 0.00021 -0.00044 0.00077
Cl20 -0.00233 -0.00145 -0.00290
Cl21 -0.00002 -0.00041 0.00107
Cl22 0.00013 -0.00023 0.00097
Cl23 -0.00026 0.00098 -0.00157
Cl24 -0.00063 -0.01090 -0.00792
Cl25 -0.00013 -0.00083 0.00126
Cl26 -0.00010 -0.00031 -0.00138
Cl27 0.00021 -0.00129 0.00129
Cl28 -0.00014 -0.00064 0.00106
Cl29 0.00019 -0.00016 -0.00134
Cl30 -0.00014 0.00031 -0.00084
Cl31 0.00103 -0.00118 0.00275
Cl32 -0.00011 0.00078 -0.00156
Cl33 -0.00016 -0.00032 0.00141
Cl34 -0.00026 -0.00278 0.00220
Cl35 -0.00003 0.00012 -0.00138
Cl36 0.00000 0.00079 -0.00160
Mn1 -0.00022 -0.00020 0.00044
Mn2 0.00016 0.00009 0.00031
Mn3 0.00009 0.00117 0.00052
Mn4 0.00106 0.00161 0.00233
Ni1 -0.00936 -0.01588 0.00461
Ni2 0.00006 0.00056 0.00006
Ni3 -0.00040 -0.00040 -0.00013
Ni4 -0.00030 -0.00043 0.00056
Cu1 -0.00094 0.00241 -0.00077
Cu2 -0.00027 0.00088 -0.00030
Cu3 0.00053 0.00130 0.00036
Cu4 0.00026 0.00064 -0.00052
Zn1 0.01000 -0.02435 0.00307
Zn2 -0.00133 0.00046 0.00278
Zn3 -0.00160 -0.00562 -0.00180
Zn4 -0.00012 -0.00026 0.00086
Zn5 -0.00007 -0.00037 0.00091
Zn6 0.00124 0.00221 0.00117

Cl5 moved by 0.00151 0.00344 0.01452
Cl1 0.00937 -0.00992 0.00574
Cl2 0.00000 0.00130 -0.00069
Cl3 -0.00040 -0.00437 -0.00040
Cl4 -0.01069 0.00025 0.01890
Cl5 -0.00732 -0.00935 -0.08004
Cl6 0.00009 0.00103 -0.00098
Cl7 0.00022 -0.00005 0.00065
Cl8 -0.00017 0.00084 -0.00123
Cl9 -0.00005 -0.00070 0.00158
Cl10 -0.00007 -0.00054 0.00032
Cl11 0.00014 0.00055 -0.00100
Cl12 0.00011 0.00128 -0.00111
Cl13 -0.00022 -0.00031 0.00198
Cl14 -0.00129 0.01086 0.00272
Cl15 -0.00025 -0.00081 0.00077
Cl16 0.00005 -0.00061 0.00160
Cl17 0.00000 0.00112 -0.00137
Cl18 0.00336 0.00281 -0.00195
Cl19 0.00014 -0.00032 0.00165
Cl20 0.00176 0.00388 -0.00275
Cl21 0.00001 -0.00030 0.00181
Cl22 0.00012 -0.00029 0.00149
Cl23 -0.00025 0.00112 -0.00079
Cl24 -0.00021 0.01012 0.00185
Cl25 -0.00007 -0.00074 0.00169
Cl26 0.00013 0.00116 -0.00072
Cl27 -0.00014 -0.00067 0.00087
Cl28 -0.00012 -0.00063 0.00170
Cl29 0.00025 0.00108 -0.00114
Cl30 -0.00014 0.00063 -0.00066
Cl31 0.00148 -0.00207 0.00294
Cl32 -0.00008 0.00080 -0.00126
Cl33 -0.00131 -0.00095 0.00389
Cl34 -0.00006 -0.00123 0.00130
Cl35 0.00007 0.00026 -0.00103
Cl36 0.00000 0.00088 -0.00088
Mn1 -0.00015 -0.00005 -0.00096
Mn2 0.00026 0.00021 -0.00040
Mn3 0.00015 -0.00067 -0.00033
Mn4 -0.00069 -0.00117 -0.00148
Ni1 -0.00983 0.00036 0.01806
Ni2 -0.00018 0.00014 -0.00034
Ni3 -0.00002 -0.00005 -0.00076
Ni4 -0.00029 -0.00051 -0.00070
Cu1 0.00115 -0.00158 0.00100
Cu2 -0.00033 -0.00059 -0.00018
Cu3 0.00053 0.00050 0.00057
Cu4 0.00012 0.00098 -0.00050
Zn1 0.00383 -0.00658 0.00729
Zn2 0.00175 -0.00247 -0.00009
Zn3 0.01047 0.00881 0.02373
Zn4 -0.00016 -0.00063 -0.00101
Zn5 0.00003 -0.00060 -0.00086
Zn6 -0.00112 -0.00222 0.00152

Cl5 moved by -0.00151 -0.00344 -0.01452
Cl1 -0.00999 0.00807 -0.00313
Cl2 0.00007 0.00096 -0.00227
Cl3 0.00116 0.00284 0.00389
Cl4 0.01099 -0.00188 -0.01698
Cl5 0.00786 0.01164 0.08098
Cl6 -0.00004 0.00103 -0.00221
Cl7 -0.00006 -0.00063 0.00192
Cl8 -0.00007 0.00078 -0.00151
Cl9 0.00002 -0.00077 0.00088
Cl10 0.00017 0.00009 0.00235
Cl11 -0.00004 0.00103 -0.00213
Cl12 0.00015 0.00028 -0.00149
Cl13 -0.00013 -0.00177 0.00085
Cl14 0.00129 -0.00987 -0.00509
Cl15 0.00072 -0.00120 0.00200
Cl16 0.00001 -0.00105 0.00096
Cl17 0.00015 0.00015 -0.00142
Cl18 -0.00338 -0.00173 -0.00017
Cl19 0.00023 -0.00077 0.00047
Cl20 -0.00165 -0.00278 0.00056
Cl21 -0.00002 -0.00062 0.00070
Cl22 0.00014 -0.00053 0.00079
Cl23 -0.00025 0.00067 -0.00193
Cl24 -0.00031 -0.00936 -0.00460
Cl25 -0.00019 -0.00072 0.00086
Cl26 -0.00007 0.00017 -0.00134
Cl27 0.00029 -0.00091 0.00158
Cl28 -0.00014 -0.00068 0.00061
Cl29 0.00016 0.00001 -0.00125
Cl30 -0.00012 0.00050 -0.00091
Cl31 -0.00091 0.00103 0.00032
Cl32 -0.00010 0.00070 -0.00184
Cl33 0.00112 -0.00015 -0.00194
Cl34 -0.00012 -0.00029 0.00122
Cl35 -0.00013 0.00033 -0.00180
Cl36 0.00010 0.00048 -0.00218
Mn1 -0.00018 -0.00003 0.00154
Mn2 -0.00003 -0.00018 0.00129
Mn3 -0.00008 0.00059 0.00046
Mn4 0.00074 0.00126 0.00102
Ni1 0.01076 -0.00005 -0.01896
Ni2 0.00004 -0.00008 0.00057
Ni3 -0.00093 -0.00012 0.00077
Ni4 0.00002 0.00030 0.00149
Cu1 -0.00108 0.00182 -0.00158
Cu2 -0.00007 -0.00017 -0.00083
Cu3 0.00040 0.00007 0.00021
Cu4 0.00031 -0.00006 0.00042
Zn1 -0.00335 0.00633 -0.00706
Zn2 -0.00162 0.00271 -0.00013
Zn3 -0.01187 -0.00963 -0.02680
Zn4 -0.00002 0.00041 0.00168
Zn5 -0.00007 0.00008 0.00178
Zn6 0.00009 0.00167 -0.00266

Cl6 moved by 0.01500 -0.00001 0.00002
Cl1 -0.00013 -0.00107 0.00102
Cl2 0.01729 0.00084 -0.00153
Cl3 0.00038 -0.00067 0.00174
Cl4 0.00109 -0.00152 0.00309
Cl5 -0.00021 0.00061 -0.00073
Cl6 -0.06659 0.00134 0.00111
Cl7 0.00006 -0.00029 0.00132
Cl8 -0.00057 0.00056 -0.00178
Cl9 0.00031 -0.00109 0.00102
Cl10 0.00006 -0.00021 0.00132
Cl11 0.01279 0.00187 -0.00042
Cl12 0.00012 0.00086 -0.00131
Cl13 -0.00020 -0.00103 0.00132
Cl14 -0.00008 0.00050 -0.00119
Cl15 0.00070 0.00074 0.00013
Cl16 0.00002 -0.00075 0.00143
Cl17 0.00010 0.00072 -0.00144
Cl18 0.00015 0.00044 -0.00102
Cl19 -0.00005 -0.00064 0.00067
Cl20 0.00007 0.00057 -0.00107
Cl21 -0.00138 -0.00284 -0.00527
Cl22 0.00011 -0.00062 0.00116
Cl23 -0.00084 0.00216 -0.00084
Cl24 -0.00025 0.00034 -0.00138
Cl25 -0.00109 0.00501 0.00014
Cl26 0.00006 0.00071 -0.00093
Cl27 0.00008 -0.00078 0.00123
Cl28 0.00942 -0.00641 0.01012
Cl29 0.00021 0.00064 -0.00133
Cl30 -0.00013 0.00053 -0.00068
Cl31 0.00026 -0.00050 0.00161
Cl32 -0.00008 0.00083 -0.00160
Cl33 -0.00008 -0.00058 0.00094
Cl34 -0.00008 -0.00076 0.00130
Cl35 -0.00004 0.00020 -0.00139
Cl36 -0.00004 0.00071 -0.00147
Mn1 0.01785 0.00765 -0.01118
Mn2 0.00649 -0.00998 0.00329
Mn3 0.00012 0.00003 0.00019
Mn4 0.00012 -0.00006 -0.00024
Ni1 0.00019 -0.00008 -0.00064
Ni2 -0.00036 -0.00018 -0.00076
Ni3 -0.00060 0.00003 -0.00004
Ni4 -0.00009 -0.00007 0.00024
Cu1 -0.00004 0.00004 -0.00035
Cu2 -0.00014 -0.00052 -0.00056
Cu3 0.00045 0.00033 0.00026
Cu4 0.00027 0.00053 -0.00001
Zn1 0.00027 -0.00007 0.00007
Zn2 -0.00017 0.00047 0.00002
Zn3 0.00019 0.00025 -0.00041
Zn4 -0.00042 0.00092 -0.00052
Zn5 0.00493 0.00064 0.00593
Zn6 -0.00051 -0.00032 -0.00058

Cl6 moved by -0.01500 0.00001 -0.00002
Cl1 -0.00033 -0.00096 0.00164
Cl2 -0.01726 0.00118 -0.00161
Cl3 0.00043 -0.00076 0.00172
Cl4 -0.00112 -0.00012 -0.00058
Cl5 -0.00012 0.00057 -0.00086
Cl6 0.06519 -0.00020 -0.00263
Cl7 0.00009 -0.00038 0.00126
Cl8 0.00033 0.00097 -0.00099
Cl9 -0.00035 -0.00035 0.00144
Cl10 0.00003 -0.00025 0.00135
Cl11 -0.01263 -0.00005 -0.00265
Cl12 0.00014 0.00070 -0.00128
Cl13 -0.00015 -0.00106 0.00151
Cl14 0.00006 0.00068 -0.00114
Cl15 -0.00024 -0.00281 0.00261
Cl16 0.00001 -0.00093 0.00116
Cl17 0.00005 0.00054 -0.00135
Cl18 -0.00012 0.00063 -0.00115
Cl19 0.00041 -0.00045 0.00149
Cl20 0.00001 0.00052 -0.00106
Cl21 0.00127 0.00192 0.00781
Cl22 0.00016 -0.00016 0.00115
Cl23 0.00035 -0.00033 -0.00186
Cl24 -0.00025 0.00029 -0.00139
Cl25 0.00077 -0.00647 0.00240
Cl26 0.00000 0.00064 -0.00113
Cl27 0.00008 -0.00083 0.00123
Cl28 -0.00972 0.00519 -0.00794
Cl29 0.00019 0.00047 -0.00106
Cl30 -0.00013 0.00062 -0.00088
Cl31 0.00027 -0.00045 0.00160
Cl32 -0.00008 0.00071 -0.00154
Cl33 -0.00008 -0.00048 0.00091
Cl34 -0.00010 -0.00077 0.00120
Cl35 -0.00004 0.00040 -0.00149
Cl36 0.00016 0.00058 -0.00155
Mn1 -0.01649 -0.00704 0.01065
Mn2 -0.00627 0.01040 -0.00243
Mn3 -0.00005 -0.00010 -0.00005
Mn4 -0.00007 0.00017 -0.00022
Ni1 0.00046 0.00034 -0.00021
Ni2 0.00024 0.00021 0.00101
Ni3 -0.00036 -0.00022 0.00008
Ni4 -0.00017 -0.00013 0.00057
Cu1 0.00011 0.00020 -0.00027
Cu2 -0.00026 -0.00025 -0.00046
Cu3 0.00048 0.00024 0.00052
Cu4 0.00015 0.00038 -0.00006
Zn1 0.00016 -0.00002 0.00005
Zn2 0.00032 -0.00022 -0.00023
Zn3 -0.00025 -0.00002 -0.00046
Zn4 0.00027 -0.00114 0.00123
Zn5 -0.00504 -0.00135 -0.00545
Zn6 -0.00053 -0.00023 -0.00061

Cl6 moved by 0.00288 0.01472 0.00009
Cl1 -0.00026 -0.00131 0.00148
Cl2 0.00651 0.00252 0.00138
Cl3 0.00044 -0.00091 0.00201
Cl4 -0.00041 -0.00104 0.00040
Cl5 -0.00011 0.00047 -0.00076
Cl6 -0.01155 -0.07325 0.00914
Cl7 0.00011 -0.00032 0.00147
Cl8 0.00078 0.00783 0.00284
Cl9 -0.00030 0.00074 0.00140
Cl10 0.00005 -0.00027 0.00161
Cl11 0.00074 0.00239 0.00042
Cl12 0.00018 0.00171 -0.00085
Cl13 -0.00017 -0.00018 0.00135
Cl14 -0.00015 0.00089 -0.00121
Cl15 0.00219 0.00294 -0.00186
Cl16 0.00007 0.00056 0.00149
Cl17 0.00012 0.00192 -0.00121
Cl18 -0.00001 0.00048 -0.00132
Cl19 0.00011 -0.00094 0.00124
Cl20 0.00007 0.00041 -0.00089
Cl21 -0.00285 -0.00403 0.00304
Cl22 -0.00008 -0.00004 0.00180
Cl23 -0.00117 0.01160 0.00591
Cl24 -0.00025 0.00023 -0.00116
Cl25 0.00535 0.00954 -0.00380
Cl26 0.00005 0.00062 -0.00102
Cl27 0.00008 -0.00075 0.00127
Cl28 -0.00270 -0.00502 -0.00367
Cl29 0.00023 0.00042 -0.00091
Cl30 -0.00020 0.00065 -0.00088
Cl31 0.00025 -0.00021 0.00166
Cl32 -0.00001 0.00177 -0.00122
Cl33 -0.00002 -0.00015 0.00118
Cl34 -0.00007 -0.00065 0.00129
Cl35 -0.00012 0.00057 -0.00161
Cl36 -0.00002 0.00147 -0.00112
Mn1 0.01405 0.01304 -0.00666
Mn2 -0.01033 0.03110 -0.00331
Mn3 0.00054 -0.00322 -0.00047
Mn4 0.00007 -0.00200 -0.00039
Ni1 0.00043 0.00068 -0.00037
Ni2 -0.00127 -0.00241 -0.00127
Ni3 -0.00055 -0.00113 -0.00038
Ni4 -0.00123 -0.00126 -0.00199
Cu1 0.00005 0.00014 -0.00057
Cu2 -0.00019 -0.00028 -0.00057
Cu3 0.00046 0.00023 0.00053
Cu4 0.00008 -0.00005 -0.00008
Zn1 0.00035 0.00024 -0.00038
Zn2 -0.00052 -0.00061 0.00050
Zn3 0.00009 0.00041 0.00026
Zn4 0.00117 -0.00062 -0.00281
Zn5 0.00047 0.00529 0.00021
Zn6 -0.00054 -0.00023 -0.00118

Cl6 moved by -0.00288 -0.01472 -0.00009
Cl1 -0.00020 -0.00071 0.00118
Cl2 -0.00658 -0.00025 -0.00439
Cl3 0.00037 -0.00052 0.00144
Cl4 0.00035 -0.00058 0.00205
Cl5 -0.00022 0.00070 -0.00084
Cl6 0.01239 0.07356 -0.01139
Cl7 0.00004 -0.00036 0.00112
Cl8 -0.00099 -0.00611 -0.00549
Cl9 0.00026 -0.00219 0.00106
Cl10 0.00004 -0.00019 0.00106
Cl11 -0.00054 -0.00079 -0.00358
Cl12 0.00008 -0.00017 -0.00174
Cl13 -0.00019 -0.00190 0.00147
Cl14 0.00013 0.00030 -0.00112
Cl15 -0.00183 -0.00512 0.00472
Cl16 -0.00004 -0.00224 0.00109
Cl17 0.00003 -0.00066 -0.00158
Cl18 0.00003 0.00059 -0.00085
Cl19 0.00025 -0.00015 0.00093
Cl20 0.00001 0.00068 -0.00124
Cl21 0.00279 0.00315 -0.00041
Cl22 0.00036 -0.00074 0.00050
Cl23 0.00071 -0.01009 -0.00883
Cl24 -0.00025 0.00040 -0.00160
Cl25 -0.00548 -0.01076 0.00619
Cl26 0.00002 0.00073 -0.00103
Cl27 0.00008 -0.00085 0.00119
Cl28 0.00248 0.00363 0.00602
Cl29 0.00017 0.00068 -0.00148
Cl30 -0.00006 0.00050 -0.00067
Cl31 0.00029 -0.00075 0.00155
Cl32 -0.00015 -0.00024 -0.00193
Cl33 -0.00014 -0.00091 0.00067
Cl34 -0.00012 -0.00088 0.00121
Cl35 0.00004 0.00003 -0.00128
Cl36 0.00014 -0.00018 -0.00190
Mn1 -0.01393 -0.01316 0.00699
Mn2 0.00951 -0.02914 0.00390
Mn3 -0.00045 0.00314 0.00061
Mn4 -0.00004 0.00211 -0.00008
Ni1 0.00022 -0.00042 -0.00048
Ni2 0.00112 0.00249 0.00150
Ni3 -0.00041 0.00093 0.00043
Ni4 0.00100 0.00104 0.00283
Cu1 0.00001 0.00010 -0.00005
Cu2 -0.00020 -0.00048 -0.00045
Cu3 0.00047 0.00034 0.00024
Cu4 0.00035 0.00096 0.00001
Zn1 0.00008 -0.00034 0.00049
Zn2 0.00069 0.00085 -0.00072
Zn3 -0.00015 -0.00019 -0.00114
Zn4 -0.00135 0.00037 0.00350
Zn5 -0.00070 -0.00587 0.00032
Zn6 -0.00050 -0.00032 -0.00002

Cl6 moved by 0.00151 0.00344 0.01452
Cl1 -0.00058 -0.00092 0.00320
Cl2 0.00465 0.00354 -0.00245
Cl3 0.00039 -0.00041 0.00233
Cl4 0.00176 -0.00219 0.00402
Cl5 -0.00014 0.00065 -0.00019
Cl6 -0.00408 -0.00533 -0.07347
Cl7 0.00015 -0.00016 0.00185
Cl8 0.00038 0.00742 0.00065
Cl9 -0.00024 -0.00007 0.00049
Cl10 0.00004 0.00013 0.00200
Cl11 0.00040 0.00365 -0.00265
Cl12 0.00014 0.00129 -0.00123
Cl13 -0.00027 -0.00088 0.00098
Cl14 -0.00007 0.00039 -0.00095
Cl15 -0.00058 -0.00295 0.00229
Cl16 0.00017 -0.00027 0.00071
Cl17 -0.00002 0.00088 -0.00115
Cl18 0.00026 0.00038 -0.00050
Cl19 -0.00018 -0.00031 0.00049
Cl20 -0.00003 0.00087 -0.00024
Cl21 -0.00852 0.00102 0.01613
Cl22 0.00008 0.00036 0.00168
Cl23 -0.00120 0.01005 0.00240
Cl24 -0.00031 0.00059 -0.00088
Cl25 0.00017 -0.00266 -0.00112
Cl26 0.00010 0.00068 -0.00069
Cl27 0.00007 -0.00075 0.00152
Cl28 0.00913 -0.00973 0.00619
Cl29 0.00016 0.00061 -0.00031
Cl30 -0.00006 0.00044 -0.00047
Cl31 0.00023 -0.00036 0.00189
Cl32 -0.00008 0.00130 -0.00130
Cl33 -0.00006 -0.00030 0.00118
Cl34 -0.00004 -0.00070 0.00154
Cl35 -0.00009 0.00035 -0.00132
Cl36 0.00002 0.00109 -0.00145
Mn1 -0.01460 -0.00181 0.01563
Mn2 0.00307 -0.00513 0.00717
Mn3 0.00071 -0.00208 0.00080
Mn4 -0.00028 0.00000 0.00003
Ni1 0.00058 -0.00021 -0.00171
Ni2 -0.00068 -0.00211 0.00184
Ni3 -0.00036 -0.00075 -0.00033
Ni4 -0.00082 -0.00109 -0.00075
Cu1 0.00008 -0.00019 -0.00125
Cu2 -0.00025 -0.00032 -0.00126
Cu3 0.00050 0.00038 -0.00010
Cu4 0.00015 0.00042 -0.00045
Zn1 0.00004 -0.00078 -0.00161
Zn2 0.00033 0.00095 -0.00017
Zn3 0.00007 0.00088 -0.00161
Zn4 0.00170 -0.00293 0.00018
Zn5 0.00863 0.00811 0.02451
Zn6 -0.00062 -0.00103 -0.00210

Cl6 moved by -0.00151 -0.00344 -0.01452
Cl1 0.00010 -0.00110 -0.00047
Cl2 -0.00464 -0.00127 -0.00048
Cl3 0.00042 -0.00102 0.00112
Cl4 -0.00174 0.00051 -0.00147
Cl5 -0.00019 0.00053 -0.00140
Cl6 0.00501 0.00852 0.07268
Cl7 0.00000 -0.00052 0.00074
Cl8 -0.00060 -0.00574 -0.00339
Cl9 0.00020 -0.00137 0.00196
Cl10 0.00006 -0.00059 0.00067
Cl11 -0.00024 -0.00205 -0.00058
Cl12 0.00012 0.00025 -0.00137
Cl13 -0.00008 -0.00121 0.00184
Cl14 0.00005 0.00080 -0.00138
Cl15 0.00101 0.00088 0.00045
Cl16 -0.00013 -0.00141 0.00187
Cl17 0.00017 0.00038 -0.00164
Cl18 -0.00023 0.00068 -0.00166
Cl19 0.00057 -0.00076 0.00172
Cl20 0.00011 0.00023 -0.00187
Cl21 0.00878 -0.00194 -0.01405
Cl22 0.00019 -0.00115 0.00063
Cl23 0.00075 -0.00847 -0.00518
Cl24 -0.00019 0.00004 -0.00188
Cl25 -0.00046 0.00112 0.00369
Cl26 -0.00004 0.00068 -0.00136
Cl27 0.00009 -0.00085 0.00094
Cl28 -0.00957 0.00861 -0.00396
Cl29 0.00024 0.00050 -0.00209
Cl30 -0.00021 0.00072 -0.00108
Cl31 0.00030 -0.00059 0.00132
Cl32 -0.00008 0.00024 -0.00184
Cl33 -0.00009 -0.00076 0.00067
Cl34 -0.00015 -0.00083 0.00096
Cl35 0.00001 0.00025 -0.00156
Cl36 0.00010 0.00021 -0.00156
Mn1 0.01448 0.00181 -0.01495
Mn2 -0.00278 0.00497 -0.00616
Mn3 -0.00062 0.00200 -0.00064
Mn4 0.00031 0.00013 -0.00049
Ni1 0.00007 0.00045 0.00086
Ni2 0.00054 0.00219 -0.00158
Ni3 -0.00059 0.00055 0.00037
Ni4 0.00058 0.00086 0.00156
Cu1 -0.00002 0.00043 0.00063
Cu2 -0.00015 -0.00045 0.00024
Cu3 0.00043 0.00019 0.00087
Cu4 0.00027 0.00048 0.00038
Zn1 0.00039 0.00067 0.00171
Zn2 -0.00017 -0.00069 -0.00003
Zn3 -0.00013 -0.00064 0.00072
Zn4 -0.00190 0.00271 0.00048
Zn5 -0.00992 -0.00964 -0.02583
Zn6 -0.00042 0.00047 0.00090

Cl7 moved by 0.01500 -0.00001 0.00002
Cl1 -0.00032 -0.00110 0.00125
Cl2 0.00004 0.00116 -0.00145
Cl3 -0.00016 -0.00084 0.00132
Cl4 -0.00004 -0.00082 0.00123
Cl5 -0.00018 0.00078 -0.00070
Cl6 0.00001 0.00106 -0.00153
Cl7 -0.05721 0.01205 -0.02074
Cl8 -0.00014 0.00085 -0.00135
Cl9 -0.00003 -0.00067 0.00133
Cl10 0.01790 -0.00199 0.00114
Cl11 0.00008 0.00084 -0.00156
Cl12 0.00012 0.00064 -0.00158
Cl13 -0.00011 -0.00113 0.00154
Cl14 0.00008 0.00145 -0.00158
Cl15 0.00021 -0.00110 0.00135
Cl16 0.00002 -0.00082 0.00138
Cl17 0.00118 -0.00023 0.00006
Cl18 -0.00005 0.00054 -0.00119
Cl19 0.00025 -0.00061 0.00120
Cl20 -0.00020 0.00094 -0.00120
Cl21 -0.00009 -0.00046 0.00141
Cl22 0.00012 -0.00040 0.00113
Cl23 -0.00020 0.00086 -0.00130
Cl24 0.00100 0.00719 -0.00378
Cl25 -0.00014 -0.00070 0.00138
Cl26 0.00177 -0.00077 -0.00760
Cl27 0.01723 -0.00322 0.00024
Cl28 -0.00008 -0.00061 0.00105
Cl29 0.00785 -0.00558 0.01183
Cl30 -0.00155 0.00074 -0.00098
Cl31 0.00021 -0.00045 0.00153
Cl32 -0.00004 0.00090 -0.00151
Cl33 -0.00013 -0.00038 0.00100
Cl34 -0.00203 0.00179 0.00048
Cl35 -0.00022 0.00011 -0.00146
Cl36 0.00003 0.00064 -0.00148
Mn1 -0.00027 -0.00010 0.00016
Mn2 0.00018 -0.00003 0.00041
Mn3 0.00014 -0.00015 -0.00016
Mn4 0.00001 0.00029 -0.00046
Ni1 0.00045 0.00008 -0.00042
Ni2 -0.00014 -0.00007 -0.00008
Ni3 -0.00055 -0.00005 -0.00002
Ni4 -0.00011 -0.00015 0.00039
Cu1 -0.00304 0.00026 -0.00008
Cu2 0.01235 0.00153 0.01804
Cu3 0.00064 0.00132 0.00008
Cu4 0.00028 -0.00003 -0.00029
Zn1 -0.00022 0.00037 -0.00112
Zn2 0.00011 0.00041 -0.00005
Zn3 -0.00007 0.00018 -0.00044
Zn4 -0.00010 -0.00002 0.00018
Zn5 0.00009 -0.00036 0.00035
Zn6 0.00508 -0.01413 0.00264

Cl7 moved by -0.01500 0.00001 -0.00002
Cl1 -0.00014 -0.00093 0.00141
Cl2 0.00003 0.00110 -0.00153
Cl3 0.00100 -0.00054 0.00218
Cl4 -0.00001 -0.00081 0.00124
Cl5 -0.00016 0.00040 -0.00090
Cl6 0.00004 0.00099 -0.00167
Cl7 0.05798 -0.01223 0.02229
Cl8 -0.00008 0.00072 -0.00140
Cl9 -0.00001 -0.00076 0.00113
Cl10 -0.01775 0.00122 0.00137
Cl11 0.00005 0.00076 -0.00161
Cl12 0.00013 0.00091 -0.00101
Cl13 -0.00024 -0.00095 0.00128
Cl14 -0.00011 -0.00026 -0.00075
Cl15 0.00023 -0.00094 0.00138
Cl16 0.00001 -0.00086 0.00121
Cl17 -0.00106 0.00153 -0.00290
Cl18 0.00007 0.00053 -0.00099
Cl19 0.00011 -0.00049 0.00096
Cl20 0.00028 0.00015 -0.00091
Cl21 0.00007 -0.00046 0.00110
Cl22 0.00016 -0.00038 0.00117
Cl23 -0.00027 0.00090 -0.00144
Cl24 -0.00144 -0.00660 0.00104
Cl25 -0.00012 -0.00075 0.00116
Cl26 -0.00168 0.00214 0.00563
Cl27 -0.01718 0.00190 0.00239
Cl28 -0.00018 -0.00071 0.00126
Cl29 -0.00750 0.00666 -0.01409
Cl30 0.00129 0.00045 -0.00051
Cl31 0.00032 -0.00050 0.00168
Cl32 -0.00012 0.00064 -0.00163
Cl33 -0.00002 -0.00069 0.00085
Cl34 0.00187 -0.00342 0.00198
Cl35 0.00015 0.00049 -0.00142
Cl36 0.00009 0.00065 -0.00153
Mn1 -0.00006 0.00002 0.00043
Mn2 0.00005 0.00006 0.00050
Mn3 -0.00006 0.00007 0.00030
Mn4 0.00002 -0.00018 0.00000
Ni1 0.00021 0.00017 -0.00042
Ni2 0.00000 0.00014 0.00031
Ni3 -0.00041 -0.00015 0.00006
Ni4 -0.00014 -0.00006 0.00043
Cu1 0.00268 -0.00019 -0.00025
Cu2 -0.01281 -0.00218 -0.01863
Cu3 0.00029 -0.00075 0.00069
Cu4 0.00015 0.00093 0.00023
Zn1 0.00065 -0.00043 0.00122
Zn2 0.00005 -0.00017 -0.00016
Zn3 0.00001 0.00005 -0.00044
Zn4 -0.00008 -0.00020 0.00049
Zn5 -0.00013 -0.00015 0.00058
Zn6 -0.00623 0.01318 -0.00379

Cl7 moved by 0.00288 0.01472 0.00009
Cl1 -0.00019 -0.00031 0.00143
Cl2 0.00005 0.00120 -0.00144
Cl3 0.00237 0.01115 0.00903
Cl4 0.00007 0.00060 0.00140
Cl5 -0.00003 0.00176 -0.00077
Cl6 0.00007 0.00105 -0.00141
Cl7 0.00012 -0.08447 -0.00346
Cl8 -0.00009 0.00058 -0.00105
Cl9 0.00000 -0.00081 0.00149
Cl10 -0.00192 0.00165 0.00310
Cl11 0.00007 0.00074 -0.00129
Cl12 -0.00004 0.00046 -0.00093
Cl13 -0.00019 -0.00099 0.00131
Cl14 0.00115 0.00405 -0.00319
Cl15 0.00009 -0.00073 0.00136
Cl16 0.00004 -0.00094 0.00138
Cl17 -0.00045 0.00060 -0.00224
Cl18 -0.00007 0.00112 -0.00117
Cl19 0.00017 -0.00030 0.00094
Cl20 0.00061 -0.00031 -0.00131
Cl21 0.00006 -0.00045 0.00123
Cl22 0.00011 -0.00005 0.00110
Cl23 -0.00026 0.00113 -0.00129
Cl24 0.00723 0.01086 -0.00795
Cl25 -0.00014 -0.00080 0.00162
Cl26 -0.00096 -0.00122 -0.00198
Cl27 0.00429 -0.00020 0.00353
Cl28 -0.00006 -0.00078 0.00135
Cl29 -0.00595 -0.00487 -0.01461
Cl30 -0.00011 -0.00096 -0.00042
Cl31 0.00025 -0.00005 0.00158
Cl32 0.00012 0.00134 -0.00120
Cl33 -0.00039 0.00057 0.00124
Cl34 -0.00067 0.01263 0.00960
Cl35 -0.00029 0.00036 -0.00121
Cl36 0.00002 0.00096 -0.00139
Mn1 -0.00017 0.00005 -0.00010
Mn2 0.00019 0.00010 -0.00014
Mn3 0.00014 0.00046 -0.00001
Mn4 0.00007 0.00025 0.00030
Ni1 0.00136 -0.00239 0.00017
Ni2 0.00001 0.00026 -0.00036
Ni3 -0.00050 -0.00086 -0.00026
Ni4 -0.00016 -0.00103 0.00024
Cu1 0.00195 0.00578 -0.00046
Cu2 0.00455 0.01516 0.01312
Cu3 0.00099 0.00055 -0.00082
Cu4 -0.00045 -0.00042 -0.00234
Zn1 -0.00173 -0.00244 -0.00048
Zn2 -0.00036 -0.00069 0.00029
Zn3 0.00009 -0.00173 -0.00052
Zn4 -0.00020 -0.00047 0.00039
Zn5 -0.00002 -0.00027 0.00042
Zn6 -0.01082 0.03312 -0.00383

Cl7 moved by -0.00288 -0.01472 -0.00009
Cl1 -0.00027 -0.00171 0.00124
Cl2 0.00002 0.00106 -0.00154
Cl3 -0.00160 -0.01287 -0.00579
Cl4 -0.00011 -0.00222 0.00107
Cl5 -0.00031 -0.00058 -0.00082
Cl6 -0.00002 0.00101 -0.00179
Cl7 -0.00120 0.08634 0.00464
Cl8 -0.00013 0.00099 -0.00169
Cl9 -0.00004 -0.00062 0.00097
Cl10 0.00193 -0.00209 -0.00045
Cl11 0.00007 0.00086 -0.00188
Cl12 0.00030 0.00109 -0.00166
Cl13 -0.00016 -0.00109 0.00152
Cl14 -0.00112 -0.00273 0.00077
Cl15 0.00034 -0.00132 0.00138
Cl16 -0.00001 -0.00073 0.00121
Cl17 0.00061 0.00065 -0.00054
Cl18 0.00009 -0.00006 -0.00100
Cl19 0.00019 -0.00080 0.00122
Cl20 -0.00055 0.00146 -0.00081
Cl21 -0.00008 -0.00047 0.00128
Cl22 0.00017 -0.00074 0.00120
Cl23 -0.00022 0.00063 -0.00144
Cl24 -0.00795 -0.01051 0.00539
Cl25 -0.00012 -0.00066 0.00092
Cl26 0.00109 0.00257 -0.00016
Cl27 -0.00405 -0.00145 -0.00105
Cl28 -0.00020 -0.00053 0.00096
Cl29 0.00636 0.00606 0.01221
Cl30 -0.00011 0.00211 -0.00105
Cl31 0.00029 -0.00090 0.00163
Cl32 -0.00027 0.00021 -0.00193
Cl33 0.00023 -0.00162 0.00062
Cl34 0.00050 -0.01391 -0.00685
Cl35 0.00021 0.00023 -0.00168
Cl36 0.00010 0.00033 -0.00163
Mn1 -0.00016 -0.00013 0.00069
Mn2 0.00004 -0.00007 0.00104
Mn3 -0.00007 -0.00054 0.00014
Mn4 -0.00003 -0.00014 -0.00077
Ni1 -0.00072 0.00264 -0.00104
Ni2 -0.00014 -0.00019 0.00059
Ni3 -0.00046 0.00067 0.00031
Ni4 -0.00009 0.00081 0.00058
Cu1 -0.00204 -0.00555 -0.00006
Cu2 -0.00477 -0.01575 -0.01357
Cu3 -0.00007 0.00004 0.00162
Cu4 0.00087 0.00133 0.00226
Zn1 0.00219 0.00233 0.00059
Zn2 0.00050 0.00095 -0.00050
Zn3 -0.00013 0.00196 -0.00037
Zn4 0.00002 0.00025 0.00029
Zn5 -0.00002 -0.00024 0.00052
Zn6 0.01110 -0.03633 0.00320

Cl7 moved by 0.00151 0.00344 0.01452
Cl1 -0.00020 -0.00048 0.00127
Cl2 0.00004 0.00122 -0.00101
Cl3 0.00142 0.00913 0.00527
Cl4 -0.00012 -0.00027 0.00142
Cl5 0.00004 0.00105 -0.00148
Cl6 0.00006 0.00120 -0.00104
Cl7 -0.02462 -0.01994 -0.09699
Cl8 -0.00010 0.00093 -0.00085
Cl9 -0.00012 -0.00053 0.00203
Cl10 -0.00166 0.00260 -0.00004
Cl11 0.00003 0.00108 -0.00100
Cl12 -0.00054 0.00095 0.00208
Cl13 0.00000 -0.00119 0.00193
Cl14 -0.00013 -0.00052 -0.00092
Cl15 0.00020 -0.00113 0.00153
Cl16 0.00006 -0.00085 0.00180
Cl17 0.00164 -0.00091 0.00053
Cl18 -0.00016 0.00069 -0.00152
Cl19 0.00027 -0.00056 0.00150
Cl20 -0.00009 0.00046 -0.00214
Cl21 -0.00002 -0.00045 0.00170
Cl22 0.00013 -0.00025 0.00129
Cl23 -0.00019 0.00096 -0.00095
Cl24 -0.00063 -0.00220 -0.00290
Cl25 -0.00010 -0.00052 0.00192
Cl26 -0.00624 0.00091 0.00723
Cl27 0.00321 0.00114 0.00055
Cl28 -0.00011 -0.00058 0.00186
Cl29 0.01091 -0.01206 0.00838
Cl30 -0.00022 0.00063 -0.00260
Cl31 0.00023 -0.00014 0.00158
Cl32 0.00006 0.00125 -0.00118
Cl33 -0.00023 0.00012 0.00126
Cl34 -0.00256 0.01377 0.00488
Cl35 -0.00012 0.00051 -0.00116
Cl36 0.00002 0.00078 -0.00117
Mn1 -0.00014 -0.00034 -0.00088
Mn2 0.00012 -0.00049 -0.00083
Mn3 0.00043 -0.00003 -0.00123
Mn4 0.00002 0.00089 -0.00122
Ni1 0.00136 -0.00183 0.00085
Ni2 -0.00042 -0.00046 -0.00128
Ni3 -0.00048 -0.00061 -0.00033
Ni4 -0.00016 -0.00046 -0.00012
Cu1 -0.00562 0.00041 0.00615
Cu2 0.02187 0.01642 0.05949
Cu3 0.00140 -0.00049 0.00066
Cu4 -0.00019 -0.00061 -0.00141
Zn1 -0.00084 -0.00206 0.00234
Zn2 0.00022 0.00069 -0.00004
Zn3 -0.00034 -0.00010 -0.00005
Zn4 -0.00005 -0.00009 -0.00044
Zn5 0.00001 -0.00031 -0.00056
Zn6 0.00264 -0.00735 0.00585

Cl7 moved by -0.00151 -0.00344 -0.01452
Cl1 -0.00026 -0.00154 0.00140
Cl2 0.00004 0.00104 -0.00197
Cl3 -0.00060 -0.01071 -0.00183
Cl4 0.00008 -0.00136 0.00105
Cl5 -0.00038 0.00013 -0.00011
Cl6 -0.00001 0.00086 -0.00217
Cl7 0.02285 0.01741 0.09497
Cl8 -0.00012 0.00063 -0.00189
Cl9 0.00008 -0.00090 0.00042
Cl10 0.00171 -0.00304 0.00279
Cl11 0.00010 0.00052 -0.00217
Cl12 0.00085 0.00059 -0.00483
Cl13 -0.00036 -0.00089 0.00089
Cl14 0.00011 0.00172 -0.00141
Cl15 0.00024 -0.00091 0.00120
Cl16 -0.00003 -0.00083 0.00079
Cl17 -0.00154 0.00223 -0.00337
Cl18 0.00018 0.00038 -0.00065
Cl19 0.00009 -0.00054 0.00066
Cl20 0.00018 0.00063 0.00004
Cl21 0.00001 -0.00047 0.00081
Cl22 0.00014 -0.00054 0.00101
Cl23 -0.00029 0.00080 -0.00178
Cl24 0.00018 0.00290 0.00010
Cl25 -0.00016 -0.00095 0.00062
Cl26 0.00620 0.00043 -0.00910
Cl27 -0.00305 -0.00278 0.00188
Cl28 -0.00015 -0.00074 0.00044
Cl29 -0.01035 0.01296 -0.01066
Cl30 0.00001 0.00060 0.00114
Cl31 0.00030 -0.00081 0.00163
Cl32 -0.00021 0.00030 -0.00196
Cl33 0.00007 -0.00119 0.00059
Cl34 0.00233 -0.01506 -0.00236
Cl35 0.00005 0.00008 -0.00173
Cl36 0.00010 0.00051 -0.00185
Mn1 -0.00019 0.00027 0.00148
Mn2 0.00012 0.00053 0.00174
Mn3 -0.00036 -0.00004 0.00138
Mn4 0.00002 -0.00079 0.00077
Ni1 -0.00073 0.00208 -0.00171
Ni2 0.00030 0.00054 0.00153
Ni3 -0.00048 0.00041 0.00037
Ni4 -0.00009 0.00024 0.00094
Cu1 0.00558 -0.00021 -0.00681
Cu2 -0.02024 -0.01556 -0.05596
Cu3 -0.00048 0.00108 0.00015
Cu4 0.00062 0.00150 0.00136
Zn1 0.00128 0.00194 -0.00226
Zn2 -0.00007 -0.00046 -0.00018
Zn3 0.00029 0.00031 -0.00083
Zn4 -0.00013 -0.00013 0.00113
Zn5 -0.00005 -0.00020 0.00150
Zn6 -0.00377 0.00703 -0.00717

Cl8 moved by 0.01500 -0.00001 0.00002
Cl1 0.00013 0.00017 0.00061
Cl2 0.00005 0.00110 -0.00154
Cl3 0.00173 -0.00173 0.00388
Cl4 -0.00006 -0.00083 0.00119
Cl5 -0.00022 0.00054 -0.00083
Cl6 -0.00043 0.00204 -0.00128
Cl7 0.00005 -0.00031 0.00130
Cl8 -0.07219 0.00248 -0.00274
Cl9 0.00796 -0.00385 0.00686
Cl10 0.00015 -0.00031 0.00076
Cl11 0.01672 -0.00288 -0.00372
Cl12 0.01669 0.00392 0.00052
Cl13 0.00016 -0.00140 0.00124
Cl14 0.00000 0.00064 -0.00116
Cl15 0.00021 -0.00094 0.00151
Cl16 -0.00159 0.00539 -0.00008
Cl17 -0.00039 -0.00008 -0.00203
Cl18 0.00007 0.00056 -0.00114
Cl19 0.00018 -0.00052 0.00108
Cl20 0.00020 0.00043 -0.00099
Cl21 -0.00002 -0.00055 0.00126
Cl22 0.00012 -0.00042 0.00112
Cl23 -0.00020 0.00097 -0.00139
Cl24 -0.00032 0.00036 -0.00133
Cl25 -0.00180 -0.00278 -0.00468
Cl26 0.00003 0.00066 -0.00103
Cl27 0.00010 -0.00082 0.00120
Cl28 0.00024 -0.00032 0.00136
Cl29 0.00023 0.00055 -0.00124
Cl30 -0.00017 0.00061 -0.00090
Cl31 0.00026 -0.00047 0.00159
Cl32 -0.00001 0.00076 -0.00147
Cl33 -0.00005 -0.00056 0.00093
Cl34 -0.00010 -0.00074 0.00126
Cl35 -0.00004 0.00031 -0.00147
Cl36 0.00002 0.00064 -0.00156
Mn1 -0.00038 0.00087 0.00025
Mn2 0.00713 0.00305 0.01126
Mn3 0.00734 -0.01192 0.00323
Mn4 -0.00025 -0.00035 -0.00107
Ni1 0.00010 0.00043 -0.00029
Ni2 0.01856 0.00575 -0.01020
Ni3 -0.00047 -0.00005 -0.00001
Ni4 -0.00011 -0.00007 0.00048
Cu1 0.00014 0.00015 -0.00025
Cu2 -0.00018 -0.00036 -0.00048
Cu3 0.00043 0.00030 0.00043
Cu4 0.00021 0.00034 -0.00002
Zn1 0.00042 -0.00003 0.00016
Zn2 0.00007 0.00032 -0.00004
Zn3 0.00011 -0.00002 -0.00047
Zn4 -0.00015 -0.00009 0.00036
Zn5 0.00001 -0.00047 0.00035
Zn6 -0.00069 -0.00046 -0.00079

Cl8 moved by -0.01500 0.00001 -0.00002
Cl1 -0.00059 -0.00220 0.00205
Cl2 0.00003 0.00115 -0.00144
Cl3 -0.00089 0.00027 -0.00038
Cl4 0.00001 -0.00080 0.00128
Cl5 -0.00011 0.00064 -0.00077
Cl6 0.00047 0.00005 -0.00191
Cl7 0.00011 -0.00036 0.00129
Cl8 0.06999 -0.00191 0.00182
Cl9 -0.00804 0.00248 -0.00452
Cl10 -0.00006 -0.00014 0.00191
Cl11 -0.01650 0.00422 0.00041
Cl12 -0.01635 -0.00211 -0.00298
Cl13 -0.00051 -0.00069 0.00158
Cl14 -0.00002 0.00055 -0.00117
Cl15 0.00022 -0.00111 0.00123
Cl16 0.00156 -0.00710 0.00268
Cl17 0.00054 0.00131 -0.00078
Cl18 -0.00005 0.00051 -0.00103
Cl19 0.00018 -0.00058 0.00107
Cl20 -0.00012 0.00066 -0.00113
Cl21 0.00001 -0.00036 0.00126
Cl22 0.00015 -0.00039 0.00118
Cl23 -0.00028 0.00080 -0.00134
Cl24 -0.00018 0.00027 -0.00143
Cl25 0.00146 0.00132 0.00726
Cl26 0.00004 0.00068 -0.00103
Cl27 0.00006 -0.00077 0.00125
Cl28 -0.00049 -0.00099 0.00096
Cl29 0.00017 0.00056 -0.00115
Cl30 -0.00009 0.00053 -0.00066
Cl31 0.00027 -0.00050 0.00163
Cl32 -0.00015 0.00077 -0.00166
Cl33 -0.00010 -0.00051 0.00092
Cl34 -0.00009 -0.00078 0.00125
Cl35 -0.00003 0.00029 -0.00140
Cl36 0.00010 0.00067 -0.00147
Mn1 0.00007 -0.00095 0.00036
Mn2 -0.00698 -0.00322 -0.01082
Mn3 -0.00733 0.01234 -0.00316
Mn4 0.00030 0.00044 0.00062
Ni1 0.00055 -0.00017 -0.00055
Ni2 -0.01662 -0.00495 0.00911
Ni3 -0.00049 -0.00013 0.00004
Ni4 -0.00015 -0.00013 0.00033
Cu1 -0.00008 0.00008 -0.00036
Cu2 -0.00021 -0.00041 -0.00054
Cu3 0.00050 0.00027 0.00035
Cu4 0.00022 0.00057 -0.00005
Zn1 0.00002 -0.00007 -0.00004
Zn2 0.00008 -0.00006 -0.00017
Zn3 -0.00016 0.00025 -0.00041
Zn4 -0.00002 -0.00013 0.00032
Zn5 -0.00005 -0.00005 0.00058
Zn6 -0.00035 -0.00010 -0.00040

Cl8 moved by 0.00288 0.01472 0.00009
Cl1 0.00090 0.00149 -0.00043
Cl2 0.00019 0.00194 -0.00120
Cl3 -0.00038 -0.00062 0.00036
Cl4 -0.00001 -0.00013 0.00130
Cl5 -0.00024 0.00093 -0.00085
Cl6 -0.00027 0.00814 0.00344
Cl7 0.00013 -0.00054 0.00150
Cl8 -0.01139 -0.07512 0.00591
Cl9 -0.00154 -0.00514 -0.00243
Cl10 -0.00002 -0.00047 0.00129
Cl11 0.00191 0.00119 0.00096
Cl12 0.00361 0.00264 0.00088
Cl13 -0.00048 0.00043 0.00170
Cl14 -0.00010 0.00143 -0.00076
Cl15 0.00038 0.00027 0.00156
Cl16 0.00753 0.01210 -0.00644
Cl17 0.00054 0.00770 0.00266
Cl18 0.00010 0.00172 -0.00085
Cl19 0.00015 -0.00013 0.00116
Cl20 -0.00006 0.00066 -0.00125
Cl21 -0.00018 0.00003 0.00187
Cl22 0.00009 -0.00020 0.00111
Cl23 -0.00024 0.00210 -0.00122
Cl24 -0.00019 0.00024 -0.00140
Cl25 -0.00293 -0.00407 0.00257
Cl26 0.00004 0.00061 -0.00090
Cl27 0.00013 -0.00088 0.00142
Cl28 0.00035 -0.00024 0.00214
Cl29 0.00024 0.00045 -0.00107
Cl30 -0.00009 0.00049 -0.00063
Cl31 0.00026 -0.00049 0.00164
Cl32 -0.00017 0.00077 -0.00165
Cl33 -0.00007 -0.00046 0.00089
Cl34 -0.00009 -0.00074 0.00137
Cl35 -0.00002 0.00023 -0.00140
Cl36 -0.00002 0.00098 -0.00169
Mn1 0.00055 -0.00061 -0.00184
Mn2 0.00332 0.00673 0.00581
Mn3 -0.01254 0.03012 -0.00419
Mn4 -0.00114 -0.00216 -0.00190
Ni1 -0.00009 -0.00060 -0.00012
Ni2 0.01239 0.01655 -0.00651
Ni3 -0.00048 -0.00010 0.00019
Ni4 -0.00026 -0.00053 0.00055
Cu1 0.00013 0.00036 -0.00048
Cu2 -0.00021 -0.00037 -0.00084
Cu3 0.00046 0.00032 0.00017
Cu4 0.00029 0.00059 -0.00009
Zn1 0.00026 0.00003 0.00076
Zn2 0.00059 -0.00290 -0.00049
Zn3 0.00000 -0.00175 -0.00060
Zn4 -0.00014 -0.00124 0.00009
Zn5 -0.00079 -0.00202 -0.00167
Zn6 -0.00042 0.00027 -0.00039

Cl8 moved by -0.00288 -0.01472 -0.00009
Cl1 -0.00141 -0.00360 0.00316
Cl2 -0.00011 0.00032 -0.00177
Cl3 0.00119 -0.00079 0.00308
Cl4 -0.00003 -0.00151 0.00117
Cl5 -0.00010 0.00025 -0.00074
Cl6 0.00031 -0.00624 -0.00678
Cl7 0.00002 -0.00013 0.00109
Cl8 0.01178 0.07477 -0.00757
Cl9 0.00154 0.00357 0.00490
Cl10 0.00012 0.00002 0.00138
Cl11 -0.00194 0.00041 -0.00410
Cl12 -0.00321 -0.00109 -0.00348
Cl13 0.00014 -0.00253 0.00112
Cl14 0.00007 -0.00025 -0.00157
Cl15 0.00006 -0.00232 0.00117
Cl16 -0.00726 -0.01343 0.00873
Cl17 -0.00039 -0.00629 -0.00536
Cl18 -0.00008 -0.00065 -0.00131
Cl19 0.00021 -0.00097 0.00097
Cl20 0.00013 0.00044 -0.00087
Cl21 0.00017 -0.00094 0.00064
Cl22 0.00018 -0.00061 0.00118
Cl23 -0.00025 -0.00033 -0.00152
Cl24 -0.00031 0.00038 -0.00136
Cl25 0.00261 0.00264 0.00010
Cl26 0.00002 0.00073 -0.00116
Cl27 0.00003 -0.00071 0.00104
Cl28 -0.00062 -0.00106 0.00018
Cl29 0.00016 0.00065 -0.00133
Cl30 -0.00017 0.00065 -0.00093
Cl31 0.00028 -0.00049 0.00159
Cl32 0.00000 0.00075 -0.00147
Cl33 -0.00008 -0.00061 0.00096
Cl34 -0.00010 -0.00077 0.00115
Cl35 -0.00005 0.00037 -0.00146
Cl36 0.00013 0.00034 -0.00135
Mn1 -0.00089 0.00049 0.00244
Mn2 -0.00327 -0.00674 -0.00527
Mn3 0.01150 -0.02845 0.00401
Mn4 0.00117 0.00230 0.00143
Ni1 0.00075 0.00085 -0.00072
Ni2 -0.01200 -0.01641 0.00641
Ni3 -0.00047 -0.00007 -0.00016
Ni4 0.00000 0.00033 0.00026
Cu1 -0.00007 -0.00013 -0.00013
Cu2 -0.00018 -0.00040 -0.00018
Cu3 0.00047 0.00025 0.00060
Cu4 0.00015 0.00032 0.00001
Zn1 0.00018 -0.00013 -0.00065
Zn2 -0.00043 0.00315 0.00030
Zn3 -0.00007 0.00199 -0.00027
Zn4 -0.00004 0.00102 0.00059
Zn5 0.00076 0.00150 0.00263
Zn6 -0.00062 -0.00083 -0.00080

Cl8 moved by 0.00151 0.00344 0.01452
Cl1 -0.00060 -0.00203 0.00178
Cl2 0.00008 0.00170 -0.00147
Cl3 0.00240 -0.00235 0.00466
Cl4 -0.00004 -0.00073 0.00093
Cl5 -0.00020 0.00053 -0.00064
Cl6 -0.00045 0.00689 0.00066
Cl7 0.00011 -0.00007 0.00179
Cl8 -0.00845 -0.00849 -0.07931
Cl9 0.00546 -0.00659 0.00269
Cl10 -0.00033 -0.00002 0.00345
Cl11 0.00134 0.00271 -0.00279
Cl12 0.00251 0.00406 -0.00272
Cl13 -0.00045 -0.00048 0.00069
Cl14 -0.00016 0.00106 -0.00115
Cl15 0.00042 -0.00055 0.00077
Cl16 -0.00017 -0.00416 -0.00063
Cl17 0.00018 0.00706 0.00042
Cl18 0.00000 0.00091 -0.00087
Cl19 0.00019 -0.00023 0.00133
Cl20 0.00027 0.00037 -0.00057
Cl21 -0.00009 0.00020 0.00172
Cl22 0.00011 -0.00030 0.00143
Cl23 -0.00027 0.00141 -0.00112
Cl24 -0.00027 0.00040 -0.00098
Cl25 -0.00813 0.00004 0.01570
Cl26 0.00008 0.00089 -0.00067
Cl27 0.00004 -0.00054 0.00159
Cl28 0.00020 0.00039 0.00189
Cl29 0.00009 0.00078 -0.00064
Cl30 -0.00007 0.00070 -0.00021
Cl31 0.00025 -0.00045 0.00195
Cl32 -0.00006 0.00075 -0.00121
Cl33 -0.00006 -0.00051 0.00115
Cl34 -0.00008 -0.00059 0.00157
Cl35 0.00005 0.00036 -0.00096
Cl36 0.00002 0.00076 -0.00139
Mn1 0.00083 -0.00239 0.00052
Mn2 0.01391 0.01099 0.03105
Mn3 0.00319 -0.00518 0.00632
Mn4 -0.00046 -0.00178 0.00153
Ni1 0.00051 0.00067 -0.00028
Ni2 -0.01159 -0.00043 0.01932
Ni3 -0.00037 -0.00004 -0.00053
Ni4 -0.00019 -0.00017 0.00004
Cu1 -0.00024 -0.00047 -0.00137
Cu2 -0.00030 -0.00089 -0.00143
Cu3 0.00043 -0.00008 -0.00046
Cu4 0.00022 0.00038 -0.00080
Zn1 0.00034 0.00046 -0.00088
Zn2 0.00078 -0.00185 0.00078
Zn3 -0.00030 0.00001 -0.00014
Zn4 -0.00001 -0.00077 -0.00004
Zn5 -0.00039 -0.00171 -0.00056
Zn6 -0.00032 -0.00063 -0.00193

Cl8 moved by -0.00151 -0.00344 -0.01452
Cl1 0.00014 -0.00001 0.00088
Cl2 -0.00001 0.00057 -0.00150
Cl3 -0.00151 0.00086 -0.00115
Cl4 0.00000 -0.00091 0.00153
Cl5 -0.00014 0.00065 -0.00096
Cl6 0.00050 -0.00492 -0.00389
Cl7 0.00004 -0.00060 0.00080
Cl8 0.00902 0.01123 0.07899
Cl9 -0.00559 0.00521 -0.00027
Cl10 0.00040 -0.00042 -0.00069
Cl11 -0.00127 -0.00109 -0.00031
Cl12 -0.00219 -0.00249 0.00005
Cl13 0.00010 -0.00162 0.00211
Cl14 0.00014 0.00012 -0.00119
Cl15 0.00002 -0.00151 0.00195
Cl16 0.00019 0.00241 0.00323
Cl17 -0.00005 -0.00569 -0.00320
Cl18 0.00002 0.00015 -0.00129
Cl19 0.00018 -0.00086 0.00079
Cl20 -0.00019 0.00073 -0.00154
Cl21 0.00008 -0.00111 0.00079
Cl22 0.00015 -0.00052 0.00086
Cl23 -0.00024 0.00037 -0.00160
Cl24 -0.00022 0.00022 -0.00178
Cl25 0.00807 -0.00150 -0.01357
Cl26 -0.00002 0.00045 -0.00139
Cl27 0.00011 -0.00104 0.00087
Cl28 -0.00046 -0.00169 0.00044
Cl29 0.00032 0.00032 -0.00175
Cl30 -0.00019 0.00042 -0.00136
Cl31 0.00028 -0.00054 0.00129
Cl32 -0.00012 0.00076 -0.00189
Cl33 -0.00008 -0.00056 0.00070
Cl34 -0.00010 -0.00091 0.00095
Cl35 -0.00011 0.00024 -0.00188
Cl36 0.00008 0.00058 -0.00166
Mn1 -0.00116 0.00230 0.00004
Mn2 -0.01504 -0.01197 -0.03237
Mn3 -0.00303 0.00490 -0.00605
Mn4 0.00050 0.00190 -0.00195
Ni1 0.00015 -0.00040 -0.00055
Ni2 0.01179 0.00059 -0.01916
Ni3 -0.00059 -0.00014 0.00055
Ni4 -0.00007 -0.00003 0.00076
Cu1 0.00028 0.00070 0.00076
Cu2 -0.00009 0.00012 0.00041
Cu3 0.00050 0.00064 0.00123
Cu4 0.00022 0.00053 0.00072
Zn1 0.00010 -0.00056 0.00099
Zn2 -0.00062 0.00210 -0.00096
Zn3 0.00024 0.00024 -0.00073
Zn4 -0.00016 0.00055 0.00070
Zn5 0.00035 0.00120 0.00148
Zn6 -0.00072 0.00006 0.00073

Cl9 moved by 0.01500 -0.00001 0.00002
Cl1 -0.00027 -0.00102 0.00129
Cl2 0.00003 0.00122 -0.00135
Cl3 0.00050 -0.00077 0.00187
Cl4 0.00001 -0.00072 0.00122
Cl5 -0.00019 0.00057 -0.00083
Cl6 0.00035 0.00068 -0.00178
Cl7 0.00007 -0.00031 0.00119
Cl8 0.00791 -0.00241 0.00434
Cl9 -0.07032 0.00175 -0.00170
Cl10 0.00003 -0.00021 0.00131
Cl11 -0.00153 0.00699 -0.00293
Cl12 -0.00151 -0.00125 -0.00722
Cl13 -0.00063 -0.00002 0.00174
Cl14 -0.00003 0.00050 -0.00116
Cl15 0.00023 -0.00105 0.00132
Cl16 0.01673 -0.00441 -0.00083
Cl17 0.00045 0.00099 -0.00118
Cl18 0.00002 0.00056 -0.00107
Cl19 0.00024 -0.00052 0.00102
Cl20 0.00008 0.00053 -0.00104
Cl21 0.00000 -0.00041 0.00125
Cl22 0.00008 -0.00044 0.00111
Cl23 -0.00028 0.00088 -0.00141
Cl24 -0.00026 0.00032 -0.00140
Cl25 0.01637 0.00230 0.00297
Cl26 0.00005 0.00064 -0.00106
Cl27 0.00007 -0.00082 0.00122
Cl28 -0.00058 -0.00134 0.00054
Cl29 0.00019 0.00057 -0.00120
Cl30 -0.00019 0.00061 -0.00080
Cl31 0.00022 -0.00045 0.00164
Cl32 0.00109 0.00004 0.00032
Cl33 0.00002 -0.00061 0.00094
Cl34 -0.00004 -0.00073 0.00125
Cl35 0.00003 0.00014 -0.00228
Cl36 0.00042 0.00185 -0.00223
Mn1 -0.00044 -0.00044 -0.00053
Mn2 0.00750 -0.01231 0.00371
Mn3 0.00724 0.00327 0.01158
Mn4 -0.00020 0.00096 -0.00029
Ni1 0.00034 0.00017 -0.00036
Ni2 0.01660 0.00505 -0.00897
Ni3 -0.00033 -0.00007 0.00011
Ni4 -0.00034 0.00013 0.00051
Cu1 0.00000 0.00014 -0.00026
Cu2 -0.00017 -0.00039 -0.00049
Cu3 0.00059 0.00035 0.00047
Cu4 0.00010 0.00019 -0.00015
Zn1 0.00025 -0.00002 0.00002
Zn2 0.00011 -0.00010 -0.00023
Zn3 -0.00009 0.00013 -0.00043
Zn4 0.00004 -0.00025 0.00031
Zn5 -0.00003 -0.00007 0.00053
Zn6 -0.00052 -0.00039 -0.00060

Cl9 moved by -0.01500 0.00001 -0.00002
Cl1 -0.00019 -0.00101 0.00137
Cl2 0.00004 0.00104 -0.00162
Cl3 0.00031 -0.00067 0.00157
Cl4 -0.00005 -0.00091 0.00125
Cl5 -0.00015 0.00061 -0.00077
Cl6 -0.00031 0.00138 -0.00142
Cl7 0.00009 -0.00036 0.00139
Cl8 -0.00809 0.00393 -0.00697
Cl9 0.07226 -0.00218 0.00231
Cl10 0.00007 -0.00024 0.00136
Cl11 0.00172 -0.00535 -0.00024
Cl12 0.00184 0.00280 0.00457
Cl13 0.00029 -0.00209 0.00107
Cl14 0.00001 0.00069 -0.00118
Cl15 0.00021 -0.00100 0.00142
Cl16 -0.01679 0.00299 0.00356
Cl17 -0.00030 0.00027 -0.00161
Cl18 0.00000 0.00050 -0.00110
Cl19 0.00012 -0.00058 0.00113
Cl20 0.00000 0.00056 -0.00108
Cl21 -0.00002 -0.00051 0.00126
Cl22 0.00019 -0.00036 0.00119
Cl23 -0.00021 0.00089 -0.00132
Cl24 -0.00024 0.00030 -0.00137
Cl25 -0.01672 -0.00402 -0.00056
Cl26 0.00001 0.00070 -0.00100
Cl27 0.00009 -0.00078 0.00124
Cl28 0.00032 0.00006 0.00179
Cl29 0.00021 0.00053 -0.00119
Cl30 -0.00007 0.00053 -0.00076
Cl31 0.00032 -0.00051 0.00159
Cl32 -0.00128 0.00151 -0.00350
Cl33 -0.00017 -0.00045 0.00091
Cl34 -0.00015 -0.00079 0.00127
Cl35 -0.00010 0.00046 -0.00058
Cl36 -0.00032 -0.00053 -0.00080
Mn1 0.00009 0.00038 0.00111
Mn2 -0.00719 0.01185 -0.00274
Mn3 -0.00708 -0.00315 -0.01097
Mn4 0.00022 -0.00084 -0.00020
Ni1 0.00031 0.00009 -0.00048
Ni2 -0.01881 -0.00572 0.01053
Ni3 -0.00063 -0.00011 -0.00007
Ni4 0.00009 -0.00034 0.00030
Cu1 0.00006 0.00010 -0.00034
Cu2 -0.00022 -0.00038 -0.00053
Cu3 0.00034 0.00022 0.00030
Cu4 0.00033 0.00072 0.00008
Zn1 0.00019 -0.00008 0.00009
Zn2 0.00005 0.00035 0.00003
Zn3 0.00003 0.00010 -0.00045
Zn4 -0.00022 0.00003 0.00036
Zn5 -0.00001 -0.00044 0.00040
Zn6 -0.00051 -0.00017 -0.00059

Cl9 moved by 0.00288 0.01472 0.00009
Cl1 -0.00031 -0.00071 0.00115
Cl2 0.00019 0.00241 -0.00129
Cl3 0.00035 -0.00068 0.00159
Cl4 -0.00002 0.00040 0.00140
Cl5 -0.00022 0.00084 -0.00082
Cl6 -0.00028 0.00251 -0.00131
Cl7 0.00012 -0.00044 0.00148
Cl8 -0.00166 -0.00350 -0.00506
Cl9 -0.01218 -0.07440 0.00707
Cl10 0.00006 -0.00031 0.00135
Cl11 0.00728 0.01345 -0.00900
Cl12 -0.00259 -0.00260 -0.00015
Cl13 -0.00047 0.00622 0.00658
Cl14 -0.00019 0.00108 -0.00054
Cl15 0.00037 -0.00022 0.00165
Cl16 0.00185 -0.00049 0.00383
Cl17 0.00056 0.00103 -0.00043
Cl18 -0.00002 0.00096 -0.00098
Cl19 0.00026 0.00060 0.00129
Cl20 0.00003 0.00064 -0.00110
Cl21 -0.00008 0.00039 0.00165
Cl22 0.00009 -0.00012 0.00110
Cl23 -0.00023 0.00156 -0.00131
Cl24 -0.00024 0.00033 -0.00137
Cl25 0.00332 0.00122 0.00345
Cl26 0.00008 0.00059 -0.00084
Cl27 0.00009 -0.00088 0.00134
Cl28 0.00034 0.00610 0.00507
Cl29 0.00021 0.00051 -0.00107
Cl30 -0.00005 0.00035 -0.00063
Cl31 0.00027 -0.00053 0.00160
Cl32 -0.00077 0.00071 -0.00272
Cl33 -0.00011 -0.00046 0.00080
Cl34 -0.00009 -0.00083 0.00132
Cl35 -0.00017 0.00003 -0.00145
Cl36 0.00131 0.00323 -0.00332
Mn1 -0.00131 -0.00231 -0.00140
Mn2 -0.01132 0.02823 -0.00340
Mn3 0.00358 0.00683 0.00605
Mn4 0.00074 -0.00046 -0.00237
Ni1 0.00020 -0.00035 -0.00030
Ni2 0.01189 0.01650 -0.00625
Ni3 -0.00041 -0.00001 0.00063
Ni4 -0.00058 -0.00071 0.00074
Cu1 0.00005 0.00019 -0.00054
Cu2 -0.00021 -0.00032 -0.00080
Cu3 0.00055 0.00051 0.00025
Cu4 0.00034 0.00100 0.00010
Zn1 0.00020 -0.00010 0.00028
Zn2 -0.00071 -0.00163 -0.00227
Zn3 -0.00008 -0.00102 -0.00071
Zn4 -0.00005 -0.00195 0.00019
Zn5 0.00048 -0.00324 0.00007
Zn6 -0.00047 -0.00012 -0.00063

Cl9 moved by -0.00288 -0.01472 -0.00009
Cl1 -0.00015 -0.00132 0.00151
Cl2 -0.00012 -0.00015 -0.00168
Cl3 0.00046 -0.00075 0.00185
Cl4 -0.00003 -0.00202 0.00107
Cl5 -0.00011 0.00034 -0.00077
Cl6 0.00032 -0.00043 -0.00189
Cl7 0.00004 -0.00023 0.00110
Cl8 0.00140 0.00521 0.00230
Cl9 0.01153 0.07489 -0.00571
Cl10 0.00004 -0.00014 0.00132
Cl11 -0.00738 -0.01219 0.00612
Cl12 0.00290 0.00412 -0.00258
Cl13 0.00013 -0.00815 -0.00362
Cl14 0.00016 0.00010 -0.00179
Cl15 0.00007 -0.00183 0.00109
Cl16 -0.00166 -0.00119 -0.00127
Cl17 -0.00041 0.00022 -0.00236
Cl18 0.00005 0.00010 -0.00118
Cl19 0.00010 -0.00169 0.00084
Cl20 0.00005 0.00045 -0.00103
Cl21 0.00006 -0.00130 0.00087
Cl22 0.00018 -0.00069 0.00119
Cl23 -0.00026 0.00021 -0.00141
Cl24 -0.00025 0.00029 -0.00139
Cl25 -0.00373 -0.00268 -0.00091
Cl26 -0.00002 0.00075 -0.00122
Cl27 0.00006 -0.00070 0.00111
Cl28 -0.00060 -0.00755 -0.00285
Cl29 0.00019 0.00059 -0.00133
Cl30 -0.00021 0.00079 -0.00093
Cl31 0.00026 -0.00045 0.00163
Cl32 0.00060 0.00079 -0.00039
Cl33 -0.00003 -0.00061 0.00105
Cl34 -0.00010 -0.00068 0.00119
Cl35 0.00010 0.00056 -0.00139
Cl36 -0.00115 -0.00182 0.00020
Mn1 0.00099 0.00219 0.00198
Mn2 0.01266 -0.02993 0.00461
Mn3 -0.00332 -0.00686 -0.00553
Mn4 -0.00070 0.00060 0.00189
Ni1 0.00044 0.00060 -0.00055
Ni2 -0.01255 -0.01652 0.00682
Ni3 -0.00055 -0.00017 -0.00059
Ni4 0.00031 0.00052 0.00007
Cu1 0.00001 0.00005 -0.00007
Cu2 -0.00019 -0.00045 -0.00022
Cu3 0.00038 0.00006 0.00053
Cu4 0.00010 -0.00008 -0.00017
Zn1 0.00024 0.00000 -0.00016
Zn2 0.00085 0.00189 0.00204
Zn3 0.00002 0.00125 -0.00017
Zn4 -0.00012 0.00172 0.00048
Zn5 -0.00053 0.00273 0.00085
Zn6 -0.00057 -0.00045 -0.00055

Cl9 moved by 0.00151 0.00344 0.01452
Cl1 -0.00026 -0.00094 0.00149
Cl2 0.00023 0.00160 -0.00207
Cl3 0.00045 -0.00080 0.00219
Cl4 -0.00003 -0.00031 0.00149
Cl5 -0.00019 0.00070 -0.00047
Cl6 -0.00023 0.00157 -0.00230
Cl7 0.00018 -0.00013 0.00207
Cl8 0.00549 -0.00513 0.00011
Cl9 -0.00898 -0.01150 -0.08003
Cl10 0.00011 -0.00013 0.00183
Cl11 -0.00013 -0.00245 -0.00349
Cl12 -0.00800 0.00153 0.01354
Cl13 -0.00065 0.00493 0.00374
Cl14 -0.00011 0.00123 -0.00065
Cl15 0.00027 -0.00045 0.00140
Cl16 0.00126 0.00107 0.00002
Cl17 0.00040 0.00170 -0.00066
Cl18 0.00002 0.00084 -0.00078
Cl19 0.00016 -0.00016 0.00123
Cl20 0.00009 0.00058 -0.00069
Cl21 -0.00014 0.00001 0.00124
Cl22 0.00012 -0.00046 0.00125
Cl23 -0.00027 0.00100 -0.00167
Cl24 -0.00028 0.00042 -0.00099
Cl25 0.00234 0.00254 -0.00009
Cl26 -0.00001 0.00095 -0.00067
Cl27 0.00014 -0.00055 0.00160
Cl28 0.00001 0.00538 0.00293
Cl29 0.00020 0.00069 -0.00082
Cl30 -0.00020 0.00082 -0.00054
Cl31 0.00028 -0.00051 0.00192
Cl32 0.00158 -0.00031 0.00096
Cl33 0.00002 -0.00066 0.00118
Cl34 -0.00017 -0.00047 0.00174
Cl35 -0.00041 0.00055 0.00144
Cl36 -0.00035 -0.00028 -0.00109
Mn1 -0.00062 -0.00185 0.00202
Mn2 0.00318 -0.00480 0.00649
Mn3 0.01557 0.01216 0.03323
Mn4 0.00102 -0.00230 -0.00003
Ni1 0.00024 0.00009 -0.00084
Ni2 -0.01209 -0.00063 0.01942
Ni3 -0.00043 0.00040 -0.00069
Ni4 0.00008 0.00026 0.00057
Cu1 0.00003 -0.00028 -0.00119
Cu2 -0.00030 -0.00093 -0.00145
Cu3 0.00011 -0.00031 -0.00066
Cu4 0.00039 -0.00001 -0.00092
Zn1 0.00036 -0.00001 -0.00067
Zn2 -0.00029 -0.00134 -0.00118
Zn3 0.00005 -0.00053 -0.00085
Zn4 -0.00034 -0.00026 0.00067
Zn5 0.00064 -0.00216 0.00135
Zn6 -0.00053 -0.00036 -0.00167

Cl9 moved by -0.00151 -0.00344 -0.01452
Cl1 -0.00020 -0.00109 0.00116
Cl2 -0.00016 0.00067 -0.00089
Cl3 0.00036 -0.00063 0.00124
Cl4 0.00000 -0.00133 0.00097
Cl5 -0.00014 0.00048 -0.00113
Cl6 0.00028 0.00050 -0.00088
Cl7 -0.00003 -0.00054 0.00051
Cl8 -0.00564 0.00666 -0.00283
Cl9 0.00811 0.00890 0.08009
Cl10 -0.00001 -0.00032 0.00084
Cl11 0.00026 0.00412 0.00031
Cl12 0.00804 0.00002 -0.01572
Cl13 0.00030 -0.00692 -0.00089
Cl14 0.00008 -0.00005 -0.00168
Cl15 0.00017 -0.00160 0.00133
Cl16 -0.00116 -0.00276 0.00250
Cl17 -0.00026 -0.00045 -0.00214
Cl18 0.00000 0.00022 -0.00138
Cl19 0.00021 -0.00093 0.00088
Cl20 -0.00002 0.00052 -0.00143
Cl21 0.00013 -0.00093 0.00128
Cl22 0.00014 -0.00036 0.00103
Cl23 -0.00023 0.00079 -0.00104
Cl24 -0.00022 0.00019 -0.00177
Cl25 -0.00265 -0.00402 0.00270
Cl26 0.00007 0.00039 -0.00140
Cl27 0.00002 -0.00104 0.00085
Cl28 -0.00025 -0.00679 -0.00063
Cl29 0.00021 0.00041 -0.00158
Cl30 -0.00005 0.00030 -0.00102
Cl31 0.00026 -0.00049 0.00132
Cl32 -0.00182 0.00187 -0.00413
Cl33 -0.00016 -0.00041 0.00066
Cl34 -0.00001 -0.00104 0.00077
Cl35 0.00038 0.00004 -0.00438
Cl36 0.00044 0.00165 -0.00197
Mn1 0.00029 0.00175 -0.00147
Mn2 -0.00302 0.00503 -0.00571
Mn3 -0.01412 -0.01121 -0.03086
Mn4 -0.00097 0.00242 -0.00041
Ni1 0.00041 0.00016 0.00000
Ni2 0.01162 0.00060 -0.01913
Ni3 -0.00053 -0.00058 0.00071
Ni4 -0.00035 -0.00047 0.00022
Cu1 0.00003 0.00052 0.00059
Cu2 -0.00009 0.00016 0.00043
Cu3 0.00083 0.00088 0.00144
Cu4 0.00004 0.00094 0.00084
Zn1 0.00008 -0.00009 0.00079
Zn2 0.00044 0.00159 0.00098
Zn3 -0.00011 0.00075 -0.00001
Zn4 0.00017 0.00003 -0.00001
Zn5 -0.00069 0.00165 -0.00045
Zn6 -0.00051 -0.00019 0.00049

Cl10 moved by 0.01500 -0.00001 0.00002
Cl1 -0.00094 -0.00130 0.00080
Cl2 0.00002 0.00114 -0.00143
Cl3 0.01731 -0.00081 0.00208
Cl4 -0.00006 -0.00076 0.00126
Cl5 -0.00047 0.00106 -0.00100
Cl6 0.00004 0.00103 -0.00161
Cl7 0.01780 -0.00561 -0.00093
Cl8 -0.00001 0.00069 -0.00173
Cl9 -0.00005 -0.00070 0.00129
Cl10 -0.06062 0.00727 -0.01405
Cl11 0.00004 0.00084 -0.00157
Cl12 0.00112 0.00013 0.00018
Cl13 -0.00020 -0.00108 0.00139
Cl14 -0.00008 0.00068 -0.00124
Cl15 0.00022 -0.00095 0.00138
Cl16 0.00007 -0.00091 0.00135
Cl17 0.00020 0.00163 -0.00188
Cl18 0.00002 0.00074 -0.00092
Cl19 0.00012 -0.00054 0.00118
Cl20 -0.00023 0.00918 -0.00356
Cl21 0.00008 -0.00040 0.00111
Cl22 0.00023 -0.00046 0.00129
Cl23 -0.00024 0.00091 -0.00135
Cl24 0.00988 -0.00647 0.01205
Cl25 -0.00012 -0.00070 0.00130
Cl26 -0.00132 0.00063 -0.00181
Cl27 -0.00207 0.00282 0.00061
Cl28 -0.00015 -0.00066 0.00127
Cl29 0.00162 -0.00149 -0.00908
Cl30 -0.00034 0.00033 -0.00084
Cl31 0.00017 -0.00019 0.00168
Cl32 -0.00014 0.00073 -0.00160
Cl33 -0.00007 -0.00054 0.00087
Cl34 -0.00012 -0.00079 0.00118
Cl35 0.00000 0.00049 -0.00137
Cl36 0.00011 0.00063 -0.00146
Mn1 -0.00010 -0.00005 0.00030
Mn2 0.00010 -0.00003 0.00035
Mn3 0.00013 0.00008 0.00001
Mn4 -0.00004 0.00025 -0.00018
Ni1 0.00000 0.00022 -0.00170
Ni2 -0.00007 -0.00012 -0.00006
Ni3 -0.00049 -0.00016 0.00004
Ni4 -0.00012 -0.00001 0.00033
Cu1 0.01305 0.00137 0.01588
Cu2 0.00011 0.00095 -0.00052
Cu3 0.00044 -0.00031 -0.00010
Cu4 0.00017 0.00052 -0.00003
Zn1 0.00593 -0.00943 0.00226
Zn2 0.00011 -0.00001 -0.00014
Zn3 0.00003 0.00001 -0.00051
Zn4 0.00000 -0.00023 0.00027
Zn5 -0.00016 -0.00029 0.00040
Zn6 -0.00092 0.00068 -0.00145

Cl10 moved by -0.01500 0.00001 -0.00002
Cl1 0.00050 -0.00067 0.00190
Cl2 0.00006 0.00111 -0.00154
Cl3 -0.01649 -0.00090 0.00123
Cl4 0.00002 -0.00087 0.00121
Cl5 0.00014 0.00012 -0.00059
Cl6 0.00001 0.00103 -0.00159
Cl7 -0.01785 0.00527 0.00368
Cl8 -0.00022 0.00088 -0.00101
Cl9 0.00000 -0.00073 0.00117
Cl10 0.06167 -0.00709 0.01518
Cl11 0.00009 0.00076 -0.00159
Cl12 -0.00089 0.00144 -0.00283
Cl13 -0.00015 -0.00100 0.00143
Cl14 0.00006 0.00051 -0.00109
Cl15 0.00022 -0.00109 0.00136
Cl16 -0.00004 -0.00076 0.00123
Cl17 -0.00006 -0.00036 -0.00090
Cl18 0.00001 0.00033 -0.00126
Cl19 0.00024 -0.00056 0.00098
Cl20 0.00041 -0.00813 0.00145
Cl21 -0.00010 -0.00052 0.00140
Cl22 0.00004 -0.00033 0.00101
Cl23 -0.00024 0.00085 -0.00138
Cl24 -0.01035 0.00705 -0.01461
Cl25 -0.00014 -0.00076 0.00124
Cl26 0.00137 0.00077 -0.00016
Cl27 0.00224 -0.00454 0.00180
Cl28 -0.00011 -0.00065 0.00105
Cl29 -0.00116 0.00261 0.00674
Cl30 0.00008 0.00082 -0.00072
Cl31 0.00036 -0.00077 0.00153
Cl32 -0.00002 0.00081 -0.00154
Cl33 -0.00009 -0.00052 0.00098
Cl34 -0.00006 -0.00074 0.00132
Cl35 -0.00008 0.00012 -0.00152
Cl36 0.00002 0.00066 -0.00156
Mn1 -0.00023 -0.00003 0.00029
Mn2 0.00013 0.00006 0.00055
Mn3 -0.00006 -0.00016 0.00013
Mn4 0.00009 -0.00015 -0.00029
Ni1 0.00064 0.00007 0.00083
Ni2 -0.00006 0.00019 0.00030
Ni3 -0.00047 -0.00003 0.00000
Ni4 -0.00013 -0.00020 0.00049
Cu1 -0.01286 -0.00095 -0.01594
Cu2 -0.00052 -0.00172 -0.00052
Cu3 0.00050 0.00087 0.00089
Cu4 0.00026 0.00038 -0.00004
Zn1 -0.00550 0.00888 -0.00210
Zn2 0.00004 0.00026 -0.00007
Zn3 -0.00008 0.00021 -0.00037
Zn4 -0.00017 0.00001 0.00040
Zn5 0.00012 -0.00022 0.00053
Zn6 -0.00116 -0.00162 0.00089

Cl10 moved by 0.00288 0.01472 0.00009
Cl1 0.00127 0.00996 0.00825
Cl2 0.00008 0.00113 -0.00126
Cl3 0.00083 0.00113 0.00367
Cl4 0.00004 0.00004 0.00149
Cl5 0.00029 0.00007 -0.00106
Cl6 0.00005 0.00099 -0.00123
Cl7 0.00196 0.00076 0.00336
Cl8 -0.00018 0.00053 -0.00116
Cl9 -0.00002 -0.00079 0.00136
Cl10 -0.00527 -0.07960 -0.00113
Cl11 0.00010 0.00061 -0.00124
Cl12 -0.00022 0.00058 -0.00185
Cl13 -0.00026 -0.00073 0.00140
Cl14 -0.00003 0.00126 -0.00127
Cl15 0.00032 0.00038 0.00168
Cl16 0.00002 -0.00082 0.00127
Cl17 0.00109 0.00377 -0.00330
Cl18 0.00015 0.00181 -0.00097
Cl19 0.00021 -0.00057 0.00111
Cl20 0.00806 0.01517 -0.00904
Cl21 0.00004 -0.00060 0.00150
Cl22 0.00014 -0.00017 0.00101
Cl23 -0.00022 0.00093 -0.00130
Cl24 -0.00576 -0.00610 -0.01202
Cl25 -0.00009 -0.00081 0.00153
Cl26 0.00006 -0.00083 -0.00120
Cl27 -0.00055 0.01304 0.00882
Cl28 -0.00015 -0.00077 0.00156
Cl29 -0.00093 -0.00228 -0.00180
Cl30 -0.00032 0.00074 -0.00057
Cl31 -0.00002 0.00086 0.00180
Cl32 -0.00010 0.00105 -0.00147
Cl33 -0.00012 -0.00011 0.00088
Cl34 -0.00008 -0.00022 0.00142
Cl35 0.00013 0.00089 -0.00104
Cl36 0.00005 0.00088 -0.00143
Mn1 -0.00009 0.00004 -0.00034
Mn2 0.00020 0.00027 -0.00017
Mn3 0.00014 0.00013 0.00049
Mn4 -0.00031 -0.00065 0.00014
Ni1 -0.00151 -0.00219 -0.00161
Ni2 0.00002 0.00043 -0.00003
Ni3 -0.00051 -0.00103 -0.00005
Ni4 -0.00026 -0.00037 0.00044
Cu1 0.00426 0.01389 0.01103
Cu2 0.00028 -0.00052 -0.00218
Cu3 -0.00019 -0.00101 -0.00196
Cu4 0.00018 -0.00043 -0.00039
Zn1 -0.00738 0.02569 -0.00119
Zn2 0.00006 -0.00182 -0.00023
Zn3 0.00095 -0.00302 -0.00017
Zn4 -0.00005 -0.00007 0.00027
Zn5 -0.00004 -0.00013 0.00001
Zn6 0.00369 0.00863 -0.00181

Cl10 moved by -0.00288 -0.01472 -0.00009
Cl1 -0.00176 -0.01225 -0.00580
Cl2 0.00000 0.00112 -0.00171
Cl3 -0.00011 -0.00255 -0.00024
Cl4 -0.00009 -0.00166 0.00099
Cl5 -0.00064 0.00116 -0.00053
Cl6 0.00000 0.00107 -0.00197
Cl7 -0.00175 -0.00150 -0.00076
Cl8 -0.00004 0.00104 -0.00158
Cl9 -0.00003 -0.00064 0.00110
Cl10 0.00444 0.08116 0.00250
Cl11 0.00003 0.00099 -0.00193
Cl12 0.00049 0.00096 -0.00073
Cl13 -0.00009 -0.00135 0.00143
Cl14 0.00001 -0.00007 -0.00106
Cl15 0.00012 -0.00242 0.00105
Cl16 0.00001 -0.00086 0.00132
Cl17 -0.00089 -0.00239 0.00043
Cl18 -0.00013 -0.00075 -0.00120
Cl19 0.00015 -0.00053 0.00105
Cl20 -0.00822 -0.01448 0.00718
Cl21 -0.00006 -0.00032 0.00100
Cl22 0.00014 -0.00062 0.00129
Cl23 -0.00025 0.00083 -0.00143
Cl24 0.00525 0.00682 0.00923
Cl25 -0.00017 -0.00065 0.00101
Cl26 0.00005 0.00219 -0.00074
Cl27 0.00074 -0.01438 -0.00612
Cl28 -0.00011 -0.00055 0.00075
Cl29 0.00139 0.00337 -0.00072
Cl30 0.00006 0.00041 -0.00099
Cl31 0.00055 -0.00180 0.00141
Cl32 -0.00006 0.00049 -0.00167
Cl33 -0.00003 -0.00095 0.00098
Cl34 -0.00010 -0.00131 0.00107
Cl35 -0.00020 -0.00028 -0.00184
Cl36 0.00007 0.00041 -0.00158
Mn1 -0.00024 -0.00012 0.00094
Mn2 0.00003 -0.00024 0.00108
Mn3 -0.00005 -0.00020 -0.00035
Mn4 0.00033 0.00077 -0.00061
Ni1 0.00218 0.00244 0.00077
Ni2 -0.00015 -0.00037 0.00026
Ni3 -0.00044 0.00083 0.00009
Ni4 0.00000 0.00016 0.00038
Cu1 -0.00394 -0.01339 -0.01106
Cu2 -0.00069 -0.00023 0.00118
Cu3 0.00111 0.00158 0.00273
Cu4 0.00025 0.00133 0.00033
Zn1 0.00894 -0.02784 0.00165
Zn2 0.00011 0.00206 0.00002
Zn3 -0.00102 0.00325 -0.00072
Zn4 -0.00013 -0.00015 0.00041
Zn5 0.00000 -0.00037 0.00093
Zn6 -0.00504 -0.00921 0.00079

Cl10 moved by 0.00151 0.00344 0.01452
Cl1 0.00063 0.00891 0.00503
Cl2 0.00008 0.00127 -0.00094
Cl3 0.00025 0.00248 0.00077
Cl4 -0.00008 -0.00016 0.00121
Cl5 -0.00028 0.00068 -0.00190
Cl6 0.00002 0.00129 -0.00092
Cl7 0.00138 0.00138 -0.00019
Cl8 -0.00066 0.00076 0.00073
Cl9 -0.00005 -0.00071 0.00176
Cl10 -0.01937 -0.01797 -0.09033
Cl11 0.00005 0.00097 -0.00102
Cl12 0.00164 -0.00047 0.00089
Cl13 -0.00015 -0.00108 0.00159
Cl14 -0.00004 0.00084 -0.00159
Cl15 0.00018 -0.00029 0.00170
Cl16 0.00013 -0.00102 0.00171
Cl17 -0.00013 -0.00043 -0.00111
Cl18 0.00024 0.00121 -0.00173
Cl19 0.00018 -0.00054 0.00148
Cl20 -0.00035 -0.00229 -0.00316
Cl21 -0.00006 -0.00044 0.00205
Cl22 0.00023 -0.00040 0.00150
Cl23 -0.00024 0.00092 -0.00093
Cl24 0.01152 -0.01147 0.00595
Cl25 -0.00016 -0.00050 0.00203
Cl26 0.00017 0.00053 -0.00346
Cl27 -0.00213 0.01304 0.00413
Cl28 -0.00015 -0.00049 0.00181
Cl29 -0.00680 0.00159 0.01011
Cl30 -0.00020 0.00099 -0.00053
Cl31 0.00016 0.00023 0.00185
Cl32 -0.00009 0.00094 -0.00130
Cl33 -0.00007 -0.00035 0.00102
Cl34 -0.00016 -0.00044 0.00130
Cl35 0.00008 0.00076 -0.00102
Cl36 0.00010 0.00073 -0.00115
Mn1 -0.00019 -0.00055 -0.00104
Mn2 -0.00005 -0.00043 -0.00109
Mn3 0.00011 0.00070 -0.00088
Mn4 0.00019 0.00046 -0.00013
Ni1 -0.00057 -0.00214 0.00143
Ni2 0.00028 -0.00006 -0.00104
Ni3 -0.00056 -0.00046 -0.00041
Ni4 -0.00007 -0.00012 -0.00014
Cu1 0.01923 0.01499 0.05041
Cu2 0.00102 -0.00173 -0.00014
Cu3 0.00003 -0.00085 -0.00102
Cu4 0.00023 -0.00019 -0.00032
Zn1 0.00327 -0.00647 0.00671
Zn2 -0.00030 -0.00028 0.00024
Zn3 0.00099 -0.00248 0.00070
Zn4 -0.00010 -0.00008 -0.00064
Zn5 0.00006 -0.00047 -0.00074
Zn6 -0.00942 -0.00034 0.01078

Cl10 moved by -0.00151 -0.00344 -0.01452
Cl1 -0.00108 -0.01110 -0.00239
Cl2 0.00000 0.00098 -0.00204
Cl3 0.00053 -0.00391 0.00275
Cl4 0.00003 -0.00146 0.00127
Cl5 -0.00005 0.00049 0.00032
Cl6 0.00003 0.00076 -0.00229
Cl7 -0.00125 -0.00211 0.00275
Cl8 0.00047 0.00080 -0.00356
Cl9 0.00001 -0.00072 0.00070
Cl10 0.01773 0.01584 0.08919
Cl11 0.00008 0.00063 -0.00214
Cl12 -0.00144 0.00206 -0.00355
Cl13 -0.00020 -0.00099 0.00123
Cl14 0.00002 0.00035 -0.00074
Cl15 0.00026 -0.00176 0.00104
Cl16 -0.00010 -0.00065 0.00087
Cl17 0.00028 0.00171 -0.00167
Cl18 -0.00022 -0.00014 -0.00043
Cl19 0.00018 -0.00056 0.00068
Cl20 0.00048 0.00348 0.00099
Cl21 0.00004 -0.00048 0.00046
Cl22 0.00005 -0.00039 0.00080
Cl23 -0.00024 0.00084 -0.00181
Cl24 -0.01184 0.01192 -0.00863
Cl25 -0.00009 -0.00096 0.00050
Cl26 -0.00002 0.00091 0.00152
Cl27 0.00226 -0.01444 -0.00167
Cl28 -0.00011 -0.00082 0.00050
Cl29 0.00707 -0.00048 -0.01224
Cl30 -0.00006 0.00017 -0.00104
Cl31 0.00037 -0.00118 0.00136
Cl32 -0.00007 0.00060 -0.00185
Cl33 -0.00008 -0.00072 0.00083
Cl34 -0.00002 -0.00110 0.00120
Cl35 -0.00016 -0.00015 -0.00187
Cl36 0.00002 0.00056 -0.00187
Mn1 -0.00014 0.00048 0.00164
Mn2 0.00029 0.00047 0.00200
Mn3 -0.00003 -0.00079 0.00104
Mn4 -0.00015 -0.00037 -0.00035
Ni1 0.00122 0.00239 -0.00231
Ni2 -0.00042 0.00012 0.00128
Ni3 -0.00039 0.00026 0.00046
Ni4 -0.00018 -0.00009 0.00096
Cu1 -0.01726 -0.01325 -0.04733
Cu2 -0.00144 0.00098 -0.00084
Cu3 0.00091 0.00140 0.00182
Cu4 0.00020 0.00109 0.00026
Zn1 -0.00290 0.00656 -0.00671
Zn2 0.00046 0.00051 -0.00046
Zn3 -0.00106 0.00272 -0.00160
Zn4 -0.00007 -0.00013 0.00133
Zn5 -0.00010 -0.00003 0.00168
Zn6 0.00822 -0.00028 -0.01204

Cl11 moved by 0.01500 -0.00001 0.00002
Cl1 0.00097 -0.00192 0.00327
Cl2 -0.00040 0.00174 -0.00134
Cl3 0.00058 -0.00077 0.00111
Cl4 0.00017 0.00034 0.00056
Cl5 -0.00002 0.00050 -0.00070
Cl6 0.01275 -0.00090 -0.00223
Cl7 0.00009 -0.00034 0.00125
Cl8 0.01646 -0.00034 -0.00138
Cl9 -0.00168 0.00702 -0.00064
Cl10 0.00002 -0.00019 0.00132
Cl11 -0.07132 0.00091 -0.00006
Cl12 -0.00067 0.00067 -0.00198
Cl13 -0.00017 -0.00099 0.00155
Cl14 0.00002 0.00060 -0.00121
Cl15 0.00019 -0.00110 0.00128
Cl16 -0.00039 -0.00188 0.00105
Cl17 0.00007 0.00058 -0.00144
Cl18 -0.00006 0.00044 -0.00112
Cl19 0.00018 -0.00072 0.00104
Cl20 -0.00003 0.00059 -0.00100
Cl21 0.00043 -0.00011 0.00146
Cl22 0.00013 -0.00039 0.00116
Cl23 -0.00029 0.00091 -0.00139
Cl24 -0.00022 0.00031 -0.00144
Cl25 0.00833 -0.00577 0.00920
Cl26 0.00000 0.00071 -0.00116
Cl27 0.00007 -0.00076 0.00125
Cl28 -0.00114 -0.00285 -0.00411
Cl29 0.00020 0.00056 -0.00120
Cl30 -0.00010 0.00058 -0.00072
Cl31 0.00028 -0.00052 0.00164
Cl32 -0.00012 0.00070 -0.00156
Cl33 -0.00008 -0.00055 0.00091
Cl34 -0.00009 -0.00076 0.00125
Cl35 0.00000 0.00029 -0.00131
Cl36 0.00009 0.00070 -0.00155
Mn1 0.00587 0.00297 0.00971
Mn2 0.01971 0.00630 -0.01282
Mn3 -0.00053 -0.00019 -0.00091
Mn4 0.00012 0.00034 -0.00001
Ni1 0.00050 0.00016 -0.00040
Ni2 0.01100 -0.00770 0.00340
Ni3 -0.00042 -0.00005 0.00006
Ni4 -0.00023 -0.00003 0.00039
Cu1 0.00005 0.00014 -0.00026
Cu2 -0.00025 -0.00041 -0.00051
Cu3 0.00051 0.00018 0.00037
Cu4 0.00021 0.00053 -0.00011
Zn1 0.00005 -0.00028 -0.00016
Zn2 0.00016 0.00011 -0.00013
Zn3 -0.00019 0.00046 -0.00036
Zn4 0.00003 -0.00026 0.00027
Zn5 -0.00037 0.00075 0.00024
Zn6 -0.00045 -0.00031 -0.00053

Cl11 moved by -0.01500 0.00001 -0.00002
Cl1 -0.00140 -0.00013 -0.00056
Cl2 0.00046 0.00056 -0.00162
Cl3 0.00024 -0.00066 0.00233
Cl4 -0.00020 -0.00198 0.00190
Cl5 -0.00031 0.00068 -0.00090
Cl6 -0.01267 0.00277 -0.00111
Cl7 0.00007 -0.00033 0.00134
Cl8 -0.01678 0.00226 -0.00124
Cl9 0.00158 -0.00853 0.00310
Cl10 0.00008 -0.00026 0.00136
Cl11 0.07002 -0.00042 -0.00137
Cl12 0.00093 0.00081 -0.00065
Cl13 -0.00018 -0.00109 0.00127
Cl14 -0.00004 0.00058 -0.00112
Cl15 0.00025 -0.00095 0.00145
Cl16 0.00049 0.00025 0.00150
Cl17 0.00008 0.00068 -0.00134
Cl18 0.00009 0.00062 -0.00104
Cl19 0.00019 -0.00037 0.00108
Cl20 0.00011 0.00050 -0.00112
Cl21 -0.00044 -0.00080 0.00105
Cl22 0.00013 -0.00043 0.00112
Cl23 -0.00020 0.00087 -0.00134
Cl24 -0.00027 0.00031 -0.00132
Cl25 -0.00863 0.00439 -0.00678
Cl26 0.00006 0.00063 -0.00091
Cl27 0.00009 -0.00082 0.00121
Cl28 0.00082 0.00154 0.00643
Cl29 0.00020 0.00054 -0.00119
Cl30 -0.00016 0.00055 -0.00084
Cl31 0.00025 -0.00047 0.00160
Cl32 -0.00006 0.00081 -0.00154
Cl33 -0.00006 -0.00052 0.00094
Cl34 -0.00009 -0.00075 0.00127
Cl35 -0.00006 0.00031 -0.00153
Cl36 0.00001 0.00064 -0.00150
Mn1 -0.00622 -0.00322 -0.00948
Mn2 -0.01776 -0.00567 0.01251
Mn3 0.00062 0.00008 0.00107
Mn4 -0.00008 -0.00023 -0.00046
Ni1 0.00015 0.00010 -0.00044
Ni2 -0.01131 0.00833 -0.00326
Ni3 -0.00054 -0.00013 -0.00004
Ni4 -0.00003 -0.00017 0.00042
Cu1 0.00000 0.00010 -0.00035
Cu2 -0.00015 -0.00036 -0.00051
Cu3 0.00042 0.00039 0.00041
Cu4 0.00023 0.00038 0.00003
Zn1 0.00039 0.00017 0.00027
Zn2 0.00000 0.00014 -0.00007
Zn3 0.00013 -0.00023 -0.00052
Zn4 -0.00021 0.00004 0.00040
Zn5 0.00035 -0.00126 0.00073
Zn6 -0.00058 -0.00026 -0.00066

Cl11 moved by 0.00288 0.01472 0.00009
Cl1 -0.00091 -0.00097 0.00013
Cl2 -0.00051 0.00751 0.00308
Cl3 0.00036 -0.00101 0.00176
Cl4 0.00124 0.00236 -0.00097
Cl5 -0.00026 0.00066 -0.00103
Cl6 0.00337 0.00209 0.00073
Cl7 0.00012 -0.00041 0.00158
Cl8 -0.00038 0.00162 0.00064
Cl9 0.00581 0.01255 -0.00596
Cl10 0.00008 -0.00042 0.00155
Cl11 -0.01252 -0.07491 0.00526
Cl12 0.00075 0.01098 0.00464
Cl13 -0.00009 0.00035 0.00168
Cl14 0.00007 0.00186 -0.00095
Cl15 0.00024 -0.00020 0.00137
Cl16 -0.00110 0.00060 0.00157
Cl17 0.00004 0.00154 -0.00095
Cl18 -0.00010 0.00084 -0.00114
Cl19 0.00001 -0.00008 0.00169
Cl20 0.00010 0.00043 -0.00110
Cl21 0.00055 0.00002 0.00223
Cl22 0.00011 0.00001 0.00127
Cl23 -0.00025 0.00180 -0.00103
Cl24 -0.00022 0.00021 -0.00125
Cl25 -0.00252 -0.00472 -0.00321
Cl26 0.00007 0.00061 -0.00085
Cl27 0.00008 -0.00081 0.00132
Cl28 -0.00238 -0.00340 0.00263
Cl29 0.00022 0.00043 -0.00098
Cl30 -0.00010 0.00048 -0.00078
Cl31 0.00026 -0.00037 0.00159
Cl32 -0.00016 0.00096 -0.00169
Cl33 -0.00011 -0.00029 0.00095
Cl34 -0.00009 -0.00072 0.00129
Cl35 -0.00013 0.00032 -0.00163
Cl36 0.00007 0.00180 -0.00137
Mn1 0.00296 0.00712 0.00654
Mn2 0.01385 0.01131 -0.00656
Mn3 -0.00105 -0.00240 -0.00161
Mn4 0.00050 -0.00318 -0.00084
Ni1 0.00036 0.00027 0.00020
Ni2 -0.00760 0.03121 -0.00439
Ni3 -0.00059 -0.00057 0.00015
Ni4 -0.00022 -0.00109 0.00012
Cu1 0.00003 0.00013 -0.00069
Cu2 -0.00021 -0.00033 -0.00076
Cu3 0.00051 0.00041 0.00039
Cu4 0.00024 0.00045 0.00012
Zn1 0.00036 0.00054 0.00023
Zn2 0.00014 -0.00186 -0.00029
Zn3 -0.00048 -0.00079 0.00003
Zn4 -0.00078 -0.00193 -0.00173
Zn5 0.00069 -0.00107 -0.00205
Zn6 -0.00042 0.00007 -0.00093

Cl11 moved by -0.00288 -0.01472 -0.00009
Cl1 0.00045 -0.00104 0.00253
Cl2 0.00059 -0.00539 -0.00618
Cl3 0.00046 -0.00042 0.00168
Cl4 -0.00134 -0.00410 0.00353
Cl5 -0.00007 0.00052 -0.00057
Cl6 -0.00342 -0.00001 -0.00396
Cl7 0.00004 -0.00026 0.00101
Cl8 0.00023 -0.00005 -0.00339
Cl9 -0.00571 -0.01369 0.00820
Cl10 0.00001 -0.00003 0.00112
Cl11 0.01350 0.07416 -0.00740
Cl12 -0.00049 -0.00920 -0.00708
Cl13 -0.00026 -0.00244 0.00115
Cl14 -0.00009 -0.00068 -0.00137
Cl15 0.00020 -0.00185 0.00137
Cl16 0.00115 -0.00228 0.00100
Cl17 0.00011 -0.00029 -0.00184
Cl18 0.00013 0.00022 -0.00102
Cl19 0.00036 -0.00101 0.00045
Cl20 -0.00002 0.00067 -0.00102
Cl21 -0.00057 -0.00093 0.00029
Cl22 0.00016 -0.00082 0.00103
Cl23 -0.00023 -0.00003 -0.00170
Cl24 -0.00027 0.00041 -0.00151
Cl25 0.00229 0.00321 0.00579
Cl26 -0.00001 0.00074 -0.00121
Cl27 0.00007 -0.00078 0.00114
Cl28 0.00210 0.00213 -0.00025
Cl29 0.00018 0.00067 -0.00142
Cl30 -0.00016 0.00066 -0.00079
Cl31 0.00028 -0.00060 0.00164
Cl32 -0.00001 0.00056 -0.00143
Cl33 -0.00004 -0.00077 0.00090
Cl34 -0.00010 -0.00080 0.00123
Cl35 0.00006 0.00028 -0.00124
Cl36 0.00004 -0.00049 -0.00168
Mn1 -0.00346 -0.00727 -0.00635
Mn2 -0.01329 -0.01139 0.00724
Mn3 0.00113 0.00236 0.00175
Mn4 -0.00045 0.00330 0.00039
Ni1 0.00028 -0.00002 -0.00105
Ni2 0.00634 -0.02890 0.00420
Ni3 -0.00037 0.00039 -0.00012
Ni4 -0.00003 0.00089 0.00070
Cu1 0.00003 0.00010 0.00008
Cu2 -0.00018 -0.00044 -0.00026
Cu3 0.00042 0.00016 0.00038
Cu4 0.00020 0.00046 -0.00019
Zn1 0.00008 -0.00064 -0.00012
Zn2 0.00001 0.00213 0.00008
Zn3 0.00044 0.00102 -0.00091
Zn4 0.00062 0.00171 0.00243
Zn5 -0.00074 0.00053 0.00300
Zn6 -0.00062 -0.00064 -0.00026

Cl11 moved by 0.00151 0.00344 0.01452
Cl1 0.00152 -0.00255 0.00389
Cl2 -0.00066 0.00630 0.00035
Cl3 -0.00020 -0.00054 0.00419
Cl4 -0.00036 -0.00207 0.00174
Cl5 0.00007 0.00043 -0.00027
Cl6 0.00259 0.00295 -0.00263
Cl7 0.00011 -0.00006 0.00188
Cl8 -0.00124 0.00383 -0.00266
Cl9 -0.00008 -0.00448 -0.00057
Cl10 0.00007 0.00007 0.00187
Cl11 -0.00568 -0.00947 -0.08139
Cl12 0.00003 0.01043 0.00164
Cl13 -0.00002 -0.00054 0.00085
Cl14 -0.00009 0.00092 -0.00093
Cl15 0.00016 -0.00086 0.00100
Cl16 -0.00047 -0.00022 -0.00044
Cl17 -0.00001 0.00117 -0.00131
Cl18 -0.00002 0.00041 -0.00092
Cl19 0.00016 0.00020 0.00152
Cl20 0.00008 0.00062 -0.00056
Cl21 0.00036 0.00061 0.00189
Cl22 0.00014 -0.00009 0.00140
Cl23 -0.00024 0.00145 -0.00134
Cl24 -0.00043 0.00062 -0.00073
Cl25 0.00790 -0.00918 0.00580
Cl26 0.00010 0.00081 -0.00047
Cl27 0.00008 -0.00066 0.00152
Cl28 -0.00596 0.00102 0.01150
Cl29 0.00018 0.00071 -0.00075
Cl30 -0.00007 0.00053 -0.00047
Cl31 0.00030 -0.00050 0.00188
Cl32 -0.00015 0.00085 -0.00144
Cl33 -0.00012 -0.00041 0.00113
Cl34 -0.00009 -0.00067 0.00154
Cl35 0.00003 0.00024 -0.00106
Cl36 0.00003 0.00119 -0.00135
Mn1 0.01195 0.01250 0.03213
Mn2 -0.01475 -0.00138 0.01604
Mn3 -0.00047 -0.00209 0.00183
Mn4 0.00071 -0.00205 0.00048
Ni1 0.00039 0.00068 -0.00124
Ni2 0.00394 -0.00456 0.01170
Ni3 -0.00052 -0.00016 -0.00034
Ni4 -0.00006 -0.00073 0.00013
Cu1 -0.00004 -0.00042 -0.00127
Cu2 -0.00023 -0.00063 -0.00130
Cu3 0.00044 0.00023 -0.00030
Cu4 0.00030 0.00053 -0.00053
Zn1 0.00051 -0.00037 -0.00133
Zn2 -0.00019 0.00001 0.00018
Zn3 0.00010 0.00075 -0.00041
Zn4 -0.00043 -0.00165 -0.00056
Zn5 0.00105 -0.00279 0.00054
Zn6 -0.00075 -0.00092 -0.00207

Cl11 moved by -0.00151 -0.00344 -0.01452
Cl1 -0.00192 0.00047 -0.00117
Cl2 0.00074 -0.00411 -0.00334
Cl3 0.00098 -0.00088 -0.00066
Cl4 0.00032 0.00042 0.00072
Cl5 -0.00040 0.00074 -0.00133
Cl6 -0.00257 -0.00087 -0.00054
Cl7 0.00005 -0.00060 0.00071
Cl8 0.00104 -0.00221 -0.00015
Cl9 0.00002 0.00291 0.00307
Cl10 0.00003 -0.00052 0.00081
Cl11 0.00675 0.01212 0.08057
Cl12 0.00020 -0.00867 -0.00422
Cl13 -0.00033 -0.00155 0.00196
Cl14 0.00007 0.00027 -0.00140
Cl15 0.00028 -0.00120 0.00172
Cl16 0.00053 -0.00145 0.00295
Cl17 0.00016 0.00009 -0.00148
Cl18 0.00004 0.00064 -0.00124
Cl19 0.00021 -0.00129 0.00060
Cl20 0.00000 0.00048 -0.00156
Cl21 -0.00037 -0.00152 0.00063
Cl22 0.00013 -0.00073 0.00089
Cl23 -0.00026 0.00034 -0.00138
Cl24 -0.00006 0.00000 -0.00202
Cl25 -0.00830 0.00784 -0.00332
Cl26 -0.00004 0.00053 -0.00160
Cl27 0.00007 -0.00092 0.00094
Cl28 0.00585 -0.00234 -0.00946
Cl29 0.00023 0.00039 -0.00164
Cl30 -0.00019 0.00059 -0.00110
Cl31 0.00024 -0.00049 0.00136
Cl32 -0.00003 0.00066 -0.00165
Cl33 -0.00002 -0.00066 0.00072
Cl34 -0.00009 -0.00083 0.00098
Cl35 -0.00009 0.00036 -0.00178
Cl36 0.00007 0.00015 -0.00170
Mn1 -0.01354 -0.01374 -0.03387
Mn2 0.01526 0.00150 -0.01508
Mn3 0.00054 0.00202 -0.00165
Mn4 -0.00066 0.00216 -0.00092
Ni1 0.00025 -0.00042 0.00039
Ni2 -0.00406 0.00452 -0.01134
Ni3 -0.00044 -0.00001 0.00036
Ni4 -0.00020 0.00053 0.00067
Cu1 0.00009 0.00065 0.00066
Cu2 -0.00016 -0.00015 0.00028
Cu3 0.00049 0.00034 0.00107
Cu4 0.00014 0.00038 0.00044
Zn1 -0.00006 0.00027 0.00143
Zn2 0.00034 0.00025 -0.00038
Zn3 -0.00016 -0.00050 -0.00047
Zn4 0.00026 0.00143 0.00123
Zn5 -0.00110 0.00228 0.00038
Zn6 -0.00030 0.00034 0.00087

Cl12 moved by 0.01500 -0.00001 0.00002
Cl1 -0.00026 -0.00103 0.00125
Cl2 0.00007 0.00122 -0.00154
Cl3 0.00065 0.00047 0.00104
Cl4 -0.00002 -0.00068 0.00138
Cl5 -0.00015 0.00063 -0.00083
Cl6 0.00001 0.00108 -0.00160
Cl7 0.00008 -0.00050 0.00061
Cl8 0.01639 0.00092 -0.00080
Cl9 -0.00174 -0.00316 -0.00627
Cl10 0.00107 -0.00080 0.00298
Cl11 -0.00075 0.00161 -0.00175
Cl12 -0.07029 0.00012 0.00037
Cl13 -0.00114 0.00461 0.00051
Cl14 -0.00043 0.00022 -0.00158
Cl15 0.00063 -0.00139 0.00115
Cl16 0.00846 -0.00494 0.00969
Cl17 0.01272 0.00172 -0.00027
Cl18 -0.00003 0.00055 -0.00114
Cl19 0.00017 -0.00057 0.00105
Cl20 -0.00001 0.00049 -0.00108
Cl21 -0.00001 -0.00040 0.00130
Cl22 0.00017 -0.00041 0.00120
Cl23 -0.00029 0.00085 -0.00135
Cl24 -0.00014 0.00022 -0.00131
Cl25 -0.00048 0.00004 0.00204
Cl26 0.00007 0.00071 -0.00101
Cl27 0.00001 -0.00072 0.00122
Cl28 -0.00014 -0.00074 0.00118
Cl29 0.00016 0.00058 -0.00115
Cl30 -0.00013 0.00055 -0.00075
Cl31 0.00026 -0.00046 0.00164
Cl32 -0.00012 0.00078 -0.00154
Cl33 -0.00008 -0.00051 0.00093
Cl34 -0.00007 -0.00076 0.00125
Cl35 -0.00003 0.00033 -0.00149
Cl36 0.00016 0.00062 -0.00137
Mn1 -0.00004 -0.00042 0.00019
Mn2 -0.00040 0.00093 0.00012
Mn3 0.01937 0.00788 -0.01206
Mn4 0.00614 -0.01016 0.00220
Ni1 0.00041 0.00005 -0.00046
Ni2 0.01056 0.00078 0.00744
Ni3 -0.00047 -0.00021 -0.00003
Ni4 -0.00012 -0.00007 0.00029
Cu1 -0.00004 -0.00017 -0.00049
Cu2 -0.00012 -0.00036 -0.00049
Cu3 0.00049 0.00025 0.00037
Cu4 0.00018 0.00045 -0.00006
Zn1 0.00007 0.00023 0.00016
Zn2 -0.00031 -0.00017 -0.00108
Zn3 0.00006 0.00023 -0.00034
Zn4 -0.00004 -0.00006 0.00036
Zn5 -0.00014 -0.00023 0.00044
Zn6 -0.00038 -0.00020 -0.00057

Cl12 moved by -0.01500 0.00001 -0.00002
Cl1 -0.00020 -0.00100 0.00141
Cl2 0.00000 0.00104 -0.00143
Cl3 0.00017 -0.00191 0.00240
Cl4 -0.00002 -0.00096 0.00108
Cl5 -0.00018 0.00055 -0.00077
Cl6 0.00004 0.00097 -0.00160
Cl7 0.00009 -0.00017 0.00196
Cl8 -0.01668 0.00044 -0.00211
Cl9 0.00163 0.00169 0.00874
Cl10 -0.00095 0.00033 -0.00026
Cl11 0.00085 0.00004 -0.00136
Cl12 0.06920 0.00055 -0.00116
Cl13 0.00073 -0.00670 0.00232
Cl14 0.00039 0.00094 -0.00078
Cl15 -0.00018 -0.00067 0.00157
Cl16 -0.00843 0.00335 -0.00726
Cl17 -0.01256 -0.00024 -0.00242
Cl18 0.00006 0.00051 -0.00102
Cl19 0.00020 -0.00052 0.00107
Cl20 0.00008 0.00061 -0.00104
Cl21 -0.00001 -0.00052 0.00121
Cl22 0.00010 -0.00041 0.00109
Cl23 -0.00021 0.00093 -0.00137
Cl24 -0.00035 0.00039 -0.00145
Cl25 0.00023 -0.00150 0.00049
Cl26 -0.00001 0.00062 -0.00105
Cl27 0.00014 -0.00085 0.00124
Cl28 -0.00013 -0.00056 0.00113
Cl29 0.00024 0.00052 -0.00124
Cl30 -0.00013 0.00057 -0.00082
Cl31 0.00028 -0.00053 0.00160
Cl32 -0.00006 0.00074 -0.00157
Cl33 -0.00006 -0.00056 0.00092
Cl34 -0.00011 -0.00075 0.00127
Cl35 -0.00003 0.00027 -0.00135
Cl36 -0.00006 0.00073 -0.00169
Mn1 -0.00030 0.00034 0.00039
Mn2 0.00065 -0.00090 0.00081
Mn3 -0.01759 -0.00724 0.01107
Mn4 -0.00610 0.01066 -0.00271
Ni1 0.00024 0.00020 -0.00037
Ni2 -0.01089 -0.00093 -0.00774
Ni3 -0.00049 0.00004 0.00005
Ni4 -0.00014 -0.00013 0.00051
Cu1 0.00009 0.00040 -0.00012
Cu2 -0.00027 -0.00041 -0.00052
Cu3 0.00044 0.00032 0.00040
Cu4 0.00026 0.00046 -0.00003
Zn1 0.00037 -0.00033 -0.00004
Zn2 0.00048 0.00039 0.00089
Zn3 -0.00012 0.00000 -0.00053
Zn4 -0.00014 -0.00016 0.00031
Zn5 0.00010 -0.00029 0.00049
Zn6 -0.00066 -0.00036 -0.00062

Cl12 moved by 0.00288 0.01472 0.00009
Cl1 -0.00024 -0.00031 0.00133
Cl2 0.00011 0.00228 -0.00146
Cl3 0.00166 0.00244 -0.00044
Cl4 0.00008 0.00052 0.00150
Cl5 -0.00011 0.00182 -0.00059
Cl6 0.00010 0.00197 -0.00130
Cl7 -0.00006 -0.00066 0.00145
Cl8 0.00596 0.00214 0.00144
Cl9 -0.00239 -0.00416 0.00161
Cl10 -0.00039 -0.00039 0.00045
Cl11 -0.00018 0.01092 0.00561
Cl12 -0.01312 -0.07708 0.00709
Cl13 0.00536 0.00918 -0.00347
Cl14 0.00073 0.00683 0.00255
Cl15 -0.00010 0.00041 0.00169
Cl16 -0.00324 -0.00463 -0.00445
Cl17 0.00076 0.00215 0.00068
Cl18 -0.00002 0.00139 -0.00073
Cl19 0.00014 -0.00032 0.00104
Cl20 -0.00007 0.00087 -0.00108
Cl21 -0.00001 0.00007 0.00147
Cl22 0.00013 -0.00033 0.00112
Cl23 -0.00030 0.00121 -0.00152
Cl24 -0.00027 0.00037 -0.00154
Cl25 0.00056 -0.00088 0.00287
Cl26 0.00004 0.00062 -0.00093
Cl27 0.00016 -0.00098 0.00140
Cl28 -0.00027 -0.00012 0.00178
Cl29 0.00023 0.00052 -0.00114
Cl30 -0.00012 0.00050 -0.00061
Cl31 0.00026 -0.00054 0.00174
Cl32 -0.00008 0.00071 -0.00150
Cl33 -0.00008 -0.00054 0.00094
Cl34 -0.00005 -0.00082 0.00147
Cl35 0.00002 0.00023 -0.00117
Cl36 -0.00001 0.00074 -0.00163
Mn1 -0.00088 -0.00206 -0.00186
Mn2 0.00075 -0.00065 -0.00193
Mn3 0.01503 0.01301 -0.00750
Mn4 -0.01095 0.03223 -0.00402
Ni1 0.00041 -0.00148 -0.00066
Ni2 0.00197 0.01012 0.00246
Ni3 -0.00042 0.00006 -0.00007
Ni4 -0.00015 -0.00011 0.00057
Cu1 0.00014 0.00062 -0.00018
Cu2 -0.00013 -0.00023 -0.00072
Cu3 0.00044 0.00030 0.00003
Cu4 0.00025 0.00051 -0.00034
Zn1 -0.00023 -0.00083 0.00053
Zn2 -0.00117 -0.00250 -0.00184
Zn3 0.00050 -0.00286 -0.00093
Zn4 -0.00016 -0.00069 0.00053
Zn5 -0.00015 -0.00145 0.00021
Zn6 -0.00044 -0.00015 0.00007

Cl12 moved by -0.00288 -0.01472 -0.00009
Cl1 -0.00022 -0.00171 0.00132
Cl2 -0.00003 -0.00003 -0.00152
Cl3 -0.00091 -0.00399 0.00396
Cl4 -0.00012 -0.00215 0.00097
Cl5 -0.00022 -0.00064 -0.00100
Cl6 -0.00005 0.00009 -0.00190
Cl7 0.00022 -0.00001 0.00113
Cl8 -0.00633 -0.00052 -0.00422
Cl9 0.00232 0.00272 0.00096
Cl10 0.00048 -0.00005 0.00221
Cl11 0.00028 -0.00959 -0.00894
Cl12 0.01425 0.07695 -0.00858
Cl13 -0.00557 -0.01103 0.00614
Cl14 -0.00075 -0.00552 -0.00480
Cl15 0.00054 -0.00248 0.00104
Cl16 0.00332 0.00290 0.00704
Cl17 -0.00054 -0.00089 -0.00345
Cl18 0.00005 -0.00033 -0.00143
Cl19 0.00023 -0.00077 0.00108
Cl20 0.00015 0.00022 -0.00104
Cl21 -0.00001 -0.00099 0.00104
Cl22 0.00014 -0.00049 0.00117
Cl23 -0.00020 0.00057 -0.00120
Cl24 -0.00022 0.00025 -0.00122
Cl25 -0.00082 -0.00057 -0.00033
Cl26 0.00002 0.00072 -0.00113
Cl27 0.00000 -0.00060 0.00106
Cl28 0.00001 -0.00119 0.00053
Cl29 0.00017 0.00058 -0.00125
Cl30 -0.00014 0.00063 -0.00096
Cl31 0.00027 -0.00045 0.00149
Cl32 -0.00009 0.00080 -0.00160
Cl33 -0.00006 -0.00054 0.00091
Cl34 -0.00014 -0.00069 0.00105
Cl35 -0.00008 0.00037 -0.00167
Cl36 0.00011 0.00060 -0.00142
Mn1 0.00056 0.00198 0.00247
Mn2 -0.00052 0.00065 0.00284
Mn3 -0.01449 -0.01312 0.00738
Mn4 0.00992 -0.03015 0.00326
Ni1 0.00023 0.00174 -0.00018
Ni2 -0.00237 -0.01026 -0.00271
Ni3 -0.00054 -0.00024 0.00009
Ni4 -0.00011 -0.00008 0.00023
Cu1 -0.00008 -0.00039 -0.00043
Cu2 -0.00026 -0.00054 -0.00030
Cu3 0.00049 0.00027 0.00075
Cu4 0.00019 0.00040 0.00026
Zn1 0.00068 0.00072 -0.00041
Zn2 0.00131 0.00276 0.00163
Zn3 -0.00055 0.00309 0.00006
Zn4 -0.00001 0.00048 0.00015
Zn5 0.00010 0.00093 0.00072
Zn6 -0.00061 -0.00042 -0.00126

Cl12 moved by 0.00151 0.00344 0.01452
Cl1 -0.00027 -0.00089 0.00097
Cl2 0.00002 0.00167 -0.00130
Cl3 -0.00001 -0.00194 0.00217
Cl4 0.00018 -0.00033 0.00066
Cl5 -0.00021 0.00104 -0.00060
Cl6 0.00003 0.00170 -0.00156
Cl7 -0.00025 -0.00002 0.00475
Cl8 0.00392 0.00296 -0.00262
Cl9 -0.00630 0.00057 0.01534
Cl10 0.00147 -0.00117 0.00352
Cl11 -0.00067 0.00905 0.00170
Cl12 -0.00552 -0.00855 -0.07773
Cl13 -0.00005 -0.00310 -0.00093
Cl14 0.00028 0.00635 0.00044
Cl15 -0.00006 -0.00046 0.00067
Cl16 0.00735 -0.00786 0.00558
Cl17 0.00045 0.00347 -0.00234
Cl18 0.00002 0.00108 -0.00107
Cl19 0.00015 -0.00045 0.00141
Cl20 0.00001 0.00048 -0.00095
Cl21 -0.00002 -0.00009 0.00163
Cl22 0.00018 -0.00035 0.00152
Cl23 -0.00027 0.00094 -0.00119
Cl24 -0.00010 0.00019 -0.00100
Cl25 0.00075 0.00070 0.00198
Cl26 -0.00007 0.00097 -0.00052
Cl27 0.00003 -0.00053 0.00151
Cl28 -0.00017 0.00009 0.00171
Cl29 0.00025 0.00050 -0.00083
Cl30 -0.00007 0.00084 -0.00035
Cl31 0.00026 -0.00032 0.00198
Cl32 -0.00002 0.00090 -0.00114
Cl33 -0.00013 -0.00042 0.00126
Cl34 -0.00015 -0.00043 0.00165
Cl35 0.00006 0.00050 -0.00067
Cl36 0.00012 0.00054 -0.00103
Mn1 -0.00047 -0.00182 -0.00085
Mn2 0.00098 -0.00245 0.00051
Mn3 -0.01374 -0.00189 0.01411
Mn4 0.00241 -0.00419 0.00553
Ni1 0.00005 -0.00006 -0.00012
Ni2 0.00980 0.00893 0.03099
Ni3 -0.00046 -0.00020 -0.00090
Ni4 0.00000 -0.00006 -0.00020
Cu1 0.00024 -0.00033 -0.00124
Cu2 -0.00062 -0.00107 -0.00167
Cu3 0.00036 -0.00030 -0.00060
Cu4 0.00021 0.00000 -0.00099
Zn1 0.00041 0.00042 0.00017
Zn2 -0.00038 -0.00203 0.00174
Zn3 0.00063 -0.00186 0.00043
Zn4 -0.00015 -0.00017 -0.00018
Zn5 0.00003 -0.00096 0.00003
Zn6 -0.00047 0.00038 -0.00138

Cl12 moved by -0.00151 -0.00344 -0.01452
Cl1 -0.00019 -0.00114 0.00168
Cl2 0.00005 0.00059 -0.00167
Cl3 0.00082 0.00049 0.00127
Cl4 -0.00022 -0.00130 0.00180
Cl5 -0.00013 0.00013 -0.00100
Cl6 0.00002 0.00037 -0.00164
Cl7 0.00038 -0.00064 -0.00202
Cl8 -0.00417 -0.00134 -0.00006
Cl9 0.00643 -0.00202 -0.01329
Cl10 -0.00133 0.00068 -0.00079
Cl11 0.00080 -0.00759 -0.00489
Cl12 0.00691 0.01142 0.07789
Cl13 -0.00033 0.00094 0.00378
Cl14 -0.00031 -0.00507 -0.00277
Cl15 0.00050 -0.00161 0.00205
Cl16 -0.00743 0.00630 -0.00307
Cl17 -0.00027 -0.00220 -0.00050
Cl18 0.00000 -0.00002 -0.00110
Cl19 0.00021 -0.00065 0.00074
Cl20 0.00007 0.00060 -0.00118
Cl21 0.00001 -0.00083 0.00088
Cl22 0.00009 -0.00046 0.00079
Cl23 -0.00021 0.00083 -0.00154
Cl24 -0.00039 0.00043 -0.00176
Cl25 -0.00104 -0.00217 0.00059
Cl26 0.00013 0.00038 -0.00153
Cl27 0.00013 -0.00106 0.00094
Cl28 -0.00010 -0.00140 0.00061
Cl29 0.00016 0.00059 -0.00156
Cl30 -0.00019 0.00030 -0.00121
Cl31 0.00028 -0.00064 0.00124
Cl32 -0.00015 0.00063 -0.00198
Cl33 -0.00003 -0.00064 0.00060
Cl34 -0.00004 -0.00108 0.00087
Cl35 -0.00013 0.00010 -0.00219
Cl36 -0.00001 0.00077 -0.00200
Mn1 0.00014 0.00174 0.00143
Mn2 -0.00074 0.00247 0.00037
Mn3 0.01398 0.00188 -0.01385
Mn4 -0.00229 0.00408 -0.00588
Ni1 0.00060 0.00033 -0.00072
Ni2 -0.01134 -0.01000 -0.03350
Ni3 -0.00050 0.00001 0.00093
Ni4 -0.00026 -0.00015 0.00101
Cu1 -0.00018 0.00056 0.00063
Cu2 0.00021 0.00029 0.00064
Cu3 0.00057 0.00086 0.00137
Cu4 0.00023 0.00090 0.00091
Zn1 0.00003 -0.00050 -0.00004
Zn2 0.00053 0.00229 -0.00191
Zn3 -0.00067 0.00209 -0.00128
Zn4 -0.00002 -0.00005 0.00084
Zn5 -0.00007 0.00045 0.00089
Zn6 -0.00057 -0.00093 0.00019

Cl13 moved by 0.01500 -0.00001 0.00002
Cl1 -0.00032 -0.00094 0.00138
Cl2 0.00052 0.00292 -0.00275
Cl3 0.00042 -0.00064 0.00173
Cl4 -0.00066 0.00045 0.00175
Cl5 -0.00019 0.00037 -0.00079
Cl6 0.00000 0.00104 -0.00170
Cl7 0.00014 -0.00037 0.00148
Cl8 0.00022 0.00040 -0.00160
Cl9 -0.00047 -0.00090 0.00085
Cl10 0.00002 -0.00031 0.00138
Cl11 0.00007 0.00089 -0.00145
Cl12 -0.00077 0.00651 -0.00242
Cl13 -0.06535 0.00070 0.00217
Cl14 -0.00127 -0.00175 -0.00764
Cl15 0.01772 -0.00120 0.00141
Cl16 0.01264 0.00000 0.00236
Cl17 0.00964 -0.00532 0.00772
Cl18 -0.00021 0.00045 -0.00149
Cl19 0.00031 -0.00065 0.00114
Cl20 0.00004 0.00051 -0.00102
Cl21 -0.00008 -0.00055 0.00123
Cl22 0.00009 -0.00038 0.00122
Cl23 0.00089 0.00018 0.00050
Cl24 -0.00025 0.00027 -0.00139
Cl25 -0.00014 -0.00065 0.00125
Cl26 0.00003 0.00069 -0.00103
Cl27 0.00011 -0.00077 0.00132
Cl28 -0.00010 -0.00056 0.00111
Cl29 0.00022 0.00053 -0.00113
Cl30 -0.00015 0.00063 -0.00075
Cl31 0.00026 -0.00045 0.00161
Cl32 -0.00010 0.00080 -0.00156
Cl33 -0.00005 -0.00051 0.00092
Cl34 -0.00013 -0.00070 0.00115
Cl35 -0.00002 0.00032 -0.00145
Cl36 0.00016 0.00059 -0.00182
Mn1 -0.00007 -0.00015 0.00029
Mn2 0.00021 0.00008 0.00058
Mn3 0.00651 -0.01074 0.00294
Mn4 0.01607 0.00704 -0.01052
Ni1 0.00037 0.00013 -0.00061
Ni2 -0.00039 -0.00014 -0.00078
Ni3 -0.00043 -0.00012 0.00003
Ni4 -0.00025 -0.00032 0.00021
Cu1 0.00002 0.00019 -0.00044
Cu2 -0.00016 -0.00055 -0.00060
Cu3 0.00040 0.00021 0.00034
Cu4 0.00023 0.00043 -0.00003
Zn1 0.00010 0.00009 -0.00001
Zn2 0.00512 0.00120 0.00585
Zn3 -0.00037 0.00114 -0.00133
Zn4 0.00013 0.00002 0.00037
Zn5 -0.00026 0.00009 0.00060
Zn6 -0.00047 -0.00018 -0.00060

Cl13 moved by -0.01500 0.00001 -0.00002
Cl1 -0.00014 -0.00108 0.00128
Cl2 -0.00046 -0.00064 -0.00024
Cl3 0.00039 -0.00080 0.00172
Cl4 0.00063 -0.00214 0.00068
Cl5 -0.00014 0.00080 -0.00081
Cl6 0.00005 0.00102 -0.00150
Cl7 0.00001 -0.00031 0.00110
Cl8 -0.00045 0.00117 -0.00114
Cl9 0.00045 -0.00049 0.00164
Cl10 0.00007 -0.00015 0.00129
Cl11 0.00006 0.00071 -0.00172
Cl12 0.00109 -0.00497 -0.00018
Cl13 0.06644 -0.00187 -0.00102
Cl14 0.00134 0.00293 0.00529
Cl15 -0.01724 -0.00060 0.00149
Cl16 -0.01263 -0.00189 0.00014
Cl17 -0.00945 0.00650 -0.01038
Cl18 0.00023 0.00061 -0.00068
Cl19 0.00005 -0.00046 0.00102
Cl20 0.00005 0.00058 -0.00110
Cl21 0.00006 -0.00037 0.00128
Cl22 0.00019 -0.00042 0.00109
Cl23 -0.00139 0.00160 -0.00328
Cl24 -0.00025 0.00036 -0.00138
Cl25 -0.00012 -0.00081 0.00128
Cl26 0.00003 0.00066 -0.00103
Cl27 0.00005 -0.00083 0.00113
Cl28 -0.00016 -0.00075 0.00120
Cl29 0.00018 0.00058 -0.00126
Cl30 -0.00012 0.00053 -0.00081
Cl31 0.00027 -0.00050 0.00160
Cl32 -0.00006 0.00073 -0.00158
Cl33 -0.00011 -0.00055 0.00093
Cl34 -0.00006 -0.00083 0.00135
Cl35 -0.00005 0.00028 -0.00143
Cl36 -0.00004 0.00070 -0.00120
Mn1 -0.00026 0.00007 0.00030
Mn2 0.00003 -0.00006 0.00032
Mn3 -0.00643 0.01028 -0.00275
Mn4 -0.01770 -0.00762 0.01116
Ni1 0.00029 0.00013 -0.00023
Ni2 0.00024 0.00023 0.00099
Ni3 -0.00053 -0.00007 0.00001
Ni4 0.00001 0.00012 0.00061
Cu1 0.00004 0.00005 -0.00017
Cu2 -0.00024 -0.00022 -0.00042
Cu3 0.00053 0.00036 0.00043
Cu4 0.00020 0.00048 -0.00004
Zn1 0.00033 -0.00018 0.00012
Zn2 -0.00490 -0.00075 -0.00561
Zn3 0.00029 -0.00091 0.00041
Zn4 -0.00031 -0.00024 0.00030
Zn5 0.00023 -0.00060 0.00033
Zn6 -0.00057 -0.00038 -0.00059

Cl13 moved by 0.00288 0.01472 0.00009
Cl1 -0.00031 -0.00015 0.00174
Cl2 0.00210 0.00519 -0.00484
Cl3 0.00044 0.00057 0.00203
Cl4 -0.00099 0.01022 0.00882
Cl5 -0.00037 0.00096 -0.00013
Cl6 0.00004 0.00189 -0.00166
Cl7 0.00000 -0.00027 0.00117
Cl8 -0.00040 0.00226 -0.00117
Cl9 0.00090 0.00616 0.00536
Cl10 0.00001 0.00008 0.00122
Cl11 0.00011 0.00220 -0.00138
Cl12 0.00545 0.01077 -0.00621
Cl13 -0.01204 -0.07424 0.01126
Cl14 -0.00276 -0.00297 0.00050
Cl15 0.00674 0.00029 0.00425
Cl16 0.00061 0.00074 0.00330
Cl17 -0.00258 -0.00371 -0.00628
Cl18 -0.00005 0.00010 -0.00094
Cl19 0.00016 -0.00060 0.00084
Cl20 0.00011 0.00101 -0.00076
Cl21 -0.00015 -0.00016 0.00121
Cl22 0.00019 -0.00049 0.00118
Cl23 -0.00062 0.00065 -0.00220
Cl24 -0.00032 0.00061 -0.00135
Cl25 -0.00007 0.00022 0.00172
Cl26 0.00004 0.00073 -0.00098
Cl27 0.00010 -0.00087 0.00123
Cl28 -0.00009 0.00062 0.00134
Cl29 0.00018 0.00072 -0.00120
Cl30 -0.00013 0.00059 -0.00068
Cl31 0.00028 -0.00058 0.00180
Cl32 -0.00004 0.00066 -0.00138
Cl33 -0.00009 -0.00064 0.00103
Cl34 -0.00004 -0.00084 0.00146
Cl35 0.00000 0.00027 -0.00116
Cl36 0.00004 0.00036 -0.00137
Mn1 -0.00010 -0.00210 0.00015
Mn2 0.00060 -0.00316 -0.00010
Mn3 -0.00964 0.02971 -0.00336
Mn4 0.01373 0.01323 -0.00694
Ni1 -0.00083 -0.00103 -0.00287
Ni2 -0.00124 -0.00242 -0.00127
Ni3 -0.00037 0.00014 -0.00031
Ni4 0.00000 0.00040 0.00048
Cu1 0.00005 0.00007 -0.00018
Cu2 -0.00017 -0.00027 -0.00053
Cu3 0.00046 0.00031 0.00013
Cu4 0.00019 0.00045 -0.00044
Zn1 0.00015 -0.00130 -0.00040
Zn2 0.00073 0.00575 -0.00006
Zn3 0.00127 -0.00031 -0.00361
Zn4 0.00003 0.00019 0.00104
Zn5 -0.00064 -0.00098 0.00108
Zn6 -0.00065 -0.00100 -0.00060

Cl13 moved by -0.00288 -0.01472 -0.00009
Cl1 -0.00015 -0.00188 0.00092
Cl2 -0.00194 -0.00280 0.00174
Cl3 0.00038 -0.00200 0.00143
Cl4 0.00093 -0.01159 -0.00617
Cl5 0.00004 0.00021 -0.00147
Cl6 0.00001 0.00017 -0.00154
Cl7 0.00015 -0.00040 0.00141
Cl8 0.00017 -0.00068 -0.00157
Cl9 -0.00096 -0.00774 -0.00300
Cl10 0.00009 -0.00053 0.00144
Cl11 0.00001 -0.00060 -0.00178
Cl12 -0.00532 -0.00947 0.00377
Cl13 0.01089 0.07395 -0.00938
Cl14 0.00279 0.00412 -0.00294
Cl15 -0.00616 -0.00235 -0.00149
Cl16 -0.00065 -0.00241 -0.00072
Cl17 0.00269 0.00506 0.00345
Cl18 0.00007 0.00095 -0.00124
Cl19 0.00020 -0.00051 0.00132
Cl20 -0.00002 0.00008 -0.00136
Cl21 0.00013 -0.00076 0.00130
Cl22 0.00008 -0.00030 0.00112
Cl23 0.00016 0.00110 -0.00051
Cl24 -0.00018 0.00002 -0.00141
Cl25 -0.00019 -0.00167 0.00082
Cl26 0.00002 0.00062 -0.00108
Cl27 0.00006 -0.00073 0.00122
Cl28 -0.00017 -0.00192 0.00097
Cl29 0.00022 0.00039 -0.00119
Cl30 -0.00013 0.00057 -0.00089
Cl31 0.00025 -0.00037 0.00141
Cl32 -0.00012 0.00087 -0.00176
Cl33 -0.00007 -0.00042 0.00083
Cl34 -0.00014 -0.00069 0.00104
Cl35 -0.00007 0.00033 -0.00173
Cl36 0.00008 0.00093 -0.00164
Mn1 -0.00022 0.00201 0.00044
Mn2 -0.00038 0.00319 0.00100
Mn3 0.01078 -0.03175 0.00381
Mn4 -0.01414 -0.01308 0.00674
Ni1 0.00146 0.00130 0.00200
Ni2 0.00112 0.00248 0.00150
Ni3 -0.00058 -0.00033 0.00035
Ni4 -0.00025 -0.00061 0.00033
Cu1 0.00001 0.00017 -0.00043
Cu2 -0.00023 -0.00050 -0.00048
Cu3 0.00047 0.00026 0.00066
Cu4 0.00024 0.00046 0.00037
Zn1 0.00029 0.00120 0.00051
Zn2 -0.00039 -0.00543 0.00025
Zn3 -0.00132 0.00058 0.00271
Zn4 -0.00020 -0.00040 -0.00036
Zn5 0.00058 0.00047 -0.00014
Zn6 -0.00039 0.00044 -0.00059

Cl13 moved by 0.00151 0.00344 0.01452
Cl1 -0.00029 -0.00056 0.00139
Cl2 -0.00076 -0.00077 -0.00057
Cl3 0.00041 -0.00005 0.00202
Cl4 -0.00104 0.00865 0.00514
Cl5 -0.00023 0.00139 -0.00025
Cl6 -0.00006 0.00120 -0.00203
Cl7 0.00019 -0.00046 0.00181
Cl8 -0.00033 0.00143 -0.00210
Cl9 0.00050 0.00579 0.00328
Cl10 0.00001 -0.00018 0.00149
Cl11 0.00021 0.00137 -0.00215
Cl12 0.00048 -0.00106 -0.00373
Cl13 -0.00531 -0.00856 -0.07258
Cl14 -0.00873 0.00206 0.01417
Cl15 0.00481 0.00137 0.00036
Cl16 0.00030 0.00200 0.00031
Cl17 0.00949 -0.00877 0.00371
Cl18 -0.00039 0.00074 -0.00171
Cl19 0.00042 -0.00067 0.00166
Cl20 0.00007 0.00084 -0.00069
Cl21 -0.00006 -0.00065 0.00145
Cl22 0.00014 -0.00030 0.00170
Cl23 0.00153 -0.00043 0.00143
Cl24 -0.00031 0.00048 -0.00108
Cl25 -0.00011 -0.00021 0.00134
Cl26 0.00003 0.00078 -0.00072
Cl27 0.00014 -0.00080 0.00157
Cl28 -0.00023 -0.00042 0.00140
Cl29 0.00025 0.00057 -0.00084
Cl30 -0.00013 0.00073 -0.00044
Cl31 0.00027 -0.00027 0.00206
Cl32 -0.00005 0.00110 -0.00110
Cl33 -0.00023 -0.00021 0.00150
Cl34 -0.00001 -0.00061 0.00196
Cl35 -0.00002 0.00059 -0.00086
Cl36 -0.00025 0.00072 0.00019
Mn1 -0.00045 -0.00011 0.00057
Mn2 0.00078 -0.00201 0.00115
Mn3 0.00285 -0.00488 0.00654
Mn4 -0.01453 -0.00181 0.01494
Ni1 -0.00040 -0.00086 -0.00164
Ni2 -0.00067 -0.00212 0.00180
Ni3 -0.00067 -0.00072 -0.00127
Ni4 0.00015 -0.00057 -0.00087
Cu1 0.00014 0.00022 -0.00085
Cu2 -0.00024 -0.00046 -0.00133
Cu3 0.00044 -0.00005 -0.00049
Cu4 0.00011 -0.00018 -0.00111
Zn1 0.00036 -0.00084 -0.00038
Zn2 0.01002 0.00944 0.02600
Zn3 0.00180 -0.00265 -0.00061
Zn4 0.00001 0.00060 -0.00082
Zn5 0.00023 0.00054 0.00041
Zn6 -0.00061 -0.00037 -0.00117

Cl13 moved by -0.00151 -0.00344 -0.01452
Cl1 -0.00017 -0.00147 0.00126
Cl2 0.00084 0.00305 -0.00241
Cl3 0.00041 -0.00138 0.00143
Cl4 0.00097 -0.01009 -0.00262
Cl5 -0.00010 -0.00021 -0.00135
Cl6 0.00011 0.00087 -0.00117
Cl7 -0.00003 -0.00022 0.00077
Cl8 0.00010 0.00015 -0.00064
Cl9 -0.00054 -0.00733 -0.00083
Cl10 0.00008 -0.00029 0.00117
Cl11 -0.00008 0.00023 -0.00101
Cl12 -0.00018 0.00269 0.00110
Cl13 0.00408 0.00535 0.07301
Cl14 0.00843 -0.00087 -0.01607
Cl15 -0.00430 -0.00344 0.00234
Cl16 -0.00030 -0.00368 0.00233
Cl17 -0.00917 0.00985 -0.00642
Cl18 0.00038 0.00030 -0.00051
Cl19 -0.00006 -0.00043 0.00049
Cl20 0.00001 0.00025 -0.00143
Cl21 0.00005 -0.00026 0.00106
Cl22 0.00014 -0.00050 0.00060
Cl23 -0.00207 0.00224 -0.00425
Cl24 -0.00018 0.00015 -0.00168
Cl25 -0.00014 -0.00124 0.00120
Cl26 0.00003 0.00058 -0.00134
Cl27 0.00002 -0.00080 0.00088
Cl28 -0.00003 -0.00089 0.00091
Cl29 0.00015 0.00053 -0.00156
Cl30 -0.00013 0.00042 -0.00112
Cl31 0.00027 -0.00069 0.00115
Cl32 -0.00011 0.00043 -0.00204
Cl33 0.00007 -0.00086 0.00035
Cl34 -0.00018 -0.00092 0.00054
Cl35 -0.00005 0.00001 -0.00202
Cl36 0.00040 0.00056 -0.00327
Mn1 0.00013 0.00002 0.00002
Mn2 -0.00055 0.00204 -0.00027
Mn3 -0.00284 0.00499 -0.00651
Mn4 0.01437 0.00184 -0.01549
Ni1 0.00104 0.00113 0.00079
Ni2 0.00054 0.00217 -0.00161
Ni3 -0.00028 0.00054 0.00132
Ni4 -0.00041 0.00037 0.00169
Cu1 -0.00007 0.00002 0.00024
Cu2 -0.00016 -0.00030 0.00031
Cu3 0.00049 0.00062 0.00128
Cu4 0.00032 0.00109 0.00105
Zn1 0.00008 0.00074 0.00050
Zn2 -0.00861 -0.00817 -0.02397
Zn3 -0.00184 0.00288 -0.00026
Zn4 -0.00018 -0.00082 0.00151
Zn5 -0.00027 -0.00107 0.00052
Zn6 -0.00042 -0.00018 -0.00001

Cl14 moved by 0.01500 -0.00001 0.00002
Cl1 -0.00051 -0.00059 0.00108
Cl2 0.00018 0.00106 -0.00124
Cl3 0.00038 -0.00065 0.00199
Cl4 -0.00185 0.00837 -0.00130
Cl5 -0.00096 -0.00072 -0.00177
Cl6 -0.00004 0.00090 -0.00162
Cl7 0.00018 0.00080 0.00089
Cl8 -0.00010 0.00070 -0.00151
Cl9 -0.00004 -0.00089 0.00118
Cl10 -0.00002 -0.00024 0.00131
Cl11 0.00010 0.00087 -0.00169
Cl12 -0.00029 0.00163 -0.00115
Cl13 -0.00152 -0.00356 -0.00670
Cl14 -0.06400 -0.00002 -0.00393
Cl15 0.00832 -0.00532 0.01075
Cl16 0.00046 -0.00035 0.00150
Cl17 0.01766 -0.00373 -0.00353
Cl18 0.01989 0.00273 0.00034
Cl19 0.00015 -0.00054 0.00109
Cl20 0.00000 0.00055 -0.00103
Cl21 0.00005 -0.00050 0.00130
Cl22 0.00013 -0.00039 0.00116
Cl23 -0.00029 0.00094 -0.00137
Cl24 -0.00020 0.00023 -0.00138
Cl25 -0.00013 -0.00073 0.00125
Cl26 0.00006 0.00069 -0.00099
Cl27 0.00100 -0.00164 0.00250
Cl28 -0.00014 -0.00072 0.00112
Cl29 0.00013 0.00056 -0.00122
Cl30 -0.00017 0.00066 -0.00075
Cl31 0.00019 -0.00043 0.00152
Cl32 -0.00011 0.00074 -0.00159
Cl33 -0.00002 -0.00058 0.00090
Cl34 -0.00008 -0.00091 -0.00024
Cl35 0.00002 0.00034 -0.00146
Cl36 0.00008 0.00069 -0.00159
Mn1 -0.00011 0.00011 0.00040
Mn2 0.00001 0.00018 0.00056
Mn3 -0.00025 0.00100 0.00016
Mn4 0.00690 0.00234 0.01041
Ni1 0.00023 0.00021 -0.00160
Ni2 0.00002 -0.00016 0.00014
Ni3 -0.00046 -0.00010 0.00005
Ni4 -0.00018 -0.00010 0.00044
Cu1 0.00000 0.00031 -0.00026
Cu2 -0.00012 -0.00046 -0.00053
Cu3 0.00044 0.00008 0.00030
Cu4 0.00035 0.00057 0.00006
Zn1 0.00015 0.00024 -0.00006
Zn2 0.00896 0.00321 -0.00640
Zn3 0.00608 -0.00652 0.00260
Zn4 -0.00010 -0.00025 0.00028
Zn5 0.00002 -0.00019 0.00034
Zn6 -0.00043 -0.00041 -0.00073

Cl14 moved by -0.01500 0.00001 -0.00002
Cl1 0.00005 -0.00144 0.00158
Cl2 -0.00010 0.00120 -0.00174
Cl3 0.00043 -0.00079 0.00146
Cl4 0.00169 -0.00999 0.00377
Cl5 0.00061 0.00183 0.00013
Cl6 0.00009 0.00116 -0.00158
Cl7 -0.00001 -0.00147 0.00169
Cl8 -0.00012 0.00087 -0.00124
Cl9 0.00000 -0.00054 0.00128
Cl10 0.00011 -0.00023 0.00136
Cl11 0.00003 0.00073 -0.00148
Cl12 0.00054 -0.00004 -0.00144
Cl13 0.00109 0.00148 0.00951
Cl14 0.06260 0.00028 0.00325
Cl15 -0.00797 0.00334 -0.00816
Cl16 -0.00042 -0.00131 0.00109
Cl17 -0.01738 0.00470 0.00058
Cl18 -0.01981 -0.00136 -0.00235
Cl19 0.00021 -0.00057 0.00107
Cl20 0.00008 0.00055 -0.00109
Cl21 -0.00007 -0.00042 0.00121
Cl22 0.00015 -0.00040 0.00114
Cl23 -0.00018 0.00083 -0.00136
Cl24 -0.00029 0.00039 -0.00138
Cl25 -0.00013 -0.00072 0.00129
Cl26 0.00000 0.00066 -0.00107
Cl27 -0.00082 0.00001 0.00000
Cl28 -0.00012 -0.00060 0.00119
Cl29 0.00026 0.00055 -0.00118
Cl30 -0.00010 0.00050 -0.00081
Cl31 0.00034 -0.00052 0.00169
Cl32 -0.00005 0.00080 -0.00155
Cl33 -0.00014 -0.00048 0.00096
Cl34 -0.00009 -0.00061 0.00274
Cl35 -0.00010 0.00026 -0.00143
Cl36 0.00004 0.00060 -0.00143
Mn1 -0.00022 -0.00019 0.00018
Mn2 0.00022 -0.00015 0.00034
Mn3 0.00035 -0.00108 0.00002
Mn4 -0.00692 -0.00245 -0.01130
Ni1 0.00044 0.00001 0.00078
Ni2 -0.00016 0.00023 0.00009
Ni3 -0.00050 -0.00009 -0.00002
Ni4 -0.00007 -0.00011 0.00038
Cu1 0.00006 -0.00006 -0.00035
Cu2 -0.00027 -0.00031 -0.00048
Cu3 0.00049 0.00049 0.00048
Cu4 0.00008 0.00034 -0.00013
Zn1 0.00028 -0.00032 0.00018
Zn2 -0.00723 -0.00240 0.00512
Zn3 -0.00623 0.00733 -0.00355
Zn4 -0.00008 0.00003 0.00040
Zn5 -0.00006 -0.00032 0.00059
Zn6 -0.00060 -0.00015 -0.00046

Cl14 moved by 0.00288 0.01472 0.00009
Cl1 0.00009 -0.00112 0.00137
Cl2 -0.00006 0.00111 -0.00170
Cl3 0.00059 0.00072 0.00201
Cl4 0.00858 0.01676 -0.00826
Cl5 0.00084 0.01284 0.00661
Cl6 -0.00008 0.00132 -0.00188
Cl7 0.00092 0.00305 -0.00073
Cl8 -0.00007 0.00161 -0.00113
Cl9 -0.00011 -0.00024 0.00176
Cl10 0.00012 0.00041 0.00141
Cl11 0.00008 0.00208 -0.00158
Cl12 -0.00031 0.00711 0.00303
Cl13 -0.00278 -0.00460 0.00246
Cl14 -0.01206 -0.07466 0.00418
Cl15 -0.00375 -0.00526 -0.00393
Cl16 0.00043 -0.00033 0.00229
Cl17 0.00274 0.00151 0.00096
Cl18 0.00242 0.00279 0.00142
Cl19 0.00021 -0.00057 0.00111
Cl20 0.00012 0.00148 -0.00068
Cl21 -0.00003 -0.00038 0.00121
Cl22 0.00016 -0.00044 0.00132
Cl23 -0.00022 0.00075 -0.00130
Cl24 -0.00024 0.00182 -0.00107
Cl25 -0.00007 -0.00021 0.00150
Cl26 0.00007 0.00077 -0.00108
Cl27 -0.00049 -0.00051 0.00028
Cl28 -0.00019 -0.00039 0.00113
Cl29 0.00008 0.00097 -0.00129
Cl30 -0.00014 0.00056 -0.00077
Cl31 0.00035 -0.00081 0.00181
Cl32 -0.00010 0.00069 -0.00142
Cl33 -0.00006 -0.00073 0.00112
Cl34 -0.00021 -0.00121 0.00084
Cl35 0.00001 0.00019 -0.00137
Cl36 0.00009 0.00051 -0.00131
Mn1 -0.00025 -0.00069 0.00060
Mn2 -0.00002 -0.00118 0.00024
Mn3 0.00064 -0.00084 -0.00235
Mn4 0.00336 0.00700 0.00552
Ni1 -0.00160 -0.00228 -0.00207
Ni2 -0.00071 -0.00149 -0.00173
Ni3 -0.00043 0.00005 -0.00037
Ni4 -0.00008 0.00000 0.00010
Cu1 -0.00018 -0.00071 -0.00004
Cu2 -0.00013 -0.00029 0.00018
Cu3 0.00042 0.00077 0.00055
Cu4 0.00034 0.00084 -0.00012
Zn1 0.00123 -0.00358 0.00003
Zn2 0.01050 0.01214 -0.00535
Zn3 -0.00950 0.02541 -0.00370
Zn4 -0.00003 0.00009 0.00028
Zn5 -0.00004 -0.00025 0.00075
Zn6 -0.00050 -0.00257 -0.00092

Cl14 moved by -0.00288 -0.01472 -0.00009
Cl1 -0.00053 -0.00095 0.00128
Cl2 0.00014 0.00114 -0.00128
Cl3 0.00022 -0.00216 0.00144
Cl4 -0.00839 -0.01794 0.01042
Cl5 -0.00116 -0.01137 -0.00800
Cl6 0.00012 0.00074 -0.00133
Cl7 -0.00081 -0.00385 0.00340
Cl8 -0.00016 -0.00004 -0.00162
Cl9 0.00007 -0.00118 0.00069
Cl10 -0.00003 -0.00088 0.00125
Cl11 0.00005 -0.00048 -0.00159
Cl12 0.00056 -0.00569 -0.00574
Cl13 0.00240 0.00256 0.00049
Cl14 0.01273 0.07369 -0.00548
Cl15 0.00422 0.00316 0.00668
Cl16 -0.00040 -0.00133 0.00030
Cl17 -0.00271 -0.00019 -0.00377
Cl18 -0.00229 -0.00174 -0.00357
Cl19 0.00015 -0.00053 0.00105
Cl20 -0.00004 -0.00040 -0.00145
Cl21 0.00001 -0.00055 0.00131
Cl22 0.00012 -0.00035 0.00099
Cl23 -0.00026 0.00101 -0.00143
Cl24 -0.00026 -0.00119 -0.00169
Cl25 -0.00019 -0.00125 0.00103
Cl26 -0.00001 0.00058 -0.00097
Cl27 0.00064 -0.00108 0.00218
Cl28 -0.00008 -0.00092 0.00118
Cl29 0.00032 0.00013 -0.00110
Cl30 -0.00013 0.00059 -0.00079
Cl31 0.00018 -0.00014 0.00140
Cl32 -0.00006 0.00085 -0.00171
Cl33 -0.00010 -0.00033 0.00073
Cl34 0.00003 -0.00032 0.00164
Cl35 -0.00009 0.00041 -0.00151
Cl36 0.00003 0.00079 -0.00170
Mn1 -0.00008 0.00062 -0.00001
Mn2 0.00025 0.00121 0.00066
Mn3 -0.00058 0.00073 0.00250
Mn4 -0.00351 -0.00696 -0.00639
Ni1 0.00222 0.00256 0.00122
Ni2 0.00060 0.00155 0.00198
Ni3 -0.00053 -0.00025 0.00040
Ni4 -0.00017 -0.00021 0.00071
Cu1 0.00025 0.00095 -0.00057
Cu2 -0.00027 -0.00049 -0.00121
Cu3 0.00051 -0.00020 0.00023
Cu4 0.00008 0.00006 0.00005
Zn1 -0.00077 0.00349 0.00010
Zn2 -0.00994 -0.01194 0.00486
Zn3 0.00830 -0.02339 0.00244
Zn4 -0.00014 -0.00030 0.00039
Zn5 0.00000 -0.00026 0.00018
Zn6 -0.00055 0.00203 -0.00027

Cl14 moved by 0.00151 0.00344 0.01452
Cl1 -0.00036 -0.00093 0.00026
Cl2 0.00006 0.00095 -0.00089
Cl3 0.00065 -0.00020 0.00104
Cl4 -0.00048 -0.00503 -0.00096
Cl5 0.00036 0.01105 0.00293
Cl6 -0.00003 0.00105 -0.00144
Cl7 -0.00012 -0.00135 0.00152
Cl8 -0.00010 0.00137 -0.00139
Cl9 -0.00003 -0.00001 0.00172
Cl10 -0.00002 -0.00017 0.00095
Cl11 0.00002 0.00132 -0.00140
Cl12 -0.00038 0.00597 0.00049
Cl13 -0.00702 0.00081 0.01607
Cl14 -0.00929 -0.01030 -0.08244
Cl15 0.00812 -0.00755 0.00493
Cl16 0.00033 0.00024 0.00199
Cl17 0.00160 0.00272 -0.00271
Cl18 0.00083 0.00384 -0.00221
Cl19 0.00020 -0.00046 0.00161
Cl20 -0.00002 0.00112 -0.00112
Cl21 0.00004 -0.00049 0.00168
Cl22 0.00015 -0.00021 0.00166
Cl23 -0.00018 0.00087 -0.00077
Cl24 -0.00031 0.00105 -0.00113
Cl25 -0.00008 -0.00040 0.00166
Cl26 0.00007 0.00068 -0.00076
Cl27 0.00110 -0.00198 0.00251
Cl28 -0.00017 -0.00063 0.00154
Cl29 0.00022 0.00061 -0.00104
Cl30 -0.00010 0.00051 -0.00058
Cl31 0.00020 -0.00040 0.00186
Cl32 -0.00002 0.00108 -0.00112
Cl33 -0.00024 -0.00023 0.00136
Cl34 -0.00102 -0.00083 0.00582
Cl35 -0.00012 0.00049 -0.00082
Cl36 0.00005 0.00079 -0.00079
Mn1 -0.00022 -0.00003 -0.00025
Mn2 0.00017 -0.00062 0.00004
Mn3 0.00110 -0.00283 0.00037
Mn4 0.01356 0.01253 0.03178
Ni1 -0.00044 -0.00188 0.00165
Ni2 -0.00042 -0.00126 -0.00073
Ni3 -0.00050 -0.00061 -0.00106
Ni4 -0.00006 -0.00056 -0.00071
Cu1 0.00029 0.00037 -0.00005
Cu2 -0.00026 0.00010 -0.00092
Cu3 0.00072 0.00024 -0.00025
Cu4 -0.00013 -0.00010 -0.00110
Zn1 0.00125 -0.00247 0.00124
Zn2 -0.01182 -0.00065 0.01442
Zn3 0.00359 -0.00672 0.00716
Zn4 -0.00011 -0.00014 -0.00095
Zn5 0.00014 -0.00004 -0.00039
Zn6 -0.00076 -0.00066 -0.00031

Cl14 moved by -0.00151 -0.00344 -0.01452
Cl1 -0.00011 -0.00110 0.00239
Cl2 0.00002 0.00131 -0.00209
Cl3 0.00017 -0.00124 0.00240
Cl4 0.00038 0.00328 0.00350
Cl5 -0.00070 -0.00970 -0.00450
Cl6 0.00008 0.00101 -0.00176
Cl7 0.00028 0.00066 0.00106
Cl8 -0.00012 0.00020 -0.00135
Cl9 -0.00001 -0.00143 0.00074
Cl10 0.00011 -0.00030 0.00171
Cl11 0.00011 0.00028 -0.00176
Cl12 0.00064 -0.00450 -0.00311
Cl13 0.00687 -0.00291 -0.01365
Cl14 0.01025 0.01256 0.08240
Cl15 -0.00779 0.00562 -0.00223
Cl16 -0.00029 -0.00190 0.00062
Cl17 -0.00148 -0.00142 -0.00004
Cl18 -0.00077 -0.00278 -0.00005
Cl19 0.00016 -0.00065 0.00055
Cl20 0.00010 -0.00003 -0.00101
Cl21 -0.00005 -0.00043 0.00084
Cl22 0.00012 -0.00058 0.00065
Cl23 -0.00029 0.00090 -0.00196
Cl24 -0.00019 -0.00042 -0.00163
Cl25 -0.00018 -0.00105 0.00088
Cl26 -0.00001 0.00067 -0.00129
Cl27 -0.00091 0.00035 -0.00002
Cl28 -0.00009 -0.00069 0.00077
Cl29 0.00018 0.00049 -0.00136
Cl30 -0.00017 0.00064 -0.00098
Cl31 0.00033 -0.00055 0.00135
Cl32 -0.00014 0.00046 -0.00202
Cl33 0.00008 -0.00083 0.00049
Cl34 0.00078 -0.00070 -0.00314
Cl35 0.00004 0.00011 -0.00206
Cl36 0.00007 0.00050 -0.00223
Mn1 -0.00010 -0.00005 0.00083
Mn2 0.00006 0.00065 0.00085
Mn3 -0.00103 0.00275 -0.00025
Mn4 -0.01485 -0.01354 -0.03451
Ni1 0.00109 0.00216 -0.00245
Ni2 0.00029 0.00132 0.00096
Ni3 -0.00046 0.00042 0.00110
Ni4 -0.00020 0.00034 0.00152
Cu1 -0.00022 -0.00012 -0.00056
Cu2 -0.00013 -0.00086 -0.00011
Cu3 0.00022 0.00032 0.00103
Cu4 0.00055 0.00099 0.00103
Zn1 -0.00080 0.00237 -0.00110
Zn2 0.01229 0.00099 -0.01460
Zn3 -0.00361 0.00684 -0.00792
Zn4 -0.00007 -0.00008 0.00162
Zn5 -0.00018 -0.00047 0.00131
Zn6 -0.00028 0.00011 -0.00087

Cl15 moved by 0.01500 -0.00001 0.00002
Cl1 -0.00100 0.00051 0.00194
Cl2 0.00129 0.00038 0.00064
Cl3 0.00037 -0.00077 0.00169
Cl4 0.01942 -0.00339 -0.00007
Cl5 -0.00040 0.00058 -0.00127
Cl6 0.00049 0.00299 -0.00293
Cl7 0.00007 -0.00046 0.00130
Cl8 -0.00011 0.00094 -0.00120
Cl9 -0.00001 -0.00057 0.00124
Cl10 0.00005 -0.00013 0.00127
Cl11 0.00003 0.00083 -0.00165
Cl12 0.00053 0.00037 -0.00153
Cl13 0.01725 0.00195 0.00348
Cl14 0.00818 -0.00516 0.00763
Cl15 -0.06219 0.00386 -0.00078
Cl16 -0.00042 -0.00127 0.00074
Cl17 -0.00109 0.00903 -0.00354
Cl18 -0.00179 -0.00211 -0.01009
Cl19 0.00012 -0.00054 0.00114
Cl20 0.00000 0.00034 -0.00100
Cl21 0.00013 -0.00059 0.00129
Cl22 0.00015 -0.00040 0.00112
Cl23 -0.00012 0.00081 -0.00163
Cl24 -0.00026 0.00026 -0.00139
Cl25 -0.00009 -0.00066 0.00123
Cl26 0.00004 0.00068 -0.00099
Cl27 0.00008 -0.00086 0.00133
Cl28 -0.00020 -0.00071 0.00111
Cl29 0.00020 0.00051 -0.00122
Cl30 -0.00013 0.00059 -0.00079
Cl31 0.00028 -0.00039 0.00144
Cl32 -0.00006 0.00078 -0.00159
Cl33 -0.00009 -0.00050 0.00093
Cl34 -0.00006 -0.00072 0.00133
Cl35 -0.00006 0.00034 -0.00142
Cl36 0.00004 0.00068 -0.00151
Mn1 -0.00042 0.00022 0.00043
Mn2 0.00024 -0.00021 0.00041
Mn3 -0.00034 -0.00056 -0.00088
Mn4 0.00706 -0.01143 0.00347
Ni1 0.00023 0.00109 -0.00103
Ni2 0.00000 0.00008 0.00021
Ni3 -0.00046 -0.00011 0.00005
Ni4 -0.00006 -0.00011 0.00043
Cu1 0.00009 0.00023 -0.00023
Cu2 -0.00021 -0.00032 -0.00062
Cu3 0.00053 0.00014 0.00035
Cu4 0.00013 0.00037 -0.00006
Zn1 0.00020 -0.00010 -0.00017
Zn2 0.00731 0.00319 -0.00483
Zn3 0.00574 0.00082 0.00607
Zn4 -0.00024 -0.00026 0.00013
Zn5 0.00019 -0.00012 0.00059
Zn6 -0.00064 -0.00010 -0.00059

Cl15 moved by -0.01500 0.00001 -0.00002
Cl1 0.00055 -0.00260 0.00068
Cl2 -0.00124 0.00190 -0.00367
Cl3 0.00045 -0.00066 0.00177
Cl4 -0.01954 0.00207 0.00271
Cl5 0.00006 0.00059 -0.00032
Cl6 -0.00045 -0.00092 -0.00028
Cl7 0.00009 -0.00021 0.00128
Cl8 -0.00011 0.00062 -0.00154
Cl9 -0.00003 -0.00087 0.00122
Cl10 0.00004 -0.00033 0.00139
Cl11 0.00009 0.00077 -0.00152
Cl12 -0.00028 0.00118 -0.00106
Cl13 -0.01770 -0.00433 -0.00082
Cl14 -0.00811 0.00626 -0.00983
Cl15 0.06400 -0.00502 0.00191
Cl16 0.00045 -0.00037 0.00187
Cl17 0.00132 -0.00779 0.00076
Cl18 0.00192 0.00318 0.00792
Cl19 0.00024 -0.00056 0.00101
Cl20 0.00008 0.00075 -0.00112
Cl21 -0.00015 -0.00033 0.00122
Cl22 0.00013 -0.00039 0.00119
Cl23 -0.00036 0.00095 -0.00110
Cl24 -0.00024 0.00038 -0.00138
Cl25 -0.00017 -0.00079 0.00131
Cl26 0.00002 0.00067 -0.00107
Cl27 0.00008 -0.00074 0.00112
Cl28 -0.00006 -0.00061 0.00120
Cl29 0.00020 0.00060 -0.00118
Cl30 -0.00014 0.00056 -0.00077
Cl31 0.00025 -0.00057 0.00177
Cl32 -0.00010 0.00075 -0.00155
Cl33 -0.00007 -0.00056 0.00093
Cl34 -0.00013 -0.00081 0.00117
Cl35 -0.00002 0.00026 -0.00147
Cl36 0.00008 0.00061 -0.00151
Mn1 0.00010 -0.00031 0.00016
Mn2 -0.00001 0.00024 0.00049
Mn3 0.00039 0.00052 0.00099
Mn4 -0.00698 0.01108 -0.00389
Ni1 0.00040 -0.00084 0.00015
Ni2 -0.00012 -0.00002 0.00002
Ni3 -0.00049 -0.00008 -0.00001
Ni4 -0.00020 -0.00010 0.00039
Cu1 -0.00003 0.00001 -0.00038
Cu2 -0.00018 -0.00045 -0.00040
Cu3 0.00040 0.00043 0.00043
Cu4 0.00030 0.00054 -0.00001
Zn1 0.00024 0.00000 0.00029
Zn2 -0.00871 -0.00354 0.00565
Zn3 -0.00570 -0.00035 -0.00645
Zn4 0.00007 0.00005 0.00056
Zn5 -0.00023 -0.00039 0.00034
Zn6 -0.00040 -0.00046 -0.00060

Cl15 moved by 0.00288 0.01472 0.00009
Cl1 -0.00118 0.01131 0.00958
Cl2 -0.00045 0.00089 -0.00239
Cl3 0.00042 0.00011 0.00214
Cl4 0.00479 0.00029 0.00381
Cl5 -0.00021 0.00011 -0.00058
Cl6 0.00190 0.00516 -0.00491
Cl7 0.00000 -0.00005 0.00112
Cl8 -0.00002 0.00209 -0.00117
Cl9 -0.00004 0.00013 0.00162
Cl10 0.00011 0.00118 0.00174
Cl11 -0.00002 0.00164 -0.00161
Cl12 -0.00015 0.00222 -0.00109
Cl13 0.00283 0.00095 0.00395
Cl14 -0.00266 -0.00385 -0.00493
Cl15 -0.00803 -0.07699 0.00933
Cl16 0.00051 0.00542 0.00494
Cl17 0.00659 0.01459 -0.00861
Cl18 -0.00301 -0.00324 0.00020
Cl19 0.00025 -0.00065 0.00111
Cl20 -0.00021 0.00095 -0.00027
Cl21 -0.00005 -0.00048 0.00108
Cl22 0.00016 -0.00047 0.00134
Cl23 -0.00026 0.00059 -0.00123
Cl24 -0.00032 0.00069 -0.00127
Cl25 -0.00003 0.00043 0.00153
Cl26 0.00006 0.00077 -0.00099
Cl27 -0.00001 -0.00073 0.00111
Cl28 -0.00025 -0.00035 0.00111
Cl29 0.00015 0.00085 -0.00119
Cl30 -0.00013 0.00061 -0.00075
Cl31 0.00031 -0.00059 0.00186
Cl32 -0.00007 0.00076 -0.00136
Cl33 -0.00009 -0.00060 0.00109
Cl34 -0.00006 -0.00084 0.00126
Cl35 -0.00002 0.00031 -0.00129
Cl36 0.00010 0.00043 -0.00128
Mn1 -0.00066 -0.00081 0.00075
Mn2 0.00019 -0.00192 0.00032
Mn3 -0.00118 -0.00264 -0.00183
Mn4 -0.01092 0.03001 -0.00353
Ni1 0.00160 -0.00028 -0.00312
Ni2 0.00044 -0.00260 -0.00016
Ni3 -0.00048 -0.00008 -0.00042
Ni4 -0.00001 0.00010 0.00007
Cu1 -0.00012 -0.00031 -0.00031
Cu2 -0.00021 -0.00038 -0.00034
Cu3 0.00049 0.00040 0.00034
Cu4 0.00022 0.00048 -0.00028
Zn1 -0.00101 -0.00178 -0.00285
Zn2 0.00962 0.01180 -0.00429
Zn3 0.00148 0.00551 0.00023
Zn4 0.00001 0.00043 0.00037
Zn5 0.00012 0.00004 0.00112
Zn6 -0.00054 -0.00159 -0.00107

Cl15 moved by -0.00288 -0.01472 -0.00009
Cl1 0.00070 -0.01305 -0.00671
Cl2 0.00053 0.00136 -0.00057
Cl3 0.00040 -0.00155 0.00131
Cl4 -0.00469 -0.00196 -0.00131
Cl5 -0.00012 0.00105 -0.00102
Cl6 -0.00177 -0.00297 0.00158
Cl7 0.00016 -0.00062 0.00147
Cl8 -0.00020 -0.00052 -0.00158
Cl9 0.00000 -0.00155 0.00084
Cl10 -0.00002 -0.00163 0.00094
Cl11 0.00015 -0.00004 -0.00155
Cl12 0.00040 -0.00065 -0.00151
Cl13 -0.00330 -0.00303 -0.00114
Cl14 0.00259 0.00512 0.00256
Cl15 0.00767 0.07675 -0.00759
Cl16 -0.00048 -0.00723 -0.00243
Cl17 -0.00661 -0.01366 0.00606
Cl18 0.00307 0.00426 -0.00253
Cl19 0.00011 -0.00045 0.00106
Cl20 0.00029 0.00012 -0.00185
Cl21 0.00004 -0.00044 0.00143
Cl22 0.00011 -0.00032 0.00097
Cl23 -0.00022 0.00117 -0.00150
Cl24 -0.00018 -0.00007 -0.00149
Cl25 -0.00023 -0.00189 0.00101
Cl26 0.00000 0.00058 -0.00106
Cl27 0.00017 -0.00086 0.00134
Cl28 -0.00002 -0.00096 0.00120
Cl29 0.00025 0.00026 -0.00120
Cl30 -0.00014 0.00055 -0.00082
Cl31 0.00022 -0.00036 0.00135
Cl32 -0.00009 0.00078 -0.00178
Cl33 -0.00007 -0.00046 0.00076
Cl34 -0.00012 -0.00069 0.00124
Cl35 -0.00006 0.00029 -0.00159
Cl36 0.00002 0.00086 -0.00174
Mn1 0.00032 0.00073 -0.00015
Mn2 0.00005 0.00194 0.00058
Mn3 0.00127 0.00254 0.00198
Mn4 0.01207 -0.03175 0.00337
Ni1 -0.00095 0.00057 0.00226
Ni2 -0.00058 0.00267 0.00038
Ni3 -0.00048 -0.00011 0.00046
Ni4 -0.00024 -0.00030 0.00074
Cu1 0.00018 0.00054 -0.00031
Cu2 -0.00018 -0.00039 -0.00068
Cu3 0.00044 0.00016 0.00044
Cu4 0.00021 0.00042 0.00022
Zn1 0.00143 0.00170 0.00293
Zn2 -0.00990 -0.01152 0.00434
Zn3 -0.00133 -0.00523 -0.00071
Zn4 -0.00019 -0.00065 0.00031
Zn5 -0.00015 -0.00055 -0.00018
Zn6 -0.00050 0.00103 -0.00012

Cl15 moved by 0.00151 0.00344 0.01452
Cl1 -0.00124 0.00938 0.00559
Cl2 0.00202 -0.00024 0.00184
Cl3 0.00031 -0.00015 0.00179
Cl4 0.00274 0.00162 0.00015
Cl5 -0.00056 0.00070 -0.00143
Cl6 -0.00072 -0.00091 -0.00068
Cl7 0.00004 -0.00029 0.00142
Cl8 0.00004 0.00127 -0.00195
Cl9 -0.00007 -0.00022 0.00130
Cl10 0.00007 0.00041 0.00168
Cl11 -0.00003 0.00102 -0.00195
Cl12 -0.00011 0.00146 -0.00201
Cl13 0.00146 0.00244 0.00051
Cl14 0.00903 -0.00789 0.00278
Cl15 -0.00671 -0.01031 -0.07709
Cl16 0.00024 0.00512 0.00290
Cl17 0.00014 -0.00270 -0.00391
Cl18 -0.00946 0.00241 0.01798
Cl19 0.00017 -0.00044 0.00169
Cl20 -0.00007 0.00130 -0.00054
Cl21 0.00024 -0.00072 0.00183
Cl22 0.00007 -0.00012 0.00187
Cl23 -0.00050 0.00096 0.00021
Cl24 -0.00027 0.00058 -0.00115
Cl25 -0.00016 -0.00042 0.00151
Cl26 0.00009 0.00074 -0.00076
Cl27 0.00016 -0.00091 0.00149
Cl28 -0.00016 -0.00083 0.00141
Cl29 0.00016 0.00072 -0.00089
Cl30 -0.00014 0.00061 -0.00048
Cl31 0.00025 -0.00044 0.00247
Cl32 -0.00010 0.00109 -0.00105
Cl33 -0.00012 -0.00028 0.00136
Cl34 -0.00003 -0.00078 0.00159
Cl35 0.00002 0.00048 -0.00096
Cl36 0.00006 0.00092 -0.00094
Mn1 0.00004 0.00067 0.00022
Mn2 -0.00017 -0.00001 0.00074
Mn3 -0.00034 -0.00239 0.00197
Mn4 0.00292 -0.00518 0.00616
Ni1 0.00206 -0.00232 -0.00036
Ni2 0.00060 -0.00180 0.00097
Ni3 -0.00059 -0.00072 -0.00117
Ni4 -0.00028 -0.00074 -0.00091
Cu1 -0.00007 0.00012 -0.00070
Cu2 -0.00016 -0.00027 -0.00095
Cu3 0.00041 0.00034 -0.00037
Cu4 0.00029 0.00013 -0.00096
Zn1 -0.00055 -0.00137 -0.00140
Zn2 -0.01230 -0.00067 0.01515
Zn3 0.01144 0.00977 0.02712
Zn4 0.00005 -0.00044 -0.00133
Zn5 0.00013 0.00044 -0.00072
Zn6 -0.00036 -0.00112 -0.00106

Cl15 moved by -0.00151 -0.00344 -0.01452
Cl1 0.00075 -0.01120 -0.00287
Cl2 -0.00202 0.00256 -0.00492
Cl3 0.00050 -0.00129 0.00166
Cl4 -0.00273 -0.00327 0.00227
Cl5 0.00020 0.00045 -0.00021
Cl6 0.00078 0.00300 -0.00253
Cl7 0.00011 -0.00039 0.00116
Cl8 -0.00027 0.00030 -0.00078
Cl9 0.00003 -0.00120 0.00117
Cl10 0.00002 -0.00087 0.00099
Cl11 0.00016 0.00059 -0.00121
Cl12 0.00037 0.00010 -0.00057
Cl13 -0.00184 -0.00452 0.00239
Cl14 -0.00890 0.00892 -0.00504
Cl15 0.00635 0.00706 0.07725
Cl16 -0.00020 -0.00689 -0.00031
Cl17 0.00004 0.00406 0.00108
Cl18 0.00917 -0.00133 -0.01961
Cl19 0.00019 -0.00066 0.00047
Cl20 0.00015 -0.00022 -0.00159
Cl21 -0.00026 -0.00019 0.00068
Cl22 0.00020 -0.00068 0.00043
Cl23 0.00004 0.00080 -0.00299
Cl24 -0.00022 0.00005 -0.00162
Cl25 -0.00010 -0.00104 0.00103
Cl26 -0.00003 0.00061 -0.00130
Cl27 0.00000 -0.00069 0.00096
Cl28 -0.00010 -0.00048 0.00090
Cl29 0.00023 0.00039 -0.00151
Cl30 -0.00012 0.00054 -0.00108
Cl31 0.00028 -0.00051 0.00075
Cl32 -0.00006 0.00045 -0.00210
Cl33 -0.00004 -0.00078 0.00049
Cl34 -0.00016 -0.00074 0.00091
Cl35 -0.00009 0.00012 -0.00193
Cl36 0.00006 0.00037 -0.00208
Mn1 -0.00037 -0.00076 0.00036
Mn2 0.00041 0.00002 0.00015
Mn3 0.00042 0.00230 -0.00187
Mn4 -0.00296 0.00551 -0.00675
Ni1 -0.00139 0.00258 -0.00046
Ni2 -0.00075 0.00187 -0.00076
Ni3 -0.00037 0.00053 0.00122
Ni4 0.00003 0.00055 0.00173
Cu1 0.00013 0.00012 0.00009
Cu2 -0.00024 -0.00050 -0.00006
Cu3 0.00053 0.00023 0.00115
Cu4 0.00014 0.00077 0.00089
Zn1 0.00098 0.00129 0.00151
Zn2 0.01216 0.00081 -0.01538
Zn3 -0.01014 -0.00854 -0.02573
Zn4 -0.00023 0.00024 0.00202
Zn5 -0.00017 -0.00095 0.00166
Zn6 -0.00067 0.00056 -0.00012

Cl16 moved by 0.01500 -0.00001 0.00002
Cl1 -0.00020 -0.00098 0.00129
Cl2 0.00001 0.00105 -0.00157
Cl3 0.00035 -0.00077 0.00169
Cl4 -0.00007 -0.00080 0.00120
Cl5 -0.00017 0.00060 -0.00078
Cl6 0.00003 0.00108 -0.00146
Cl7 0.00009 -0.00031 0.00134
Cl8 -0.00166 0.00866 -0.00326
Cl9 0.01680 -0.00239 0.00103
Cl10 0.00011 -0.00023 0.00145
Cl11 -0.00041 -0.00029 -0.00179
Cl12 0.00860 -0.00432 0.00673
Cl13 0.01245 -0.00277 0.00091
Cl14 0.00043 0.00093 -0.00097
Cl15 -0.00021 -0.00045 0.00149
Cl16 -0.07018 0.00045 0.00152
Cl17 -0.00084 -0.00156 -0.00669
Cl18 0.00001 0.00035 -0.00111
Cl19 0.00011 -0.00064 0.00102
Cl20 0.00002 0.00052 -0.00108
Cl21 0.00003 -0.00044 0.00121
Cl22 0.00025 -0.00048 0.00123
Cl23 -0.00007 0.00213 -0.00205
Cl24 -0.00022 0.00028 -0.00135
Cl25 -0.00092 -0.00075 0.00063
Cl26 0.00002 0.00070 -0.00102
Cl27 0.00004 -0.00074 0.00110
Cl28 -0.00014 -0.00071 0.00111
Cl29 0.00020 0.00056 -0.00121
Cl30 -0.00012 0.00057 -0.00081
Cl31 0.00030 -0.00048 0.00160
Cl32 0.00003 0.00070 -0.00202
Cl33 -0.00011 -0.00050 0.00097
Cl34 -0.00009 -0.00075 0.00126
Cl35 -0.00007 0.00033 -0.00146
Cl36 0.00121 -0.00020 0.00034
Mn1 -0.00006 0.00024 0.00051
Mn2 -0.00048 -0.00009 -0.00057
Mn3 0.01821 0.00568 -0.01206
Mn4 0.00597 0.00308 0.00926
Ni1 0.00022 0.00020 -0.00044
Ni2 0.01116 -0.00824 0.00346
Ni3 -0.00061 -0.00033 -0.00016
Ni4 0.00004 -0.00007 0.00042
Cu1 0.00005 -0.00001 -0.00032
Cu2 -0.00025 -0.00040 -0.00050
Cu3 0.00050 0.00029 0.00043
Cu4 0.00028 0.00044 -0.00001
Zn1 0.00027 0.00001 0.00011
Zn2 -0.00029 0.00115 -0.00036
Zn3 0.00010 -0.00003 -0.00049
Zn4 -0.00025 0.00023 0.00041
Zn5 0.00006 -0.00028 0.00043
Zn6 -0.00052 -0.00021 -0.00067

Cl16 moved by -0.01500 0.00001 -0.00002
Cl1 -0.00026 -0.00105 0.00136
Cl2 0.00007 0.00121 -0.00141
Cl3 0.00046 -0.00066 0.00174
Cl4 0.00003 -0.00083 0.00127
Cl5 -0.00017 0.00058 -0.00082
Cl6 0.00002 0.00098 -0.00174
Cl7 0.00007 -0.00036 0.00125
Cl8 0.00149 -0.00701 0.00050
Cl9 -0.01673 0.00061 0.00130
Cl10 -0.00001 -0.00022 0.00122
Cl11 0.00047 0.00186 -0.00135
Cl12 -0.00830 0.00579 -0.00921
Cl13 -0.01282 0.00089 0.00205
Cl14 -0.00046 0.00025 -0.00136
Cl15 0.00066 -0.00163 0.00123
Cl16 0.07165 -0.00100 -0.00068
Cl17 0.00105 0.00282 0.00391
Cl18 0.00002 0.00071 -0.00106
Cl19 0.00026 -0.00046 0.00110
Cl20 0.00005 0.00058 -0.00104
Cl21 -0.00004 -0.00047 0.00130
Cl22 0.00001 -0.00034 0.00106
Cl23 -0.00044 -0.00034 -0.00067
Cl24 -0.00027 0.00034 -0.00141
Cl25 0.00067 -0.00064 0.00194
Cl26 0.00004 0.00064 -0.00105
Cl27 0.00012 -0.00084 0.00136
Cl28 -0.00012 -0.00060 0.00120
Cl29 0.00020 0.00054 -0.00118
Cl30 -0.00014 0.00056 -0.00075
Cl31 0.00024 -0.00051 0.00163
Cl32 -0.00021 0.00081 -0.00109
Cl33 -0.00002 -0.00057 0.00088
Cl34 -0.00009 -0.00076 0.00126
Cl35 0.00001 0.00027 -0.00139
Cl36 -0.00113 0.00156 -0.00344
Mn1 -0.00026 -0.00033 0.00008
Mn2 0.00070 0.00015 0.00145
Mn3 -0.01987 -0.00636 0.01342
Mn4 -0.00591 -0.00281 -0.00937
Ni1 0.00043 0.00006 -0.00041
Ni2 -0.01113 0.00775 -0.00313
Ni3 -0.00034 0.00016 0.00019
Ni4 -0.00031 -0.00013 0.00038
Cu1 0.00000 0.00025 -0.00029
Cu2 -0.00014 -0.00037 -0.00052
Cu3 0.00044 0.00028 0.00034
Cu4 0.00015 0.00047 -0.00007
Zn1 0.00017 -0.00011 0.00001
Zn2 0.00043 -0.00090 0.00012
Zn3 -0.00015 0.00026 -0.00038
Zn4 0.00008 -0.00046 0.00026
Zn5 -0.00011 -0.00024 0.00050
Zn6 -0.00052 -0.00035 -0.00052

Cl16 moved by 0.00288 0.01472 0.00009
Cl1 -0.00023 0.00018 0.00147
Cl2 0.00006 0.00195 -0.00148
Cl3 0.00033 -0.00041 0.00152
Cl4 -0.00003 0.00009 0.00158
Cl5 -0.00020 0.00104 -0.00067
Cl6 0.00012 0.00242 -0.00133
Cl7 0.00010 -0.00044 0.00132
Cl8 0.00566 0.01371 -0.00834
Cl9 -0.00048 0.00008 0.00326
Cl10 -0.00001 -0.00019 0.00118
Cl11 -0.00106 0.00224 -0.00128
Cl12 -0.00228 -0.00314 -0.00582
Cl13 0.00323 -0.00001 0.00377
Cl14 0.00055 0.00106 -0.00019
Cl15 -0.00031 0.00557 0.00608
Cl16 -0.01340 -0.07423 0.00751
Cl17 -0.00214 -0.00218 -0.00003
Cl18 -0.00017 0.00099 -0.00048
Cl19 0.00007 -0.00024 0.00100
Cl20 -0.00002 0.00082 -0.00105
Cl21 0.00008 0.00082 0.00145
Cl22 0.00008 -0.00037 0.00091
Cl23 0.00112 0.00429 -0.00373
Cl24 -0.00025 0.00041 -0.00143
Cl25 0.00049 0.00927 0.00705
Cl26 0.00004 0.00068 -0.00093
Cl27 0.00012 -0.00087 0.00140
Cl28 -0.00016 0.00024 0.00161
Cl29 0.00021 0.00059 -0.00115
Cl30 -0.00009 0.00048 -0.00056
Cl31 0.00027 -0.00062 0.00171
Cl32 -0.00015 0.00058 -0.00153
Cl33 -0.00004 -0.00063 0.00088
Cl34 -0.00008 -0.00081 0.00142
Cl35 0.00003 0.00013 -0.00118
Cl36 -0.00061 0.00070 -0.00269
Mn1 0.00031 -0.00328 -0.00033
Mn2 -0.00099 -0.00237 -0.00126
Mn3 0.01358 0.01134 -0.00674
Mn4 0.00316 0.00713 0.00608
Ni1 0.00025 -0.00089 -0.00071
Ni2 -0.00646 0.02903 -0.00401
Ni3 -0.00035 0.00047 0.00017
Ni4 -0.00008 0.00005 0.00107
Cu1 0.00009 0.00027 -0.00032
Cu2 -0.00019 -0.00036 -0.00075
Cu3 0.00044 0.00029 0.00002
Cu4 0.00032 0.00071 -0.00028
Zn1 0.00009 -0.00065 0.00023
Zn2 0.00080 -0.00063 -0.00264
Zn3 -0.00074 -0.00170 -0.00254
Zn4 -0.00055 -0.00100 0.00083
Zn5 0.00005 -0.00226 0.00028
Zn6 -0.00052 -0.00034 -0.00037

Cl16 moved by -0.00288 -0.01472 -0.00009
Cl1 -0.00023 -0.00220 0.00119
Cl2 0.00002 0.00031 -0.00149
Cl3 0.00048 -0.00102 0.00192
Cl4 -0.00002 -0.00172 0.00089
Cl5 -0.00013 0.00014 -0.00092
Cl6 -0.00007 -0.00036 -0.00187
Cl7 0.00005 -0.00024 0.00126
Cl8 -0.00602 -0.01242 0.00581
Cl9 0.00036 -0.00150 -0.00080
Cl10 0.00011 -0.00027 0.00149
Cl11 0.00117 -0.00064 -0.00187
Cl12 0.00251 0.00474 0.00317
Cl13 -0.00348 -0.00209 -0.00091
Cl14 -0.00057 0.00012 -0.00215
Cl15 0.00075 -0.00748 -0.00323
Cl16 0.01259 0.07491 -0.00595
Cl17 0.00231 0.00340 -0.00282
Cl18 0.00019 0.00007 -0.00169
Cl19 0.00029 -0.00086 0.00115
Cl20 0.00010 0.00027 -0.00107
Cl21 -0.00009 -0.00173 0.00105
Cl22 0.00020 -0.00043 0.00138
Cl23 -0.00155 -0.00240 0.00091
Cl24 -0.00024 0.00021 -0.00133
Cl25 -0.00075 -0.01096 -0.00467
Cl26 0.00002 0.00066 -0.00114
Cl27 0.00004 -0.00072 0.00106
Cl28 -0.00010 -0.00155 0.00070
Cl29 0.00020 0.00051 -0.00124
Cl30 -0.00017 0.00065 -0.00100
Cl31 0.00026 -0.00035 0.00152
Cl32 -0.00002 0.00094 -0.00159
Cl33 -0.00011 -0.00043 0.00097
Cl34 -0.00011 -0.00070 0.00109
Cl35 -0.00010 0.00046 -0.00169
Cl36 0.00072 0.00060 -0.00035
Mn1 -0.00064 0.00319 0.00091
Mn2 0.00122 0.00237 0.00216
Mn3 -0.01383 -0.01131 0.00710
Mn4 -0.00295 -0.00695 -0.00616
Ni1 0.00040 0.00114 -0.00014
Ni2 0.00745 -0.03122 0.00467
Ni3 -0.00060 -0.00065 -0.00014
Ni4 -0.00017 -0.00025 -0.00026
Cu1 -0.00003 -0.00003 -0.00028
Cu2 -0.00020 -0.00040 -0.00026
Cu3 0.00050 0.00028 0.00076
Cu4 0.00012 0.00020 0.00020
Zn1 0.00035 0.00055 -0.00012
Zn2 -0.00064 0.00091 0.00241
Zn3 0.00067 0.00193 0.00163
Zn4 0.00036 0.00079 -0.00015
Zn5 -0.00008 0.00173 0.00065
Zn6 -0.00052 -0.00022 -0.00081

Cl16 moved by 0.00151 0.00344 0.01452
Cl1 -0.00026 -0.00049 0.00152
Cl2 -0.00002 0.00130 -0.00185
Cl3 0.00035 -0.00062 0.00185
Cl4 0.00000 -0.00028 0.00127
Cl5 -0.00017 0.00094 -0.00051
Cl6 0.00018 0.00154 -0.00216
Cl7 0.00016 -0.00030 0.00178
Cl8 -0.00016 -0.00287 -0.00324
Cl9 -0.00132 0.00230 0.00002
Cl10 0.00009 -0.00026 0.00173
Cl11 -0.00045 0.00140 -0.00324
Cl12 0.00829 -0.00778 0.00332
Cl13 0.00241 0.00087 0.00037
Cl14 0.00034 0.00165 -0.00050
Cl15 -0.00047 0.00430 0.00325
Cl16 -0.00624 -0.01185 -0.07982
Cl17 -0.00593 0.00229 0.00923
Cl18 -0.00001 0.00127 -0.00062
Cl19 0.00016 -0.00065 0.00122
Cl20 0.00000 0.00068 -0.00075
Cl21 -0.00009 -0.00012 0.00147
Cl22 0.00034 -0.00046 0.00163
Cl23 -0.00060 -0.00040 -0.00083
Cl24 -0.00022 0.00035 -0.00110
Cl25 -0.00021 0.00873 0.00417
Cl26 0.00004 0.00084 -0.00073
Cl27 0.00013 -0.00064 0.00180
Cl28 -0.00022 -0.00012 0.00123
Cl29 0.00020 0.00061 -0.00083
Cl30 -0.00016 0.00080 -0.00040
Cl31 0.00017 -0.00026 0.00213
Cl32 -0.00041 0.00100 0.00029
Cl33 -0.00013 -0.00046 0.00123
Cl34 -0.00004 -0.00054 0.00164
Cl35 0.00001 0.00054 -0.00097
Cl36 0.00176 -0.00080 0.00093
Mn1 0.00052 -0.00214 0.00100
Mn2 -0.00039 -0.00203 0.00217
Mn3 -0.01510 -0.00150 0.01552
Mn4 0.01303 0.01334 0.03330
Ni1 0.00039 -0.00049 -0.00072
Ni2 0.00390 -0.00440 0.01157
Ni3 -0.00025 -0.00046 -0.00101
Ni4 0.00000 0.00035 -0.00041
Cu1 0.00003 0.00005 -0.00104
Cu2 -0.00023 -0.00074 -0.00136
Cu3 0.00036 -0.00023 -0.00054
Cu4 -0.00002 -0.00010 -0.00108
Zn1 0.00018 -0.00018 -0.00040
Zn2 0.00116 -0.00242 -0.00005
Zn3 -0.00038 -0.00142 -0.00136
Zn4 0.00004 0.00047 0.00035
Zn5 -0.00030 -0.00039 0.00075
Zn6 -0.00043 -0.00022 -0.00127

Cl16 moved by -0.00151 -0.00344 -0.01452
Cl1 -0.00020 -0.00153 0.00113
Cl2 0.00010 0.00097 -0.00111
Cl3 0.00046 -0.00081 0.00158
Cl4 -0.00004 -0.00136 0.00120
Cl5 -0.00016 0.00024 -0.00109
Cl6 -0.00013 0.00053 -0.00103
Cl7 -0.00001 -0.00037 0.00080
Cl8 -0.00004 0.00458 0.00044
Cl9 0.00125 -0.00378 0.00251
Cl10 0.00000 -0.00019 0.00094
Cl11 0.00056 0.00020 0.00014
Cl12 -0.00790 0.00922 -0.00586
Cl13 -0.00272 -0.00297 0.00243
Cl14 -0.00037 -0.00048 -0.00185
Cl15 0.00091 -0.00628 -0.00049
Cl16 0.00535 0.00915 0.08007
Cl17 0.00592 -0.00101 -0.01174
Cl18 0.00003 -0.00021 -0.00154
Cl19 0.00021 -0.00044 0.00090
Cl20 0.00007 0.00042 -0.00137
Cl21 0.00008 -0.00079 0.00103
Cl22 -0.00008 -0.00035 0.00065
Cl23 0.00010 0.00220 -0.00190
Cl24 -0.00027 0.00027 -0.00166
Cl25 -0.00003 -0.01040 -0.00165
Cl26 0.00002 0.00049 -0.00134
Cl27 0.00002 -0.00094 0.00066
Cl28 -0.00004 -0.00118 0.00108
Cl29 0.00021 0.00048 -0.00157
Cl30 -0.00010 0.00032 -0.00117
Cl31 0.00037 -0.00073 0.00110
Cl32 0.00026 0.00050 -0.00348
Cl33 -0.00001 -0.00061 0.00061
Cl34 -0.00014 -0.00097 0.00088
Cl35 -0.00006 0.00005 -0.00187
Cl36 -0.00172 0.00220 -0.00405
Mn1 -0.00086 0.00206 -0.00043
Mn2 0.00063 0.00205 -0.00132
Mn3 0.01490 0.00134 -0.01544
Mn4 -0.01174 -0.01210 -0.03146
Ni1 0.00026 0.00074 -0.00011
Ni2 -0.00405 0.00458 -0.01147
Ni3 -0.00071 0.00029 0.00104
Ni4 -0.00026 -0.00055 0.00122
Cu1 0.00003 0.00019 0.00044
Cu2 -0.00017 -0.00003 0.00035
Cu3 0.00057 0.00080 0.00132
Cu4 0.00047 0.00103 0.00100
Zn1 0.00026 0.00008 0.00052
Zn2 -0.00100 0.00267 -0.00014
Zn3 0.00032 0.00165 0.00049
Zn4 -0.00021 -0.00070 0.00032
Zn5 0.00026 -0.00014 0.00017
Zn6 -0.00061 -0.00034 0.00009

Cl17 moved by 0.01500 -0.00001 0.00002
Cl1 -0.00025 -0.00089 0.00157
Cl2 -0.00003 0.00103 -0.00149
Cl3 0.00038 -0.00077 0.00172
Cl4 -0.00028 -0.00042 0.00110
Cl5 -0.00025 0.00046 -0.00084
Cl6 0.00005 0.00107 -0.00171
Cl7 0.00121 -0.00112 0.00303
Cl8 -0.00058 0.00137 -0.00133
Cl9 0.00035 -0.00029 0.00144
Cl10 0.00018 0.00075 0.00087
Cl11 0.00006 0.00077 -0.00166
Cl12 0.01278 -0.00114 -0.00188
Cl13 0.00935 -0.00563 0.01110
Cl14 0.01747 0.00008 -0.00118
Cl15 -0.00103 0.00591 -0.00009
Cl16 -0.00096 -0.00288 -0.00422
Cl17 -0.06709 -0.00103 -0.00008
Cl18 -0.00063 -0.00048 -0.00182
Cl19 0.00023 -0.00057 0.00114
Cl20 0.00006 0.00049 -0.00107
Cl21 -0.00002 -0.00052 0.00123
Cl22 0.00012 -0.00038 0.00116
Cl23 -0.00012 0.00080 -0.00116
Cl24 -0.00031 0.00026 -0.00140
Cl25 -0.00014 -0.00087 0.00127
Cl26 -0.00001 0.00073 -0.00099
Cl27 0.00011 -0.00094 -0.00009
Cl28 -0.00013 -0.00067 0.00115
Cl29 0.00030 0.00048 -0.00108
Cl30 -0.00009 0.00065 -0.00077
Cl31 0.00029 -0.00048 0.00159
Cl32 -0.00007 0.00080 -0.00162
Cl33 -0.00009 -0.00050 0.00095
Cl34 -0.00017 -0.00068 0.00120
Cl35 -0.00006 0.00029 -0.00146
Cl36 0.00002 0.00068 -0.00149
Mn1 -0.00026 0.00009 0.00035
Mn2 0.00023 -0.00019 0.00046
Mn3 0.00638 0.00258 0.00966
Mn4 0.01841 0.00586 -0.01304
Ni1 0.00034 0.00032 -0.00054
Ni2 -0.00035 0.00088 -0.00013
Ni3 -0.00053 -0.00011 0.00002
Ni4 -0.00012 -0.00022 0.00035
Cu1 0.00014 0.00012 -0.00033
Cu2 -0.00024 -0.00075 -0.00073
Cu3 0.00058 0.00034 0.00045
Cu4 0.00023 0.00042 -0.00002
Zn1 0.00027 -0.00006 -0.00007
Zn2 0.00532 -0.00595 0.00217
Zn3 -0.00043 0.00042 -0.00183
Zn4 -0.00005 -0.00002 0.00020
Zn5 0.00004 -0.00010 0.00053
Zn6 -0.00063 0.00003 -0.00059

Cl17 moved by -0.01500 0.00001 -0.00002
Cl1 -0.00021 -0.00114 0.00109
Cl2 0.00010 0.00123 -0.00149
Cl3 0.00043 -0.00067 0.00173
Cl4 0.00024 -0.00121 0.00136
Cl5 -0.00008 0.00072 -0.00076
Cl6 0.00000 0.00099 -0.00149
Cl7 -0.00103 0.00042 -0.00040
Cl8 0.00035 0.00024 -0.00140
Cl9 -0.00039 -0.00113 0.00103
Cl10 -0.00008 -0.00121 0.00179
Cl11 0.00007 0.00083 -0.00151
Cl12 -0.01249 0.00249 -0.00085
Cl13 -0.00974 0.00361 -0.00841
Cl14 -0.01756 0.00138 -0.00103
Cl15 0.00137 -0.00798 0.00284
Cl16 0.00093 0.00120 0.00682
Cl17 0.06575 0.00133 -0.00101
Cl18 0.00063 0.00149 -0.00040
Cl19 0.00013 -0.00053 0.00103
Cl20 0.00003 0.00059 -0.00105
Cl21 0.00000 -0.00040 0.00128
Cl22 0.00016 -0.00041 0.00115
Cl23 -0.00036 0.00096 -0.00157
Cl24 -0.00019 0.00037 -0.00136
Cl25 -0.00013 -0.00059 0.00127
Cl26 0.00007 0.00062 -0.00106
Cl27 0.00006 -0.00066 0.00254
Cl28 -0.00013 -0.00064 0.00116
Cl29 0.00010 0.00063 -0.00132
Cl30 -0.00018 0.00051 -0.00079
Cl31 0.00024 -0.00047 0.00162
Cl32 -0.00009 0.00073 -0.00152
Cl33 -0.00007 -0.00056 0.00091
Cl34 -0.00001 -0.00085 0.00131
Cl35 -0.00002 0.00031 -0.00143
Cl36 0.00010 0.00061 -0.00153
Mn1 -0.00006 -0.00016 0.00024
Mn2 0.00000 0.00022 0.00044
Mn3 -0.00633 -0.00282 -0.00988
Mn4 -0.01665 -0.00516 0.01138
Ni1 0.00030 -0.00005 -0.00030
Ni2 0.00023 -0.00081 0.00039
Ni3 -0.00043 -0.00008 0.00002
Ni4 -0.00014 0.00002 0.00046
Cu1 -0.00007 0.00012 -0.00028
Cu2 -0.00016 -0.00003 -0.00030
Cu3 0.00036 0.00022 0.00033
Cu4 0.00019 0.00048 -0.00005
Zn1 0.00017 -0.00004 0.00018
Zn2 -0.00521 0.00669 -0.00244
Zn3 0.00040 -0.00023 0.00097
Zn4 -0.00012 -0.00019 0.00047
Zn5 -0.00009 -0.00041 0.00040
Zn6 -0.00041 -0.00058 -0.00060

Cl17 moved by 0.00288 0.01472 0.00009
Cl1 -0.00010 0.00044 0.00159
Cl2 -0.00002 0.00143 -0.00174
Cl3 0.00032 0.00012 0.00166
Cl4 0.00031 -0.00090 0.00141
Cl5 -0.00012 0.00142 -0.00053
Cl6 0.00012 0.00231 -0.00168
Cl7 -0.00056 -0.00033 0.00009
Cl8 -0.00088 0.00794 0.00343
Cl9 0.00041 -0.00029 0.00225
Cl10 0.00103 0.00279 -0.00059
Cl11 0.00001 0.00172 -0.00127
Cl12 0.00348 0.00177 0.00104
Cl13 -0.00407 -0.00520 -0.00474
Cl14 -0.00076 0.00212 0.00095
Cl15 0.00836 0.01299 -0.00630
Cl16 -0.00236 -0.00358 0.00279
Cl17 -0.01355 -0.06971 0.00546
Cl18 0.00118 0.01169 0.00547
Cl19 0.00017 -0.00048 0.00102
Cl20 0.00010 0.00200 -0.00077
Cl21 -0.00006 -0.00018 0.00122
Cl22 0.00016 -0.00041 0.00118
Cl23 -0.00030 0.00093 -0.00156
Cl24 -0.00037 0.00072 -0.00145
Cl25 -0.00022 -0.00019 0.00192
Cl26 0.00005 0.00066 -0.00102
Cl27 -0.00007 -0.00123 0.00101
Cl28 -0.00014 -0.00009 0.00136
Cl29 0.00015 0.00076 -0.00136
Cl30 -0.00012 0.00044 -0.00074
Cl31 0.00030 -0.00069 0.00189
Cl32 -0.00007 0.00070 -0.00139
Cl33 -0.00009 -0.00059 0.00102
Cl34 0.00000 -0.00104 0.00143
Cl35 -0.00003 0.00021 -0.00125
Cl36 0.00009 0.00051 -0.00146
Mn1 -0.00031 -0.00136 0.00001
Mn2 -0.00053 -0.00201 -0.00155
Mn3 0.00274 0.00715 0.00549
Mn4 0.01416 0.01217 -0.00759
Ni1 0.00131 -0.00271 -0.00029
Ni2 0.00075 -0.00064 -0.00231
Ni3 -0.00044 0.00002 -0.00030
Ni4 -0.00006 0.00008 0.00039
Cu1 0.00011 0.00020 0.00037
Cu2 -0.00018 0.00022 -0.00020
Cu3 0.00056 0.00065 0.00027
Cu4 0.00024 0.00056 -0.00040
Zn1 0.00019 -0.00221 -0.00020
Zn2 -0.00766 0.02430 -0.00308
Zn3 -0.00213 -0.00277 -0.00217
Zn4 -0.00012 -0.00012 0.00064
Zn5 -0.00010 -0.00088 0.00077
Zn6 -0.00087 -0.00139 -0.00019

Cl17 moved by -0.00288 -0.01472 -0.00009
Cl1 -0.00036 -0.00247 0.00106
Cl2 0.00010 0.00083 -0.00124
Cl3 0.00049 -0.00156 0.00179
Cl4 -0.00033 -0.00078 0.00105
Cl5 -0.00022 -0.00025 -0.00107
Cl6 -0.00007 -0.00025 -0.00153
Cl7 0.00071 -0.00033 0.00249
Cl8 0.00067 -0.00653 -0.00630
Cl9 -0.00045 -0.00113 0.00022
Cl10 -0.00098 -0.00336 0.00333
Cl11 0.00012 -0.00012 -0.00190
Cl12 -0.00332 -0.00019 -0.00366
Cl13 0.00373 0.00306 0.00759
Cl14 0.00080 -0.00096 -0.00328
Cl15 -0.00770 -0.01470 0.00879
Cl16 0.00237 0.00194 -0.00012
Cl17 0.01442 0.06900 -0.00723
Cl18 -0.00114 -0.01036 -0.00746
Cl19 0.00019 -0.00063 0.00115
Cl20 -0.00002 -0.00091 -0.00134
Cl21 0.00005 -0.00074 0.00129
Cl22 0.00011 -0.00038 0.00112
Cl23 -0.00017 0.00083 -0.00117
Cl24 -0.00012 -0.00008 -0.00132
Cl25 -0.00003 -0.00126 0.00062
Cl26 0.00001 0.00069 -0.00104
Cl27 0.00023 -0.00037 0.00142
Cl28 -0.00012 -0.00123 0.00095
Cl29 0.00025 0.00035 -0.00103
Cl30 -0.00015 0.00071 -0.00081
Cl31 0.00023 -0.00027 0.00132
Cl32 -0.00009 0.00083 -0.00174
Cl33 -0.00006 -0.00047 0.00084
Cl34 -0.00019 -0.00049 0.00107
Cl35 -0.00005 0.00040 -0.00163
Cl36 0.00003 0.00078 -0.00156
Mn1 -0.00002 0.00129 0.00058
Mn2 0.00078 0.00204 0.00247
Mn3 -0.00284 -0.00731 -0.00575
Mn4 -0.01377 -0.01215 0.00689
Ni1 -0.00065 0.00297 -0.00053
Ni2 -0.00090 0.00068 0.00256
Ni3 -0.00052 -0.00022 0.00034
Ni4 -0.00019 -0.00029 0.00042
Cu1 -0.00006 0.00004 -0.00099
Cu2 -0.00022 -0.00100 -0.00082
Cu3 0.00037 -0.00009 0.00050
Cu4 0.00019 0.00034 0.00033
Zn1 0.00024 0.00213 0.00032
Zn2 0.00674 -0.02219 0.00251
Zn3 0.00205 0.00302 0.00129
Zn4 -0.00005 -0.00009 0.00003
Zn5 0.00006 0.00038 0.00017
Zn6 -0.00015 0.00083 -0.00100

Cl17 moved by 0.00151 0.00344 0.01452
Cl1 -0.00003 -0.00057 0.00067
Cl2 -0.00003 0.00117 -0.00128
Cl3 0.00029 -0.00048 0.00132
Cl4 -0.00012 -0.00076 0.00024
Cl5 -0.00014 0.00120 -0.00082
Cl6 0.00001 0.00152 -0.00142
Cl7 0.00144 -0.00153 0.00319
Cl8 -0.00092 0.00653 0.00066
Cl9 0.00031 0.00032 0.00199
Cl10 -0.00019 -0.00121 0.00159
Cl11 0.00001 0.00146 -0.00153
Cl12 0.00265 0.00275 -0.00223
Cl13 0.00811 -0.00873 0.00619
Cl14 -0.00118 0.00365 -0.00248
Cl15 -0.00009 -0.00427 -0.00111
Cl16 -0.00565 0.00072 0.01164
Cl17 -0.00582 -0.00847 -0.08059
Cl18 0.00064 0.00994 0.00206
Cl19 0.00023 -0.00052 0.00149
Cl20 -0.00004 0.00114 -0.00087
Cl21 -0.00005 -0.00041 0.00163
Cl22 0.00015 -0.00028 0.00163
Cl23 -0.00017 0.00075 -0.00082
Cl24 -0.00024 0.00033 -0.00129
Cl25 -0.00013 -0.00001 0.00182
Cl26 0.00007 0.00067 -0.00082
Cl27 -0.00068 -0.00074 0.00595
Cl28 -0.00014 -0.00033 0.00158
Cl29 0.00031 0.00046 -0.00076
Cl30 -0.00027 0.00080 -0.00028
Cl31 0.00017 -0.00020 0.00204
Cl32 -0.00006 0.00102 -0.00097
Cl33 -0.00012 -0.00032 0.00130
Cl34 -0.00012 -0.00058 0.00152
Cl35 0.00009 0.00059 -0.00087
Cl36 0.00011 0.00067 -0.00097
Mn1 -0.00012 -0.00073 -0.00020
Mn2 -0.00020 -0.00160 -0.00059
Mn3 0.01211 0.01205 0.03184
Mn4 -0.01473 -0.00122 0.01535
Ni1 0.00131 -0.00184 0.00075
Ni2 0.00090 -0.00223 0.00000
Ni3 -0.00046 -0.00056 -0.00105
Ni4 -0.00008 -0.00027 -0.00059
Cu1 0.00003 0.00068 -0.00080
Cu2 0.00006 -0.00069 -0.00132
Cu3 0.00002 -0.00031 -0.00065
Cu4 0.00017 -0.00010 -0.00102
Zn1 -0.00003 -0.00039 0.00043
Zn2 0.00385 -0.00669 0.00759
Zn3 -0.00084 -0.00217 0.00196
Zn4 0.00001 0.00003 -0.00052
Zn5 -0.00005 -0.00025 -0.00012
Zn6 -0.00033 0.00004 -0.00047

Cl17 moved by -0.00151 -0.00344 -0.01452
Cl1 -0.00042 -0.00146 0.00198
Cl2 0.00011 0.00109 -0.00169
Cl3 0.00052 -0.00096 0.00213
Cl4 0.00006 -0.00086 0.00221
Cl5 -0.00020 -0.00003 -0.00078
Cl6 0.00004 0.00054 -0.00178
Cl7 -0.00124 0.00081 -0.00057
Cl8 0.00070 -0.00504 -0.00343
Cl9 -0.00034 -0.00174 0.00049
Cl10 0.00028 0.00074 0.00107
Cl11 0.00012 0.00014 -0.00163
Cl12 -0.00243 -0.00118 -0.00035
Cl13 -0.00860 0.00679 -0.00341
Cl14 0.00120 -0.00246 0.00008
Cl15 0.00047 0.00212 0.00390
Cl16 0.00584 -0.00241 -0.00934
Cl17 0.00697 0.01083 0.08002
Cl18 -0.00063 -0.00873 -0.00422
Cl19 0.00013 -0.00059 0.00067
Cl20 0.00012 -0.00005 -0.00125
Cl21 0.00004 -0.00051 0.00089
Cl22 0.00013 -0.00051 0.00068
Cl23 -0.00031 0.00101 -0.00191
Cl24 -0.00025 0.00030 -0.00148
Cl25 -0.00013 -0.00145 0.00072
Cl26 0.00000 0.00068 -0.00123
Cl27 0.00079 -0.00087 -0.00330
Cl28 -0.00012 -0.00099 0.00073
Cl29 0.00009 0.00064 -0.00163
Cl30 0.00000 0.00036 -0.00128
Cl31 0.00036 -0.00074 0.00117
Cl32 -0.00010 0.00052 -0.00217
Cl33 -0.00003 -0.00073 0.00056
Cl34 -0.00007 -0.00095 0.00098
Cl35 -0.00016 0.00001 -0.00201
Cl36 0.00001 0.00063 -0.00204
Mn1 -0.00021 0.00066 0.00079
Mn2 0.00044 0.00164 0.00149
Mn3 -0.01328 -0.01327 -0.03403
Mn4 0.01503 0.00140 -0.01575
Ni1 -0.00065 0.00210 -0.00157
Ni2 -0.00105 0.00230 0.00022
Ni3 -0.00050 0.00036 0.00109
Ni4 -0.00017 0.00006 0.00140
Cu1 0.00003 -0.00043 0.00019
Cu2 -0.00045 -0.00008 0.00030
Cu3 0.00090 0.00087 0.00142
Cu4 0.00026 0.00100 0.00094
Zn1 0.00046 0.00031 -0.00031
Zn2 -0.00367 0.00684 -0.00769
Zn3 0.00078 0.00242 -0.00280
Zn4 -0.00018 -0.00025 0.00118
Zn5 0.00001 -0.00026 0.00104
Zn6 -0.00070 -0.00059 -0.00071

Cl18 moved by 0.01500 -0.00001 0.00002
Cl1 -0.00172 0.00956 -0.00170
Cl2 -0.00002 0.00122 -0.00151
Cl3 0.00004 -0.00183 0.00128
Cl4 0.00877 -0.00767 0.01079
Cl5 0.01700 0.00212 0.00065
Cl6 0.00016 0.00098 -0.00135
Cl7 0.00002 -0.00040 0.00114
Cl8 -0.00006 0.00088 -0.00141
Cl9 -0.00001 -0.00077 0.00125
Cl10 0.00005 -0.00009 0.00154
Cl11 -0.00002 0.00069 -0.00157
Cl12 0.00009 0.00075 -0.00128
Cl13 -0.00039 -0.00105 0.00103
Cl14 0.01984 -0.00104 -0.00213
Cl15 -0.00169 -0.00370 -0.00739
Cl16 0.00002 -0.00101 0.00130
Cl17 -0.00056 0.00197 -0.00097
Cl18 -0.06729 0.00327 -0.00046
Cl19 0.00017 -0.00053 0.00107
Cl20 -0.00097 0.00023 -0.00198
Cl21 -0.00004 -0.00042 0.00127
Cl22 0.00016 -0.00042 0.00111
Cl23 -0.00024 0.00094 -0.00143
Cl24 -0.00028 0.00032 -0.00148
Cl25 -0.00014 -0.00078 0.00126
Cl26 0.00001 0.00064 -0.00105
Cl27 0.00010 -0.00023 0.00107
Cl28 -0.00008 -0.00068 0.00121
Cl29 0.00022 0.00049 -0.00120
Cl30 -0.00011 0.00056 -0.00076
Cl31 0.00040 -0.00060 -0.00022
Cl32 -0.00003 0.00078 -0.00159
Cl33 -0.00015 -0.00050 0.00086
Cl34 0.00071 -0.00153 0.00234
Cl35 -0.00008 0.00033 -0.00143
Cl36 0.00004 0.00066 -0.00154
Mn1 -0.00012 0.00000 0.00011
Mn2 0.00015 0.00013 0.00049
Mn3 0.00004 -0.00009 -0.00013
Mn4 -0.00019 0.00105 -0.00086
Ni1 0.01234 -0.00794 0.00389
Ni2 -0.00020 0.00016 0.00009
Ni3 -0.00033 0.00003 0.00011
Ni4 -0.00012 -0.00011 0.00043
Cu1 0.00003 0.00009 -0.00035
Cu2 -0.00019 -0.00018 -0.00038
Cu3 0.00053 0.00023 0.00038
Cu4 0.00020 0.00030 -0.00012
Zn1 -0.00024 -0.00049 -0.00107
Zn2 0.00536 0.00113 0.00618
Zn3 0.00935 0.00320 -0.00596
Zn4 -0.00014 -0.00015 0.00037
Zn5 -0.00004 -0.00042 0.00039
Zn6 -0.00036 -0.00009 -0.00032

Cl18 moved by -0.01500 0.00001 -0.00002
Cl1 0.00118 -0.01157 0.00436
Cl2 0.00010 0.00104 -0.00146
Cl3 0.00080 0.00042 0.00215
Cl4 -0.00892 0.00616 -0.00847
Cl5 -0.01728 -0.00063 -0.00210
Cl6 -0.00011 0.00108 -0.00185
Cl7 0.00014 -0.00027 0.00145
Cl8 -0.00017 0.00072 -0.00133
Cl9 -0.00002 -0.00070 0.00121
Cl10 0.00004 -0.00037 0.00114
Cl11 0.00013 0.00090 -0.00158
Cl12 0.00018 0.00080 -0.00132
Cl13 0.00005 -0.00102 0.00179
Cl14 -0.01986 0.00192 -0.00036
Cl15 0.00201 0.00165 0.01013
Cl16 0.00003 -0.00065 0.00126
Cl17 0.00070 -0.00064 -0.00178
Cl18 0.06621 -0.00325 0.00000
Cl19 0.00019 -0.00057 0.00106
Cl20 0.00104 0.00079 -0.00018
Cl21 0.00002 -0.00050 0.00124
Cl22 0.00011 -0.00039 0.00118
Cl23 -0.00026 0.00084 -0.00129
Cl24 -0.00020 0.00031 -0.00129
Cl25 -0.00012 -0.00069 0.00129
Cl26 0.00005 0.00069 -0.00102
Cl27 0.00006 -0.00134 0.00139
Cl28 -0.00018 -0.00063 0.00110
Cl29 0.00019 0.00060 -0.00119
Cl30 -0.00015 0.00056 -0.00081
Cl31 0.00014 -0.00038 0.00345
Cl32 -0.00015 0.00074 -0.00152
Cl33 0.00000 -0.00056 0.00099
Cl34 -0.00087 0.00000 0.00022
Cl35 0.00001 0.00027 -0.00142
Cl36 0.00006 0.00068 -0.00152
Mn1 -0.00021 -0.00008 0.00048
Mn2 0.00008 -0.00009 0.00041
Mn3 0.00003 0.00000 0.00026
Mn4 0.00025 -0.00094 0.00044
Ni1 -0.01193 0.00882 -0.00483
Ni2 0.00006 -0.00009 0.00014
Ni3 -0.00062 -0.00021 -0.00008
Ni4 -0.00014 -0.00010 0.00037
Cu1 0.00003 0.00015 -0.00025
Cu2 -0.00021 -0.00058 -0.00064
Cu3 0.00040 0.00033 0.00040
Cu4 0.00024 0.00061 0.00003
Zn1 0.00070 0.00035 0.00121
Zn2 -0.00530 -0.00111 -0.00687
Zn3 -0.00781 -0.00242 0.00405
Zn4 -0.00004 -0.00007 0.00030
Zn5 0.00000 -0.00009 0.00053
Zn6 -0.00069 -0.00047 -0.00087

Cl18 moved by 0.00288 0.01472 0.00009
Cl1 0.00619 0.01624 -0.00711
Cl2 0.00003 0.00104 -0.00137
Cl3 -0.00084 0.00053 0.00214
Cl4 -0.00269 -0.00541 -0.00256
Cl5 0.00251 0.00208 0.00155
Cl6 -0.00004 0.00098 -0.00168
Cl7 0.00007 0.00024 0.00128
Cl8 -0.00008 0.00199 -0.00128
Cl9 0.00001 -0.00032 0.00145
Cl10 0.00025 0.00104 0.00174
Cl11 -0.00005 0.00110 -0.00176
Cl12 0.00014 0.00163 -0.00095
Cl13 -0.00030 -0.00144 0.00167
Cl14 0.00573 0.00220 0.00135
Cl15 -0.00281 -0.00476 0.00279
Cl16 -0.00014 -0.00037 0.00194
Cl17 -0.00101 0.01195 0.00552
Cl18 -0.00926 -0.08141 0.00564
Cl19 0.00020 -0.00056 0.00126
Cl20 0.00044 0.01065 0.00461
Cl21 0.00001 -0.00047 0.00134
Cl22 0.00012 -0.00050 0.00140
Cl23 -0.00024 0.00080 -0.00112
Cl24 -0.00032 0.00113 -0.00108
Cl25 -0.00016 -0.00051 0.00131
Cl26 0.00005 0.00085 -0.00100
Cl27 0.00030 0.00141 0.00017
Cl28 -0.00014 -0.00059 0.00117
Cl29 0.00020 0.00165 -0.00095
Cl30 -0.00013 0.00070 -0.00079
Cl31 0.00028 -0.00092 0.00101
Cl32 -0.00004 0.00070 -0.00148
Cl33 -0.00003 -0.00076 0.00107
Cl34 -0.00063 -0.00051 0.00038
Cl35 -0.00002 0.00029 -0.00139
Cl36 0.00006 0.00059 -0.00133
Mn1 -0.00015 -0.00005 0.00041
Mn2 -0.00001 -0.00051 0.00063
Mn3 -0.00090 -0.00166 -0.00234
Mn4 0.00126 -0.00055 -0.00301
Ni1 -0.00792 0.03280 -0.00508
Ni2 -0.00017 -0.00094 -0.00018
Ni3 -0.00033 0.00021 -0.00016
Ni4 -0.00008 -0.00002 0.00001
Cu1 0.00006 -0.00130 -0.00059
Cu2 -0.00029 -0.00092 -0.00026
Cu3 0.00047 0.00022 0.00078
Cu4 0.00014 0.00080 0.00009
Zn1 -0.00105 -0.00251 -0.00199
Zn2 0.00179 0.00587 0.00195
Zn3 0.00947 0.01086 -0.00433
Zn4 -0.00007 -0.00004 -0.00011
Zn5 0.00004 -0.00011 0.00029
Zn6 0.00005 -0.00338 -0.00106

Cl18 moved by -0.00288 -0.01472 -0.00009
Cl1 -0.00649 -0.01782 0.00949
Cl2 0.00004 0.00122 -0.00160
Cl3 0.00163 -0.00199 0.00129
Cl4 0.00272 0.00370 0.00508
Cl5 -0.00272 -0.00093 -0.00313
Cl6 0.00009 0.00107 -0.00152
Cl7 0.00008 -0.00091 0.00131
Cl8 -0.00015 -0.00040 -0.00147
Cl9 -0.00005 -0.00114 0.00101
Cl10 -0.00016 -0.00150 0.00093
Cl11 0.00016 0.00048 -0.00139
Cl12 0.00012 -0.00007 -0.00166
Cl13 -0.00005 -0.00062 0.00116
Cl14 -0.00593 -0.00097 -0.00371
Cl15 0.00321 0.00276 0.00007
Cl16 0.00020 -0.00129 0.00062
Cl17 0.00118 -0.01097 -0.00850
Cl18 0.01015 0.08011 -0.00671
Cl19 0.00017 -0.00053 0.00088
Cl20 -0.00038 -0.00931 -0.00658
Cl21 -0.00002 -0.00045 0.00118
Cl22 0.00014 -0.00031 0.00089
Cl23 -0.00026 0.00098 -0.00160
Cl24 -0.00017 -0.00052 -0.00169
Cl25 -0.00010 -0.00095 0.00123
Cl26 0.00002 0.00049 -0.00106
Cl27 -0.00017 -0.00308 0.00234
Cl28 -0.00012 -0.00073 0.00114
Cl29 0.00020 -0.00055 -0.00144
Cl30 -0.00013 0.00042 -0.00078
Cl31 0.00026 -0.00005 0.00221
Cl32 -0.00013 0.00082 -0.00163
Cl33 -0.00012 -0.00030 0.00078
Cl34 0.00044 -0.00099 0.00214
Cl35 -0.00005 0.00031 -0.00146
Cl36 0.00005 0.00074 -0.00172
Mn1 -0.00017 -0.00002 0.00017
Mn2 0.00025 0.00055 0.00027
Mn3 0.00099 0.00157 0.00251
Mn4 -0.00124 0.00062 0.00256
Ni1 0.00741 -0.03032 0.00384
Ni2 0.00003 0.00101 0.00041
Ni3 -0.00063 -0.00039 0.00018
Ni4 -0.00018 -0.00018 0.00079
Cu1 -0.00002 0.00154 -0.00001
Cu2 -0.00010 0.00015 -0.00076
Cu3 0.00046 0.00035 -0.00001
Cu4 0.00029 0.00010 -0.00017
Zn1 0.00148 0.00244 0.00211
Zn2 -0.00184 -0.00569 -0.00256
Zn3 -0.00915 -0.01069 0.00323
Zn4 -0.00010 -0.00018 0.00078
Zn5 -0.00008 -0.00040 0.00063
Zn6 -0.00108 0.00282 -0.00012

Cl18 moved by 0.00151 0.00344 0.01452
Cl1 -0.00056 -0.00550 -0.00069
Cl2 0.00009 0.00113 -0.00086
Cl3 -0.00027 -0.00004 -0.00010
Cl4 0.01022 -0.01081 0.00630
Cl5 0.00098 0.00398 -0.00176
Cl6 0.00008 0.00077 -0.00097
Cl7 -0.00002 -0.00027 0.00087
Cl8 -0.00015 0.00131 -0.00119
Cl9 0.00000 -0.00053 0.00155
Cl10 0.00027 0.00016 0.00075
Cl11 -0.00001 0.00081 -0.00144
Cl12 0.00007 0.00133 -0.00128
Cl13 -0.00060 -0.00090 0.00086
Cl14 0.00373 0.00311 -0.00234
Cl15 -0.00917 0.00088 0.01990
Cl16 -0.00004 -0.00014 0.00176
Cl17 -0.00089 0.00979 0.00192
Cl18 -0.00556 -0.01101 -0.08450
Cl19 0.00019 -0.00036 0.00159
Cl20 -0.00026 0.01027 0.00163
Cl21 0.00001 -0.00043 0.00178
Cl22 0.00009 -0.00016 0.00168
Cl23 -0.00028 0.00106 -0.00062
Cl24 -0.00024 0.00092 -0.00135
Cl25 -0.00015 -0.00070 0.00162
Cl26 0.00006 0.00071 -0.00093
Cl27 0.00007 -0.00135 0.00128
Cl28 -0.00008 -0.00071 0.00159
Cl29 0.00016 0.00121 -0.00093
Cl30 -0.00012 0.00046 -0.00056
Cl31 -0.00122 -0.00094 0.00674
Cl32 -0.00018 0.00101 -0.00096
Cl33 -0.00017 -0.00038 0.00114
Cl34 0.00075 -0.00179 0.00235
Cl35 0.00005 0.00029 -0.00107
Cl36 0.00007 0.00092 -0.00101
Mn1 0.00001 0.00020 -0.00051
Mn2 -0.00001 0.00014 -0.00005
Mn3 -0.00057 -0.00125 -0.00113
Mn4 0.00171 -0.00275 -0.00011
Ni1 0.00427 -0.00394 0.01118
Ni2 0.00003 -0.00048 -0.00020
Ni3 -0.00080 -0.00060 -0.00111
Ni4 -0.00017 -0.00066 -0.00068
Cu1 -0.00012 -0.00013 -0.00003
Cu2 -0.00006 -0.00006 -0.00015
Cu3 0.00035 0.00091 -0.00003
Cu4 0.00062 0.00042 -0.00076
Zn1 -0.00019 -0.00228 0.00199
Zn2 0.01025 0.01014 0.02611
Zn3 -0.01247 -0.00045 0.01423
Zn4 -0.00006 -0.00051 -0.00097
Zn5 -0.00002 -0.00026 -0.00083
Zn6 0.00028 -0.00254 0.00030

Cl18 moved by -0.00151 -0.00344 -0.01452
Cl1 0.00008 0.00336 0.00341
Cl2 -0.00002 0.00113 -0.00211
Cl3 0.00108 -0.00140 0.00351
Cl4 -0.01044 0.00936 -0.00392
Cl5 -0.00129 -0.00280 0.00008
Cl6 -0.00003 0.00129 -0.00223
Cl7 0.00018 -0.00040 0.00172
Cl8 -0.00008 0.00029 -0.00155
Cl9 -0.00003 -0.00093 0.00091
Cl10 -0.00017 -0.00062 0.00191
Cl11 0.00012 0.00078 -0.00170
Cl12 0.00019 0.00023 -0.00132
Cl13 0.00027 -0.00116 0.00201
Cl14 -0.00380 -0.00190 0.00005
Cl15 0.00991 -0.00295 -0.01772
Cl16 0.00009 -0.00152 0.00080
Cl17 0.00106 -0.00869 -0.00474
Cl18 0.00660 0.01315 0.08484
Cl19 0.00018 -0.00074 0.00054
Cl20 0.00031 -0.00898 -0.00374
Cl21 -0.00002 -0.00049 0.00074
Cl22 0.00018 -0.00065 0.00061
Cl23 -0.00022 0.00072 -0.00211
Cl24 -0.00025 -0.00031 -0.00142
Cl25 -0.00011 -0.00077 0.00093
Cl26 0.00000 0.00062 -0.00114
Cl27 0.00008 -0.00023 0.00118
Cl28 -0.00019 -0.00059 0.00073
Cl29 0.00025 -0.00011 -0.00146
Cl30 -0.00014 0.00066 -0.00101
Cl31 0.00167 -0.00006 -0.00330
Cl32 0.00000 0.00051 -0.00214
Cl33 0.00002 -0.00068 0.00071
Cl34 -0.00092 0.00026 0.00020
Cl35 -0.00011 0.00031 -0.00178
Cl36 0.00003 0.00042 -0.00204
Mn1 -0.00034 -0.00028 0.00109
Mn2 0.00024 -0.00011 0.00094
Mn3 0.00066 0.00116 0.00127
Mn4 -0.00169 0.00286 -0.00038
Ni1 -0.00359 0.00405 -0.01189
Ni2 -0.00017 0.00054 0.00043
Ni3 -0.00017 0.00041 0.00113
Ni4 -0.00009 0.00045 0.00148
Cu1 0.00017 0.00037 -0.00056
Cu2 -0.00033 -0.00070 -0.00086
Cu3 0.00058 -0.00033 0.00081
Cu4 -0.00017 0.00049 0.00067
Zn1 0.00063 0.00219 -0.00183
Zn2 -0.01145 -0.01098 -0.02861
Zn3 0.01268 0.00077 -0.01507
Zn4 -0.00012 0.00029 0.00164
Zn5 -0.00002 -0.00025 0.00176
Zn6 -0.00131 0.00198 -0.00146

Cl19 moved by 0.01500 -0.00001 0.00002
Cl1 -0.00023 -0.00102 0.00132
Cl2 -0.00159 -0.00152 -0.01015
Cl3 0.00047 -0.00074 0.00161
Cl4 -0.00001 -0.00078 0.00116
Cl5 -0.00015 0.00056 -0.00084
Cl6 -0.00021 0.00100 -0.00196
Cl7 0.00015 -0.00036 0.00139
Cl8 -0.00011 0.00077 -0.00136
Cl9 0.00004 -0.00067 0.00118
Cl10 -0.00001 -0.00018 0.00134
Cl11 0.00005 0.00062 -0.00155
Cl12 0.00012 0.00074 -0.00132
Cl13 -0.00004 -0.00109 0.00165
Cl14 -0.00004 0.00063 -0.00115
Cl15 0.00016 -0.00094 0.00134
Cl16 -0.00004 -0.00093 0.00128
Cl17 0.00012 0.00061 -0.00134
Cl18 0.00000 0.00055 -0.00107
Cl19 -0.06533 0.00420 -0.00129
Cl20 -0.00001 0.00055 -0.00111
Cl21 0.01943 -0.00127 0.00077
Cl22 0.01740 0.00100 0.00257
Cl23 0.00844 -0.00597 0.00821
Cl24 0.00006 0.00032 -0.00308
Cl25 -0.00018 -0.00074 0.00130
Cl26 0.00010 0.00114 -0.00118
Cl27 0.00006 -0.00080 0.00123
Cl28 -0.00071 0.00047 0.00151
Cl29 0.00117 -0.00056 -0.00001
Cl30 -0.00017 0.00047 -0.00092
Cl31 0.00024 -0.00047 0.00159
Cl32 -0.00060 -0.00033 -0.00188
Cl33 -0.00103 -0.00090 -0.00007
Cl34 -0.00010 -0.00083 0.00122
Cl35 -0.00003 0.00039 -0.00123
Cl36 -0.00123 0.01104 -0.00476
Mn1 -0.00044 0.00094 -0.00045
Mn2 0.00013 -0.00002 0.00027
Mn3 0.00008 0.00006 0.00013
Mn4 0.00006 0.00009 -0.00041
Ni1 0.00033 0.00016 -0.00039
Ni2 -0.00020 0.00015 0.00010
Ni3 -0.00081 -0.00034 -0.00096
Ni4 0.01248 -0.00959 0.00494
Cu1 0.00011 0.00004 -0.00032
Cu2 -0.00021 -0.00008 -0.00032
Cu3 0.00047 0.00024 0.00034
Cu4 0.00037 0.00059 0.00017
Zn1 0.00035 0.00005 0.00017
Zn2 0.00006 -0.00004 -0.00017
Zn3 -0.00007 0.00008 -0.00040
Zn4 0.00650 0.00205 -0.00354
Zn5 0.00526 0.00103 0.00710
Zn6 -0.00064 -0.00039 -0.00070

Cl19 moved by -0.01500 0.00001 -0.00002
Cl1 -0.00023 -0.00101 0.00133
Cl2 0.00178 0.00378 0.00719
Cl3 0.00035 -0.00069 0.00182
Cl4 -0.00003 -0.00086 0.00131
Cl5 -0.00018 0.00062 -0.00076
Cl6 0.00025 0.00105 -0.00124
Cl7 0.00000 -0.00031 0.00120
Cl8 -0.00012 0.00084 -0.00139
Cl9 -0.00007 -0.00080 0.00128
Cl10 0.00011 -0.00027 0.00134
Cl11 0.00006 0.00097 -0.00159
Cl12 0.00014 0.00082 -0.00128
Cl13 -0.00031 -0.00099 0.00117
Cl14 0.00002 0.00055 -0.00118
Cl15 0.00028 -0.00111 0.00139
Cl16 0.00010 -0.00073 0.00128
Cl17 0.00003 0.00065 -0.00145
Cl18 0.00002 0.00051 -0.00109
Cl19 0.06676 -0.00424 0.00177
Cl20 0.00008 0.00055 -0.00102
Cl21 -0.01943 0.00065 0.00190
Cl22 -0.01720 -0.00215 -0.00043
Cl23 -0.00884 0.00763 -0.01078
Cl24 -0.00056 0.00029 0.00031
Cl25 -0.00009 -0.00072 0.00125
Cl26 -0.00004 0.00019 -0.00089
Cl27 0.00010 -0.00078 0.00123
Cl28 0.00046 -0.00184 0.00077
Cl29 -0.00079 0.00169 -0.00242
Cl30 -0.00009 0.00066 -0.00065
Cl31 0.00029 -0.00053 0.00164
Cl32 0.00038 0.00182 -0.00122
Cl33 0.00089 -0.00010 0.00195
Cl34 -0.00009 -0.00067 0.00130
Cl35 -0.00003 0.00021 -0.00161
Cl36 0.00141 -0.00969 0.00171
Mn1 0.00009 -0.00102 0.00099
Mn2 0.00011 0.00006 0.00063
Mn3 0.00000 -0.00014 0.00002
Mn4 -0.00002 0.00002 -0.00006
Ni1 0.00032 0.00010 -0.00045
Ni2 0.00006 -0.00009 0.00013
Ni3 -0.00016 0.00020 0.00097
Ni4 -0.01250 0.00874 -0.00403
Cu1 -0.00006 0.00020 -0.00029
Cu2 -0.00018 -0.00070 -0.00070
Cu3 0.00045 0.00033 0.00044
Cu4 0.00008 0.00032 -0.00025
Zn1 0.00008 -0.00015 -0.00005
Zn2 0.00010 0.00029 -0.00003
Zn3 0.00002 0.00015 -0.00047
Zn4 -0.00819 -0.00278 0.00519
Zn5 -0.00522 -0.00133 -0.00571
Zn6 -0.00039 -0.00017 -0.00047

Cl19 moved by 0.00288 0.01472 0.00009
Cl1 -0.00021 -0.00107 0.00156
Cl2 -0.00290 -0.00253 -0.00016
Cl3 0.00049 -0.00078 0.00181
Cl4 0.00000 -0.00091 0.00147
Cl5 -0.00016 0.00048 -0.00055
Cl6 -0.00012 0.00064 -0.00134
Cl7 0.00003 -0.00007 0.00125
Cl8 -0.00009 0.00121 -0.00115
Cl9 0.00002 0.00042 0.00134
Cl10 0.00005 -0.00024 0.00136
Cl11 -0.00012 0.00125 -0.00091
Cl12 0.00011 0.00100 -0.00125
Cl13 -0.00024 -0.00108 0.00135
Cl14 0.00000 0.00058 -0.00106
Cl15 0.00022 -0.00111 0.00150
Cl16 -0.00007 -0.00052 0.00111
Cl17 0.00007 0.00071 -0.00136
Cl18 0.00003 0.00051 -0.00088
Cl19 -0.00890 -0.08071 0.00739
Cl20 0.00003 0.00033 -0.00087
Cl21 0.00628 0.00128 0.00386
Cl22 0.00281 0.00122 0.00340
Cl23 -0.00286 -0.00362 -0.00520
Cl24 -0.00016 -0.00003 -0.00203
Cl25 -0.00013 0.00011 0.00163
Cl26 0.00018 0.00266 -0.00192
Cl27 0.00009 -0.00050 0.00132
Cl28 -0.00130 0.01083 0.00822
Cl29 -0.00054 0.00122 -0.00229
Cl30 -0.00026 0.00124 -0.00076
Cl31 0.00026 0.00022 0.00198
Cl32 -0.00117 0.00164 -0.00123
Cl33 0.00006 0.00900 0.00582
Cl34 0.00004 0.00014 0.00163
Cl35 0.00005 0.00136 -0.00112
Cl36 0.00630 0.01694 -0.00970
Mn1 0.00107 -0.00066 -0.00252
Mn2 -0.00083 -0.00160 -0.00197
Mn3 -0.00009 -0.00057 0.00022
Mn4 0.00003 0.00003 -0.00014
Ni1 0.00034 0.00020 -0.00084
Ni2 -0.00016 -0.00093 -0.00020
Ni3 -0.00153 -0.00219 -0.00166
Ni4 -0.00807 0.03175 -0.00433
Cu1 -0.00001 -0.00005 0.00014
Cu2 -0.00031 -0.00142 -0.00059
Cu3 0.00057 -0.00107 0.00008
Cu4 0.00090 -0.00198 -0.00022
Zn1 0.00039 0.00030 -0.00015
Zn2 0.00014 0.00026 -0.00030
Zn3 0.00000 0.00019 -0.00088
Zn4 0.00852 0.01049 -0.00312
Zn5 0.00172 0.00539 0.00270
Zn6 -0.00055 0.00006 -0.00043

Cl19 moved by -0.00288 -0.01472 -0.00009
Cl1 -0.00025 -0.00096 0.00109
Cl2 0.00301 0.00474 -0.00294
Cl3 0.00032 -0.00065 0.00163
Cl4 -0.00004 -0.00073 0.00099
Cl5 -0.00017 0.00070 -0.00105
Cl6 0.00017 0.00141 -0.00186
Cl7 0.00012 -0.00060 0.00134
Cl8 -0.00014 0.00040 -0.00159
Cl9 -0.00006 -0.00188 0.00113
Cl10 0.00005 -0.00021 0.00132
Cl11 0.00022 0.00033 -0.00223
Cl12 0.00016 0.00056 -0.00135
Cl13 -0.00011 -0.00100 0.00147
Cl14 -0.00002 0.00061 -0.00127
Cl15 0.00022 -0.00094 0.00123
Cl16 0.00013 -0.00113 0.00145
Cl17 0.00008 0.00056 -0.00143
Cl18 -0.00001 0.00055 -0.00128
Cl19 0.00837 0.08204 -0.00639
Cl20 0.00004 0.00077 -0.00125
Cl21 -0.00611 -0.00223 -0.00132
Cl22 -0.00266 -0.00203 -0.00113
Cl23 0.00229 0.00548 0.00242
Cl24 -0.00034 0.00064 -0.00072
Cl25 -0.00013 -0.00158 0.00092
Cl26 -0.00011 -0.00124 -0.00019
Cl27 0.00007 -0.00108 0.00114
Cl28 0.00101 -0.01186 -0.00572
Cl29 0.00094 -0.00013 -0.00011
Cl30 0.00001 -0.00011 -0.00080
Cl31 0.00028 -0.00120 0.00125
Cl32 0.00101 -0.00011 -0.00187
Cl33 -0.00019 -0.01030 -0.00411
Cl34 -0.00022 -0.00165 0.00089
Cl35 -0.00011 -0.00075 -0.00172
Cl36 -0.00636 -0.01601 0.00691
Mn1 -0.00139 0.00062 0.00309
Mn2 0.00105 0.00164 0.00283
Mn3 0.00017 0.00048 -0.00008
Mn4 0.00001 0.00008 -0.00032
Ni1 0.00030 0.00006 0.00000
Ni2 0.00003 0.00099 0.00042
Ni3 0.00057 0.00199 0.00169
Ni4 0.00901 -0.03424 0.00558
Cu1 0.00007 0.00028 -0.00074
Cu2 -0.00009 0.00065 -0.00043
Cu3 0.00037 0.00162 0.00070
Cu4 -0.00047 0.00288 0.00013
Zn1 0.00005 -0.00039 0.00027
Zn2 0.00002 -0.00001 0.00011
Zn3 -0.00005 0.00004 0.00002
Zn4 -0.00906 -0.01065 0.00401
Zn5 -0.00156 -0.00583 -0.00137
Zn6 -0.00049 -0.00062 -0.00075

Cl19 moved by 0.00151 0.00344 0.01452
Cl1 -0.00024 -0.00078 0.00188
Cl2 -0.00960 0.00304 0.01721
Cl3 0.00031 -0.00045 0.00250
Cl4 -0.00005 -0.00067 0.00197
Cl5 -0.00019 0.00085 -0.00022
Cl6 -0.00043 0.00116 -0.00221
Cl7 0.00018 -0.00044 0.00173
Cl8 -0.00011 0.00099 -0.00108
Cl9 -0.00005 -0.00024 0.00138
Cl10 0.00014 -0.00022 0.00173
Cl11 -0.00001 0.00150 -0.00110
Cl12 0.00012 0.00081 -0.00096
Cl13 -0.00012 -0.00131 0.00205
Cl14 0.00000 0.00061 -0.00062
Cl15 0.00028 -0.00103 0.00200
Cl16 -0.00004 -0.00083 0.00141
Cl17 0.00013 0.00057 -0.00096
Cl18 0.00002 0.00071 -0.00056
Cl19 -0.00736 -0.01233 -0.08242
Cl20 0.00000 0.00068 -0.00063
Cl21 0.00408 0.00214 0.00013
Cl22 0.00147 0.00287 0.00018
Cl23 0.01013 -0.00942 0.00387
Cl24 -0.00176 -0.00022 0.00266
Cl25 -0.00020 -0.00017 0.00128
Cl26 0.00003 0.00023 -0.00100
Cl27 0.00007 -0.00075 0.00135
Cl28 -0.00119 0.00865 0.00453
Cl29 0.00127 -0.00092 0.00000
Cl30 -0.00034 0.00072 -0.00110
Cl31 0.00021 -0.00006 0.00166
Cl32 -0.00067 0.00121 -0.00326
Cl33 -0.00064 0.00836 0.00308
Cl34 0.00000 -0.00032 0.00158
Cl35 0.00004 0.00068 -0.00196
Cl36 -0.00019 -0.00366 -0.00332
Mn1 0.00154 -0.00289 0.00039
Mn2 -0.00051 -0.00119 -0.00073
Mn3 -0.00008 0.00010 -0.00041
Mn4 0.00020 0.00030 -0.00105
Ni1 0.00026 -0.00039 -0.00152
Ni2 0.00002 -0.00047 -0.00019
Ni3 -0.00074 -0.00204 0.00151
Ni4 0.00361 -0.00402 0.01202
Cu1 -0.00007 0.00073 -0.00077
Cu2 -0.00017 -0.00008 -0.00037
Cu3 0.00036 0.00009 0.00065
Cu4 0.00126 -0.00128 0.00078
Zn1 0.00002 -0.00057 -0.00136
Zn2 0.00008 0.00013 -0.00141
Zn3 0.00000 -0.00024 -0.00174
Zn4 -0.01201 -0.00050 0.01462
Zn5 0.01099 0.01061 0.02845
Zn6 -0.00003 -0.00023 -0.00166

Cl19 moved by -0.00151 -0.00344 -0.01452
Cl1 -0.00022 -0.00125 0.00078
Cl2 0.00937 -0.00076 -0.01965
Cl3 0.00050 -0.00098 0.00092
Cl4 0.00001 -0.00097 0.00049
Cl5 -0.00015 0.00033 -0.00138
Cl6 0.00046 0.00087 -0.00104
Cl7 -0.00003 -0.00022 0.00085
Cl8 -0.00012 0.00061 -0.00167
Cl9 0.00002 -0.00123 0.00108
Cl10 -0.00004 -0.00023 0.00094
Cl11 0.00011 0.00009 -0.00204
Cl12 0.00015 0.00075 -0.00165
Cl13 -0.00023 -0.00078 0.00077
Cl14 -0.00002 0.00057 -0.00171
Cl15 0.00016 -0.00102 0.00073
Cl16 0.00009 -0.00083 0.00114
Cl17 0.00002 0.00069 -0.00183
Cl18 0.00000 0.00035 -0.00160
Cl19 0.00674 0.01013 0.08196
Cl20 0.00008 0.00041 -0.00149
Cl21 -0.00405 -0.00307 0.00234
Cl22 -0.00122 -0.00370 0.00218
Cl23 -0.01046 0.01104 -0.00651
Cl24 0.00135 0.00087 -0.00558
Cl25 -0.00007 -0.00130 0.00126
Cl26 0.00003 0.00111 -0.00107
Cl27 0.00009 -0.00083 0.00111
Cl28 0.00090 -0.00980 -0.00218
Cl29 -0.00089 0.00206 -0.00241
Cl30 0.00008 0.00040 -0.00045
Cl31 0.00033 -0.00093 0.00158
Cl32 0.00050 0.00031 0.00021
Cl33 0.00055 -0.00961 -0.00123
Cl34 -0.00018 -0.00119 0.00094
Cl35 -0.00010 -0.00007 -0.00087
Cl36 0.00031 0.00513 0.00020
Mn1 -0.00185 0.00281 0.00022
Mn2 0.00074 0.00124 0.00163
Mn3 0.00015 -0.00018 0.00056
Mn4 -0.00016 -0.00019 0.00059
Ni1 0.00039 0.00065 0.00068
Ni2 -0.00016 0.00053 0.00042
Ni3 -0.00023 0.00184 -0.00151
Ni4 -0.00390 0.00397 -0.01135
Cu1 0.00013 -0.00050 0.00017
Cu2 -0.00022 -0.00070 -0.00065
Cu3 0.00058 0.00047 0.00012
Cu4 -0.00084 0.00219 -0.00089
Zn1 0.00043 0.00047 0.00149
Zn2 0.00007 0.00012 0.00121
Zn3 -0.00006 0.00048 0.00087
Zn4 0.01157 0.00019 -0.01397
Zn5 -0.00970 -0.01003 -0.02522
Zn6 -0.00102 -0.00034 0.00048

Cl20 moved by 0.01500 -0.00001 0.00002
Cl1 -0.00139 -0.00392 -0.00941
Cl2 0.00003 0.00113 -0.00147
Cl3 0.01016 -0.00530 0.01415
Cl4 -0.00038 0.00015 0.00202
Cl5 0.01742 -0.00053 -0.00075
Cl6 0.00006 0.00106 -0.00168
Cl7 -0.00016 0.00030 0.00103
Cl8 0.00004 0.00067 -0.00112
Cl9 0.00002 -0.00075 0.00129
Cl10 -0.00032 0.00813 -0.00103
Cl11 -0.00002 0.00087 -0.00154
Cl12 0.00009 0.00067 -0.00131
Cl13 -0.00018 -0.00098 0.00143
Cl14 -0.00005 0.00068 -0.00125
Cl15 0.00018 -0.00127 0.00132
Cl16 0.00001 -0.00089 0.00126
Cl17 0.00009 0.00069 -0.00150
Cl18 -0.00100 0.00118 -0.00140
Cl19 0.00014 -0.00054 0.00103
Cl20 -0.06470 0.00061 -0.00798
Cl21 0.00003 -0.00048 0.00122
Cl22 0.00046 -0.00039 -0.00030
Cl23 -0.00018 0.00089 -0.00144
Cl24 0.01675 0.00360 0.00070
Cl25 -0.00015 -0.00071 0.00130
Cl26 -0.00003 0.00074 -0.00105
Cl27 -0.00005 -0.00063 0.00142
Cl28 -0.00014 -0.00064 0.00119
Cl29 -0.00035 -0.00131 -0.00287
Cl30 -0.00013 0.00046 -0.00081
Cl31 0.00031 -0.00004 0.00152
Cl32 -0.00003 0.00077 -0.00148
Cl33 0.00090 -0.00161 0.00221
Cl34 -0.00011 -0.00075 0.00123
Cl35 -0.00005 0.00030 -0.00139
Cl36 0.00000 0.00073 -0.00149
Mn1 -0.00022 -0.00008 0.00027
Mn2 0.00012 -0.00013 0.00038
Mn3 0.00009 0.00009 0.00018
Mn4 -0.00014 0.00019 -0.00018
Ni1 0.01261 0.00099 0.00956
Ni2 -0.00003 0.00009 -0.00003
Ni3 -0.00036 -0.00020 -0.00004
Ni4 -0.00030 -0.00027 0.00025
Cu1 0.00008 -0.00011 -0.00128
Cu2 -0.00030 -0.00027 -0.00067
Cu3 0.00052 0.00020 0.00027
Cu4 0.00012 0.00073 0.00005
Zn1 0.00589 0.00171 -0.00340
Zn2 0.00032 -0.00023 -0.00007
Zn3 -0.00059 0.00122 -0.00082
Zn4 0.00004 -0.00005 0.00042
Zn5 -0.00002 -0.00024 0.00048
Zn6 0.00488 -0.00654 0.00159

Cl20 moved by -0.01500 0.00001 -0.00002
Cl1 0.00084 0.00190 0.01205
Cl2 0.00004 0.00113 -0.00150
Cl3 -0.00943 0.00394 -0.01091
Cl4 0.00037 -0.00179 0.00043
Cl5 -0.01773 0.00141 -0.00104
Cl6 -0.00001 0.00100 -0.00151
Cl7 0.00032 -0.00097 0.00156
Cl8 -0.00027 0.00093 -0.00162
Cl9 -0.00006 -0.00071 0.00117
Cl10 0.00032 -0.00855 0.00371
Cl11 0.00012 0.00072 -0.00161
Cl12 0.00018 0.00088 -0.00129
Cl13 -0.00017 -0.00111 0.00140
Cl14 0.00003 0.00050 -0.00109
Cl15 0.00026 -0.00078 0.00142
Cl16 0.00004 -0.00077 0.00130
Cl17 0.00006 0.00057 -0.00129
Cl18 0.00101 -0.00005 -0.00072
Cl19 0.00023 -0.00055 0.00110
Cl20 0.06372 -0.00029 0.00754
Cl21 -0.00004 -0.00044 0.00129
Cl22 -0.00019 -0.00043 0.00260
Cl23 -0.00031 0.00089 -0.00128
Cl24 -0.01715 -0.00269 -0.00330
Cl25 -0.00011 -0.00076 0.00125
Cl26 0.00009 0.00060 -0.00102
Cl27 0.00020 -0.00095 0.00104
Cl28 -0.00012 -0.00067 0.00112
Cl29 0.00076 0.00232 0.00043
Cl30 -0.00013 0.00066 -0.00077
Cl31 0.00022 -0.00094 0.00171
Cl32 -0.00015 0.00074 -0.00163
Cl33 -0.00102 0.00051 -0.00032
Cl34 -0.00007 -0.00076 0.00130
Cl35 -0.00002 0.00030 -0.00146
Cl36 0.00010 0.00061 -0.00156
Mn1 -0.00011 -0.00001 0.00032
Mn2 0.00011 0.00017 0.00051
Mn3 -0.00002 -0.00017 -0.00004
Mn4 0.00018 -0.00008 -0.00028
Ni1 -0.01215 -0.00097 -0.01097
Ni2 -0.00010 -0.00003 0.00026
Ni3 -0.00060 0.00002 0.00007
Ni4 0.00003 0.00007 0.00055
Cu1 -0.00002 0.00031 0.00070
Cu2 -0.00010 -0.00049 -0.00035
Cu3 0.00041 0.00036 0.00051
Cu4 0.00032 0.00019 -0.00013
Zn1 -0.00406 -0.00132 0.00263
Zn2 -0.00018 0.00048 -0.00014
Zn3 0.00055 -0.00099 -0.00001
Zn4 -0.00021 -0.00016 0.00026
Zn5 -0.00002 -0.00027 0.00044
Zn6 -0.00599 0.00649 -0.00283

Cl20 moved by 0.00288 0.01472 0.00009
Cl1 -0.00243 -0.00467 0.00142
Cl2 0.00006 0.00105 -0.00119
Cl3 -0.00567 -0.00505 -0.00656
Cl4 0.00080 -0.00094 0.00287
Cl5 0.00466 0.00210 0.00201
Cl6 0.00005 0.00090 -0.00126
Cl7 0.00043 -0.00120 0.00134
Cl8 -0.00019 0.00091 -0.00152
Cl9 -0.00003 -0.00064 0.00126
Cl10 0.00861 0.01473 -0.00617
Cl11 0.00008 0.00068 -0.00146
Cl12 0.00006 0.00109 -0.00144
Cl13 -0.00021 -0.00056 0.00161
Cl14 -0.00002 0.00155 -0.00082
Cl15 0.00001 -0.00061 0.00204
Cl16 0.00000 -0.00056 0.00135
Cl17 0.00003 0.00210 -0.00115
Cl18 -0.00046 0.01055 0.00618
Cl19 0.00017 -0.00077 0.00125
Cl20 -0.01157 -0.07767 0.00054
Cl21 -0.00005 -0.00066 0.00159
Cl22 0.00020 -0.00063 0.00055
Cl23 -0.00018 0.00075 -0.00130
Cl24 0.00331 0.00278 0.00095
Cl25 -0.00011 -0.00074 0.00137
Cl26 0.00006 0.00127 -0.00088
Cl27 0.00012 0.00022 0.00144
Cl28 -0.00012 -0.00071 0.00139
Cl29 0.00039 0.01231 0.00647
Cl30 -0.00004 0.00160 -0.00047
Cl31 0.00040 0.00155 0.00083
Cl32 -0.00008 0.00096 -0.00157
Cl33 -0.00084 0.00022 -0.00015
Cl34 -0.00020 -0.00019 0.00120
Cl35 -0.00002 0.00063 -0.00136
Cl36 0.00006 0.00066 -0.00154
Mn1 -0.00012 0.00010 -0.00021
Mn2 0.00016 0.00020 0.00028
Mn3 -0.00005 -0.00075 0.00014
Mn4 -0.00003 -0.00117 -0.00065
Ni1 0.00387 0.01131 0.00511
Ni2 -0.00013 -0.00003 0.00022
Ni3 -0.00057 -0.00043 0.00054
Ni4 -0.00018 0.00022 0.00054
Cu1 -0.00145 -0.00194 -0.00184
Cu2 0.00069 -0.00259 0.00021
Cu3 0.00059 -0.00130 0.00005
Cu4 0.00014 -0.00072 0.00001
Zn1 0.00927 0.01074 -0.00424
Zn2 -0.00073 -0.00182 -0.00244
Zn3 0.00065 -0.00054 -0.00299
Zn4 0.00008 0.00033 0.00010
Zn5 0.00005 -0.00006 -0.00014
Zn6 -0.00956 0.02543 -0.00352

Cl20 moved by -0.00288 -0.01472 -0.00009
Cl1 0.00193 0.00268 0.00139
Cl2 0.00001 0.00121 -0.00178
Cl3 0.00651 0.00354 0.01002
Cl4 -0.00085 -0.00066 -0.00042
Cl5 -0.00514 -0.00089 -0.00365
Cl6 0.00000 0.00116 -0.00194
Cl7 -0.00026 0.00048 0.00125
Cl8 -0.00004 0.00069 -0.00122
Cl9 -0.00001 -0.00082 0.00120
Cl10 -0.00827 -0.01479 0.00860
Cl11 0.00002 0.00091 -0.00168
Cl12 0.00020 0.00046 -0.00117
Cl13 -0.00014 -0.00152 0.00121
Cl14 -0.00001 -0.00036 -0.00151
Cl15 0.00043 -0.00143 0.00069
Cl16 0.00006 -0.00110 0.00122
Cl17 0.00012 -0.00085 -0.00164
Cl18 0.00049 -0.00974 -0.00854
Cl19 0.00020 -0.00033 0.00089
Cl20 0.01245 0.07686 -0.00148
Cl21 0.00004 -0.00026 0.00092
Cl22 0.00007 -0.00018 0.00173
Cl23 -0.00032 0.00103 -0.00143
Cl24 -0.00367 -0.00217 -0.00369
Cl25 -0.00015 -0.00072 0.00118
Cl26 0.00000 0.00006 -0.00119
Cl27 0.00003 -0.00180 0.00101
Cl28 -0.00015 -0.00060 0.00092
Cl29 0.00001 -0.01096 -0.00866
Cl30 -0.00023 -0.00047 -0.00110
Cl31 0.00011 -0.00261 0.00244
Cl32 -0.00009 0.00056 -0.00154
Cl33 0.00070 -0.00127 0.00200
Cl34 0.00001 -0.00131 0.00132
Cl35 -0.00004 -0.00003 -0.00149
Cl36 0.00005 0.00068 -0.00151
Mn1 -0.00021 -0.00018 0.00079
Mn2 0.00007 -0.00016 0.00061
Mn3 0.00013 0.00068 0.00001
Mn4 0.00006 0.00127 0.00018
Ni1 -0.00351 -0.01127 -0.00651
Ni2 0.00000 0.00010 0.00001
Ni3 -0.00039 0.00025 -0.00052
Ni4 -0.00008 -0.00043 0.00027
Cu1 0.00149 0.00219 0.00123
Cu2 -0.00107 0.00182 -0.00120
Cu3 0.00033 0.00188 0.00073
Cu4 0.00031 0.00163 -0.00009
Zn1 -0.00846 -0.01086 0.00413
Zn2 0.00089 0.00206 0.00225
Zn3 -0.00071 0.00073 0.00213
Zn4 -0.00025 -0.00055 0.00057
Zn5 -0.00010 -0.00045 0.00106
Zn6 0.00742 -0.02413 0.00199

Cl20 moved by 0.00151 0.00344 0.01452
Cl1 -0.00722 0.00109 0.01791
Cl2 0.00004 0.00135 -0.00084
Cl3 0.00971 -0.00818 0.00734
Cl4 0.00085 0.00076 0.00158
Cl5 0.00254 0.00262 -0.00221
Cl6 0.00003 0.00117 -0.00075
Cl7 0.00001 -0.00071 0.00026
Cl8 -0.00006 0.00061 -0.00086
Cl9 0.00000 -0.00075 0.00162
Cl10 -0.00045 -0.00388 -0.00054
Cl11 0.00011 0.00072 -0.00104
Cl12 0.00009 0.00083 -0.00121
Cl13 -0.00015 -0.00064 0.00176
Cl14 0.00001 0.00120 -0.00123
Cl15 0.00022 -0.00018 0.00186
Cl16 0.00000 -0.00076 0.00161
Cl17 0.00005 0.00126 -0.00122
Cl18 -0.00102 0.00855 0.00204
Cl19 0.00013 -0.00040 0.00150
Cl20 -0.01306 -0.01382 -0.08746
Cl21 -0.00006 -0.00023 0.00191
Cl22 -0.00131 -0.00076 0.00460
Cl23 -0.00033 0.00110 -0.00059
Cl24 0.00208 0.00385 -0.00227
Cl25 -0.00012 -0.00068 0.00178
Cl26 0.00006 0.00103 -0.00099
Cl27 0.00021 -0.00057 0.00084
Cl28 -0.00011 -0.00051 0.00173
Cl29 -0.00002 0.01066 0.00267
Cl30 -0.00005 0.00112 -0.00050
Cl31 0.00034 -0.00083 0.00161
Cl32 0.00004 0.00073 -0.00124
Cl33 0.00112 -0.00203 0.00224
Cl34 -0.00032 -0.00057 0.00088
Cl35 -0.00005 0.00029 -0.00126
Cl36 0.00008 0.00065 -0.00113
Mn1 -0.00011 -0.00035 -0.00101
Mn2 0.00013 0.00007 -0.00075
Mn3 -0.00004 -0.00010 -0.00041
Mn4 0.00011 -0.00073 -0.00056
Ni1 0.01278 0.01109 0.03588
Ni2 0.00006 0.00024 -0.00053
Ni3 -0.00054 0.00049 -0.00051
Ni4 0.00040 -0.00006 -0.00041
Cu1 -0.00033 -0.00163 0.00128
Cu2 0.00075 -0.00208 0.00096
Cu3 0.00033 -0.00001 0.00058
Cu4 0.00015 0.00061 0.00023
Zn1 -0.00967 -0.00006 0.01220
Zn2 -0.00033 -0.00161 -0.00101
Zn3 0.00104 -0.00250 0.00002
Zn4 -0.00030 -0.00054 -0.00115
Zn5 -0.00004 -0.00079 -0.00098
Zn6 0.00220 -0.00612 0.00579

Cl20 moved by -0.00151 -0.00344 -0.01452
Cl1 0.00696 -0.00314 -0.01572
Cl2 0.00004 0.00092 -0.00213
Cl3 -0.00902 0.00686 -0.00396
Cl4 -0.00090 -0.00239 0.00091
Cl5 -0.00288 -0.00141 0.00066
Cl6 0.00002 0.00089 -0.00245
Cl7 0.00014 0.00003 0.00231
Cl8 -0.00017 0.00099 -0.00188
Cl9 -0.00004 -0.00071 0.00084
Cl10 0.00050 0.00333 0.00326
Cl11 0.00000 0.00087 -0.00210
Cl12 0.00017 0.00073 -0.00139
Cl13 -0.00020 -0.00145 0.00107
Cl14 -0.00004 -0.00001 -0.00109
Cl15 0.00022 -0.00187 0.00088
Cl16 0.00005 -0.00090 0.00096
Cl17 0.00010 0.00000 -0.00156
Cl18 0.00105 -0.00761 -0.00423
Cl19 0.00023 -0.00069 0.00064
Cl20 0.01445 0.01632 0.08856
Cl21 0.00005 -0.00068 0.00060
Cl22 0.00151 -0.00007 -0.00218
Cl23 -0.00016 0.00068 -0.00212
Cl24 -0.00254 -0.00323 -0.00057
Cl25 -0.00014 -0.00078 0.00077
Cl26 0.00000 0.00030 -0.00107
Cl27 -0.00006 -0.00102 0.00161
Cl28 -0.00016 -0.00080 0.00058
Cl29 0.00040 -0.00941 -0.00505
Cl30 -0.00021 0.00001 -0.00107
Cl31 0.00019 -0.00015 0.00162
Cl32 -0.00021 0.00079 -0.00187
Cl33 -0.00124 0.00091 -0.00037
Cl34 0.00013 -0.00095 0.00163
Cl35 -0.00002 0.00030 -0.00160
Cl36 0.00003 0.00068 -0.00191
Mn1 -0.00022 0.00026 0.00159
Mn2 0.00010 -0.00004 0.00164
Mn3 0.00012 0.00002 0.00054
Mn4 -0.00007 0.00084 0.00009
Ni1 -0.01371 -0.01214 -0.03976
Ni2 -0.00019 -0.00017 0.00075
Ni3 -0.00042 -0.00066 0.00053
Ni4 -0.00064 -0.00014 0.00121
Cu1 0.00039 0.00189 -0.00185
Cu2 -0.00113 0.00131 -0.00195
Cu3 0.00060 0.00059 0.00021
Cu4 0.00029 0.00032 -0.00031
Zn1 0.01031 0.00003 -0.01202
Zn2 0.00048 0.00185 0.00079
Zn3 -0.00110 0.00272 -0.00092
Zn4 0.00012 0.00031 0.00181
Zn5 0.00000 0.00026 0.00190
Zn6 -0.00319 0.00540 -0.00686

Cl21 moved by 0.01500 -0.00001 0.00002
Cl1 -0.00021 -0.00097 0.00125
Cl2 0.00836 -0.00332 0.00821
Cl3 0.00041 -0.00072 0.00172
Cl4 -0.00008 -0.00075 0.00123
Cl5 -0.00018 0.00060 -0.00079
Cl6 -0.00126 -0.00153 -0.00976
Cl7 0.00000 -0.00025 0.00126
Cl8 -0.00013 0.00061 -0.00142
Cl9 -0.00001 -0.00078 0.00111
Cl10 0.00014 -0.00020 0.00127
Cl11 0.00050 0.00128 -0.00137
Cl12 0.00013 0.00077 -0.00131
Cl13 -0.00024 -0.00117 0.00140
Cl14 0.00005 0.00056 -0.00112
Cl15 0.00036 -0.00110 0.00163
Cl16 0.00005 -0.00076 0.00119
Cl17 0.00006 0.00058 -0.00142
Cl18 -0.00002 0.00055 -0.00107
Cl19 0.01957 0.00179 0.00258
Cl20 0.00007 0.00050 -0.00111
Cl21 -0.06324 -0.00079 -0.00265
Cl22 -0.00067 -0.00174 0.00012
Cl23 -0.00190 0.01001 -0.00390
Cl24 -0.00032 0.00035 -0.00147
Cl25 -0.00054 0.00009 0.00141
Cl26 0.00092 -0.00015 0.00019
Cl27 0.00011 -0.00077 0.00126
Cl28 0.01757 -0.00458 -0.00068
Cl29 0.00043 0.00053 -0.00347
Cl30 -0.00011 0.00122 -0.00093
Cl31 0.00030 -0.00058 0.00161
Cl32 -0.00010 0.00082 -0.00134
Cl33 -0.00013 -0.00052 0.00094
Cl34 -0.00012 -0.00077 0.00126
Cl35 -0.00008 0.00029 -0.00146
Cl36 -0.00022 0.00110 -0.00178
Mn1 0.00681 0.00255 0.01156
Mn2 -0.00020 0.00104 0.00046
Mn3 -0.00007 0.00012 0.00017
Mn4 0.00007 0.00021 -0.00013
Ni1 0.00027 0.00011 -0.00041
Ni2 0.00003 -0.00017 0.00012
Ni3 -0.00053 0.00009 -0.00008
Ni4 -0.00019 -0.00011 -0.00078
Cu1 -0.00004 -0.00010 -0.00039
Cu2 -0.00010 -0.00054 -0.00056
Cu3 0.00044 0.00046 0.00043
Cu4 0.00026 0.00038 -0.00014
Zn1 0.00023 -0.00004 0.00011
Zn2 0.00012 0.00019 -0.00024
Zn3 -0.00004 -0.00004 -0.00051
Zn4 0.00594 -0.00667 0.00328
Zn5 0.00792 0.00247 -0.00510
Zn6 -0.00037 -0.00016 -0.00039

Cl21 moved by -0.01500 0.00001 -0.00002
Cl1 -0.00025 -0.00106 0.00140
Cl2 -0.00819 0.00551 -0.01103
Cl3 0.00041 -0.00072 0.00173
Cl4 0.00003 -0.00087 0.00123
Cl5 -0.00016 0.00057 -0.00081
Cl6 0.00139 0.00359 0.00657
Cl7 0.00016 -0.00042 0.00132
Cl8 -0.00009 0.00095 -0.00133
Cl9 -0.00003 -0.00064 0.00135
Cl10 -0.00005 -0.00027 0.00140
Cl11 -0.00037 0.00031 -0.00180
Cl12 0.00013 0.00077 -0.00129
Cl13 -0.00011 -0.00091 0.00143
Cl14 -0.00007 0.00063 -0.00122
Cl15 0.00008 -0.00095 0.00111
Cl16 -0.00002 -0.00092 0.00140
Cl17 0.00008 0.00069 -0.00136
Cl18 0.00004 0.00051 -0.00110
Cl19 -0.01928 -0.00320 -0.00059
Cl20 0.00001 0.00059 -0.00101
Cl21 0.06465 0.00081 0.00350
Cl22 0.00096 0.00102 0.00222
Cl23 0.00154 -0.00825 0.00117
Cl24 -0.00017 0.00028 -0.00130
Cl25 0.00029 -0.00158 0.00112
Cl26 -0.00088 0.00153 -0.00228
Cl27 0.00005 -0.00083 0.00120
Cl28 -0.01795 0.00357 0.00316
Cl29 -0.00005 0.00058 0.00107
Cl30 -0.00016 -0.00007 -0.00062
Cl31 0.00023 -0.00037 0.00161
Cl32 -0.00006 0.00072 -0.00180
Cl33 -0.00003 -0.00055 0.00091
Cl34 -0.00006 -0.00076 0.00124
Cl35 0.00001 0.00031 -0.00142
Cl36 0.00033 0.00019 -0.00123
Mn1 -0.00708 -0.00242 -0.01055
Mn2 0.00041 -0.00101 0.00040
Mn3 0.00014 -0.00020 -0.00003
Mn4 -0.00003 -0.00010 -0.00033
Ni1 0.00038 0.00015 -0.00044
Ni2 -0.00016 0.00024 0.00011
Ni3 -0.00042 -0.00029 0.00012
Ni4 -0.00008 -0.00007 0.00157
Cu1 0.00010 0.00035 -0.00022
Cu2 -0.00030 -0.00023 -0.00046
Cu3 0.00049 0.00010 0.00035
Cu4 0.00016 0.00052 0.00007
Zn1 0.00021 -0.00005 0.00000
Zn2 0.00003 0.00006 0.00004
Zn3 -0.00002 0.00027 -0.00036
Zn4 -0.00601 0.00588 -0.00254
Zn5 -0.00957 -0.00356 0.00712
Zn6 -0.00067 -0.00039 -0.00080

Cl21 moved by 0.00288 0.01472 0.00009
Cl1 -0.00021 -0.00115 0.00156
Cl2 -0.00409 -0.00306 -0.00695
Cl3 0.00043 -0.00081 0.00195
Cl4 0.00000 -0.00094 0.00131
Cl5 -0.00015 0.00054 -0.00062
Cl6 -0.00260 -0.00262 -0.00066
Cl7 0.00006 -0.00032 0.00129
Cl8 -0.00021 0.00125 -0.00083
Cl9 0.00003 0.00011 0.00148
Cl10 0.00012 -0.00037 0.00138
Cl11 0.00049 0.00130 -0.00059
Cl12 0.00019 0.00129 -0.00105
Cl13 -0.00028 -0.00074 0.00115
Cl14 -0.00003 0.00068 -0.00121
Cl15 0.00012 -0.00103 0.00116
Cl16 0.00004 0.00045 0.00131
Cl17 0.00002 0.00091 -0.00141
Cl18 0.00005 0.00052 -0.00105
Cl19 0.00291 0.00188 0.00365
Cl20 0.00003 0.00034 -0.00079
Cl21 -0.01348 -0.07164 0.00497
Cl22 0.00112 0.01131 0.00823
Cl23 0.00793 0.01797 -0.01040
Cl24 -0.00020 -0.00004 -0.00121
Cl25 -0.00057 0.00576 0.00574
Cl26 -0.00058 0.00104 -0.00200
Cl27 0.00009 -0.00061 0.00123
Cl28 0.00290 0.00021 0.00355
Cl29 0.00026 0.00004 -0.00208
Cl30 0.00013 0.00314 -0.00207
Cl31 0.00029 0.00075 0.00187
Cl32 0.00022 0.00192 -0.00118
Cl33 -0.00006 0.00031 0.00126
Cl34 -0.00008 -0.00052 0.00128
Cl35 -0.00010 0.00095 -0.00149
Cl36 0.00044 0.00049 -0.00140
Mn1 0.00346 0.00711 0.00675
Mn2 0.00075 -0.00077 -0.00199
Mn3 -0.00009 -0.00125 -0.00016
Mn4 -0.00007 -0.00062 0.00005
Ni1 0.00035 0.00023 -0.00075
Ni2 -0.00074 -0.00149 -0.00178
Ni3 0.00045 -0.00290 0.00016
Ni4 -0.00203 -0.00267 -0.00129
Cu1 -0.00009 0.00056 -0.00010
Cu2 -0.00018 -0.00054 -0.00002
Cu3 0.00035 -0.00055 0.00057
Cu4 0.00025 -0.00130 -0.00040
Zn1 0.00029 0.00018 -0.00041
Zn2 0.00006 0.00011 0.00017
Zn3 0.00003 0.00031 -0.00050
Zn4 -0.00786 0.02221 -0.00229
Zn5 0.01020 0.01186 -0.00467
Zn6 -0.00034 0.00020 -0.00071

Cl21 moved by -0.00288 -0.01472 -0.00009
Cl1 -0.00025 -0.00087 0.00110
Cl2 0.00414 0.00537 0.00395
Cl3 0.00038 -0.00063 0.00150
Cl4 -0.00005 -0.00068 0.00116
Cl5 -0.00019 0.00064 -0.00098
Cl6 0.00267 0.00463 -0.00267
Cl7 0.00009 -0.00036 0.00129
Cl8 -0.00002 0.00031 -0.00192
Cl9 -0.00007 -0.00154 0.00098
Cl10 -0.00003 -0.00009 0.00129
Cl11 -0.00036 0.00029 -0.00258
Cl12 0.00007 0.00025 -0.00154
Cl13 -0.00007 -0.00134 0.00168
Cl14 0.00001 0.00051 -0.00113
Cl15 0.00032 -0.00101 0.00157
Cl16 -0.00001 -0.00212 0.00128
Cl17 0.00013 0.00036 -0.00138
Cl18 -0.00002 0.00055 -0.00113
Cl19 -0.00267 -0.00297 -0.00151
Cl20 0.00006 0.00075 -0.00133
Cl21 0.01283 0.07285 -0.00350
Cl22 -0.00085 -0.01238 -0.00612
Cl23 -0.00865 -0.01665 0.00797
Cl24 -0.00030 0.00067 -0.00155
Cl25 0.00031 -0.00709 -0.00309
Cl26 0.00065 0.00030 -0.00005
Cl27 0.00007 -0.00100 0.00123
Cl28 -0.00304 -0.00159 -0.00121
Cl29 0.00013 0.00106 -0.00030
Cl30 -0.00037 -0.00189 0.00046
Cl31 0.00025 -0.00170 0.00134
Cl32 -0.00038 -0.00038 -0.00196
Cl33 -0.00010 -0.00136 0.00060
Cl34 -0.00011 -0.00101 0.00122
Cl35 0.00002 -0.00035 -0.00139
Cl36 -0.00033 0.00085 -0.00161
Mn1 -0.00360 -0.00713 -0.00575
Mn2 -0.00050 0.00084 0.00288
Mn3 0.00017 0.00117 0.00030
Mn4 0.00011 0.00072 -0.00052
Ni1 0.00030 0.00003 -0.00008
Ni2 0.00059 0.00156 0.00198
Ni3 -0.00142 0.00270 -0.00014
Ni4 0.00180 0.00243 0.00211
Cu1 0.00015 -0.00031 -0.00051
Cu2 -0.00021 -0.00022 -0.00099
Cu3 0.00057 0.00113 0.00020
Cu4 0.00019 0.00219 0.00032
Zn1 0.00015 -0.00027 0.00053
Zn2 0.00009 0.00013 -0.00037
Zn3 -0.00009 -0.00008 -0.00037
Zn4 0.00879 -0.02417 0.00332
Zn5 -0.01067 -0.01232 0.00589
Zn6 -0.00070 -0.00075 -0.00048

Cl21 moved by 0.00151 0.00344 0.01452
Cl1 -0.00024 -0.00087 0.00208
Cl2 0.00809 -0.00556 0.00206
Cl3 0.00040 -0.00048 0.00230
Cl4 0.00003 -0.00086 0.00180
Cl5 -0.00014 0.00075 -0.00025
Cl6 -0.00711 0.00290 0.01343
Cl7 0.00022 -0.00039 0.00173
Cl8 -0.00013 0.00149 -0.00093
Cl9 -0.00001 -0.00014 0.00117
Cl10 -0.00007 0.00001 0.00208
Cl11 0.00038 0.00186 -0.00096
Cl12 0.00019 0.00110 -0.00092
Cl13 -0.00023 -0.00102 0.00156
Cl14 0.00003 0.00055 -0.00075
Cl15 0.00024 -0.00122 0.00195
Cl16 -0.00002 -0.00032 0.00146
Cl17 0.00004 0.00067 -0.00102
Cl18 0.00003 0.00060 -0.00058
Cl19 0.00135 0.00282 0.00013
Cl20 0.00000 0.00083 -0.00042
Cl21 -0.01000 -0.01270 -0.08377
Cl22 0.00070 0.00955 0.00477
Cl23 -0.00061 -0.00311 -0.00358
Cl24 -0.00036 0.00046 -0.00108
Cl25 -0.00064 0.00452 0.00307
Cl26 0.00099 -0.00045 0.00021
Cl27 0.00010 -0.00088 0.00147
Cl28 0.00154 0.00135 -0.00028
Cl29 -0.00146 0.00003 0.00427
Cl30 -0.00016 -0.00001 -0.00071
Cl31 0.00019 0.00010 0.00180
Cl32 0.00011 0.00117 -0.00205
Cl33 -0.00009 -0.00003 0.00089
Cl34 -0.00007 -0.00072 0.00137
Cl35 -0.00022 0.00054 -0.00186
Cl36 0.00002 0.00069 -0.00245
Mn1 0.01496 0.01390 0.03528
Mn2 0.00119 -0.00274 0.00086
Mn3 0.00010 -0.00067 -0.00030
Mn4 -0.00004 0.00006 -0.00075
Ni1 0.00037 -0.00020 -0.00152
Ni2 -0.00043 -0.00125 -0.00069
Ni3 0.00053 -0.00203 0.00109
Ni4 -0.00093 -0.00217 0.00238
Cu1 0.00042 0.00013 -0.00104
Cu2 -0.00033 0.00027 -0.00091
Cu3 0.00060 0.00049 0.00066
Cu4 0.00010 0.00015 0.00015
Zn1 0.00021 -0.00066 -0.00132
Zn2 0.00023 0.00036 -0.00092
Zn3 -0.00004 0.00013 -0.00168
Zn4 0.00347 -0.00688 0.00777
Zn5 -0.01264 -0.00128 0.01505
Zn6 -0.00082 -0.00082 -0.00213

Cl21 moved by -0.00151 -0.00344 -0.01452
Cl1 -0.00022 -0.00116 0.00057
Cl2 -0.00791 0.00770 -0.00500
Cl3 0.00042 -0.00096 0.00115
Cl4 -0.00008 -0.00077 0.00066
Cl5 -0.00019 0.00042 -0.00135
Cl6 0.00696 -0.00082 -0.01623
Cl7 -0.00007 -0.00029 0.00085
Cl8 -0.00009 0.00008 -0.00182
Cl9 -0.00003 -0.00129 0.00129
Cl10 0.00016 -0.00047 0.00058
Cl11 -0.00026 -0.00027 -0.00223
Cl12 0.00007 0.00045 -0.00168
Cl13 -0.00012 -0.00106 0.00126
Cl14 -0.00005 0.00064 -0.00159
Cl15 0.00020 -0.00083 0.00078
Cl16 0.00005 -0.00135 0.00112
Cl17 0.00011 0.00060 -0.00177
Cl18 -0.00001 0.00046 -0.00160
Cl19 -0.00103 -0.00392 0.00211
Cl20 0.00008 0.00026 -0.00170
Cl21 0.00896 0.01069 0.08399
Cl22 -0.00040 -0.01050 -0.00248
Cl23 0.00018 0.00499 0.00079
Cl24 -0.00013 0.00017 -0.00168
Cl25 0.00038 -0.00591 -0.00050
Cl26 -0.00096 0.00183 -0.00229
Cl27 0.00006 -0.00072 0.00099
Cl28 -0.00177 -0.00270 0.00256
Cl29 0.00195 0.00110 -0.00688
Cl30 -0.00011 0.00117 -0.00085
Cl31 0.00034 -0.00105 0.00141
Cl32 -0.00027 0.00037 -0.00108
Cl33 -0.00006 -0.00102 0.00097
Cl34 -0.00012 -0.00081 0.00113
Cl35 0.00015 0.00007 -0.00102
Cl36 0.00010 0.00060 -0.00056
Mn1 -0.01394 -0.01284 -0.03240
Mn2 -0.00095 0.00277 0.00007
Mn3 -0.00003 0.00059 0.00044
Mn4 0.00008 0.00004 0.00030
Ni1 0.00028 0.00046 0.00068
Ni2 0.00029 0.00131 0.00092
Ni3 -0.00150 0.00184 -0.00107
Ni4 0.00067 0.00194 -0.00160
Cu1 -0.00037 0.00011 0.00043
Cu2 -0.00006 -0.00104 -0.00011
Cu3 0.00033 0.00007 0.00011
Cu4 0.00033 0.00074 -0.00022
Zn1 0.00022 0.00057 0.00144
Zn2 -0.00008 -0.00011 0.00073
Zn3 -0.00001 0.00010 0.00081
Zn4 -0.00367 0.00677 -0.00721
Zn5 0.01230 0.00068 -0.01416
Zn6 -0.00021 0.00028 0.00095

Cl22 moved by 0.01500 -0.00001 0.00002
Cl1 -0.00018 -0.00103 0.00124
Cl2 -0.00024 0.00100 -0.00192
Cl3 0.00035 -0.00068 0.00174
Cl4 -0.00003 -0.00083 0.00123
Cl5 -0.00019 0.00060 -0.00081
Cl6 0.00000 0.00081 -0.00160
Cl7 0.00006 -0.00036 0.00130
Cl8 -0.00013 0.00077 -0.00138
Cl9 -0.00007 -0.00077 0.00123
Cl10 0.00014 -0.00024 0.00143
Cl11 0.00005 0.00076 -0.00155
Cl12 0.00017 0.00077 -0.00125
Cl13 -0.00022 -0.00097 0.00140
Cl14 -0.00002 0.00061 -0.00116
Cl15 0.00023 -0.00100 0.00129
Cl16 0.00015 -0.00091 0.00149
Cl17 0.00006 0.00066 -0.00138
Cl18 0.00003 0.00052 -0.00112
Cl19 0.01750 -0.00102 0.00086
Cl20 0.00035 0.00056 -0.00255
Cl21 -0.00081 0.00067 0.00161
Cl22 -0.06716 0.00316 -0.00305
Cl23 -0.00150 -0.00119 -0.00792
Cl24 0.00072 -0.00083 -0.00018
Cl25 -0.00011 -0.00068 0.00124
Cl26 -0.00001 0.00057 -0.00118
Cl27 0.00008 -0.00089 0.00117
Cl28 -0.00023 -0.00062 0.00122
Cl29 0.00026 0.00093 -0.00130
Cl30 -0.00023 0.00073 -0.00066
Cl31 -0.00049 -0.00124 0.00020
Cl32 -0.00059 0.00897 -0.00392
Cl33 0.01431 0.00107 0.00197
Cl34 -0.00013 -0.00074 0.00119
Cl35 -0.00067 -0.00053 -0.00174
Cl36 0.01091 -0.00600 0.00760
Mn1 -0.00014 -0.00005 0.00007
Mn2 0.00002 0.00012 0.00038
Mn3 0.00009 -0.00001 -0.00008
Mn4 0.00000 -0.00008 -0.00027
Ni1 0.00048 0.00021 -0.00035
Ni2 -0.00003 0.00014 0.00014
Ni3 0.01129 -0.00977 0.00425
Ni4 0.01031 0.00310 -0.00509
Cu1 -0.00004 0.00046 -0.00010
Cu2 -0.00017 -0.00043 -0.00056
Cu3 0.00052 0.00047 0.00059
Cu4 0.00002 0.00009 -0.00088
Zn1 0.00005 -0.00019 -0.00008
Zn2 0.00004 0.00010 -0.00007
Zn3 -0.00005 0.00013 -0.00042
Zn4 0.00600 0.00278 0.00875
Zn5 -0.00034 0.00067 -0.00040
Zn6 -0.00039 -0.00035 -0.00063

Cl22 moved by -0.01500 0.00001 -0.00002
Cl1 -0.00028 -0.00099 0.00142
Cl2 0.00031 0.00126 -0.00105
Cl3 0.00046 -0.00075 0.00169
Cl4 -0.00001 -0.00081 0.00124
Cl5 -0.00014 0.00058 -0.00079
Cl6 0.00005 0.00125 -0.00160
Cl7 0.00010 -0.00030 0.00129
Cl8 -0.00010 0.00085 -0.00136
Cl9 0.00004 -0.00070 0.00123
Cl10 -0.00005 -0.00020 0.00125
Cl11 0.00005 0.00082 -0.00158
Cl12 0.00010 0.00079 -0.00135
Cl13 -0.00013 -0.00111 0.00142
Cl14 0.00000 0.00057 -0.00118
Cl15 0.00021 -0.00105 0.00144
Cl16 -0.00009 -0.00074 0.00106
Cl17 0.00009 0.00060 -0.00140
Cl18 -0.00001 0.00054 -0.00104
Cl19 -0.01710 0.00017 0.00141
Cl20 -0.00029 0.00054 0.00042
Cl21 0.00082 -0.00166 0.00086
Cl22 0.06881 -0.00293 0.00355
Cl23 0.00111 0.00297 0.00514
Cl24 -0.00123 0.00148 -0.00262
Cl25 -0.00015 -0.00079 0.00130
Cl26 0.00007 0.00077 -0.00089
Cl27 0.00008 -0.00068 0.00129
Cl28 -0.00003 -0.00069 0.00109
Cl29 0.00015 0.00017 -0.00109
Cl30 -0.00003 0.00040 -0.00090
Cl31 0.00103 0.00031 0.00307
Cl32 0.00050 -0.00741 0.00080
Cl33 -0.01450 -0.00241 -0.00022
Cl34 -0.00006 -0.00078 0.00133
Cl35 0.00059 0.00112 -0.00110
Cl36 -0.01075 0.00722 -0.01048
Mn1 -0.00018 -0.00003 0.00052
Mn2 0.00021 -0.00009 0.00051
Mn3 -0.00002 -0.00007 0.00022
Mn4 0.00004 0.00019 -0.00019
Ni1 0.00017 0.00005 -0.00049
Ni2 -0.00010 -0.00007 0.00009
Ni3 -0.01201 0.00897 -0.00410
Ni4 -0.01244 -0.00388 0.00699
Cu1 0.00010 -0.00024 -0.00051
Cu2 -0.00023 -0.00033 -0.00046
Cu3 0.00042 0.00009 0.00019
Cu4 0.00041 0.00084 0.00078
Zn1 0.00039 0.00009 0.00020
Zn2 0.00011 0.00015 -0.00014
Zn3 -0.00001 0.00010 -0.00045
Zn4 -0.00611 -0.00278 -0.00759
Zn5 0.00028 -0.00119 0.00129
Zn6 -0.00065 -0.00021 -0.00056

Cl22 moved by 0.00288 0.01472 0.00009
Cl1 -0.00016 -0.00109 0.00143
Cl2 -0.00006 0.00065 -0.00143
Cl3 0.00043 -0.00072 0.00173
Cl4 -0.00001 -0.00089 0.00145
Cl5 -0.00015 0.00041 -0.00063
Cl6 -0.00021 0.00138 -0.00089
Cl7 0.00006 0.00001 0.00136
Cl8 -0.00014 0.00102 -0.00131
Cl9 -0.00006 -0.00046 0.00111
Cl10 0.00000 0.00001 0.00131
Cl11 0.00006 0.00119 -0.00133
Cl12 0.00014 0.00086 -0.00126
Cl13 -0.00016 -0.00113 0.00153
Cl14 -0.00001 0.00055 -0.00096
Cl15 0.00022 -0.00110 0.00165
Cl16 -0.00001 -0.00079 0.00125
Cl17 0.00008 0.00062 -0.00127
Cl18 0.00000 0.00044 -0.00081
Cl19 0.00513 0.00064 0.00388
Cl20 0.00011 0.00032 -0.00162
Cl21 -0.00154 0.01203 0.00889
Cl22 -0.01042 -0.08227 0.00461
Cl23 -0.00322 -0.00245 0.00060
Cl24 -0.00104 0.00107 -0.00249
Cl25 -0.00011 0.00036 0.00146
Cl26 -0.00009 0.00135 -0.00097
Cl27 0.00019 0.00012 0.00157
Cl28 -0.00027 0.00020 0.00152
Cl29 0.00032 0.00231 -0.00189
Cl30 -0.00018 0.00146 -0.00058
Cl31 -0.00002 0.00910 0.00702
Cl32 0.00815 0.01608 -0.00946
Cl33 0.00274 0.00105 0.00235
Cl34 -0.00010 -0.00027 0.00147
Cl35 -0.00132 0.00137 -0.00124
Cl36 -0.00192 -0.00429 -0.00569
Mn1 -0.00122 -0.00150 -0.00215
Mn2 0.00009 -0.00109 0.00006
Mn3 0.00003 -0.00009 0.00013
Mn4 0.00006 0.00018 -0.00046
Ni1 0.00049 0.00040 -0.00059
Ni2 -0.00021 -0.00039 0.00012
Ni3 -0.00790 0.02909 -0.00443
Ni4 0.00805 0.01441 -0.00346
Cu1 -0.00009 -0.00089 -0.00037
Cu2 -0.00008 -0.00177 -0.00084
Cu3 0.00104 -0.00192 0.00045
Cu4 -0.00060 -0.00124 -0.00148
Zn1 0.00019 0.00024 0.00019
Zn2 0.00012 0.00021 -0.00056
Zn3 -0.00001 0.00023 -0.00095
Zn4 0.00278 0.00617 0.00440
Zn5 0.00139 -0.00060 -0.00228
Zn6 -0.00056 -0.00056 -0.00012

Cl22 moved by -0.00288 -0.01472 -0.00009
Cl1 -0.00029 -0.00094 0.00123
Cl2 0.00013 0.00159 -0.00154
Cl3 0.00038 -0.00071 0.00170
Cl4 -0.00003 -0.00075 0.00102
Cl5 -0.00018 0.00077 -0.00096
Cl6 0.00025 0.00068 -0.00230
Cl7 0.00009 -0.00067 0.00123
Cl8 -0.00009 0.00061 -0.00143
Cl9 0.00003 -0.00102 0.00134
Cl10 0.00010 -0.00046 0.00137
Cl11 0.00003 0.00039 -0.00179
Cl12 0.00012 0.00070 -0.00135
Cl13 -0.00019 -0.00095 0.00128
Cl14 -0.00002 0.00063 -0.00137
Cl15 0.00022 -0.00095 0.00107
Cl16 0.00007 -0.00086 0.00129
Cl17 0.00007 0.00064 -0.00152
Cl18 0.00002 0.00062 -0.00134
Cl19 -0.00460 -0.00174 -0.00175
Cl20 -0.00004 0.00078 -0.00050
Cl21 0.00150 -0.01264 -0.00618
Cl22 0.00990 0.08383 -0.00352
Cl23 0.00276 0.00420 -0.00345
Cl24 0.00054 -0.00047 -0.00028
Cl25 -0.00015 -0.00182 0.00110
Cl26 0.00015 -0.00001 -0.00109
Cl27 -0.00003 -0.00169 0.00089
Cl28 0.00001 -0.00150 0.00079
Cl29 0.00011 -0.00114 -0.00053
Cl30 -0.00007 -0.00034 -0.00098
Cl31 0.00059 -0.01032 -0.00392
Cl32 -0.00854 -0.01501 0.00666
Cl33 -0.00300 -0.00210 -0.00051
Cl34 -0.00008 -0.00123 0.00106
Cl35 0.00130 -0.00076 -0.00158
Cl36 0.00194 0.00576 0.00257
Mn1 0.00087 0.00143 0.00271
Mn2 0.00014 0.00112 0.00083
Mn3 0.00004 0.00000 0.00002
Mn4 -0.00002 -0.00007 0.00000
Ni1 0.00016 -0.00014 -0.00024
Ni2 0.00007 0.00045 0.00011
Ni3 0.00807 -0.03141 0.00486
Ni4 -0.00869 -0.01469 0.00449
Cu1 0.00014 0.00112 -0.00023
Cu2 -0.00031 0.00099 -0.00018
Cu3 -0.00012 0.00248 0.00031
Cu4 0.00103 0.00212 0.00140
Zn1 0.00025 -0.00034 -0.00007
Zn2 0.00003 0.00004 0.00036
Zn3 -0.00005 0.00000 0.00008
Zn4 -0.00273 -0.00633 -0.00328
Zn5 -0.00142 0.00013 0.00317
Zn6 -0.00048 0.00000 -0.00105

Cl22 moved by 0.00151 0.00344 0.01452
Cl1 -0.00028 -0.00078 0.00207
Cl2 -0.00055 0.00115 -0.00229
Cl3 0.00048 -0.00069 0.00210
Cl4 -0.00001 -0.00060 0.00176
Cl5 -0.00020 0.00072 -0.00045
Cl6 -0.00003 0.00174 -0.00106
Cl7 0.00005 -0.00030 0.00147
Cl8 -0.00015 0.00083 -0.00107
Cl9 -0.00006 -0.00072 0.00132
Cl10 0.00017 -0.00033 0.00171
Cl11 0.00007 0.00099 -0.00128
Cl12 0.00019 0.00076 -0.00093
Cl13 -0.00011 -0.00104 0.00197
Cl14 0.00000 0.00074 -0.00065
Cl15 0.00019 -0.00086 0.00211
Cl16 0.00012 -0.00107 0.00181
Cl17 0.00008 0.00065 -0.00090
Cl18 -0.00003 0.00076 -0.00054
Cl19 0.00375 0.00165 0.00006
Cl20 -0.00130 0.00018 0.00227
Cl21 -0.00143 0.00983 0.00506
Cl22 -0.00961 -0.01512 -0.08538
Cl23 -0.01131 0.00187 0.01648
Cl24 0.00085 -0.00121 -0.00010
Cl25 -0.00015 -0.00025 0.00143
Cl26 -0.00020 0.00090 -0.00134
Cl27 0.00015 -0.00031 0.00150
Cl28 -0.00021 -0.00018 0.00116
Cl29 0.00026 0.00019 -0.00123
Cl30 -0.00004 0.00076 -0.00114
Cl31 -0.00073 0.00869 0.00411
Cl32 -0.00054 -0.00299 -0.00300
Cl33 0.00222 0.00265 -0.00049
Cl34 -0.00009 -0.00047 0.00133
Cl35 -0.00056 0.00053 -0.00333
Cl36 0.01033 -0.00996 0.00337
Mn1 -0.00090 -0.00118 -0.00094
Mn2 0.00024 -0.00060 0.00012
Mn3 0.00019 0.00017 -0.00068
Mn4 0.00003 0.00006 -0.00140
Ni1 0.00009 -0.00030 -0.00149
Ni2 -0.00019 0.00016 -0.00028
Ni3 0.00333 -0.00352 0.01111
Ni4 -0.01009 0.00026 0.01816
Cu1 -0.00002 0.00038 -0.00011
Cu2 -0.00033 -0.00060 -0.00036
Cu3 0.00126 -0.00140 0.00149
Cu4 0.00004 -0.00103 0.00115
Zn1 0.00069 0.00002 -0.00097
Zn2 0.00013 -0.00021 -0.00132
Zn3 -0.00010 -0.00040 -0.00168
Zn4 0.01320 0.01188 0.02998
Zn5 0.00170 -0.00275 0.00049
Zn6 -0.00058 0.00034 -0.00120

Cl22 moved by -0.00151 -0.00344 -0.01452
Cl1 -0.00018 -0.00125 0.00058
Cl2 0.00059 0.00107 -0.00073
Cl3 0.00033 -0.00073 0.00132
Cl4 -0.00003 -0.00104 0.00070
Cl5 -0.00013 0.00046 -0.00115
Cl6 0.00008 0.00032 -0.00214
Cl7 0.00010 -0.00036 0.00112
Cl8 -0.00008 0.00078 -0.00168
Cl9 0.00003 -0.00076 0.00113
Cl10 -0.00008 -0.00011 0.00097
Cl11 0.00003 0.00059 -0.00185
Cl12 0.00007 0.00080 -0.00168
Cl13 -0.00024 -0.00104 0.00084
Cl14 -0.00002 0.00044 -0.00168
Cl15 0.00025 -0.00119 0.00062
Cl16 -0.00005 -0.00058 0.00073
Cl17 0.00007 0.00061 -0.00189
Cl18 0.00005 0.00029 -0.00162
Cl19 -0.00335 -0.00276 0.00201
Cl20 0.00144 0.00094 -0.00452
Cl21 0.00139 -0.01057 -0.00251
Cl22 0.00883 0.01313 0.08494
Cl23 0.01046 -0.00009 -0.01866
Cl24 -0.00136 0.00187 -0.00268
Cl25 -0.00011 -0.00121 0.00111
Cl26 0.00026 0.00044 -0.00072
Cl27 0.00000 -0.00127 0.00095
Cl28 -0.00005 -0.00114 0.00114
Cl29 0.00014 0.00092 -0.00116
Cl30 -0.00023 0.00037 -0.00042
Cl31 0.00131 -0.00985 -0.00088
Cl32 0.00040 0.00460 -0.00014
Cl33 -0.00239 -0.00373 0.00238
Cl34 -0.00009 -0.00103 0.00119
Cl35 0.00051 0.00008 0.00052
Cl36 -0.01004 0.01112 -0.00636
Mn1 0.00056 0.00112 0.00153
Mn2 0.00000 0.00064 0.00078
Mn3 -0.00012 -0.00025 0.00083
Mn4 0.00001 0.00005 0.00094
Ni1 0.00057 0.00056 0.00066
Ni2 0.00005 -0.00009 0.00052
Ni3 -0.00431 0.00346 -0.01121
Ni4 0.00956 -0.00052 -0.01730
Cu1 0.00007 -0.00016 -0.00050
Cu2 -0.00006 -0.00018 -0.00066
Cu3 -0.00034 0.00197 -0.00074
Cu4 0.00040 0.00193 -0.00126
Zn1 -0.00027 -0.00012 0.00110
Zn2 0.00003 0.00046 0.00113
Zn3 0.00004 0.00064 0.00081
Zn4 -0.01192 -0.01093 -0.02692
Zn5 -0.00172 0.00225 0.00046
Zn6 -0.00046 -0.00092 0.00002

Cl23 moved by 0.01500 -0.00001 0.00002
Cl1 -0.00022 -0.00102 0.00128
Cl2 0.01957 0.00221 -0.00089
Cl3 0.00039 -0.00070 0.00175
Cl4 -0.00004 -0.00077 0.00122
Cl5 -0.00017 0.00060 -0.00080
Cl6 -0.00058 0.00017 -0.00237
Cl7 0.00011 -0.00036 0.00135
Cl8 -0.00008 0.00080 -0.00139
Cl9 -0.00005 -0.00072 0.00121
Cl10 0.00005 -0.00021 0.00133
Cl11 0.00000 0.00079 -0.00156
Cl12 0.00009 0.00073 -0.00132
Cl13 0.00098 -0.00169 0.00334
Cl14 -0.00007 0.00063 -0.00111
Cl15 0.00034 -0.00107 0.00109
Cl16 0.00022 0.00049 0.00058
Cl17 0.00020 0.00054 -0.00131
Cl18 0.00002 0.00054 -0.00112
Cl19 0.00878 -0.00490 0.01176
Cl20 0.00010 0.00061 -0.00117
Cl21 -0.00179 0.00831 -0.00105
Cl22 -0.00120 -0.00313 -0.00928
Cl23 -0.06554 0.00036 -0.00660
Cl24 -0.00028 0.00034 -0.00129
Cl25 -0.00013 -0.00064 0.00145
Cl26 0.00007 0.00060 -0.00106
Cl27 0.00006 -0.00082 0.00121
Cl28 -0.00040 -0.00028 0.00100
Cl29 0.00026 0.00041 -0.00108
Cl30 -0.00019 0.00066 -0.00086
Cl31 0.00027 -0.00068 0.00163
Cl32 -0.00103 0.00179 -0.00173
Cl33 -0.00057 0.00029 0.00165
Cl34 -0.00009 -0.00069 0.00128
Cl35 -0.00005 0.00030 -0.00149
Cl36 0.01723 -0.00147 -0.00207
Mn1 -0.00041 0.00004 -0.00090
Mn2 0.00008 0.00019 0.00033
Mn3 -0.00012 0.00020 0.00011
Mn4 0.00018 0.00010 -0.00020
Ni1 0.00035 0.00013 -0.00038
Ni2 0.00006 -0.00005 0.00001
Ni3 -0.00081 0.00084 -0.00027
Ni4 0.01230 0.00094 0.01034
Cu1 0.00003 0.00021 -0.00038
Cu2 -0.00016 -0.00030 -0.00040
Cu3 0.00036 0.00037 0.00040
Cu4 0.00040 0.00019 -0.00002
Zn1 0.00013 -0.00010 0.00004
Zn2 -0.00004 -0.00009 -0.00031
Zn3 0.00001 0.00009 -0.00040
Zn4 0.00651 0.00210 -0.00375
Zn5 0.00532 -0.00651 0.00282
Zn6 -0.00045 -0.00039 -0.00064

Cl23 moved by -0.01500 0.00001 -0.00002
Cl1 -0.00024 -0.00101 0.00138
Cl2 -0.01952 0.00035 -0.00190
Cl3 0.00043 -0.00073 0.00169
Cl4 0.00000 -0.00086 0.00125
Cl5 -0.00016 0.00058 -0.00080
Cl6 0.00061 0.00183 -0.00087
Cl7 0.00005 -0.00031 0.00124
Cl8 -0.00015 0.00080 -0.00135
Cl9 0.00001 -0.00075 0.00125
Cl10 0.00005 -0.00024 0.00135
Cl11 0.00010 0.00080 -0.00158
Cl12 0.00017 0.00082 -0.00128
Cl13 -0.00130 -0.00042 -0.00046
Cl14 0.00004 0.00056 -0.00122
Cl15 0.00010 -0.00098 0.00164
Cl16 -0.00015 -0.00216 0.00197
Cl17 -0.00004 0.00072 -0.00147
Cl18 0.00000 0.00052 -0.00104
Cl19 -0.00850 0.00387 -0.00983
Cl20 -0.00003 0.00049 -0.00095
Cl21 0.00166 -0.00922 0.00356
Cl22 0.00138 0.00231 0.01156
Cl23 0.06406 0.00061 0.00556
Cl24 -0.00021 0.00028 -0.00147
Cl25 -0.00013 -0.00083 0.00109
Cl26 -0.00001 0.00073 -0.00101
Cl27 0.00009 -0.00076 0.00125
Cl28 0.00014 -0.00103 0.00131
Cl29 0.00015 0.00069 -0.00131
Cl30 -0.00007 0.00047 -0.00070
Cl31 0.00027 -0.00031 0.00160
Cl32 0.00086 -0.00021 -0.00132
Cl33 0.00048 -0.00137 0.00017
Cl34 -0.00010 -0.00082 0.00124
Cl35 -0.00001 0.00029 -0.00136
Cl36 -0.01708 0.00252 -0.00118
Mn1 0.00011 -0.00016 0.00151
Mn2 0.00015 -0.00015 0.00057
Mn3 0.00018 -0.00027 0.00003
Mn4 -0.00014 0.00001 -0.00026
Ni1 0.00029 0.00012 -0.00047
Ni2 -0.00019 0.00012 0.00022
Ni3 -0.00014 -0.00102 0.00033
Ni4 -0.01278 -0.00138 -0.01014
Cu1 0.00003 0.00003 -0.00022
Cu2 -0.00023 -0.00047 -0.00062
Cu3 0.00057 0.00020 0.00038
Cu4 0.00003 0.00072 -0.00007
Zn1 0.00031 0.00000 0.00007
Zn2 0.00019 0.00033 0.00010
Zn3 -0.00006 0.00014 -0.00048
Zn4 -0.00527 -0.00180 0.00352
Zn5 -0.00543 0.00651 -0.00195
Zn6 -0.00059 -0.00018 -0.00054

Cl23 moved by 0.00288 0.01472 0.00009
Cl1 -0.00022 -0.00109 0.00162
Cl2 0.00104 0.00301 0.00098
Cl3 0.00044 -0.00070 0.00188
Cl4 0.00003 -0.00106 0.00150
Cl5 -0.00017 0.00050 -0.00055
Cl6 0.00114 0.01161 0.00512
Cl7 0.00007 -0.00009 0.00134
Cl8 -0.00002 0.00199 -0.00114
Cl9 -0.00003 -0.00005 0.00117
Cl10 0.00008 -0.00018 0.00137
Cl11 0.00007 0.00170 -0.00123
Cl12 0.00008 0.00109 -0.00131
Cl13 -0.00065 -0.00125 0.00052
Cl14 0.00003 0.00046 -0.00114
Cl15 0.00017 -0.00131 0.00148
Cl16 0.00125 0.00247 -0.00098
Cl17 0.00002 0.00068 -0.00151
Cl18 0.00006 0.00043 -0.00089
Cl19 -0.00475 -0.00464 -0.00573
Cl20 0.00005 0.00042 -0.00083
Cl21 0.00877 0.01701 -0.00808
Cl22 -0.00222 -0.00383 0.00122
Cl23 -0.01253 -0.07770 0.00213
Cl24 -0.00019 0.00024 -0.00138
Cl25 0.00000 0.00059 0.00149
Cl26 -0.00003 0.00098 -0.00116
Cl27 0.00009 -0.00051 0.00129
Cl28 0.00021 -0.00071 0.00115
Cl29 0.00013 0.00077 -0.00151
Cl30 -0.00033 0.00179 -0.00067
Cl31 0.00020 -0.00012 0.00206
Cl32 0.00003 0.00976 0.00551
Cl33 0.00061 -0.00086 0.00242
Cl34 0.00005 -0.00038 0.00151
Cl35 -0.00001 0.00099 -0.00115
Cl36 0.00394 0.00182 0.00109
Mn1 -0.00212 -0.00273 -0.00152
Mn2 0.00093 -0.00308 0.00045
Mn3 -0.00033 -0.00084 0.00053
Mn4 0.00008 0.00021 0.00040
Ni1 0.00037 0.00018 -0.00087
Ni2 0.00000 -0.00163 -0.00008
Ni3 0.00001 -0.00081 -0.00217
Ni4 0.00369 0.01089 0.00583
Cu1 -0.00010 -0.00005 -0.00015
Cu2 -0.00022 -0.00121 -0.00058
Cu3 0.00042 -0.00061 0.00006
Cu4 -0.00079 -0.00090 -0.00202
Zn1 0.00024 0.00004 -0.00028
Zn2 0.00021 0.00068 -0.00004
Zn3 0.00007 0.00045 -0.00088
Zn4 0.00906 0.01125 -0.00371
Zn5 -0.00846 0.02455 -0.00203
Zn6 -0.00048 -0.00022 -0.00054

Cl23 moved by -0.00288 -0.01472 -0.00009
Cl1 -0.00024 -0.00094 0.00104
Cl2 -0.00086 -0.00076 -0.00394
Cl3 0.00037 -0.00074 0.00156
Cl4 -0.00007 -0.00057 0.00096
Cl5 -0.00017 0.00068 -0.00105
Cl6 -0.00107 -0.00930 -0.00813
Cl7 0.00009 -0.00059 0.00126
Cl8 -0.00021 -0.00039 -0.00160
Cl9 -0.00001 -0.00141 0.00128
Cl10 0.00002 -0.00027 0.00131
Cl11 0.00004 -0.00012 -0.00192
Cl12 0.00018 0.00046 -0.00129
Cl13 0.00028 -0.00082 0.00228
Cl14 -0.00005 0.00073 -0.00119
Cl15 0.00027 -0.00074 0.00125
Cl16 -0.00125 -0.00425 0.00364
Cl17 0.00013 0.00059 -0.00128
Cl18 -0.00004 0.00063 -0.00127
Cl19 0.00514 0.00349 0.00789
Cl20 0.00003 0.00067 -0.00129
Cl21 -0.00853 -0.01748 0.01028
Cl22 0.00245 0.00305 0.00121
Cl23 0.01284 0.07756 -0.00368
Cl24 -0.00029 0.00037 -0.00138
Cl25 -0.00026 -0.00205 0.00105
Cl26 0.00009 0.00035 -0.00091
Cl27 0.00007 -0.00106 0.00117
Cl28 -0.00046 -0.00065 0.00116
Cl29 0.00028 0.00032 -0.00088
Cl30 0.00007 -0.00067 -0.00090
Cl31 0.00033 -0.00085 0.00117
Cl32 -0.00022 -0.00847 -0.00881
Cl33 -0.00076 -0.00018 -0.00058
Cl34 -0.00024 -0.00113 0.00101
Cl35 -0.00005 -0.00039 -0.00170
Cl36 -0.00397 -0.00044 -0.00417
Mn1 0.00177 0.00267 0.00210
Mn2 -0.00068 0.00312 0.00047
Mn3 0.00042 0.00075 -0.00039
Mn4 -0.00005 -0.00011 -0.00087
Ni1 0.00028 0.00008 0.00002
Ni2 -0.00014 0.00171 0.00031
Ni3 -0.00097 0.00060 0.00221
Ni4 -0.00424 -0.01129 -0.00557
Cu1 0.00015 0.00029 -0.00046
Cu2 -0.00017 0.00045 -0.00043
Cu3 0.00051 0.00118 0.00072
Cu4 0.00125 0.00180 0.00195
Zn1 0.00020 -0.00014 0.00040
Zn2 -0.00005 -0.00043 -0.00016
Zn3 -0.00012 -0.00022 0.00001
Zn4 -0.00884 -0.01149 0.00414
Zn5 0.00734 -0.02326 0.00263
Zn6 -0.00056 -0.00034 -0.00065

Cl23 moved by 0.00151 0.00344 0.01452
Cl1 -0.00025 -0.00075 0.00199
Cl2 0.00001 0.00439 -0.00255
Cl3 0.00044 -0.00054 0.00223
Cl4 -0.00002 -0.00062 0.00186
Cl5 -0.00017 0.00078 -0.00022
Cl6 0.00074 0.01066 0.00197
Cl7 0.00014 -0.00022 0.00170
Cl8 -0.00012 0.00123 -0.00112
Cl9 -0.00006 -0.00052 0.00089
Cl10 0.00007 -0.00015 0.00177
Cl11 0.00002 0.00134 -0.00155
Cl12 0.00012 0.00069 -0.00109
Cl13 0.00164 -0.00236 0.00428
Cl14 -0.00001 0.00063 -0.00057
Cl15 -0.00005 -0.00091 0.00299
Cl16 -0.00034 -0.00214 0.00182
Cl17 0.00027 0.00040 -0.00083
Cl18 -0.00005 0.00075 -0.00034
Cl19 0.00862 -0.00727 0.00560
Cl20 -0.00003 0.00060 -0.00026
Cl21 -0.00056 -0.00457 -0.00089
Cl22 -0.00673 0.00175 0.01777
Cl23 -0.01196 -0.01206 -0.08718
Cl24 -0.00023 0.00024 -0.00103
Cl25 0.00004 -0.00021 0.00069
Cl26 0.00000 0.00078 -0.00099
Cl27 0.00009 -0.00063 0.00147
Cl28 -0.00021 -0.00042 0.00010
Cl29 0.00030 0.00044 -0.00095
Cl30 -0.00021 0.00104 -0.00065
Cl31 0.00024 0.00020 0.00193
Cl32 -0.00070 0.00822 0.00176
Cl33 0.00076 0.00070 0.00115
Cl34 0.00002 -0.00043 0.00157
Cl35 -0.00011 0.00080 -0.00148
Cl36 0.00232 0.00265 -0.00282
Mn1 -0.00096 -0.00229 0.00251
Mn2 0.00094 -0.00223 0.00145
Mn3 0.00018 0.00049 0.00003
Mn4 0.00014 0.00069 -0.00130
Ni1 0.00028 -0.00036 -0.00158
Ni2 -0.00038 -0.00015 0.00037
Ni3 0.00048 -0.00226 0.00034
Ni4 0.01248 0.01092 0.03700
Cu1 0.00002 0.00018 -0.00074
Cu2 -0.00027 -0.00060 -0.00088
Cu3 0.00053 -0.00032 0.00018
Cu4 -0.00014 -0.00069 -0.00090
Zn1 0.00033 -0.00033 -0.00116
Zn2 0.00027 -0.00007 -0.00164
Zn3 -0.00020 -0.00035 -0.00200
Zn4 -0.01034 -0.00040 0.01337
Zn5 0.00315 -0.00644 0.00747
Zn6 -0.00052 -0.00026 -0.00157

Cl23 moved by -0.00151 -0.00344 -0.01452
Cl1 -0.00021 -0.00128 0.00068
Cl2 0.00008 -0.00214 -0.00049
Cl3 0.00037 -0.00089 0.00121
Cl4 -0.00002 -0.00101 0.00061
Cl5 -0.00016 0.00041 -0.00138
Cl6 -0.00070 -0.00843 -0.00514
Cl7 0.00001 -0.00045 0.00089
Cl8 -0.00011 0.00037 -0.00163
Cl9 0.00003 -0.00095 0.00156
Cl10 0.00003 -0.00029 0.00091
Cl11 0.00008 0.00025 -0.00160
Cl12 0.00014 0.00086 -0.00151
Cl13 -0.00192 0.00023 -0.00138
Cl14 -0.00001 0.00056 -0.00175
Cl15 0.00047 -0.00113 -0.00020
Cl16 0.00040 0.00046 0.00075
Cl17 -0.00011 0.00086 -0.00195
Cl18 0.00007 0.00031 -0.00181
Cl19 -0.00836 0.00628 -0.00353
Cl20 0.00011 0.00050 -0.00186
Cl21 0.00051 0.00354 0.00345
Cl22 0.00719 -0.00259 -0.01595
Cl23 0.01268 0.01521 0.08764
Cl24 -0.00026 0.00038 -0.00173
Cl25 -0.00030 -0.00126 0.00184
Cl26 0.00006 0.00056 -0.00107
Cl27 0.00007 -0.00095 0.00099
Cl28 -0.00006 -0.00089 0.00219
Cl29 0.00011 0.00066 -0.00143
Cl30 -0.00005 0.00009 -0.00091
Cl31 0.00029 -0.00119 0.00130
Cl32 0.00054 -0.00683 -0.00490
Cl33 -0.00091 -0.00177 0.00071
Cl34 -0.00020 -0.00108 0.00095
Cl35 0.00004 -0.00020 -0.00136
Cl36 -0.00224 -0.00128 -0.00020
Mn1 0.00063 0.00222 -0.00188
Mn2 -0.00069 0.00226 -0.00053
Mn3 -0.00010 -0.00055 0.00012
Mn4 -0.00010 -0.00057 0.00082
Ni1 0.00037 0.00061 0.00073
Ni2 0.00024 0.00023 -0.00013
Ni3 -0.00144 0.00208 -0.00033
Ni4 -0.01434 -0.01239 -0.03922
Cu1 0.00004 0.00005 0.00012
Cu2 -0.00012 -0.00017 -0.00014
Cu3 0.00040 0.00089 0.00059
Cu4 0.00058 0.00159 0.00082
Zn1 0.00011 0.00023 0.00126
Zn2 -0.00011 0.00031 0.00142
Zn3 0.00014 0.00057 0.00111
Zn4 0.01039 0.00026 -0.01264
Zn5 -0.00313 0.00576 -0.00641
Zn6 -0.00052 -0.00030 0.00038

Cl24 moved by 0.01500 -0.00001 0.00002
Cl1 -0.00057 -0.00110 0.00085
Cl2 0.00007 0.00113 -0.00162
Cl3 0.00016 -0.00338 -0.00745
Cl4 -0.00002 -0.00106 0.00122
Cl5 -0.00087 0.00115 -0.00079
Cl6 0.00002 0.00103 -0.00167
Cl7 0.00127 0.00718 -0.00103
Cl8 -0.00018 0.00086 -0.00141
Cl9 -0.00003 -0.00070 0.00120
Cl10 0.01014 -0.00784 0.01412
Cl11 0.00010 0.00083 -0.00178
Cl12 0.00024 0.00073 -0.00115
Cl13 -0.00018 -0.00111 0.00136
Cl14 0.00003 0.00060 -0.00123
Cl15 0.00021 -0.00109 0.00136
Cl16 0.00004 -0.00085 0.00132
Cl17 0.00001 0.00051 -0.00136
Cl18 -0.00003 0.00046 -0.00106
Cl19 0.00049 -0.00051 -0.00056
Cl20 0.01698 0.00064 -0.00057
Cl21 -0.00008 -0.00039 0.00113
Cl22 0.00112 -0.00141 0.00246
Cl23 -0.00028 0.00094 -0.00135
Cl24 -0.06253 0.00689 -0.01512
Cl25 -0.00015 -0.00073 0.00123
Cl26 -0.00215 -0.00097 -0.00466
Cl27 -0.00132 0.00025 0.00093
Cl28 -0.00009 -0.00065 0.00096
Cl29 0.01883 0.00606 0.00264
Cl30 -0.00018 0.00065 -0.00075
Cl31 0.00030 -0.00066 0.00147
Cl32 -0.00007 0.00075 -0.00156
Cl33 -0.00005 -0.00041 0.00093
Cl34 -0.00032 -0.00063 0.00144
Cl35 -0.00011 0.00003 -0.00152
Cl36 0.00013 0.00059 -0.00143
Mn1 -0.00019 0.00000 0.00047
Mn2 0.00007 0.00002 0.00061
Mn3 0.00005 0.00001 -0.00007
Mn4 0.00010 0.00016 -0.00013
Ni1 -0.00011 0.00118 -0.00135
Ni2 -0.00004 -0.00010 0.00015
Ni3 -0.00051 0.00027 0.00013
Ni4 -0.00004 -0.00014 0.00031
Cu1 0.01261 -0.01322 0.00700
Cu2 0.00023 -0.00105 -0.00166
Cu3 0.00035 0.00100 0.00050
Cu4 0.00021 0.00048 -0.00012
Zn1 0.00646 0.00350 0.01000
Zn2 -0.00010 0.00036 -0.00010
Zn3 0.00014 0.00018 -0.00046
Zn4 -0.00020 -0.00030 0.00020
Zn5 0.00010 -0.00029 0.00061
Zn6 -0.00008 0.00016 -0.00268

Cl24 moved by -0.01500 0.00001 -0.00002
Cl1 0.00011 -0.00091 0.00181
Cl2 0.00000 0.00112 -0.00135
Cl3 0.00055 0.00193 0.01086
Cl4 -0.00003 -0.00057 0.00124
Cl5 0.00051 0.00010 -0.00078
Cl6 0.00003 0.00103 -0.00154
Cl7 -0.00118 -0.00780 0.00360
Cl8 -0.00004 0.00071 -0.00134
Cl9 -0.00001 -0.00073 0.00126
Cl10 -0.01009 0.00753 -0.01160
Cl11 0.00003 0.00078 -0.00139
Cl12 0.00002 0.00082 -0.00145
Cl13 -0.00017 -0.00097 0.00146
Cl14 -0.00006 0.00060 -0.00110
Cl15 0.00023 -0.00096 0.00137
Cl16 -0.00001 -0.00083 0.00127
Cl17 0.00014 0.00075 -0.00143
Cl18 0.00005 0.00060 -0.00112
Cl19 -0.00012 -0.00059 0.00272
Cl20 -0.01692 0.00018 -0.00171
Cl21 0.00007 -0.00053 0.00139
Cl22 -0.00082 0.00059 -0.00011
Cl23 -0.00020 0.00083 -0.00138
Cl24 0.06110 -0.00721 0.01372
Cl25 -0.00011 -0.00073 0.00131
Cl26 0.00221 0.00223 0.00254
Cl27 0.00148 -0.00176 0.00152
Cl28 -0.00017 -0.00066 0.00135
Cl29 -0.01820 -0.00464 -0.00483
Cl30 -0.00009 0.00051 -0.00081
Cl31 0.00024 -0.00030 0.00175
Cl32 -0.00009 0.00078 -0.00158
Cl33 -0.00011 -0.00065 0.00092
Cl34 0.00013 -0.00090 0.00106
Cl35 0.00003 0.00057 -0.00136
Cl36 -0.00001 0.00070 -0.00158
Mn1 -0.00014 -0.00008 0.00012
Mn2 0.00016 0.00001 0.00029
Mn3 0.00003 -0.00009 0.00020
Mn4 -0.00006 -0.00005 -0.00034
Ni1 0.00077 -0.00092 0.00054
Ni2 -0.00009 0.00016 0.00008
Ni3 -0.00046 -0.00045 -0.00010
Ni4 -0.00021 -0.00007 0.00050
Cu1 -0.01270 0.01404 -0.00776
Cu2 -0.00061 0.00027 0.00065
Cu3 0.00057 -0.00042 0.00027
Cu4 0.00022 0.00042 0.00005
Zn1 -0.00600 -0.00381 -0.01031
Zn2 0.00025 -0.00011 -0.00011
Zn3 -0.00020 0.00004 -0.00042
Zn4 0.00002 0.00007 0.00046
Zn5 -0.00014 -0.00022 0.00032
Zn6 0.00007 -0.00039 0.00083

Cl24 moved by 0.00288 0.01472 0.00009
Cl1 -0.00044 -0.00177 0.00134
Cl2 0.00014 0.00100 -0.00141
Cl3 -0.00222 -0.00396 0.00314
Cl4 -0.00023 -0.00039 0.00201
Cl5 -0.00172 0.01216 0.00640
Cl6 0.00005 0.00094 -0.00132
Cl7 0.00714 0.01057 -0.00474
Cl8 -0.00008 0.00072 -0.00127
Cl9 -0.00001 -0.00070 0.00134
Cl10 -0.00454 -0.00695 -0.00608
Cl11 0.00007 0.00070 -0.00128
Cl12 0.00007 0.00084 -0.00140
Cl13 -0.00021 -0.00076 0.00150
Cl14 -0.00008 0.00211 -0.00079
Cl15 0.00016 -0.00065 0.00155
Cl16 0.00000 -0.00073 0.00132
Cl17 0.00001 0.00102 -0.00146
Cl18 0.00001 0.00134 -0.00065
Cl19 0.00025 -0.00088 0.00031
Cl20 0.00631 0.00246 0.00185
Cl21 0.00001 -0.00081 0.00146
Cl22 -0.00080 0.00041 -0.00026
Cl23 -0.00022 0.00082 -0.00142
Cl24 -0.00474 -0.08361 -0.00204
Cl25 -0.00010 -0.00075 0.00149
Cl26 0.00112 0.01365 0.00932
Cl27 -0.00030 -0.00284 0.00161
Cl28 -0.00014 -0.00085 0.00153
Cl29 0.00487 0.00309 0.00195
Cl30 -0.00011 0.00118 -0.00057
Cl31 0.00007 0.00052 0.00166
Cl32 -0.00005 0.00115 -0.00147
Cl33 0.00002 0.00067 0.00055
Cl34 -0.00004 0.00004 0.00141
Cl35 0.00012 0.00133 -0.00103
Cl36 -0.00006 0.00093 -0.00160
Mn1 -0.00010 0.00014 -0.00026
Mn2 0.00015 0.00010 -0.00005
Mn3 0.00001 -0.00020 0.00012
Mn4 -0.00012 -0.00061 -0.00026
Ni1 0.00162 -0.00038 -0.00328
Ni2 -0.00003 0.00014 -0.00005
Ni3 -0.00063 -0.00135 0.00002
Ni4 -0.00026 -0.00047 0.00092
Cu1 -0.01265 0.04146 -0.00734
Cu2 -0.00126 -0.00201 -0.00165
Cu3 0.00115 -0.00243 0.00060
Cu4 0.00029 -0.00104 -0.00030
Zn1 0.00284 0.00743 0.00486
Zn2 0.00010 -0.00110 -0.00061
Zn3 -0.00118 -0.00146 -0.00316
Zn4 -0.00008 0.00037 0.00064
Zn5 0.00016 0.00025 0.00026
Zn6 0.00568 0.00911 -0.00340

Cl24 moved by -0.00288 -0.01472 -0.00009
Cl1 -0.00002 -0.00024 0.00132
Cl2 -0.00006 0.00126 -0.00156
Cl3 0.00300 0.00257 0.00043
Cl4 0.00019 -0.00123 0.00045
Cl5 0.00142 -0.01127 -0.00819
Cl6 0.00000 0.00112 -0.00189
Cl7 -0.00688 -0.01101 0.00717
Cl8 -0.00014 0.00084 -0.00147
Cl9 -0.00003 -0.00073 0.00112
Cl10 0.00467 0.00635 0.00879
Cl11 0.00006 0.00090 -0.00188
Cl12 0.00020 0.00070 -0.00120
Cl13 -0.00013 -0.00133 0.00133
Cl14 0.00006 -0.00093 -0.00155
Cl15 0.00028 -0.00140 0.00118
Cl16 0.00003 -0.00094 0.00127
Cl17 0.00014 0.00024 -0.00133
Cl18 0.00001 -0.00027 -0.00153
Cl19 0.00012 -0.00022 0.00184
Cl20 -0.00640 -0.00136 -0.00401
Cl21 -0.00002 -0.00011 0.00105
Cl22 0.00108 -0.00119 0.00259
Cl23 -0.00026 0.00094 -0.00131
Cl24 0.00547 0.08143 0.00040
Cl25 -0.00016 -0.00070 0.00105
Cl26 -0.00108 -0.01202 -0.01114
Cl27 0.00037 0.00133 0.00084
Cl28 -0.00012 -0.00046 0.00078
Cl29 -0.00427 -0.00198 -0.00433
Cl30 -0.00016 -0.00003 -0.00100
Cl31 0.00046 -0.00147 0.00156
Cl32 -0.00011 0.00039 -0.00167
Cl33 -0.00019 -0.00178 0.00132
Cl34 -0.00015 -0.00158 0.00109
Cl35 -0.00020 -0.00074 -0.00186
Cl36 0.00018 0.00036 -0.00141
Mn1 -0.00023 -0.00023 0.00085
Mn2 0.00008 -0.00007 0.00094
Mn3 0.00007 0.00013 0.00002
Mn4 0.00016 0.00072 -0.00020
Ni1 -0.00099 0.00060 0.00246
Ni2 -0.00010 -0.00007 0.00028
Ni3 -0.00033 0.00116 0.00002
Ni4 0.00000 0.00026 -0.00011
Cu1 0.01132 -0.03855 0.00623
Cu2 0.00088 0.00129 0.00062
Cu3 -0.00022 0.00301 0.00018
Cu4 0.00013 0.00195 0.00023
Zn1 -0.00263 -0.00759 -0.00526
Zn2 0.00005 0.00135 0.00041
Zn3 0.00114 0.00168 0.00232
Zn4 -0.00009 -0.00060 0.00003
Zn5 -0.00021 -0.00077 0.00067
Zn6 -0.00643 -0.00973 0.00203

Cl24 moved by 0.00151 0.00344 0.01452
Cl1 -0.00088 -0.00137 0.00034
Cl2 -0.00006 0.00136 -0.00070
Cl3 -0.00855 0.00080 0.01731
Cl4 -0.00010 -0.00017 0.00168
Cl5 -0.00166 0.01001 0.00263
Cl6 0.00003 0.00123 -0.00109
Cl7 -0.00058 -0.00356 -0.00001
Cl8 -0.00006 0.00074 -0.00095
Cl9 -0.00003 -0.00070 0.00164
Cl10 0.01227 -0.01512 0.00927
Cl11 0.00001 0.00091 -0.00090
Cl12 0.00018 0.00061 -0.00090
Cl13 -0.00019 -0.00095 0.00173
Cl14 -0.00003 0.00125 -0.00090
Cl15 0.00020 -0.00083 0.00162
Cl16 0.00004 -0.00087 0.00159
Cl17 0.00004 0.00066 -0.00130
Cl18 -0.00008 0.00104 -0.00102
Cl19 -0.00147 -0.00099 0.00526
Cl20 0.00438 0.00292 -0.00183
Cl21 -0.00009 -0.00036 0.00157
Cl22 0.00116 -0.00161 0.00238
Cl23 -0.00015 0.00085 -0.00103
Cl24 -0.01810 -0.01592 -0.08798
Cl25 -0.00010 -0.00059 0.00172
Cl26 -0.00086 0.01158 0.00270
Cl27 -0.00022 -0.00092 -0.00058
Cl28 -0.00015 -0.00043 0.00169
Cl29 0.00380 0.00441 -0.00134
Cl30 -0.00018 0.00088 -0.00069
Cl31 0.00008 -0.00004 0.00143
Cl32 -0.00011 0.00077 -0.00147
Cl33 -0.00003 -0.00063 0.00091
Cl34 0.00001 -0.00057 0.00095
Cl35 0.00011 0.00076 -0.00108
Cl36 0.00014 0.00047 -0.00122
Mn1 -0.00018 -0.00054 -0.00082
Mn2 0.00018 -0.00026 -0.00061
Mn3 0.00016 0.00014 -0.00056
Mn4 -0.00010 0.00006 -0.00067
Ni1 0.00190 -0.00197 -0.00059
Ni2 -0.00007 0.00008 -0.00075
Ni3 -0.00051 -0.00002 0.00007
Ni4 -0.00021 0.00045 -0.00005
Cu1 0.00540 -0.00287 0.01251
Cu2 -0.00017 -0.00196 0.00074
Cu3 0.00115 -0.00164 0.00119
Cu4 0.00010 0.00015 0.00016
Zn1 0.01188 0.01441 0.03157
Zn2 0.00022 -0.00055 -0.00048
Zn3 -0.00076 -0.00094 -0.00172
Zn4 0.00046 0.00004 -0.00058
Zn5 -0.00027 -0.00068 -0.00083
Zn6 -0.00795 0.00046 0.00996

Cl24 moved by -0.00151 -0.00344 -0.01452
Cl1 0.00045 -0.00062 0.00237
Cl2 0.00014 0.00090 -0.00226
Cl3 0.00965 -0.00225 -0.01430
Cl4 0.00005 -0.00145 0.00079
Cl5 0.00136 -0.00899 -0.00426
Cl6 0.00001 0.00084 -0.00211
Cl7 0.00068 0.00280 0.00264
Cl8 -0.00016 0.00083 -0.00180
Cl9 -0.00001 -0.00073 0.00082
Cl10 -0.01242 0.01493 -0.00674
Cl11 0.00012 0.00069 -0.00226
Cl12 0.00008 0.00093 -0.00170
Cl13 -0.00016 -0.00113 0.00110
Cl14 0.00000 -0.00006 -0.00143
Cl15 0.00024 -0.00121 0.00112
Cl16 -0.00001 -0.00081 0.00099
Cl17 0.00011 0.00061 -0.00149
Cl18 0.00011 0.00003 -0.00116
Cl19 0.00175 -0.00013 -0.00294
Cl20 -0.00434 -0.00183 -0.00026
Cl21 0.00007 -0.00056 0.00094
Cl22 -0.00086 0.00078 -0.00006
Cl23 -0.00033 0.00091 -0.00170
Cl24 0.01880 0.01782 0.08816
Cl25 -0.00016 -0.00087 0.00082
Cl26 0.00087 -0.01004 -0.00477
Cl27 0.00035 -0.00063 0.00301
Cl28 -0.00011 -0.00088 0.00062
Cl29 -0.00334 -0.00330 -0.00113
Cl30 -0.00009 0.00027 -0.00087
Cl31 0.00044 -0.00091 0.00178
Cl32 -0.00005 0.00076 -0.00167
Cl33 -0.00013 -0.00044 0.00094
Cl34 -0.00019 -0.00096 0.00155
Cl35 -0.00018 -0.00016 -0.00180
Cl36 -0.00002 0.00081 -0.00179
Mn1 -0.00014 0.00045 0.00140
Mn2 0.00005 0.00029 0.00151
Mn3 -0.00009 -0.00022 0.00070
Mn4 0.00014 0.00005 0.00019
Ni1 -0.00126 0.00222 -0.00027
Ni2 -0.00007 -0.00002 0.00098
Ni3 -0.00044 -0.00016 -0.00003
Ni4 -0.00005 -0.00065 0.00086
Cu1 -0.00528 0.00291 -0.01294
Cu2 -0.00022 0.00121 -0.00174
Cu3 -0.00021 0.00219 -0.00041
Cu4 0.00033 0.00077 -0.00023
Zn1 -0.01289 -0.01589 -0.03417
Zn2 -0.00007 0.00079 0.00027
Zn3 0.00071 0.00115 0.00084
Zn4 -0.00062 -0.00025 0.00124
Zn5 0.00022 0.00016 0.00175
Zn6 0.00713 -0.00095 -0.01115

Cl25 moved by 0.01500 -0.00001 0.00002
Cl1 -0.00012 -0.00107 0.00149
Cl2 0.00045 0.00078 -0.00169
Cl3 0.00036 -0.00066 0.00172
Cl4 -0.00006 -0.00086 0.00124
Cl5 -0.00012 0.00058 -0.00074
Cl6 -0.00088 0.00672 -0.00252
Cl7 0.00007 -0.00034 0.00133
Cl8 -0.00172 -0.00166 -0.00898
Cl9 0.01657 -0.00026 0.00209
Cl10 0.00006 -0.00019 0.00129
Cl11 0.00854 -0.00340 0.00699
Cl12 -0.00024 0.00155 -0.00051
Cl13 -0.00019 -0.00098 0.00141
Cl14 -0.00001 0.00065 -0.00112
Cl15 0.00026 -0.00093 0.00131
Cl16 -0.00076 -0.00008 0.00106
Cl17 0.00007 0.00053 -0.00137
Cl18 0.00000 0.00051 -0.00109
Cl19 0.00014 -0.00054 0.00099
Cl20 0.00002 0.00058 -0.00105
Cl21 -0.00041 -0.00081 0.00086
Cl22 0.00015 -0.00040 0.00112
Cl23 -0.00025 0.00103 -0.00122
Cl24 -0.00026 0.00034 -0.00136
Cl25 -0.06975 -0.00099 0.00143
Cl26 -0.00004 0.00074 -0.00104
Cl27 0.00012 -0.00074 0.00126
Cl28 0.01236 0.00019 0.00218
Cl29 0.00022 0.00055 -0.00120
Cl30 -0.00015 0.00040 -0.00159
Cl31 0.00034 -0.00059 0.00167
Cl32 0.00016 0.00183 -0.00217
Cl33 -0.00010 -0.00058 0.00090
Cl34 -0.00013 -0.00072 0.00129
Cl35 0.00099 -0.00031 0.00018
Cl36 0.00001 0.00068 -0.00161
Mn1 0.00589 -0.01030 0.00274
Mn2 0.01835 0.00741 -0.01080
Mn3 -0.00051 0.00089 -0.00031
Mn4 0.00016 -0.00033 -0.00033
Ni1 0.00033 0.00015 -0.00053
Ni2 0.01082 0.00103 0.00804
Ni3 -0.00059 0.00017 0.00011
Ni4 -0.00007 -0.00016 0.00036
Cu1 0.00005 0.00008 -0.00033
Cu2 -0.00012 -0.00034 -0.00049
Cu3 0.00044 0.00003 0.00020
Cu4 0.00033 0.00051 -0.00001
Zn1 0.00022 -0.00017 0.00001
Zn2 -0.00005 0.00016 -0.00012
Zn3 0.00002 0.00016 -0.00040
Zn4 0.00001 0.00000 0.00044
Zn5 -0.00043 -0.00053 -0.00054
Zn6 -0.00057 -0.00030 -0.00061

Cl25 moved by -0.01500 0.00001 -0.00002
Cl1 -0.00033 -0.00096 0.00116
Cl2 -0.00038 0.00149 -0.00127
Cl3 0.00045 -0.00077 0.00171
Cl4 0.00002 -0.00078 0.00123
Cl5 -0.00021 0.00060 -0.00086
Cl6 0.00099 -0.00466 -0.00067
Cl7 0.00009 -0.00033 0.00126
Cl8 0.00156 0.00326 0.00621
Cl9 -0.01654 -0.00096 0.00055
Cl10 0.00004 -0.00026 0.00138
Cl11 -0.00842 0.00493 -0.00999
Cl12 0.00048 0.00000 -0.00209
Cl13 -0.00016 -0.00110 0.00141
Cl14 -0.00001 0.00053 -0.00121
Cl15 0.00018 -0.00112 0.00142
Cl16 0.00083 -0.00164 0.00146
Cl17 0.00008 0.00073 -0.00142
Cl18 0.00002 0.00055 -0.00107
Cl19 0.00023 -0.00056 0.00112
Cl20 0.00006 0.00052 -0.00107
Cl21 0.00041 -0.00007 0.00167
Cl22 0.00011 -0.00042 0.00117
Cl23 -0.00025 0.00076 -0.00150
Cl24 -0.00023 0.00028 -0.00140
Cl25 0.07089 0.00041 -0.00073
Cl26 0.00010 0.00060 -0.00103
Cl27 0.00004 -0.00084 0.00120
Cl28 -0.01264 -0.00172 0.00003
Cl29 0.00018 0.00055 -0.00119
Cl30 -0.00012 0.00073 0.00004
Cl31 0.00020 -0.00041 0.00157
Cl32 -0.00035 -0.00031 -0.00093
Cl33 -0.00003 -0.00050 0.00094
Cl34 -0.00005 -0.00079 0.00122
Cl35 -0.00107 0.00092 -0.00306
Cl36 0.00008 0.00068 -0.00145
Mn1 -0.00622 0.00983 -0.00211
Mn2 -0.01986 -0.00810 0.01285
Mn3 0.00056 -0.00097 0.00042
Mn4 -0.00011 0.00044 -0.00013
Ni1 0.00031 0.00011 -0.00031
Ni2 -0.01076 -0.00075 -0.00728
Ni3 -0.00037 -0.00035 -0.00009
Ni4 -0.00019 -0.00003 0.00045
Cu1 0.00000 0.00016 -0.00028
Cu2 -0.00027 -0.00043 -0.00052
Cu3 0.00050 0.00054 0.00058
Cu4 0.00010 0.00041 -0.00007
Zn1 0.00022 0.00007 0.00011
Zn2 0.00020 0.00009 -0.00008
Zn3 -0.00008 0.00007 -0.00047
Zn4 -0.00017 -0.00022 0.00023
Zn5 0.00037 0.00005 0.00145
Zn6 -0.00047 -0.00027 -0.00058

Cl25 moved by 0.00288 0.01472 0.00009
Cl1 -0.00029 -0.00096 0.00122
Cl2 -0.00029 0.00259 -0.00116
Cl3 0.00042 -0.00081 0.00179
Cl4 -0.00007 -0.00050 0.00108
Cl5 -0.00018 0.00069 -0.00082
Cl6 0.00542 0.01105 -0.00635
Cl7 0.00010 -0.00042 0.00154
Cl8 -0.00247 -0.00264 -0.00111
Cl9 0.00635 0.00066 0.00407
Cl10 0.00008 -0.00030 0.00158
Cl11 -0.00326 -0.00296 -0.00733
Cl12 0.00083 0.00062 0.00031
Cl13 -0.00010 -0.00010 0.00171
Cl14 -0.00001 0.00112 -0.00095
Cl15 0.00029 0.00014 0.00140
Cl16 -0.00019 0.00958 0.00866
Cl17 -0.00006 0.00117 -0.00078
Cl18 -0.00004 0.00076 -0.00110
Cl19 0.00017 0.00031 0.00142
Cl20 0.00006 0.00054 -0.00101
Cl21 0.00073 0.00568 0.00487
Cl22 0.00019 0.00067 0.00136
Cl23 -0.00015 0.00222 -0.00112
Cl24 -0.00025 0.00029 -0.00123
Cl25 -0.01482 -0.07609 0.00841
Cl26 0.00011 0.00049 -0.00087
Cl27 0.00009 -0.00088 0.00130
Cl28 0.00046 0.00088 0.00321
Cl29 0.00023 0.00040 -0.00091
Cl30 -0.00027 0.00023 -0.00070
Cl31 0.00024 -0.00040 0.00153
Cl32 0.00107 0.00355 -0.00351
Cl33 -0.00010 -0.00026 0.00093
Cl34 -0.00008 -0.00076 0.00130
Cl35 -0.00051 0.00016 -0.00233
Cl36 0.00004 0.00133 -0.00150
Mn1 -0.00973 0.02954 -0.00316
Mn2 0.01494 0.01317 -0.00693
Mn3 0.00069 -0.00069 -0.00231
Mn4 -0.00071 -0.00197 -0.00240
Ni1 0.00030 0.00012 -0.00026
Ni2 0.00224 0.01033 0.00304
Ni3 -0.00088 -0.00065 0.00034
Ni4 -0.00011 -0.00164 0.00016
Cu1 0.00004 0.00016 -0.00068
Cu2 -0.00014 -0.00013 -0.00069
Cu3 0.00051 0.00073 0.00055
Cu4 0.00033 0.00058 0.00050
Zn1 0.00028 0.00010 -0.00005
Zn2 -0.00005 -0.00107 -0.00036
Zn3 -0.00011 -0.00047 -0.00026
Zn4 0.00044 -0.00307 -0.00014
Zn5 -0.00126 -0.00289 -0.00126
Zn6 -0.00050 -0.00017 -0.00102

Cl25 moved by -0.00288 -0.01472 -0.00009
Cl1 -0.00017 -0.00106 0.00144
Cl2 0.00036 -0.00031 -0.00181
Cl3 0.00040 -0.00061 0.00164
Cl4 0.00003 -0.00113 0.00139
Cl5 -0.00015 0.00050 -0.00078
Cl6 -0.00550 -0.00923 0.00331
Cl7 0.00005 -0.00026 0.00105
Cl8 0.00227 0.00422 -0.00175
Cl9 -0.00625 -0.00214 -0.00158
Cl10 0.00002 -0.00015 0.00109
Cl11 0.00334 0.00461 0.00417
Cl12 -0.00056 0.00093 -0.00291
Cl13 -0.00025 -0.00199 0.00112
Cl14 -0.00001 0.00006 -0.00138
Cl15 0.00015 -0.00219 0.00134
Cl16 0.00024 -0.01098 -0.00590
Cl17 0.00021 0.00009 -0.00201
Cl18 0.00006 0.00031 -0.00106
Cl19 0.00020 -0.00140 0.00070
Cl20 0.00002 0.00056 -0.00111
Cl21 -0.00075 -0.00672 -0.00244
Cl22 0.00007 -0.00149 0.00092
Cl23 -0.00035 -0.00043 -0.00160
Cl24 -0.00024 0.00033 -0.00153
Cl25 0.01372 0.07628 -0.00700
Cl26 -0.00004 0.00085 -0.00120
Cl27 0.00007 -0.00071 0.00116
Cl28 -0.00079 -0.00218 -0.00091
Cl29 0.00018 0.00070 -0.00148
Cl30 0.00001 0.00090 -0.00085
Cl31 0.00030 -0.00059 0.00171
Cl32 -0.00119 -0.00193 0.00032
Cl33 -0.00004 -0.00081 0.00091
Cl34 -0.00011 -0.00075 0.00122
Cl35 0.00046 0.00043 -0.00051
Cl36 0.00006 0.00001 -0.00155
Mn1 0.01045 -0.03157 0.00404
Mn2 -0.01518 -0.01310 0.00810
Mn3 -0.00061 0.00065 0.00244
Mn4 0.00073 0.00208 0.00192
Ni1 0.00035 0.00013 -0.00057
Ni2 -0.00211 -0.01006 -0.00233
Ni3 -0.00009 0.00048 -0.00031
Ni4 -0.00015 0.00143 0.00064
Cu1 0.00002 0.00008 0.00008
Cu2 -0.00025 -0.00064 -0.00033
Cu3 0.00042 -0.00016 0.00023
Cu4 0.00011 0.00034 -0.00058
Zn1 0.00016 -0.00021 0.00017
Zn2 0.00020 0.00132 0.00015
Zn3 0.00005 0.00070 -0.00062
Zn4 -0.00063 0.00286 0.00081
Zn5 0.00124 0.00236 0.00219
Zn6 -0.00054 -0.00039 -0.00016

Cl25 moved by 0.00151 0.00344 0.01452
Cl1 -0.00016 -0.00114 0.00184
Cl2 -0.00025 0.00171 -0.00217
Cl3 0.00045 -0.00068 0.00227
Cl4 -0.00005 -0.00077 0.00140
Cl5 -0.00012 0.00061 -0.00040
Cl6 0.00017 -0.00095 -0.00397
Cl7 0.00019 -0.00004 0.00191
Cl8 -0.00663 0.00213 0.01315
Cl9 0.00409 0.00143 -0.00008
Cl10 0.00008 0.00000 0.00210
Cl11 0.00752 -0.00635 0.00275
Cl12 0.00103 0.00221 -0.00062
Cl13 -0.00017 -0.00038 0.00145
Cl14 -0.00003 0.00095 -0.00078
Cl15 0.00020 -0.00049 0.00155
Cl16 -0.00070 0.00756 0.00457
Cl17 0.00004 0.00139 -0.00085
Cl18 -0.00002 0.00062 -0.00076
Cl19 0.00020 0.00000 0.00108
Cl20 0.00007 0.00063 -0.00057
Cl21 0.00029 0.00524 0.00283
Cl22 0.00012 0.00003 0.00132
Cl23 -0.00005 0.00140 -0.00193
Cl24 -0.00028 0.00053 -0.00094
Cl25 -0.00678 -0.01140 -0.07857
Cl26 -0.00001 0.00090 -0.00077
Cl27 -0.00003 -0.00054 0.00172
Cl28 0.00018 0.00214 0.00029
Cl29 0.00010 0.00084 -0.00075
Cl30 -0.00050 0.00070 0.00281
Cl31 0.00033 -0.00065 0.00192
Cl32 -0.00047 -0.00024 -0.00116
Cl33 -0.00011 -0.00055 0.00097
Cl34 -0.00007 -0.00076 0.00149
Cl35 0.00127 -0.00062 0.00055
Cl36 0.00004 0.00083 -0.00185
Mn1 0.00222 -0.00417 0.00600
Mn2 -0.01404 -0.00193 0.01438
Mn3 0.00090 -0.00251 0.00018
Mn4 -0.00029 -0.00173 -0.00138
Ni1 0.00042 0.00027 -0.00104
Ni2 0.01129 0.01018 0.03405
Ni3 -0.00024 0.00028 0.00018
Ni4 -0.00038 -0.00031 0.00075
Cu1 -0.00003 -0.00045 -0.00130
Cu2 -0.00059 -0.00096 -0.00156
Cu3 0.00068 -0.00007 -0.00047
Cu4 0.00026 0.00103 -0.00062
Zn1 0.00027 -0.00016 -0.00112
Zn2 0.00013 -0.00057 -0.00054
Zn3 -0.00010 0.00009 -0.00094
Zn4 0.00056 -0.00209 0.00120
Zn5 -0.00048 -0.00241 0.00229
Zn6 -0.00050 -0.00077 -0.00189

Cl25 moved by -0.00151 -0.00344 -0.01452
Cl1 -0.00030 -0.00089 0.00082
Cl2 0.00032 0.00056 -0.00079
Cl3 0.00037 -0.00076 0.00117
Cl4 0.00001 -0.00086 0.00106
Cl5 -0.00022 0.00057 -0.00121
Cl6 -0.00010 0.00308 0.00075
Cl7 -0.00004 -0.00064 0.00067
Cl8 0.00624 -0.00054 -0.01548
Cl9 -0.00410 -0.00291 0.00247
Cl10 0.00001 -0.00046 0.00057
Cl11 -0.00728 0.00784 -0.00584
Cl12 -0.00074 -0.00066 -0.00201
Cl13 -0.00018 -0.00171 0.00138
Cl14 0.00001 0.00024 -0.00156
Cl15 0.00023 -0.00156 0.00118
Cl16 0.00073 -0.00909 -0.00197
Cl17 0.00011 -0.00013 -0.00194
Cl18 0.00004 0.00044 -0.00142
Cl19 0.00017 -0.00110 0.00107
Cl20 0.00001 0.00046 -0.00155
Cl21 -0.00029 -0.00625 -0.00032
Cl22 0.00015 -0.00083 0.00098
Cl23 -0.00044 0.00038 -0.00079
Cl24 -0.00021 0.00009 -0.00182
Cl25 0.00537 0.00860 0.07835
Cl26 0.00007 0.00044 -0.00128
Cl27 0.00019 -0.00105 0.00073
Cl28 -0.00047 -0.00346 0.00207
Cl29 0.00031 0.00026 -0.00164
Cl30 0.00027 0.00043 -0.00453
Cl31 0.00020 -0.00031 0.00130
Cl32 0.00031 0.00178 -0.00197
Cl33 -0.00004 -0.00051 0.00088
Cl34 -0.00012 -0.00075 0.00102
Cl35 -0.00138 0.00125 -0.00347
Cl36 0.00008 0.00049 -0.00118
Mn1 -0.00262 0.00430 -0.00552
Mn2 0.01411 0.00189 -0.01361
Mn3 -0.00083 0.00245 -0.00001
Mn4 0.00033 0.00184 0.00092
Ni1 0.00022 -0.00001 0.00021
Ni2 -0.01001 -0.00897 -0.03106
Ni3 -0.00072 -0.00048 -0.00015
Ni4 0.00013 0.00009 0.00006
Cu1 0.00009 0.00069 0.00069
Cu2 0.00021 0.00021 0.00055
Cu3 0.00025 0.00065 0.00125
Cu4 0.00018 -0.00013 0.00055
Zn1 0.00017 0.00007 0.00124
Zn2 0.00002 0.00082 0.00034
Zn3 0.00004 0.00014 0.00008
Zn4 -0.00075 0.00188 -0.00055
Zn5 0.00044 0.00189 -0.00139
Zn6 -0.00054 0.00022 0.00071

Cl26 moved by 0.01500 -0.00001 0.00002
Cl1 -0.00022 -0.00087 0.00141
Cl2 0.00005 0.00103 -0.00138
Cl3 0.00030 -0.00087 0.00177
Cl4 -0.00003 -0.00079 0.00126
Cl5 -0.00015 0.00072 -0.00073
Cl6 0.00005 0.00104 -0.00154
Cl7 0.00178 -0.00169 -0.00501
Cl8 -0.00012 0.00080 -0.00132
Cl9 0.00000 -0.00067 0.00117
Cl10 -0.00131 0.00002 0.00146
Cl11 0.00003 0.00085 -0.00152
Cl12 0.00017 0.00078 -0.00141
Cl13 -0.00018 -0.00103 0.00141
Cl14 0.00002 0.00062 -0.00113
Cl15 0.00023 -0.00100 0.00142
Cl16 0.00001 -0.00083 0.00130
Cl17 0.00003 0.00066 -0.00136
Cl18 0.00000 0.00055 -0.00106
Cl19 0.00026 -0.00042 0.00104
Cl20 -0.00002 0.00059 -0.00104
Cl21 0.00090 -0.00129 0.00239
Cl22 0.00010 -0.00051 0.00095
Cl23 -0.00020 0.00081 -0.00138
Cl24 -0.00245 0.00193 -0.00241
Cl25 -0.00020 -0.00064 0.00121
Cl26 -0.05927 0.01295 -0.02652
Cl27 0.00725 -0.00808 0.01398
Cl28 -0.00011 -0.00080 0.00026
Cl29 0.01760 -0.00078 -0.00094
Cl30 0.01494 0.00240 0.00102
Cl31 -0.00117 -0.00051 0.00135
Cl32 -0.00010 0.00079 -0.00164
Cl33 -0.00031 -0.00042 0.00104
Cl34 0.00156 0.00546 -0.00069
Cl35 -0.00207 0.00007 -0.00377
Cl36 0.00000 0.00047 -0.00154
Mn1 -0.00001 -0.00015 0.00010
Mn2 0.00005 -0.00015 0.00029
Mn3 -0.00003 -0.00004 0.00007
Mn4 0.00008 -0.00003 -0.00019
Ni1 0.00022 0.00011 -0.00053
Ni2 -0.00002 0.00002 0.00016
Ni3 -0.00038 0.00029 0.00025
Ni4 -0.00025 0.00008 0.00044
Cu1 0.01232 0.00375 0.01870
Cu2 -0.00182 0.00012 -0.00161
Cu3 0.01230 -0.01634 0.00692
Cu4 0.00041 0.00023 -0.00111
Zn1 0.00032 -0.00048 -0.00031
Zn2 0.00003 0.00011 -0.00019
Zn3 0.00003 -0.00001 -0.00047
Zn4 0.00005 0.00023 0.00043
Zn5 -0.00015 0.00000 0.00021
Zn6 -0.00052 0.00093 -0.00121

Cl26 moved by -0.01500 0.00001 -0.00002
Cl1 -0.00024 -0.00116 0.00125
Cl2 0.00004 0.00123 -0.00159
Cl3 0.00051 -0.00057 0.00169
Cl4 -0.00001 -0.00084 0.00121
Cl5 -0.00018 0.00046 -0.00087
Cl6 0.00000 0.00102 -0.00167
Cl7 -0.00167 0.00101 0.00753
Cl8 -0.00011 0.00077 -0.00143
Cl9 -0.00004 -0.00076 0.00129
Cl10 0.00138 -0.00052 0.00112
Cl11 0.00010 0.00075 -0.00165
Cl12 0.00009 0.00077 -0.00119
Cl13 -0.00017 -0.00105 0.00142
Cl14 -0.00004 0.00056 -0.00120
Cl15 0.00021 -0.00105 0.00132
Cl16 0.00002 -0.00085 0.00129
Cl17 0.00011 0.00061 -0.00143
Cl18 0.00003 0.00051 -0.00111
Cl19 0.00011 -0.00068 0.00112
Cl20 0.00010 0.00050 -0.00109
Cl21 -0.00089 0.00034 0.00017
Cl22 0.00017 -0.00028 0.00136
Cl23 -0.00028 0.00095 -0.00135
Cl24 0.00191 -0.00120 -0.00032
Cl25 -0.00006 -0.00082 0.00132
Cl26 0.05866 -0.01212 0.02549
Cl27 -0.00701 0.00652 -0.01162
Cl28 -0.00014 -0.00051 0.00204
Cl29 -0.01719 0.00157 -0.00161
Cl30 -0.01512 -0.00098 -0.00242
Cl31 0.00170 -0.00037 0.00185
Cl32 -0.00006 0.00074 -0.00150
Cl33 0.00015 -0.00064 0.00082
Cl34 -0.00178 -0.00691 0.00316
Cl35 0.00197 0.00046 0.00081
Cl36 0.00013 0.00082 -0.00148
Mn1 -0.00033 0.00006 0.00048
Mn2 0.00019 0.00018 0.00062
Mn3 0.00010 -0.00003 0.00007
Mn4 -0.00004 0.00014 -0.00028
Ni1 0.00043 0.00016 -0.00032
Ni2 -0.00011 0.00005 0.00008
Ni3 -0.00059 -0.00048 -0.00021
Ni4 0.00000 -0.00029 0.00038
Cu1 -0.01213 -0.00362 -0.01968
Cu2 0.00180 -0.00074 0.00032
Cu3 -0.01127 0.01730 -0.00623
Cu4 0.00002 0.00066 0.00105
Zn1 0.00011 0.00039 0.00042
Zn2 0.00012 0.00014 -0.00002
Zn3 -0.00009 0.00024 -0.00041
Zn4 -0.00024 -0.00044 0.00025
Zn5 0.00011 -0.00051 0.00072
Zn6 -0.00050 -0.00149 0.00003

Cl26 moved by 0.00288 0.01472 0.00009
Cl1 -0.00029 -0.00075 0.00142
Cl2 -0.00003 0.00120 -0.00157
Cl3 0.00014 -0.00049 0.00224
Cl4 -0.00005 -0.00061 0.00134
Cl5 -0.00029 0.00162 -0.00051
Cl6 0.00006 0.00097 -0.00157
Cl7 -0.00110 -0.00221 0.00095
Cl8 -0.00012 0.00073 -0.00112
Cl9 -0.00005 -0.00079 0.00153
Cl10 -0.00032 -0.00169 0.00147
Cl11 0.00010 0.00073 -0.00141
Cl12 0.00018 0.00072 -0.00101
Cl13 -0.00016 -0.00099 0.00150
Cl14 0.00001 0.00069 -0.00117
Cl15 0.00022 -0.00093 0.00142
Cl16 0.00004 -0.00083 0.00147
Cl17 0.00012 0.00061 -0.00139
Cl18 -0.00002 0.00072 -0.00108
Cl19 0.00065 0.00129 0.00016
Cl20 0.00009 0.00115 -0.00083
Cl21 -0.00065 -0.00008 0.00028
Cl22 0.00003 0.00028 0.00119
Cl23 -0.00030 0.00120 -0.00133
Cl24 -0.00225 0.01364 0.00633
Cl25 -0.00008 -0.00090 0.00153
Cl26 0.00158 -0.09473 -0.00895
Cl27 -0.00540 -0.00791 -0.01144
Cl28 -0.00027 -0.00111 0.00109
Cl29 0.00617 0.00192 0.00114
Cl30 0.00112 0.00237 0.00115
Cl31 0.00006 -0.00194 0.00182
Cl32 -0.00015 0.00122 -0.00141
Cl33 0.00000 0.00012 0.00096
Cl34 0.00629 0.00719 -0.00341
Cl35 0.00223 0.01275 0.00934
Cl36 0.00014 0.00169 -0.00130
Mn1 -0.00008 0.00038 0.00037
Mn2 0.00020 0.00032 0.00007
Mn3 0.00006 0.00000 -0.00035
Mn4 0.00000 0.00008 -0.00041
Ni1 0.00032 -0.00055 -0.00074
Ni2 0.00000 0.00006 -0.00036
Ni3 0.00008 -0.00239 0.00011
Ni4 -0.00007 -0.00139 0.00025
Cu1 0.00636 0.01619 0.01493
Cu2 0.00224 0.00395 -0.00128
Cu3 -0.01540 0.05035 -0.00704
Cu4 -0.00074 -0.00049 -0.00061
Zn1 -0.00060 -0.00139 -0.00209
Zn2 0.00004 -0.00005 -0.00015
Zn3 -0.00010 -0.00037 -0.00054
Zn4 -0.00028 -0.00100 0.00056
Zn5 -0.00009 -0.00027 0.00096
Zn6 0.00035 -0.00030 -0.00252

Cl26 moved by -0.00288 -0.01472 -0.00009
Cl1 -0.00017 -0.00128 0.00124
Cl2 0.00010 0.00106 -0.00140
Cl3 0.00068 -0.00094 0.00121
Cl4 0.00001 -0.00102 0.00113
Cl5 -0.00005 -0.00045 -0.00109
Cl6 -0.00001 0.00109 -0.00163
Cl7 0.00118 0.00154 0.00172
Cl8 -0.00010 0.00083 -0.00163
Cl9 0.00000 -0.00064 0.00093
Cl10 0.00035 0.00120 0.00109
Cl11 0.00003 0.00087 -0.00176
Cl12 0.00008 0.00083 -0.00159
Cl13 -0.00019 -0.00109 0.00133
Cl14 -0.00003 0.00049 -0.00116
Cl15 0.00021 -0.00112 0.00131
Cl16 -0.00001 -0.00085 0.00112
Cl17 0.00003 0.00065 -0.00140
Cl18 0.00004 0.00034 -0.00110
Cl19 -0.00032 -0.00247 0.00205
Cl20 -0.00002 -0.00006 -0.00128
Cl21 0.00063 -0.00083 0.00223
Cl22 0.00025 -0.00107 0.00112
Cl23 -0.00018 0.00056 -0.00140
Cl24 0.00177 -0.01328 -0.00933
Cl25 -0.00018 -0.00055 0.00100
Cl26 0.00006 0.09276 0.00839
Cl27 0.00557 0.00618 0.01393
Cl28 0.00002 -0.00020 0.00120
Cl29 -0.00588 -0.00077 -0.00357
Cl30 -0.00124 -0.00122 -0.00270
Cl31 0.00039 0.00108 0.00138
Cl32 -0.00002 0.00030 -0.00173
Cl33 -0.00015 -0.00119 0.00090
Cl34 -0.00637 -0.00854 0.00580
Cl35 -0.00229 -0.01186 -0.01197
Cl36 -0.00002 -0.00041 -0.00172
Mn1 -0.00025 -0.00046 0.00022
Mn2 0.00004 -0.00029 0.00083
Mn3 0.00002 -0.00008 0.00049
Mn4 0.00004 0.00003 -0.00007
Ni1 0.00033 0.00081 -0.00010
Ni2 -0.00014 0.00001 0.00059
Ni3 -0.00104 0.00220 -0.00009
Ni4 -0.00019 0.00119 0.00057
Cu1 -0.00644 -0.01612 -0.01617
Cu2 -0.00250 -0.00476 0.00018
Cu3 0.01481 -0.04638 0.00718
Cu4 0.00118 0.00142 0.00053
Zn1 0.00103 0.00131 0.00221
Zn2 0.00012 0.00030 -0.00006
Zn3 0.00004 0.00061 -0.00033
Zn4 0.00012 0.00078 0.00011
Zn5 0.00004 -0.00025 -0.00003
Zn6 -0.00136 -0.00029 0.00131

Cl26 moved by 0.00151 0.00344 0.01452
Cl1 -0.00025 -0.00075 0.00153
Cl2 0.00013 0.00101 -0.00121
Cl3 0.00030 -0.00033 0.00217
Cl4 -0.00006 -0.00072 0.00149
Cl5 -0.00022 0.00118 -0.00049
Cl6 0.00013 0.00100 -0.00126
Cl7 -0.00647 -0.00054 0.00952
Cl8 -0.00011 0.00091 -0.00099
Cl9 -0.00005 -0.00054 0.00162
Cl10 -0.00096 -0.00066 -0.00107
Cl11 -0.00006 0.00098 -0.00100
Cl12 0.00016 0.00085 -0.00076
Cl13 -0.00017 -0.00098 0.00174
Cl14 0.00003 0.00055 -0.00089
Cl15 0.00026 -0.00097 0.00165
Cl16 0.00004 -0.00073 0.00162
Cl17 0.00012 0.00063 -0.00119
Cl18 -0.00001 0.00061 -0.00098
Cl19 0.00016 -0.00094 0.00110
Cl20 0.00003 0.00084 -0.00100
Cl21 0.00110 -0.00164 0.00251
Cl22 -0.00003 -0.00016 0.00083
Cl23 -0.00028 0.00083 -0.00128
Cl24 -0.00428 0.01420 0.00193
Cl25 -0.00013 -0.00060 0.00154
Cl26 -0.02708 -0.02261 -0.10199
Cl27 0.01153 -0.01816 0.01184
Cl28 -0.00162 -0.00083 0.00631
Cl29 0.00414 0.00253 -0.00213
Cl30 0.00095 0.00352 -0.00127
Cl31 -0.00004 -0.00048 -0.00035
Cl32 -0.00010 0.00100 -0.00152
Cl33 0.00012 -0.00030 0.00067
Cl34 -0.00039 -0.00278 0.00073
Cl35 -0.00029 0.01118 0.00255
Cl36 0.00004 0.00110 -0.00135
Mn1 0.00036 0.00000 -0.00051
Mn2 -0.00019 -0.00044 -0.00068
Mn3 0.00008 -0.00022 -0.00070
Mn4 0.00000 0.00004 -0.00094
Ni1 0.00041 -0.00034 -0.00072
Ni2 -0.00007 -0.00029 -0.00065
Ni3 0.00010 -0.00176 0.00079
Ni4 -0.00033 -0.00032 0.00061
Cu1 0.02260 0.01985 0.05698
Cu2 -0.00477 -0.00005 0.00462
Cu3 0.00488 -0.00236 0.01260
Cu4 -0.00017 -0.00081 0.00105
Zn1 -0.00041 -0.00117 -0.00144
Zn2 0.00015 0.00013 -0.00063
Zn3 -0.00011 -0.00004 -0.00088
Zn4 -0.00002 0.00023 0.00047
Zn5 -0.00011 0.00042 -0.00005
Zn6 0.00099 -0.00107 -0.00057

Cl26 moved by -0.00151 -0.00344 -0.01452
Cl1 -0.00021 -0.00129 0.00113
Cl2 -0.00005 0.00125 -0.00176
Cl3 0.00051 -0.00110 0.00129
Cl4 0.00002 -0.00091 0.00098
Cl5 -0.00011 -0.00001 -0.00110
Cl6 -0.00008 0.00106 -0.00194
Cl7 0.00668 -0.00013 -0.00709
Cl8 -0.00011 0.00066 -0.00176
Cl9 0.00001 -0.00088 0.00084
Cl10 0.00094 0.00009 0.00361
Cl11 0.00018 0.00062 -0.00216
Cl12 0.00010 0.00070 -0.00184
Cl13 -0.00018 -0.00110 0.00110
Cl14 -0.00005 0.00063 -0.00144
Cl15 0.00018 -0.00108 0.00109
Cl16 -0.00001 -0.00094 0.00097
Cl17 0.00003 0.00063 -0.00159
Cl18 0.00003 0.00045 -0.00119
Cl19 0.00020 -0.00017 0.00106
Cl20 0.00005 0.00025 -0.00112
Cl21 -0.00108 0.00068 0.00003
Cl22 0.00030 -0.00063 0.00147
Cl23 -0.00020 0.00093 -0.00145
Cl24 0.00385 -0.01377 -0.00470
Cl25 -0.00013 -0.00085 0.00099
Cl26 0.02915 0.02592 0.10475
Cl27 -0.01157 0.01677 -0.00956
Cl28 0.00128 -0.00050 -0.00378
Cl29 -0.00371 -0.00138 -0.00023
Cl30 -0.00116 -0.00237 -0.00036
Cl31 0.00054 -0.00041 0.00354
Cl32 -0.00006 0.00053 -0.00163
Cl33 -0.00027 -0.00077 0.00118
Cl34 0.00017 0.00119 0.00179
Cl35 0.00019 -0.01036 -0.00542
Cl36 0.00008 0.00019 -0.00166
Mn1 -0.00067 -0.00008 0.00109
Mn2 0.00042 0.00046 0.00157
Mn3 -0.00001 0.00013 0.00083
Mn4 0.00004 0.00007 0.00046
Ni1 0.00024 0.00060 -0.00013
Ni2 -0.00006 0.00035 0.00088
Ni3 -0.00106 0.00155 -0.00075
Ni4 0.00007 0.00012 0.00021
Cu1 -0.02455 -0.02145 -0.06235
Cu2 0.00445 -0.00066 -0.00556
Cu3 -0.00382 0.00265 -0.01163
Cu4 0.00060 0.00173 -0.00110
Zn1 0.00083 0.00110 0.00153
Zn2 0.00001 0.00012 0.00041
Zn3 0.00005 0.00028 -0.00001
Zn4 -0.00015 -0.00043 0.00021
Zn5 0.00007 -0.00092 0.00098
Zn6 -0.00199 0.00047 -0.00068

Cl27 moved by 0.01500 -0.00001 0.00002
Cl1 -0.00028 -0.00122 0.00131
Cl2 0.00005 0.00114 -0.00145
Cl3 0.00036 -0.00079 0.00165
Cl4 0.00002 -0.00089 0.00122
Cl5 -0.00021 0.00046 -0.00099
Cl6 0.00003 0.00103 -0.00161
Cl7 0.01727 0.00039 0.00244
Cl8 -0.00009 0.00083 -0.00142
Cl9 -0.00003 -0.00070 0.00129
Cl10 -0.00209 -0.00041 -0.00063
Cl11 0.00006 0.00081 -0.00158
Cl12 0.00006 0.00086 -0.00137
Cl13 -0.00014 -0.00103 0.00147
Cl14 0.00088 -0.00015 -0.00006
Cl15 0.00022 -0.00112 0.00147
Cl16 -0.00002 -0.00079 0.00134
Cl17 0.00009 0.00048 -0.00210
Cl18 0.00002 0.00076 -0.00115
Cl19 0.00016 -0.00054 0.00107
Cl20 -0.00008 0.00061 -0.00093
Cl21 0.00002 -0.00045 0.00127
Cl22 0.00014 -0.00028 0.00120
Cl23 -0.00025 0.00089 -0.00136
Cl24 -0.00164 0.00021 -0.00151
Cl25 -0.00009 -0.00073 0.00116
Cl26 0.00712 -0.00643 0.01192
Cl27 -0.05802 0.01409 -0.02390
Cl28 -0.00016 -0.00066 0.00120
Cl29 0.00173 0.00692 -0.00330
Cl30 0.00175 -0.00085 -0.00671
Cl31 -0.00180 0.00122 0.00039
Cl32 -0.00030 0.00062 -0.00159
Cl33 -0.00014 -0.00049 0.00087
Cl34 0.01496 -0.00258 0.00122
Cl35 -0.00144 0.00061 -0.00136
Cl36 0.00007 0.00079 -0.00145
Mn1 -0.00009 -0.00010 0.00034
Mn2 0.00005 0.00002 0.00044
Mn3 -0.00005 -0.00021 -0.00009
Mn4 0.00019 -0.00007 -0.00040
Ni1 0.00022 0.00039 -0.00040
Ni2 -0.00001 0.00002 0.00017
Ni3 -0.00031 -0.00051 -0.00018
Ni4 -0.00021 -0.00010 0.00036
Cu1 0.01223 -0.01753 0.00630
Cu2 -0.00227 -0.00002 -0.00124
Cu3 0.01191 0.00350 0.01885
Cu4 0.00042 0.00149 -0.00043
Zn1 0.00026 0.00048 0.00020
Zn2 -0.00006 0.00037 -0.00037
Zn3 0.00013 0.00045 -0.00038
Zn4 -0.00004 -0.00022 0.00035
Zn5 -0.00007 -0.00022 0.00042
Zn6 -0.00049 -0.00035 -0.00199

Cl27 moved by -0.01500 0.00001 -0.00002
Cl1 -0.00018 -0.00081 0.00135
Cl2 0.00003 0.00112 -0.00152
Cl3 0.00046 -0.00064 0.00180
Cl4 -0.00006 -0.00073 0.00125
Cl5 -0.00012 0.00071 -0.00061
Cl6 0.00002 0.00103 -0.00159
Cl7 -0.01715 -0.00135 -0.00003
Cl8 -0.00013 0.00074 -0.00133
Cl9 -0.00001 -0.00073 0.00117
Cl10 0.00222 0.00003 0.00336
Cl11 0.00007 0.00079 -0.00159
Cl12 0.00020 0.00068 -0.00123
Cl13 -0.00021 -0.00105 0.00135
Cl14 -0.00093 0.00137 -0.00232
Cl15 0.00021 -0.00093 0.00126
Cl16 0.00005 -0.00089 0.00124
Cl17 0.00005 0.00078 -0.00067
Cl18 -0.00001 0.00030 -0.00103
Cl19 0.00020 -0.00056 0.00110
Cl20 0.00016 0.00048 -0.00120
Cl21 -0.00004 -0.00046 0.00124
Cl22 0.00014 -0.00051 0.00110
Cl23 -0.00022 0.00087 -0.00138
Cl24 0.00116 0.00033 -0.00124
Cl25 -0.00017 -0.00073 0.00138
Cl26 -0.00714 0.00773 -0.01388
Cl27 0.05885 -0.01506 0.02541
Cl28 -0.00010 -0.00065 0.00111
Cl29 -0.00128 -0.00589 0.00093
Cl30 -0.00199 0.00201 0.00522
Cl31 0.00236 -0.00227 0.00279
Cl32 0.00014 0.00092 -0.00155
Cl33 -0.00002 -0.00057 0.00099
Cl34 -0.01521 0.00133 0.00143
Cl35 0.00137 0.00002 -0.00146
Cl36 0.00005 0.00050 -0.00156
Mn1 -0.00024 0.00002 0.00025
Mn2 0.00019 0.00001 0.00046
Mn3 0.00013 0.00013 0.00023
Mn4 -0.00014 0.00018 -0.00006
Ni1 0.00043 -0.00013 -0.00045
Ni2 -0.00012 0.00004 0.00006
Ni3 -0.00064 0.00031 0.00022
Ni4 -0.00005 -0.00012 0.00046
Cu1 -0.01228 0.01738 -0.00681
Cu2 0.00149 -0.00090 0.00049
Cu3 -0.01110 -0.00282 -0.01773
Cu4 0.00000 -0.00058 0.00034
Zn1 0.00019 -0.00057 -0.00008
Zn2 0.00021 -0.00012 0.00016
Zn3 -0.00018 -0.00023 -0.00050
Zn4 -0.00013 -0.00001 0.00033
Zn5 0.00002 -0.00029 0.00052
Zn6 -0.00056 -0.00020 0.00079

Cl27 moved by 0.00288 0.01472 0.00009
Cl1 -0.00017 0.00015 0.00154
Cl2 0.00002 0.00128 -0.00145
Cl3 0.00039 -0.00011 0.00183
Cl4 -0.00008 -0.00052 0.00124
Cl5 -0.00019 0.00106 -0.00083
Cl6 0.00005 0.00108 -0.00157
Cl7 0.00077 0.00096 0.00351
Cl8 -0.00013 0.00070 -0.00110
Cl9 -0.00005 -0.00079 0.00151
Cl10 0.00321 0.01256 0.01133
Cl11 0.00009 0.00079 -0.00145
Cl12 0.00018 0.00059 -0.00100
Cl13 -0.00014 -0.00111 0.00144
Cl14 -0.00064 0.00088 -0.00215
Cl15 0.00016 -0.00096 0.00126
Cl16 0.00005 -0.00092 0.00147
Cl17 -0.00007 0.00020 -0.00132
Cl18 0.00058 0.00276 -0.00226
Cl19 0.00016 -0.00026 0.00106
Cl20 0.00018 0.00154 -0.00106
Cl21 0.00003 -0.00027 0.00113
Cl22 0.00003 0.00056 0.00144
Cl23 -0.00026 0.00116 -0.00126
Cl24 0.00052 -0.00203 -0.00112
Cl25 -0.00007 -0.00082 0.00152
Cl26 -0.00568 -0.00626 -0.01413
Cl27 0.00215 -0.09443 -0.00624
Cl28 -0.00007 -0.00069 0.00106
Cl29 0.00727 0.00886 -0.00648
Cl30 -0.00117 -0.00120 -0.00134
Cl31 -0.00123 0.01364 0.00929
Cl32 -0.00036 0.00093 -0.00130
Cl33 -0.00007 -0.00002 0.00104
Cl34 0.00438 0.00036 0.00368
Cl35 -0.00011 -0.00113 -0.00097
Cl36 0.00013 0.00109 -0.00123
Mn1 -0.00018 0.00001 0.00025
Mn2 0.00015 0.00014 0.00009
Mn3 0.00012 0.00026 -0.00033
Mn4 0.00010 0.00051 -0.00016
Ni1 0.00036 -0.00115 -0.00053
Ni2 0.00001 0.00008 -0.00035
Ni3 -0.00108 -0.00119 -0.00197
Ni4 -0.00018 -0.00090 0.00007
Cu1 -0.01666 0.04867 -0.00664
Cu2 0.00241 0.00424 -0.00136
Cu3 0.00564 0.01564 0.01519
Cu4 0.00100 0.00059 -0.00154
Zn1 0.00101 -0.00282 0.00031
Zn2 0.00002 0.00015 0.00042
Zn3 -0.00021 -0.00072 -0.00012
Zn4 -0.00012 -0.00085 0.00027
Zn5 -0.00012 -0.00053 0.00052
Zn6 -0.00215 -0.00175 -0.00123

Cl27 moved by -0.00288 -0.01472 -0.00009
Cl1 -0.00029 -0.00217 0.00112
Cl2 0.00005 0.00098 -0.00152
Cl3 0.00043 -0.00131 0.00162
Cl4 0.00003 -0.00110 0.00123
Cl5 -0.00014 0.00011 -0.00077
Cl6 0.00000 0.00098 -0.00164
Cl7 -0.00080 -0.00162 -0.00092
Cl8 -0.00009 0.00086 -0.00165
Cl9 0.00000 -0.00064 0.00095
Cl10 -0.00316 -0.01333 -0.00890
Cl11 0.00004 0.00081 -0.00172
Cl12 0.00008 0.00096 -0.00160
Cl13 -0.00021 -0.00097 0.00138
Cl14 0.00062 0.00029 -0.00019
Cl15 0.00028 -0.00108 0.00147
Cl16 -0.00002 -0.00076 0.00111
Cl17 0.00021 0.00106 -0.00145
Cl18 -0.00053 -0.00160 0.00003
Cl19 0.00020 -0.00084 0.00110
Cl20 -0.00009 -0.00045 -0.00106
Cl21 -0.00004 -0.00065 0.00138
Cl22 0.00024 -0.00134 0.00087
Cl23 -0.00021 0.00060 -0.00147
Cl24 -0.00091 0.00255 -0.00164
Cl25 -0.00019 -0.00063 0.00102
Cl26 0.00573 0.00774 0.01205
Cl27 -0.00358 0.09627 0.00719
Cl28 -0.00019 -0.00063 0.00125
Cl29 -0.00692 -0.00793 0.00420
Cl30 0.00096 0.00235 -0.00030
Cl31 0.00175 -0.01429 -0.00583
Cl32 0.00020 0.00061 -0.00185
Cl33 -0.00008 -0.00105 0.00081
Cl34 -0.00448 -0.00193 -0.00115
Cl35 0.00008 0.00174 -0.00182
Cl36 -0.00001 0.00020 -0.00178
Mn1 -0.00015 -0.00009 0.00034
Mn2 0.00009 -0.00011 0.00081
Mn3 -0.00005 -0.00034 0.00047
Mn4 -0.00007 -0.00039 -0.00031
Ni1 0.00030 0.00140 -0.00032
Ni2 -0.00014 -0.00001 0.00058
Ni3 0.00012 0.00099 0.00200
Ni4 -0.00007 0.00069 0.00075
Cu1 0.01829 -0.05195 0.00671
Cu2 -0.00295 -0.00494 0.00043
Cu3 -0.00455 -0.01489 -0.01381
Cu4 -0.00059 0.00033 0.00148
Zn1 -0.00057 0.00272 -0.00018
Zn2 0.00014 0.00010 -0.00062
Zn3 0.00015 0.00095 -0.00075
Zn4 -0.00006 0.00062 0.00040
Zn5 0.00007 0.00002 0.00042
Zn6 0.00109 0.00112 0.00004

Cl27 moved by 0.00151 0.00344 0.01452
Cl1 -0.00024 -0.00051 0.00151
Cl2 0.00007 0.00122 -0.00122
Cl3 0.00035 -0.00031 0.00173
Cl4 -0.00006 -0.00087 0.00130
Cl5 -0.00023 0.00065 -0.00116
Cl6 0.00003 0.00108 -0.00132
Cl7 0.00015 0.00248 0.00078
Cl8 -0.00014 0.00095 -0.00099
Cl9 -0.00004 -0.00062 0.00165
Cl10 0.00011 0.01014 0.00477
Cl11 0.00009 0.00089 -0.00128
Cl12 0.00013 0.00090 -0.00098
Cl13 -0.00007 -0.00107 0.00176
Cl14 0.00108 -0.00054 0.00007
Cl15 0.00030 -0.00115 0.00163
Cl16 -0.00010 -0.00067 0.00187
Cl17 -0.00120 0.00055 0.00323
Cl18 -0.00001 0.00001 -0.00105
Cl19 0.00018 -0.00040 0.00118
Cl20 0.00025 0.00096 -0.00150
Cl21 0.00003 -0.00042 0.00146
Cl22 0.00006 0.00018 0.00142
Cl23 -0.00027 0.00101 -0.00111
Cl24 -0.00042 0.00019 -0.00319
Cl25 -0.00008 -0.00069 0.00179
Cl26 0.01154 -0.01646 0.00968
Cl27 -0.02715 -0.02462 -0.10123
Cl28 -0.00008 -0.00066 0.00129
Cl29 -0.00022 -0.00144 -0.00185
Cl30 -0.00607 0.00064 0.00690
Cl31 -0.00297 0.01366 0.00413
Cl32 -0.00019 0.00098 -0.00135
Cl33 -0.00002 -0.00025 0.00098
Cl34 0.00333 0.00094 0.00076
Cl35 -0.00025 0.00031 -0.00315
Cl36 0.00010 0.00107 -0.00121
Mn1 -0.00018 -0.00004 -0.00030
Mn2 0.00017 -0.00009 -0.00028
Mn3 -0.00026 -0.00048 -0.00108
Mn4 0.00051 0.00011 -0.00105
Ni1 0.00009 -0.00008 -0.00013
Ni2 -0.00006 -0.00027 -0.00065
Ni3 -0.00081 -0.00114 -0.00112
Ni4 -0.00011 -0.00063 0.00009
Cu1 0.00413 -0.00216 0.01186
Cu2 -0.00458 0.00001 0.00439
Cu3 0.02212 0.02003 0.06019
Cu4 0.00113 -0.00015 0.00014
Zn1 0.00085 -0.00183 0.00085
Zn2 -0.00001 0.00081 -0.00061
Zn3 0.00006 0.00048 -0.00025
Zn4 -0.00013 -0.00044 -0.00007
Zn5 0.00001 -0.00031 0.00001
Zn6 -0.00089 -0.00196 0.00071

Cl27 moved by -0.00151 -0.00344 -0.01452
Cl1 -0.00022 -0.00152 0.00115
Cl2 0.00001 0.00104 -0.00176
Cl3 0.00046 -0.00112 0.00172
Cl4 0.00001 -0.00076 0.00117
Cl5 -0.00010 0.00053 -0.00044
Cl6 0.00002 0.00098 -0.00189
Cl7 -0.00006 -0.00315 0.00189
Cl8 -0.00008 0.00061 -0.00176
Cl9 -0.00001 -0.00081 0.00081
Cl10 0.00000 -0.01080 -0.00211
Cl11 0.00004 0.00071 -0.00189
Cl12 0.00013 0.00064 -0.00161
Cl13 -0.00028 -0.00101 0.00107
Cl14 -0.00114 0.00176 -0.00243
Cl15 0.00013 -0.00089 0.00110
Cl16 0.00013 -0.00101 0.00071
Cl17 0.00142 0.00073 -0.00622
Cl18 0.00003 0.00105 -0.00113
Cl19 0.00018 -0.00071 0.00099
Cl20 -0.00017 0.00013 -0.00062
Cl21 -0.00005 -0.00049 0.00104
Cl22 0.00022 -0.00097 0.00089
Cl23 -0.00021 0.00075 -0.00162
Cl24 -0.00003 0.00038 0.00044
Cl25 -0.00018 -0.00077 0.00074
Cl26 -0.01127 0.01757 -0.01155
Cl27 0.02544 0.02112 0.09912
Cl28 -0.00018 -0.00065 0.00101
Cl29 0.00065 0.00261 -0.00057
Cl30 0.00571 0.00052 -0.00830
Cl31 0.00345 -0.01439 -0.00092
Cl32 0.00003 0.00056 -0.00180
Cl33 -0.00013 -0.00082 0.00087
Cl34 -0.00352 -0.00250 0.00171
Cl35 0.00024 0.00036 0.00036
Cl36 0.00003 0.00022 -0.00181
Mn1 -0.00015 -0.00004 0.00090
Mn2 0.00007 0.00012 0.00119
Mn3 0.00034 0.00041 0.00124
Mn4 -0.00049 0.00000 0.00058
Ni1 0.00056 0.00033 -0.00072
Ni2 -0.00007 0.00034 0.00089
Ni3 -0.00013 0.00093 0.00118
Ni4 -0.00014 0.00042 0.00073
Cu1 -0.00421 0.00270 -0.01266
Cu2 0.00411 -0.00082 -0.00547
Cu3 -0.01927 -0.01767 -0.05486
Cu4 -0.00072 0.00107 -0.00018
Zn1 -0.00042 0.00174 -0.00074
Zn2 0.00017 -0.00057 0.00041
Zn3 -0.00012 -0.00026 -0.00063
Zn4 -0.00005 0.00022 0.00075
Zn5 -0.00005 -0.00020 0.00093
Zn6 -0.00016 0.00138 -0.00192

Cl28 moved by 0.01500 -0.00001 0.00002
Cl1 -0.00027 -0.00098 0.00135
Cl2 -0.00120 0.00807 -0.00295
Cl3 0.00043 -0.00068 0.00166
Cl4 0.00009 -0.00090 0.00144
Cl5 -0.00018 0.00060 -0.00079
Cl6 0.00962 -0.00358 0.00823
Cl7 0.00013 -0.00028 0.00129
Cl8 0.00025 0.00120 -0.00117
Cl9 -0.00046 -0.00017 0.00127
Cl10 0.00002 -0.00025 0.00132
Cl11 -0.00088 -0.00125 -0.00708
Cl12 0.00013 0.00064 -0.00130
Cl13 -0.00015 -0.00100 0.00130
Cl14 -0.00002 0.00054 -0.00119
Cl15 0.00015 -0.00113 0.00137
Cl16 0.00001 -0.00087 0.00121
Cl17 0.00007 0.00062 -0.00140
Cl18 0.00006 0.00051 -0.00103
Cl19 -0.00040 -0.00157 0.00033
Cl20 0.00003 0.00056 -0.00104
Cl21 0.01778 -0.00105 0.00116
Cl22 0.00004 -0.00052 0.00111
Cl23 -0.00051 0.00128 -0.00151
Cl24 -0.00021 0.00030 -0.00141
Cl25 0.01235 -0.00244 0.00080
Cl26 0.00004 0.00053 -0.00248
Cl27 0.00005 -0.00073 0.00127
Cl28 -0.06560 -0.00171 0.00130
Cl29 0.00012 0.00063 -0.00129
Cl30 0.00073 -0.00022 0.00044
Cl31 0.00022 -0.00051 0.00160
Cl32 -0.00016 0.00074 -0.00162
Cl33 -0.00005 -0.00062 0.00091
Cl34 -0.00006 -0.00076 0.00130
Cl35 -0.00001 0.00137 -0.00186
Cl36 0.00004 0.00075 -0.00129
Mn1 0.01651 0.00512 -0.01142
Mn2 0.00652 0.00284 0.01044
Mn3 0.00015 -0.00024 0.00009
Mn4 -0.00008 0.00018 -0.00017
Ni1 0.00034 0.00002 -0.00048
Ni2 -0.00036 0.00087 -0.00015
Ni3 -0.00043 -0.00012 -0.00010
Ni4 -0.00010 0.00010 0.00030
Cu1 0.00014 0.00019 -0.00025
Cu2 -0.00021 -0.00063 -0.00064
Cu3 0.00054 0.00026 0.00034
Cu4 0.00020 0.00070 0.00003
Zn1 0.00016 -0.00006 0.00006
Zn2 0.00014 0.00028 -0.00004
Zn3 0.00000 0.00020 -0.00058
Zn4 -0.00050 0.00024 -0.00104
Zn5 0.00528 -0.00676 0.00290
Zn6 -0.00050 -0.00031 -0.00056

Cl28 moved by -0.01500 0.00001 -0.00002
Cl1 -0.00019 -0.00105 0.00130
Cl2 0.00137 -0.00579 -0.00004
Cl3 0.00039 -0.00075 0.00179
Cl4 -0.00014 -0.00073 0.00103
Cl5 -0.00015 0.00058 -0.00081
Cl6 -0.00953 0.00558 -0.01129
Cl7 0.00003 -0.00040 0.00129
Cl8 -0.00048 0.00036 -0.00158
Cl9 0.00043 -0.00130 0.00118
Cl10 0.00007 -0.00022 0.00135
Cl11 0.00107 0.00286 0.00391
Cl12 0.00014 0.00091 -0.00129
Cl13 -0.00020 -0.00108 0.00152
Cl14 0.00000 0.00065 -0.00114
Cl15 0.00028 -0.00092 0.00137
Cl16 0.00002 -0.00081 0.00138
Cl17 0.00008 0.00064 -0.00139
Cl18 -0.00004 0.00055 -0.00114
Cl19 0.00078 0.00054 0.00187
Cl20 0.00005 0.00053 -0.00108
Cl21 -0.01773 -0.00015 0.00123
Cl22 0.00024 -0.00028 0.00120
Cl23 0.00003 0.00048 -0.00121
Cl24 -0.00029 0.00033 -0.00136
Cl25 -0.01265 0.00118 0.00187
Cl26 0.00001 0.00081 0.00043
Cl27 0.00011 -0.00087 0.00119
Cl28 0.06681 0.00138 -0.00071
Cl29 0.00028 0.00047 -0.00111
Cl30 -0.00102 0.00140 -0.00203
Cl31 0.00032 -0.00045 0.00161
Cl32 0.00000 0.00080 -0.00152
Cl33 -0.00011 -0.00044 0.00094
Cl34 -0.00013 -0.00077 0.00120
Cl35 -0.00008 -0.00077 -0.00102
Cl36 0.00008 0.00054 -0.00172
Mn1 -0.01857 -0.00579 0.01320
Mn2 -0.00626 -0.00263 -0.00917
Mn3 -0.00007 0.00016 0.00005
Mn4 0.00012 -0.00007 -0.00030
Ni1 0.00031 0.00024 -0.00036
Ni2 0.00022 -0.00081 0.00035
Ni3 -0.00054 -0.00007 0.00014
Ni4 -0.00014 -0.00032 0.00051
Cu1 -0.00008 0.00005 -0.00036
Cu2 -0.00019 -0.00014 -0.00038
Cu3 0.00039 0.00031 0.00044
Cu4 0.00023 0.00019 -0.00010
Zn1 0.00027 -0.00003 0.00005
Zn2 0.00001 -0.00003 -0.00016
Zn3 -0.00006 0.00003 -0.00030
Zn4 0.00029 -0.00043 0.00170
Zn5 -0.00526 0.00575 -0.00190
Zn6 -0.00054 -0.00024 -0.00062

Cl28 moved by 0.00288 0.01472 0.00009
Cl1 -0.00021 -0.00116 0.00138
Cl2 0.00800 0.01498 -0.00900
Cl3 0.00041 -0.00084 0.00197
Cl4 -0.00009 -0.00077 0.00104
Cl5 -0.00014 0.00057 -0.00076
Cl6 -0.00377 -0.00302 -0.00766
Cl7 0.00013 -0.00046 0.00140
Cl8 0.00029 0.00120 -0.00039
Cl9 -0.00080 0.00643 0.00590
Cl10 0.00004 -0.00035 0.00153
Cl11 -0.00230 -0.00196 -0.00014
Cl12 0.00004 0.00130 -0.00066
Cl13 -0.00008 0.00022 0.00133
Cl14 -0.00007 0.00086 -0.00120
Cl15 0.00016 -0.00072 0.00112
Cl16 -0.00004 0.00006 0.00161
Cl17 0.00006 0.00120 -0.00119
Cl18 0.00000 0.00060 -0.00115
Cl19 0.00119 0.01024 0.00746
Cl20 0.00006 0.00049 -0.00090
Cl21 -0.00064 0.00116 0.00331
Cl22 0.00015 0.00043 0.00143
Cl23 0.00007 0.00088 -0.00117
Cl24 -0.00024 0.00012 -0.00111
Cl25 0.00326 0.00025 0.00360
Cl26 -0.00012 0.00022 -0.00132
Cl27 0.00007 -0.00082 0.00124
Cl28 -0.01479 -0.06946 0.00725
Cl29 0.00028 0.00021 -0.00095
Cl30 -0.00065 0.00081 -0.00169
Cl31 0.00020 -0.00012 0.00159
Cl32 -0.00011 0.00135 -0.00151
Cl33 -0.00005 0.00072 0.00117
Cl34 -0.00006 -0.00067 0.00119
Cl35 0.00076 0.00403 -0.00370
Cl36 0.00020 0.00203 -0.00124
Mn1 0.01363 0.01205 -0.00687
Mn2 0.00310 0.00730 0.00654
Mn3 -0.00060 -0.00204 -0.00190
Mn4 -0.00013 -0.00125 -0.00051
Ni1 0.00037 0.00033 -0.00045
Ni2 0.00073 -0.00063 -0.00229
Ni3 -0.00036 -0.00193 -0.00030
Ni4 0.00080 -0.00290 0.00049
Cu1 0.00017 0.00049 -0.00043
Cu2 -0.00024 0.00013 -0.00036
Cu3 0.00055 0.00038 0.00108
Cu4 -0.00003 -0.00038 0.00020
Zn1 0.00028 0.00011 -0.00034
Zn2 0.00000 -0.00050 0.00020
Zn3 -0.00006 0.00011 -0.00013
Zn4 -0.00213 -0.00306 -0.00145
Zn5 -0.00680 0.02188 -0.00212
Zn6 -0.00049 -0.00010 -0.00112

Cl28 moved by -0.00288 -0.01472 -0.00009
Cl1 -0.00025 -0.00087 0.00128
Cl2 -0.00815 -0.01307 0.00628
Cl3 0.00040 -0.00059 0.00147
Cl4 0.00004 -0.00085 0.00143
Cl5 -0.00019 0.00061 -0.00084
Cl6 0.00381 0.00514 0.00444
Cl7 0.00002 -0.00022 0.00118
Cl8 -0.00051 0.00035 -0.00236
Cl9 0.00075 -0.00771 -0.00332
Cl10 0.00005 -0.00012 0.00114
Cl11 0.00245 0.00352 -0.00311
Cl12 0.00022 0.00024 -0.00193
Cl13 -0.00027 -0.00230 0.00150
Cl14 0.00005 0.00033 -0.00113
Cl15 0.00028 -0.00132 0.00162
Cl16 0.00007 -0.00174 0.00098
Cl17 0.00009 0.00006 -0.00159
Cl18 0.00002 0.00046 -0.00103
Cl19 -0.00085 -0.01160 -0.00549
Cl20 0.00003 0.00060 -0.00123
Cl21 0.00055 -0.00205 -0.00080
Cl22 0.00012 -0.00121 0.00088
Cl23 -0.00056 0.00093 -0.00155
Cl24 -0.00026 0.00051 -0.00166
Cl25 -0.00343 -0.00174 -0.00103
Cl26 0.00017 0.00113 -0.00071
Cl27 0.00009 -0.00078 0.00122
Cl28 0.01381 0.07007 -0.00595
Cl29 0.00012 0.00090 -0.00145
Cl30 0.00039 0.00033 0.00014
Cl31 0.00033 -0.00083 0.00162
Cl32 -0.00005 0.00019 -0.00162
Cl33 -0.00010 -0.00178 0.00068
Cl34 -0.00013 -0.00086 0.00131
Cl35 -0.00080 -0.00330 0.00073
Cl36 -0.00008 -0.00073 -0.00177
Mn1 -0.01430 -0.01204 0.00769
Mn2 -0.00269 -0.00719 -0.00522
Mn3 0.00066 0.00197 0.00201
Mn4 0.00017 0.00136 0.00004
Ni1 0.00028 -0.00007 -0.00039
Ni2 -0.00085 0.00072 0.00250
Ni3 -0.00058 0.00173 0.00034
Ni4 -0.00106 0.00269 0.00031
Cu1 -0.00010 -0.00025 -0.00018
Cu2 -0.00016 -0.00090 -0.00066
Cu3 0.00038 0.00019 -0.00029
Cu4 0.00044 0.00129 -0.00026
Zn1 0.00016 -0.00020 0.00046
Zn2 0.00015 0.00074 -0.00041
Zn3 0.00000 0.00012 -0.00074
Zn4 0.00198 0.00282 0.00213
Zn5 0.00783 -0.02422 0.00342
Zn6 -0.00055 -0.00045 -0.00006

Cl28 moved by 0.00151 0.00344 0.01452
Cl1 -0.00018 -0.00100 0.00190
Cl2 -0.00021 -0.00208 -0.00407
Cl3 0.00038 -0.00052 0.00250
Cl4 0.00005 -0.00096 0.00177
Cl5 -0.00014 0.00067 -0.00027
Cl6 0.00846 -0.00676 0.00326
Cl7 -0.00001 -0.00016 0.00199
Cl8 0.00019 0.00183 -0.00066
Cl9 -0.00084 0.00502 0.00321
Cl10 0.00014 0.00011 0.00193
Cl11 -0.00573 0.00242 0.00903
Cl12 0.00014 0.00150 -0.00075
Cl13 -0.00020 -0.00055 0.00159
Cl14 -0.00006 0.00064 -0.00078
Cl15 0.00015 -0.00099 0.00157
Cl16 -0.00004 -0.00017 0.00133
Cl17 0.00007 0.00097 -0.00097
Cl18 0.00006 0.00055 -0.00068
Cl19 0.00075 0.00865 0.00425
Cl20 0.00008 0.00075 -0.00050
Cl21 -0.00104 0.00261 -0.00010
Cl22 0.00020 0.00014 0.00114
Cl23 -0.00033 0.00093 -0.00236
Cl24 -0.00043 0.00067 -0.00086
Cl25 0.00241 0.00123 0.00034
Cl26 -0.00084 0.00065 0.00383
Cl27 0.00012 -0.00090 0.00139
Cl28 -0.00657 -0.01082 -0.08021
Cl29 0.00013 0.00063 -0.00092
Cl30 0.00081 -0.00056 0.00044
Cl31 0.00025 -0.00047 0.00172
Cl32 -0.00024 0.00092 -0.00193
Cl33 -0.00015 0.00000 0.00105
Cl34 -0.00005 -0.00079 0.00152
Cl35 -0.00023 -0.00075 -0.00122
Cl36 0.00027 0.00108 -0.00213
Mn1 -0.01529 -0.00138 0.01601
Mn2 0.01350 0.01342 0.03454
Mn3 -0.00028 -0.00168 -0.00094
Mn4 0.00007 -0.00064 -0.00073
Ni1 0.00033 0.00007 -0.00143
Ni2 0.00090 -0.00227 0.00002
Ni3 -0.00069 -0.00037 0.00032
Ni4 0.00079 -0.00199 0.00158
Cu1 -0.00037 -0.00045 -0.00138
Cu2 0.00006 -0.00037 -0.00115
Cu3 0.00040 0.00082 -0.00002
Cu4 0.00049 0.00075 0.00016
Zn1 0.00028 -0.00057 -0.00132
Zn2 0.00005 0.00015 -0.00068
Zn3 0.00007 0.00030 -0.00128
Zn4 -0.00088 -0.00240 0.00272
Zn5 0.00378 -0.00696 0.00817
Zn6 -0.00055 -0.00090 -0.00196

Cl28 moved by -0.00151 -0.00344 -0.01452
Cl1 -0.00028 -0.00103 0.00076
Cl2 0.00035 0.00444 0.00104
Cl3 0.00043 -0.00091 0.00095
Cl4 -0.00009 -0.00066 0.00069
Cl5 -0.00019 0.00050 -0.00133
Cl6 -0.00827 0.00868 -0.00641
Cl7 0.00017 -0.00052 0.00059
Cl8 -0.00042 -0.00027 -0.00211
Cl9 0.00078 -0.00637 -0.00073
Cl10 -0.00006 -0.00058 0.00073
Cl11 0.00571 -0.00080 -0.01192
Cl12 0.00012 0.00005 -0.00185
Cl13 -0.00015 -0.00153 0.00124
Cl14 0.00004 0.00055 -0.00155
Cl15 0.00028 -0.00105 0.00116
Cl16 0.00007 -0.00150 0.00125
Cl17 0.00008 0.00030 -0.00182
Cl18 -0.00004 0.00051 -0.00150
Cl19 -0.00038 -0.00990 -0.00210
Cl20 0.00001 0.00033 -0.00162
Cl21 0.00098 -0.00353 0.00268
Cl22 0.00008 -0.00092 0.00117
Cl23 -0.00014 0.00083 -0.00036
Cl24 -0.00006 -0.00004 -0.00190
Cl25 -0.00263 -0.00271 0.00218
Cl26 0.00096 0.00071 -0.00608
Cl27 0.00004 -0.00069 0.00107
Cl28 0.00530 0.00841 0.08030
Cl29 0.00027 0.00047 -0.00147
Cl30 -0.00110 0.00174 -0.00203
Cl31 0.00028 -0.00048 0.00150
Cl32 0.00009 0.00062 -0.00120
Cl33 -0.00001 -0.00106 0.00080
Cl34 -0.00013 -0.00074 0.00098
Cl35 0.00016 0.00135 -0.00166
Cl36 -0.00015 0.00022 -0.00088
Mn1 0.01469 0.00122 -0.01548
Mn2 -0.01201 -0.01222 -0.03131
Mn3 0.00035 0.00160 0.00108
Mn4 -0.00003 0.00075 0.00027
Ni1 0.00031 0.00020 0.00059
Ni2 -0.00102 0.00233 0.00022
Ni3 -0.00026 0.00017 -0.00029
Ni4 -0.00105 0.00178 -0.00079
Cu1 0.00045 0.00070 0.00077
Cu2 -0.00046 -0.00040 0.00013
Cu3 0.00053 -0.00026 0.00080
Cu4 -0.00006 0.00014 -0.00023
Zn1 0.00016 0.00048 0.00144
Zn2 0.00011 0.00010 0.00048
Zn3 -0.00012 -0.00006 0.00042
Zn4 0.00070 0.00216 -0.00208
Zn5 -0.00385 0.00653 -0.00736
Zn6 -0.00049 0.00034 0.00077

Cl29 moved by 0.01500 -0.00001 0.00002
Cl1 -0.00023 -0.00119 0.00127
Cl2 0.00002 0.00118 -0.00145
Cl3 0.00011 -0.00086 0.00126
Cl4 -0.00004 -0.00087 0.00125
Cl5 -0.00026 0.00062 -0.00075
Cl6 0.00003 0.00106 -0.00165
Cl7 0.00777 -0.00815 0.01331
Cl8 -0.00008 0.00082 -0.00150
Cl9 -0.00004 -0.00070 0.00123
Cl10 0.00141 -0.00164 -0.00564
Cl11 0.00007 0.00082 -0.00161
Cl12 0.00009 0.00081 -0.00125
Cl13 -0.00015 -0.00106 0.00147
Cl14 -0.00008 0.00048 -0.00111
Cl15 0.00022 -0.00108 0.00134
Cl16 0.00001 -0.00084 0.00129
Cl17 0.00018 0.00056 -0.00127
Cl18 0.00002 0.00053 -0.00114
Cl19 0.00118 -0.00153 0.00234
Cl20 -0.00053 0.00088 -0.00128
Cl21 0.00024 -0.00043 -0.00053
Cl22 0.00019 -0.00030 0.00119
Cl23 -0.00018 0.00079 -0.00125
Cl24 0.01824 0.00118 0.00005
Cl25 -0.00011 -0.00070 0.00115
Cl26 0.01750 0.00354 0.00064
Cl27 0.00156 0.00619 -0.00103
Cl28 -0.00021 -0.00056 0.00107
Cl29 -0.05897 0.01085 -0.02222
Cl30 -0.00208 -0.00047 -0.00361
Cl31 0.00007 -0.00038 0.00178
Cl32 -0.00016 0.00052 -0.00162
Cl33 -0.00005 -0.00070 0.00080
Cl34 -0.00153 -0.00046 0.00103
Cl35 -0.00008 0.00030 -0.00147
Cl36 0.00007 0.00057 -0.00150
Mn1 -0.00014 -0.00014 0.00030
Mn2 0.00011 -0.00001 0.00055
Mn3 0.00008 -0.00013 0.00007
Mn4 0.00001 0.00015 -0.00041
Ni1 0.00053 0.00017 -0.00040
Ni2 -0.00013 0.00001 0.00016
Ni3 -0.00056 0.00010 -0.00004
Ni4 -0.00005 0.00027 0.00048
Cu1 -0.00242 0.00001 -0.00081
Cu2 0.01259 -0.01643 0.00734
Cu3 0.00063 0.00007 -0.00075
Cu4 0.00025 0.00099 0.00015
Zn1 -0.00020 0.00070 -0.00093
Zn2 0.00016 0.00024 -0.00007
Zn3 -0.00017 0.00029 -0.00048
Zn4 -0.00009 -0.00001 0.00006
Zn5 -0.00001 -0.00043 0.00028
Zn6 0.00522 0.00442 0.01389

Cl29 moved by -0.01500 0.00001 -0.00002
Cl1 -0.00023 -0.00083 0.00139
Cl2 0.00005 0.00108 -0.00152
Cl3 0.00071 -0.00057 0.00218
Cl4 0.00000 -0.00075 0.00122
Cl5 -0.00007 0.00056 -0.00085
Cl6 0.00002 0.00100 -0.00156
Cl7 -0.00757 0.00757 -0.01083
Cl8 -0.00014 0.00075 -0.00124
Cl9 -0.00001 -0.00073 0.00124
Cl10 -0.00138 0.00118 0.00827
Cl11 0.00006 0.00078 -0.00156
Cl12 0.00017 0.00073 -0.00134
Cl13 -0.00020 -0.00102 0.00136
Cl14 0.00005 0.00070 -0.00122
Cl15 0.00022 -0.00097 0.00139
Cl16 0.00002 -0.00084 0.00130
Cl17 -0.00003 0.00071 -0.00151
Cl18 0.00000 0.00054 -0.00104
Cl19 -0.00079 0.00039 -0.00014
Cl20 0.00058 0.00028 -0.00082
Cl21 -0.00024 -0.00049 0.00304
Cl22 0.00008 -0.00049 0.00112
Cl23 -0.00029 0.00097 -0.00148
Cl24 -0.01879 -0.00086 -0.00300
Cl25 -0.00015 -0.00075 0.00138
Cl26 -0.01730 -0.00190 -0.00256
Cl27 -0.00145 -0.00768 0.00346
Cl28 -0.00005 -0.00075 0.00124
Cl29 0.05873 -0.01040 0.02081
Cl30 0.00180 0.00154 0.00198
Cl31 0.00046 -0.00057 0.00143
Cl32 0.00000 0.00101 -0.00152
Cl33 -0.00010 -0.00036 0.00105
Cl34 0.00134 -0.00098 0.00147
Cl35 0.00001 0.00030 -0.00141
Cl36 0.00005 0.00072 -0.00152
Mn1 -0.00018 0.00006 0.00029
Mn2 0.00012 0.00004 0.00035
Mn3 -0.00001 0.00006 0.00006
Mn4 0.00003 -0.00003 -0.00006
Ni1 0.00011 0.00008 -0.00045
Ni2 0.00000 0.00006 0.00007
Ni3 -0.00040 -0.00029 0.00008
Ni4 -0.00021 -0.00047 0.00033
Cu1 0.00292 0.00038 -0.00010
Cu2 -0.01294 0.01613 -0.00850
Cu3 0.00030 0.00049 0.00153
Cu4 0.00017 -0.00008 -0.00023
Zn1 0.00066 -0.00079 0.00108
Zn2 -0.00001 0.00001 -0.00014
Zn3 0.00011 -0.00006 -0.00040
Zn4 -0.00008 -0.00021 0.00061
Zn5 -0.00004 -0.00008 0.00065
Zn6 -0.00613 -0.00515 -0.01543

Cl29 moved by 0.00288 0.01472 0.00009
Cl1 -0.00047 -0.00075 0.00198
Cl2 0.00009 0.00106 -0.00157
Cl3 0.00017 -0.00161 0.00149
Cl4 0.00004 -0.00045 0.00150
Cl5 -0.00026 0.00131 -0.00041
Cl6 0.00011 0.00089 -0.00152
Cl7 -0.00435 -0.00625 -0.00735
Cl8 -0.00011 0.00069 -0.00114
Cl9 0.00000 -0.00076 0.00138
Cl10 -0.00177 -0.00292 0.00194
Cl11 0.00008 0.00068 -0.00140
Cl12 0.00015 0.00074 -0.00133
Cl13 -0.00019 -0.00088 0.00141
Cl14 -0.00002 0.00099 -0.00119
Cl15 0.00017 -0.00074 0.00146
Cl16 0.00002 -0.00080 0.00135
Cl17 0.00002 0.00084 -0.00150
Cl18 -0.00004 0.00164 -0.00069
Cl19 -0.00072 0.00016 -0.00027
Cl20 -0.00184 0.01245 0.00635
Cl21 0.00001 -0.00096 0.00052
Cl22 0.00051 0.00124 0.00038
Cl23 -0.00036 0.00112 -0.00150
Cl24 0.00849 0.00203 0.00190
Cl25 -0.00013 -0.00087 0.00158
Cl26 0.00232 0.00277 0.00101
Cl27 0.00671 0.00779 -0.00367
Cl28 -0.00007 -0.00100 0.00130
Cl29 -0.00011 -0.08911 -0.00370
Cl30 0.00115 0.01428 0.00968
Cl31 0.00034 0.00033 0.00160
Cl32 0.00019 0.00190 -0.00118
Cl33 -0.00026 0.00040 0.00108
Cl34 -0.00039 -0.00226 0.00152
Cl35 -0.00004 0.00077 -0.00122
Cl36 0.00002 0.00110 -0.00147
Mn1 -0.00002 0.00045 0.00012
Mn2 0.00018 0.00024 0.00000
Mn3 0.00003 0.00000 -0.00003
Mn4 -0.00002 -0.00023 -0.00014
Ni1 -0.00091 -0.00070 -0.00285
Ni2 -0.00002 0.00012 -0.00019
Ni3 -0.00042 -0.00162 -0.00016
Ni4 -0.00037 -0.00138 0.00041
Cu1 0.00353 0.00563 -0.00139
Cu2 -0.01597 0.04870 -0.00961
Cu3 -0.00043 -0.00071 -0.00034
Cu4 0.00082 -0.00223 0.00021
Zn1 0.00170 -0.00013 -0.00297
Zn2 -0.00006 -0.00062 -0.00022
Zn3 0.00001 -0.00098 -0.00091
Zn4 -0.00018 -0.00041 0.00108
Zn5 0.00003 0.00025 0.00083
Zn6 0.00264 0.00778 0.00783

Cl29 moved by -0.00288 -0.01472 -0.00009
Cl1 0.00001 -0.00127 0.00067
Cl2 -0.00001 0.00120 -0.00141
Cl3 0.00065 0.00019 0.00196
Cl4 -0.00009 -0.00118 0.00097
Cl5 -0.00007 -0.00013 -0.00119
Cl6 -0.00006 0.00117 -0.00168
Cl7 0.00454 0.00541 0.00998
Cl8 -0.00011 0.00088 -0.00160
Cl9 -0.00004 -0.00067 0.00108
Cl10 0.00182 0.00249 0.00081
Cl11 0.00005 0.00092 -0.00177
Cl12 0.00011 0.00080 -0.00127
Cl13 -0.00016 -0.00120 0.00142
Cl14 0.00000 0.00019 -0.00114
Cl15 0.00027 -0.00132 0.00127
Cl16 0.00001 -0.00088 0.00124
Cl17 0.00013 0.00042 -0.00128
Cl18 0.00006 -0.00058 -0.00150
Cl19 0.00109 -0.00125 0.00245
Cl20 0.00196 -0.01163 -0.00865
Cl21 -0.00001 0.00004 0.00197
Cl22 -0.00026 -0.00210 0.00197
Cl23 -0.00011 0.00064 -0.00123
Cl24 -0.00917 -0.00137 -0.00470
Cl25 -0.00013 -0.00058 0.00096
Cl26 -0.00208 -0.00143 -0.00305
Cl27 -0.00645 -0.00920 0.00600
Cl28 -0.00019 -0.00031 0.00101
Cl29 0.00203 0.08682 0.00259
Cl30 -0.00143 -0.01281 -0.01100
Cl31 0.00020 -0.00129 0.00161
Cl32 -0.00035 -0.00037 -0.00195
Cl33 0.00010 -0.00145 0.00077
Cl34 0.00013 0.00083 0.00097
Cl35 -0.00004 -0.00018 -0.00167
Cl36 0.00010 0.00019 -0.00154
Mn1 -0.00031 -0.00053 0.00047
Mn2 0.00005 -0.00022 0.00090
Mn3 0.00005 -0.00008 0.00016
Mn4 0.00006 0.00034 -0.00033
Ni1 0.00157 0.00095 0.00203
Ni2 -0.00011 -0.00005 0.00042
Ni3 -0.00054 0.00144 0.00020
Ni4 0.00012 0.00117 0.00039
Cu1 -0.00332 -0.00546 0.00069
Cu2 0.01401 -0.04619 0.00787
Cu3 0.00138 0.00132 0.00111
Cu4 -0.00040 0.00314 -0.00028
Zn1 -0.00128 0.00001 0.00311
Zn2 0.00022 0.00087 0.00002
Zn3 -0.00007 0.00122 0.00004
Zn4 0.00000 0.00019 -0.00042
Zn5 -0.00007 -0.00077 0.00009
Zn6 -0.00384 -0.00833 -0.00955

Cl29 moved by 0.00151 0.00344 0.01452
Cl1 -0.00031 -0.00054 0.00181
Cl2 0.00016 0.00111 -0.00113
Cl3 -0.00039 -0.00134 0.00043
Cl4 0.00000 -0.00068 0.00153
Cl5 -0.00023 0.00091 -0.00068
Cl6 -0.00009 0.00130 -0.00075
Cl7 0.01184 -0.01771 0.01177
Cl8 -0.00015 0.00090 -0.00080
Cl9 -0.00002 -0.00059 0.00162
Cl10 -0.00784 -0.00004 0.01266
Cl11 0.00007 0.00099 -0.00115
Cl12 0.00018 0.00081 -0.00095
Cl13 -0.00011 -0.00102 0.00178
Cl14 -0.00004 0.00059 -0.00099
Cl15 0.00019 -0.00095 0.00170
Cl16 0.00001 -0.00078 0.00167
Cl17 0.00018 0.00049 -0.00094
Cl18 0.00000 0.00103 -0.00078
Cl19 0.00120 -0.00177 0.00224
Cl20 -0.00201 0.01104 0.00285
Cl21 -0.00225 -0.00107 0.00700
Cl22 0.00013 -0.00065 0.00110
Cl23 -0.00015 0.00059 -0.00108
Cl24 0.00642 0.00316 -0.00155
Cl25 -0.00013 -0.00048 0.00172
Cl26 0.00186 0.00358 -0.00202
Cl27 -0.00037 -0.00332 0.00072
Cl28 -0.00021 -0.00047 0.00141
Cl29 -0.02323 -0.01717 -0.09434
Cl30 -0.00106 0.01159 0.00238
Cl31 0.00047 -0.00029 0.00124
Cl32 0.00013 0.00118 -0.00129
Cl33 -0.00023 -0.00024 0.00079
Cl34 -0.00051 -0.00079 -0.00075
Cl35 -0.00010 0.00036 -0.00142
Cl36 0.00001 0.00060 -0.00142
Mn1 -0.00050 -0.00060 -0.00099
Mn2 0.00010 -0.00047 -0.00052
Mn3 0.00002 -0.00007 -0.00086
Mn4 0.00014 0.00013 -0.00095
Ni1 -0.00045 -0.00039 -0.00169
Ni2 -0.00002 -0.00020 -0.00069
Ni3 -0.00067 -0.00022 0.00026
Ni4 -0.00009 0.00010 0.00049
Cu1 -0.00474 0.00120 0.00618
Cu2 0.00526 -0.00347 0.01369
Cu3 0.00034 -0.00069 0.00155
Cu4 0.00084 -0.00128 0.00107
Zn1 0.00180 -0.00171 -0.00062
Zn2 -0.00003 0.00014 -0.00066
Zn3 0.00007 -0.00039 -0.00087
Zn4 -0.00025 0.00069 -0.00020
Zn5 0.00076 -0.00008 -0.00049
Zn6 0.01400 0.01697 0.04095

Cl29 moved by -0.00151 -0.00344 -0.01452
Cl1 -0.00015 -0.00148 0.00085
Cl2 -0.00009 0.00115 -0.00185
Cl3 0.00124 -0.00005 0.00309
Cl4 -0.00005 -0.00094 0.00095
Cl5 -0.00010 0.00027 -0.00091
Cl6 0.00013 0.00077 -0.00244
Cl7 -0.01193 0.01735 -0.00938
Cl8 -0.00007 0.00067 -0.00194
Cl9 -0.00002 -0.00083 0.00085
Cl10 0.00817 -0.00042 -0.01031
Cl11 0.00006 0.00062 -0.00201
Cl12 0.00008 0.00074 -0.00164
Cl13 -0.00023 -0.00106 0.00105
Cl14 0.00002 0.00060 -0.00134
Cl15 0.00025 -0.00109 0.00104
Cl16 0.00003 -0.00089 0.00092
Cl17 -0.00003 0.00077 -0.00184
Cl18 0.00002 0.00004 -0.00139
Cl19 -0.00081 0.00063 -0.00005
Cl20 0.00213 -0.01012 -0.00500
Cl21 0.00213 0.00012 -0.00427
Cl22 0.00015 -0.00015 0.00121
Cl23 -0.00032 0.00116 -0.00164
Cl24 -0.00699 -0.00253 -0.00117
Cl25 -0.00013 -0.00097 0.00082
Cl26 -0.00174 -0.00224 -0.00011
Cl27 0.00049 0.00166 0.00178
Cl28 -0.00006 -0.00084 0.00090
Cl29 0.02517 0.01976 0.09566
Cl30 0.00076 -0.01026 -0.00397
Cl31 0.00007 -0.00067 0.00196
Cl32 -0.00028 0.00036 -0.00184
Cl33 0.00007 -0.00082 0.00106
Cl34 0.00030 -0.00069 0.00322
Cl35 0.00002 0.00023 -0.00147
Cl36 0.00011 0.00068 -0.00160
Mn1 0.00017 0.00050 0.00156
Mn2 0.00013 0.00049 0.00142
Mn3 0.00006 0.00000 0.00100
Mn4 -0.00010 -0.00002 0.00048
Ni1 0.00110 0.00062 0.00085
Ni2 -0.00012 0.00026 0.00092
Ni3 -0.00029 0.00003 -0.00022
Ni4 -0.00016 -0.00031 0.00033
Cu1 0.00492 -0.00091 -0.00678
Cu2 -0.00557 0.00247 -0.01454
Cu3 0.00061 0.00127 -0.00076
Cu4 -0.00040 0.00217 -0.00112
Zn1 -0.00139 0.00161 0.00073
Zn2 0.00018 0.00011 0.00045
Zn3 -0.00013 0.00061 -0.00002
Zn4 0.00007 -0.00090 0.00087
Zn5 -0.00078 -0.00043 0.00141
Zn6 -0.01668 -0.01911 -0.04576

Cl30 moved by 0.01500 -0.00001 0.00002
Cl1 -0.00025 -0.00101 0.00133
Cl2 0.00008 0.00104 -0.00151
Cl3 0.00042 -0.00059 0.00178
Cl4 -0.00001 -0.00081 0.00126
Cl5 -0.00019 0.00060 -0.00081
Cl6 0.00003 0.00096 -0.00151
Cl7 -0.00135 -0.00007 0.00122
Cl8 -0.00015 0.00083 -0.00132
Cl9 -0.00008 -0.00062 0.00114
Cl10 -0.00017 -0.00038 0.00132
Cl11 0.00010 0.00083 -0.00153
Cl12 0.00013 0.00079 -0.00124
Cl13 -0.00019 -0.00104 0.00141
Cl14 -0.00005 0.00060 -0.00112
Cl15 0.00022 -0.00102 0.00135
Cl16 0.00003 -0.00080 0.00125
Cl17 0.00012 0.00064 -0.00154
Cl18 0.00003 0.00053 -0.00107
Cl19 0.00014 -0.00068 0.00090
Cl20 0.00004 0.00064 -0.00100
Cl21 0.00002 -0.00021 0.00116
Cl22 0.00004 -0.00043 0.00127
Cl23 -0.00030 0.00069 -0.00139
Cl24 -0.00030 0.00035 -0.00144
Cl25 -0.00014 -0.00086 0.00090
Cl26 0.01509 -0.00120 -0.00117
Cl27 0.00193 -0.00222 -0.00474
Cl28 0.00076 -0.00138 0.00224
Cl29 -0.00175 0.00231 -0.00233
Cl30 -0.05806 0.01415 -0.02469
Cl31 0.00166 0.00584 -0.00067
Cl32 -0.00235 0.00066 -0.00351
Cl33 -0.00172 -0.00061 0.00090
Cl34 0.00692 -0.00775 0.01385
Cl35 0.01706 0.00113 -0.00026
Cl36 0.00003 0.00063 -0.00153
Mn1 -0.00026 0.00020 0.00000
Mn2 0.00029 -0.00010 0.00030
Mn3 0.00010 -0.00005 0.00014
Mn4 -0.00006 0.00006 -0.00023
Ni1 0.00037 0.00005 -0.00040
Ni2 -0.00017 -0.00012 -0.00004
Ni3 -0.00026 -0.00004 -0.00119
Ni4 -0.00006 0.00029 0.00055
Cu1 0.00022 0.00115 -0.00069
Cu2 0.01118 0.00274 0.01742
Cu3 -0.00140 0.00066 -0.00046
Cu4 0.01250 -0.01608 0.00624
Zn1 0.00013 -0.00004 0.00000
Zn2 0.00016 0.00007 -0.00007
Zn3 -0.00007 0.00015 -0.00050
Zn4 -0.00019 0.00017 0.00039
Zn5 0.00014 0.00007 0.00052
Zn6 -0.00041 -0.00072 -0.00089

Cl30 moved by -0.01500 0.00001 -0.00002
Cl1 -0.00021 -0.00102 0.00133
Cl2 0.00000 0.00121 -0.00146
Cl3 0.00039 -0.00085 0.00167
Cl4 -0.00003 -0.00082 0.00121
Cl5 -0.00014 0.00057 -0.00079
Cl6 0.00002 0.00110 -0.00170
Cl7 0.00149 -0.00063 0.00130
Cl8 -0.00007 0.00074 -0.00143
Cl9 0.00004 -0.00081 0.00132
Cl10 0.00026 -0.00008 0.00135
Cl11 0.00003 0.00078 -0.00164
Cl12 0.00013 0.00076 -0.00136
Cl13 -0.00016 -0.00104 0.00142
Cl14 0.00002 0.00059 -0.00121
Cl15 0.00021 -0.00103 0.00138
Cl16 0.00000 -0.00088 0.00134
Cl17 0.00003 0.00062 -0.00125
Cl18 -0.00001 0.00053 -0.00110
Cl19 0.00022 -0.00042 0.00126
Cl20 0.00004 0.00045 -0.00112
Cl21 -0.00003 -0.00071 0.00134
Cl22 0.00024 -0.00036 0.00104
Cl23 -0.00018 0.00108 -0.00134
Cl24 -0.00020 0.00027 -0.00133
Cl25 -0.00011 -0.00059 0.00162
Cl26 -0.01497 0.00228 -0.00104
Cl27 -0.00180 0.00061 0.00712
Cl28 -0.00099 0.00004 0.00011
Cl29 0.00212 -0.00111 -0.00003
Cl30 0.05715 -0.01360 0.02406
Cl31 -0.00118 -0.00672 0.00385
Cl32 0.00215 0.00081 0.00031
Cl33 0.00153 -0.00036 0.00095
Cl34 -0.00702 0.00628 -0.01143
Cl35 -0.01710 -0.00024 -0.00246
Cl36 0.00009 0.00066 -0.00148
Mn1 -0.00006 -0.00028 0.00058
Mn2 -0.00006 0.00012 0.00060
Mn3 -0.00002 -0.00003 0.00000
Mn4 0.00010 0.00004 -0.00024
Ni1 0.00028 0.00021 -0.00044
Ni2 0.00004 0.00018 0.00027
Ni3 -0.00068 -0.00016 0.00124
Ni4 -0.00020 -0.00050 0.00026
Cu1 -0.00015 -0.00092 0.00010
Cu2 -0.01145 -0.00363 -0.01876
Cu3 0.00269 0.00005 0.00098
Cu4 -0.01195 0.01736 -0.00641
Zn1 0.00030 -0.00005 0.00012
Zn2 0.00000 0.00018 -0.00014
Zn3 0.00001 0.00009 -0.00039
Zn4 0.00002 -0.00039 0.00028
Zn5 -0.00018 -0.00057 0.00041
Zn6 -0.00064 0.00017 -0.00030

Cl30 moved by 0.00288 0.01472 0.00009
Cl1 -0.00027 -0.00076 0.00140
Cl2 -0.00004 0.00144 -0.00151
Cl3 0.00034 -0.00043 0.00181
Cl4 -0.00004 -0.00068 0.00127
Cl5 -0.00021 0.00085 -0.00079
Cl6 -0.00002 0.00111 -0.00174
Cl7 -0.00008 -0.00185 0.00159
Cl8 -0.00009 0.00071 -0.00120
Cl9 0.00002 -0.00093 0.00153
Cl10 -0.00023 -0.00005 0.00172
Cl11 0.00008 0.00070 -0.00158
Cl12 0.00012 0.00071 -0.00100
Cl13 -0.00013 -0.00104 0.00157
Cl14 0.00006 0.00056 -0.00123
Cl15 0.00023 -0.00099 0.00139
Cl16 0.00002 -0.00091 0.00155
Cl17 0.00015 0.00049 -0.00116
Cl18 0.00001 0.00067 -0.00121
Cl19 0.00008 0.00012 0.00105
Cl20 -0.00006 0.00162 -0.00073
Cl21 0.00062 0.00193 0.00004
Cl22 0.00028 0.00046 0.00114
Cl23 -0.00016 0.00206 -0.00119
Cl24 -0.00019 0.00092 -0.00122
Cl25 -0.00030 -0.00106 0.00144
Cl26 0.00455 0.00183 0.00141
Cl27 -0.00103 -0.00257 0.00074
Cl28 -0.00075 -0.00039 0.00019
Cl29 -0.00117 0.01449 0.00640
Cl30 0.00298 -0.09469 -0.00638
Cl31 0.00771 0.00798 -0.00391
Cl32 0.00371 0.01384 0.00838
Cl33 0.00119 -0.00323 0.00102
Cl34 -0.00562 -0.00804 -0.01196
Cl35 0.00048 0.00154 0.00075
Cl36 0.00012 0.00123 -0.00137
Mn1 -0.00020 0.00001 0.00088
Mn2 0.00020 0.00050 0.00057
Mn3 0.00009 0.00003 -0.00045
Mn4 0.00005 0.00017 -0.00058
Ni1 0.00025 -0.00037 -0.00051
Ni2 0.00003 0.00026 -0.00020
Ni3 -0.00227 -0.00130 -0.00044
Ni4 0.00068 -0.00249 0.00069
Cu1 0.00081 0.00024 -0.00184
Cu2 0.00461 0.01453 0.01310
Cu3 0.00312 0.00485 -0.00053
Cu4 -0.01845 0.05128 -0.00634
Zn1 0.00022 -0.00097 -0.00039
Zn2 0.00005 0.00020 -0.00014
Zn3 -0.00011 -0.00011 -0.00038
Zn4 -0.00002 -0.00172 0.00030
Zn5 -0.00027 -0.00116 0.00080
Zn6 -0.00114 -0.00157 -0.00278

Cl30 moved by -0.00288 -0.01472 -0.00009
Cl1 -0.00019 -0.00127 0.00126
Cl2 0.00012 0.00082 -0.00147
Cl3 0.00048 -0.00101 0.00164
Cl4 0.00000 -0.00094 0.00120
Cl5 -0.00013 0.00032 -0.00080
Cl6 0.00007 0.00096 -0.00146
Cl7 0.00019 0.00117 0.00089
Cl8 -0.00014 0.00085 -0.00154
Cl9 -0.00006 -0.00049 0.00093
Cl10 0.00033 -0.00041 0.00094
Cl11 0.00005 0.00090 -0.00159
Cl12 0.00014 0.00083 -0.00160
Cl13 -0.00022 -0.00104 0.00126
Cl14 -0.00008 0.00063 -0.00110
Cl15 0.00020 -0.00105 0.00134
Cl16 0.00001 -0.00077 0.00104
Cl17 0.00000 0.00078 -0.00162
Cl18 0.00001 0.00039 -0.00096
Cl19 0.00028 -0.00122 0.00112
Cl20 0.00014 -0.00053 -0.00140
Cl21 -0.00067 -0.00295 0.00253
Cl22 -0.00001 -0.00126 0.00116
Cl23 -0.00032 -0.00030 -0.00154
Cl24 -0.00031 -0.00028 -0.00153
Cl25 0.00004 -0.00040 0.00108
Cl26 -0.00457 -0.00043 -0.00349
Cl27 0.00113 0.00098 0.00180
Cl28 0.00048 -0.00091 0.00212
Cl29 0.00158 -0.01367 -0.00904
Cl30 -0.00170 0.09245 0.00632
Cl31 -0.00714 -0.00876 0.00701
Cl32 -0.00381 -0.01199 -0.01127
Cl33 -0.00147 0.00229 0.00083
Cl34 0.00544 0.00638 0.01448
Cl35 -0.00037 -0.00095 -0.00365
Cl36 0.00000 0.00005 -0.00165
Mn1 -0.00013 -0.00009 -0.00030
Mn2 0.00003 -0.00047 0.00034
Mn3 -0.00002 -0.00011 0.00059
Mn4 -0.00001 -0.00006 0.00011
Ni1 0.00040 0.00063 -0.00033
Ni2 -0.00016 -0.00020 0.00043
Ni3 0.00134 0.00117 0.00048
Ni4 -0.00093 0.00229 0.00011
Cu1 -0.00073 -0.00002 0.00121
Cu2 -0.00516 -0.01549 -0.01471
Cu3 -0.00204 -0.00434 0.00122
Cu4 0.01736 -0.04689 0.00557
Zn1 0.00021 0.00088 0.00050
Zn2 0.00010 0.00005 -0.00007
Zn3 0.00006 0.00034 -0.00050
Zn4 -0.00016 0.00151 0.00038
Zn5 0.00024 0.00064 0.00013
Zn6 0.00010 0.00102 0.00159

Cl30 moved by 0.00151 0.00344 0.01452
Cl1 -0.00025 -0.00088 0.00157
Cl2 0.00003 0.00106 -0.00140
Cl3 0.00039 -0.00039 0.00194
Cl4 0.00000 -0.00076 0.00148
Cl5 -0.00018 0.00071 -0.00068
Cl6 0.00011 0.00092 -0.00130
Cl7 -0.00030 -0.00035 -0.00061
Cl8 -0.00023 0.00094 -0.00078
Cl9 -0.00004 -0.00061 0.00150
Cl10 -0.00009 0.00002 0.00163
Cl11 0.00013 0.00077 -0.00127
Cl12 0.00016 0.00092 -0.00083
Cl13 -0.00013 -0.00095 0.00176
Cl14 0.00003 0.00059 -0.00098
Cl15 0.00021 -0.00098 0.00167
Cl16 -0.00001 -0.00062 0.00169
Cl17 0.00011 0.00063 -0.00085
Cl18 0.00004 0.00055 -0.00089
Cl19 0.00003 -0.00035 0.00074
Cl20 0.00000 0.00111 -0.00077
Cl21 -0.00001 -0.00109 0.00133
Cl22 0.00028 -0.00002 0.00074
Cl23 -0.00030 0.00127 -0.00122
Cl24 -0.00021 0.00067 -0.00131
Cl25 -0.00099 -0.00060 0.00508
Cl26 0.00360 0.00244 -0.00144
Cl27 -0.00581 -0.00072 0.00874
Cl28 0.00098 -0.00180 0.00239
Cl29 -0.00290 0.01454 0.00146
Cl30 -0.02531 -0.02069 -0.09658
Cl31 -0.00013 -0.00253 0.00115
Cl32 0.00013 0.01081 0.00149
Cl33 -0.00015 -0.00065 -0.00086
Cl34 0.01111 -0.01769 0.01165
Cl35 -0.00012 0.00302 -0.00213
Cl36 0.00001 0.00096 -0.00154
Mn1 -0.00022 0.00066 -0.00030
Mn2 0.00054 0.00009 -0.00039
Mn3 0.00004 -0.00041 -0.00082
Mn4 0.00008 -0.00010 -0.00101
Ni1 0.00027 -0.00006 -0.00076
Ni2 -0.00044 -0.00040 -0.00090
Ni3 -0.00100 -0.00155 0.00119
Ni4 0.00062 -0.00163 0.00110
Cu1 0.00101 -0.00052 -0.00022
Cu2 0.01909 0.01720 0.05422
Cu3 -0.00376 0.00072 0.00536
Cu4 0.00443 -0.00217 0.01272
Zn1 0.00025 -0.00065 -0.00035
Zn2 0.00004 0.00016 -0.00074
Zn3 0.00000 0.00010 -0.00091
Zn4 -0.00031 -0.00030 0.00062
Zn5 0.00006 0.00014 0.00059
Zn6 -0.00090 -0.00151 -0.00199

Cl30 moved by -0.00151 -0.00344 -0.01452
Cl1 -0.00021 -0.00114 0.00109
Cl2 0.00005 0.00120 -0.00158
Cl3 0.00043 -0.00105 0.00152
Cl4 -0.00004 -0.00087 0.00099
Cl5 -0.00016 0.00047 -0.00091
Cl6 -0.00007 0.00114 -0.00190
Cl7 0.00038 -0.00041 0.00309
Cl8 0.00001 0.00063 -0.00196
Cl9 -0.00001 -0.00082 0.00096
Cl10 0.00018 -0.00048 0.00104
Cl11 0.00000 0.00083 -0.00190
Cl12 0.00010 0.00063 -0.00176
Cl13 -0.00022 -0.00113 0.00107
Cl14 -0.00005 0.00060 -0.00134
Cl15 0.00022 -0.00106 0.00107
Cl16 0.00004 -0.00105 0.00090
Cl17 0.00004 0.00064 -0.00193
Cl18 -0.00001 0.00051 -0.00128
Cl19 0.00033 -0.00075 0.00142
Cl20 0.00008 -0.00002 -0.00135
Cl21 -0.00001 0.00017 0.00118
Cl22 0.00000 -0.00077 0.00156
Cl23 -0.00017 0.00049 -0.00151
Cl24 -0.00029 -0.00003 -0.00145
Cl25 0.00068 -0.00085 -0.00237
Cl26 -0.00353 -0.00106 -0.00058
Cl27 0.00606 -0.00088 -0.00645
Cl28 -0.00121 0.00045 -0.00005
Cl29 0.00335 -0.01364 -0.00385
Cl30 0.02689 0.02372 0.09963
Cl31 0.00062 0.00152 0.00209
Cl32 -0.00030 -0.00908 -0.00463
Cl33 -0.00006 -0.00035 0.00270
Cl34 -0.01150 0.01640 -0.00933
Cl35 0.00009 -0.00244 -0.00083
Cl36 0.00011 0.00032 -0.00148
Mn1 -0.00011 -0.00073 0.00088
Mn2 -0.00029 -0.00006 0.00128
Mn3 0.00004 0.00032 0.00095
Mn4 -0.00004 0.00020 0.00053
Ni1 0.00037 0.00032 -0.00009
Ni2 0.00029 0.00046 0.00112
Ni3 0.00005 0.00138 -0.00113
Ni4 -0.00086 0.00141 -0.00028
Cu1 -0.00093 0.00074 -0.00043
Cu2 -0.02138 -0.01974 -0.05978
Cu3 0.00477 -0.00011 -0.00452
Cu4 -0.00386 0.00278 -0.01260
Zn1 0.00019 0.00055 0.00046
Zn2 0.00011 0.00008 0.00052
Zn3 -0.00005 0.00013 0.00002
Zn4 0.00013 0.00009 0.00006
Zn5 -0.00009 -0.00064 0.00034
Zn6 -0.00015 0.00097 0.00077

Cl31 moved by 0.01500 -0.00001 0.00002
Cl1 -0.00015 -0.00110 0.00148
Cl2 0.00004 0.00121 -0.00145
Cl3 0.00043 -0.00080 0.00172
Cl4 -0.00004 -0.00074 0.00128
Cl5 0.00084 -0.00038 0.00054
Cl6 0.00002 0.00101 -0.00163
Cl7 0.00002 -0.00035 0.00127
Cl8 -0.00012 0.00080 -0.00139
Cl9 -0.00007 -0.00072 0.00124
Cl10 -0.00005 -0.00049 0.00130
Cl11 0.00006 0.00078 -0.00154
Cl12 0.00012 0.00077 -0.00131
Cl13 -0.00018 -0.00103 0.00141
Cl14 -0.00008 0.00069 -0.00124
Cl15 0.00023 -0.00098 0.00134
Cl16 0.00006 -0.00083 0.00117
Cl17 0.00010 0.00066 -0.00150
Cl18 0.00013 0.00052 -0.00257
Cl19 0.00016 -0.00055 0.00100
Cl20 0.00008 0.00068 -0.00102
Cl21 0.00003 -0.00045 0.00117
Cl22 -0.00062 -0.00059 0.00019
Cl23 -0.00025 0.00083 -0.00137
Cl24 -0.00022 0.00010 -0.00152
Cl25 -0.00006 -0.00077 0.00134
Cl26 -0.00140 0.00075 -0.00121
Cl27 -0.00200 -0.00184 -0.00159
Cl28 -0.00018 -0.00071 0.00116
Cl29 0.00001 0.00066 -0.00099
Cl30 0.00132 0.00779 -0.00302
Cl31 -0.06116 0.00920 -0.02154
Cl32 0.00090 -0.00092 -0.00989
Cl33 0.01648 0.00063 0.00341
Cl34 0.01714 0.00184 0.00284
Cl35 0.00709 -0.00523 0.01029
Cl36 -0.00064 0.00149 -0.00061
Mn1 -0.00008 -0.00003 0.00040
Mn2 0.00010 0.00009 0.00035
Mn3 0.00000 -0.00002 0.00012
Mn4 0.00002 0.00004 -0.00016
Ni1 0.00032 0.00018 -0.00067
Ni2 -0.00001 -0.00001 0.00014
Ni3 0.01128 0.00405 0.01592
Ni4 -0.00053 0.00050 -0.00022
Cu1 0.00008 0.00070 -0.00009
Cu2 -0.00003 -0.00058 -0.00176
Cu3 0.01309 -0.01652 0.00767
Cu4 -0.00211 0.00000 -0.00007
Zn1 0.00029 0.00037 0.00007
Zn2 0.00010 0.00000 -0.00012
Zn3 -0.00001 -0.00010 -0.00065
Zn4 0.00021 -0.00037 0.00052
Zn5 -0.00017 -0.00021 0.00049
Zn6 -0.00060 -0.00004 -0.00070

Cl31 moved by -0.01500 0.00001 -0.00002
Cl1 -0.00031 -0.00093 0.00118
Cl2 0.00003 0.00105 -0.00152
Cl3 0.00039 -0.00063 0.00171
Cl4 0.00000 -0.00090 0.00118
Cl5 -0.00121 0.00159 -0.00218
Cl6 0.00003 0.00105 -0.00157
Cl7 0.00013 -0.00032 0.00132
Cl8 -0.00011 0.00082 -0.00136
Cl9 0.00004 -0.00076 0.00122
Cl10 0.00015 0.00005 0.00137
Cl11 0.00003 0.00081 -0.00160
Cl12 0.00014 0.00078 -0.00130
Cl13 -0.00017 -0.00106 0.00141
Cl14 0.00006 0.00049 -0.00108
Cl15 0.00020 -0.00107 0.00139
Cl16 0.00001 -0.00083 0.00138
Cl17 0.00005 0.00060 -0.00128
Cl18 -0.00012 0.00054 0.00042
Cl19 0.00021 -0.00054 0.00111
Cl20 -0.00001 0.00041 -0.00110
Cl21 -0.00004 -0.00047 0.00134
Cl22 0.00090 -0.00029 0.00207
Cl23 -0.00025 0.00096 -0.00135
Cl24 -0.00027 0.00052 -0.00124
Cl25 -0.00020 -0.00069 0.00120
Cl26 0.00146 0.00052 -0.00085
Cl27 0.00217 0.00036 0.00411
Cl28 -0.00008 -0.00060 0.00115
Cl29 0.00040 0.00044 -0.00140
Cl30 -0.00153 -0.00679 0.00149
Cl31 0.06228 -0.00956 0.02367
Cl32 -0.00104 0.00241 0.00684
Cl33 -0.01656 -0.00139 -0.00136
Cl34 -0.01745 -0.00362 -0.00044
Cl35 -0.00719 0.00575 -0.01303
Cl36 0.00071 -0.00013 -0.00243
Mn1 -0.00024 -0.00005 0.00018
Mn2 0.00013 -0.00006 0.00055
Mn3 0.00007 -0.00006 0.00003
Mn4 0.00002 0.00007 -0.00030
Ni1 0.00033 0.00008 -0.00017
Ni2 -0.00012 0.00007 0.00010
Ni3 -0.01227 -0.00406 -0.01550
Ni4 0.00026 -0.00069 0.00098
Cu1 -0.00002 -0.00047 -0.00050
Cu2 -0.00036 -0.00019 0.00075
Cu3 -0.01220 0.01661 -0.00675
Cu4 0.00208 0.00076 0.00030
Zn1 0.00016 -0.00049 0.00005
Zn2 0.00005 0.00025 -0.00009
Zn3 -0.00004 0.00034 -0.00022
Zn4 -0.00038 0.00016 0.00015
Zn5 0.00013 -0.00031 0.00043
Zn6 -0.00045 -0.00052 -0.00049

Cl31 moved by 0.00288 0.01472 0.00009
Cl1 -0.00037 -0.00075 0.00115
Cl2 -0.00001 0.00152 -0.00136
Cl3 0.00032 -0.00028 0.00175
Cl4 0.00000 -0.00088 0.00115
Cl5 -0.00110 0.00131 -0.00221
Cl6 0.00000 0.00130 -0.00155
Cl7 0.00009 0.00009 0.00153
Cl8 -0.00011 0.00081 -0.00133
Cl9 0.00001 -0.00078 0.00123
Cl10 0.00031 0.00100 0.00172
Cl11 0.00003 0.00090 -0.00159
Cl12 0.00016 0.00073 -0.00113
Cl13 -0.00015 -0.00115 0.00165
Cl14 0.00002 0.00027 -0.00103
Cl15 0.00031 -0.00115 0.00142
Cl16 0.00005 -0.00097 0.00153
Cl17 0.00007 0.00043 -0.00109
Cl18 -0.00009 0.00011 -0.00166
Cl19 0.00022 0.00016 0.00132
Cl20 0.00050 0.00261 -0.00194
Cl21 -0.00010 0.00080 0.00154
Cl22 -0.00080 0.00953 0.00820
Cl23 -0.00043 0.00127 -0.00073
Cl24 -0.00042 0.00130 -0.00119
Cl25 -0.00021 -0.00063 0.00110
Cl26 -0.00028 -0.00085 -0.00074
Cl27 0.00138 0.01245 0.01139
Cl28 -0.00017 -0.00031 0.00108
Cl29 0.00026 0.00137 -0.00116
Cl30 0.00626 0.00904 -0.00554
Cl31 -0.00341 -0.09273 -0.00513
Cl32 -0.00177 -0.00157 -0.00203
Cl33 0.00790 0.00115 0.00432
Cl34 0.00212 0.00121 0.00328
Cl35 -0.00537 -0.00433 -0.01147
Cl36 0.00061 0.00007 0.00008
Mn1 -0.00027 -0.00068 0.00031
Mn2 0.00007 -0.00019 0.00060
Mn3 0.00008 0.00010 -0.00031
Mn4 0.00010 0.00027 -0.00068
Ni1 0.00023 -0.00013 0.00020
Ni2 -0.00006 0.00015 0.00007
Ni3 0.00530 0.01346 0.01260
Ni4 0.00072 -0.00047 -0.00170
Cu1 0.00062 -0.00237 -0.00017
Cu2 -0.00109 -0.00125 -0.00126
Cu3 -0.01444 0.04787 -0.00831
Cu4 0.00402 0.00563 -0.00124
Zn1 -0.00001 -0.00153 0.00012
Zn2 0.00021 0.00061 -0.00024
Zn3 0.00004 0.00060 -0.00008
Zn4 -0.00095 -0.00172 -0.00176
Zn5 0.00002 -0.00136 0.00012
Zn6 -0.00041 -0.00204 -0.00082

Cl31 moved by -0.00288 -0.01472 -0.00009
Cl1 -0.00009 -0.00127 0.00150
Cl2 0.00008 0.00074 -0.00161
Cl3 0.00050 -0.00115 0.00168
Cl4 -0.00004 -0.00076 0.00131
Cl5 0.00076 -0.00014 0.00060
Cl6 0.00005 0.00076 -0.00165
Cl7 0.00007 -0.00075 0.00106
Cl8 -0.00012 0.00079 -0.00142
Cl9 -0.00004 -0.00068 0.00123
Cl10 -0.00022 -0.00144 0.00096
Cl11 0.00007 0.00069 -0.00155
Cl12 0.00010 0.00082 -0.00147
Cl13 -0.00020 -0.00093 0.00117
Cl14 -0.00004 0.00091 -0.00130
Cl15 0.00013 -0.00090 0.00131
Cl16 0.00000 -0.00069 0.00103
Cl17 0.00008 0.00083 -0.00170
Cl18 0.00010 0.00094 -0.00047
Cl19 0.00015 -0.00125 0.00081
Cl20 -0.00040 -0.00144 -0.00023
Cl21 0.00009 -0.00171 0.00097
Cl22 0.00104 -0.01011 -0.00573
Cl23 -0.00006 0.00050 -0.00199
Cl24 -0.00007 -0.00068 -0.00157
Cl25 -0.00005 -0.00083 0.00144
Cl26 0.00042 0.00210 -0.00130
Cl27 -0.00121 -0.01435 -0.00918
Cl28 -0.00009 -0.00100 0.00123
Cl29 0.00015 -0.00026 -0.00123
Cl30 -0.00662 -0.00810 0.00411
Cl31 0.00231 0.09508 0.00694
Cl32 0.00164 0.00307 -0.00115
Cl33 -0.00788 -0.00225 -0.00243
Cl34 -0.00247 -0.00272 -0.00078
Cl35 0.00529 0.00504 0.00861
Cl36 -0.00050 0.00127 -0.00313
Mn1 -0.00006 0.00060 0.00028
Mn2 0.00016 0.00021 0.00031
Mn3 0.00000 -0.00018 0.00046
Mn4 -0.00006 -0.00016 0.00022
Ni1 0.00042 0.00039 -0.00104
Ni2 -0.00007 -0.00008 0.00017
Ni3 -0.00604 -0.01349 -0.01193
Ni4 -0.00097 0.00029 0.00249
Cu1 -0.00056 0.00260 -0.00044
Cu2 0.00068 0.00045 0.00025
Cu3 0.01698 -0.05062 0.00982
Cu4 -0.00375 -0.00466 0.00126
Zn1 0.00044 0.00143 0.00000
Zn2 -0.00006 -0.00036 0.00004
Zn3 -0.00009 -0.00036 -0.00079
Zn4 0.00076 0.00150 0.00242
Zn5 -0.00005 0.00085 0.00081
Zn6 -0.00063 0.00146 -0.00036

Cl31 moved by 0.00151 0.00344 0.01452
Cl1 -0.00011 -0.00121 0.00163
Cl2 0.00003 0.00148 -0.00121
Cl3 0.00036 -0.00076 0.00183
Cl4 0.00009 -0.00085 0.00154
Cl5 0.00093 -0.00065 0.00043
Cl6 0.00002 0.00114 -0.00132
Cl7 0.00001 -0.00025 0.00133
Cl8 -0.00013 0.00082 -0.00104
Cl9 0.00000 -0.00076 0.00153
Cl10 0.00018 0.00022 0.00162
Cl11 0.00007 0.00080 -0.00131
Cl12 0.00016 0.00088 -0.00092
Cl13 -0.00017 -0.00088 0.00188
Cl14 -0.00009 0.00074 -0.00093
Cl15 0.00008 -0.00078 0.00218
Cl16 0.00002 -0.00077 0.00182
Cl17 0.00006 0.00086 -0.00096
Cl18 -0.00174 0.00017 0.00385
Cl19 0.00016 -0.00002 0.00108
Cl20 0.00006 0.00025 -0.00107
Cl21 -0.00003 0.00009 0.00145
Cl22 -0.00152 0.00759 0.00403
Cl23 -0.00027 0.00141 -0.00101
Cl24 -0.00041 0.00060 -0.00152
Cl25 -0.00010 -0.00081 0.00156
Cl26 -0.00035 0.00059 -0.00295
Cl27 -0.00087 0.00986 0.00431
Cl28 -0.00015 -0.00059 0.00125
Cl29 0.00037 0.00071 -0.00154
Cl30 -0.00072 -0.00196 -0.00112
Cl31 -0.02640 -0.02390 -0.09998
Cl32 -0.00671 0.00144 0.00991
Cl33 0.00554 0.00170 0.00079
Cl34 0.00171 0.00209 0.00039
Cl35 0.00959 -0.01241 0.00779
Cl36 0.00064 0.00180 -0.00102
Mn1 -0.00021 -0.00017 -0.00008
Mn2 0.00019 0.00012 -0.00009
Mn3 0.00008 -0.00023 -0.00083
Mn4 0.00005 -0.00039 -0.00118
Ni1 0.00021 0.00072 -0.00084
Ni2 -0.00005 0.00008 -0.00056
Ni3 0.01837 0.01868 0.05258
Ni4 0.00058 -0.00149 0.00035
Cu1 0.00067 -0.00148 0.00064
Cu2 -0.00032 -0.00131 0.00051
Cu3 0.00497 -0.00165 0.01291
Cu4 -0.00434 0.00142 0.00562
Zn1 0.00022 0.00013 0.00010
Zn2 -0.00028 -0.00038 -0.00135
Zn3 0.00060 0.00020 -0.00128
Zn4 -0.00036 -0.00153 -0.00054
Zn5 0.00001 -0.00093 0.00012
Zn6 -0.00067 -0.00042 -0.00037

Cl31 moved by -0.00151 -0.00344 -0.01452
Cl1 -0.00035 -0.00081 0.00103
Cl2 0.00005 0.00078 -0.00177
Cl3 0.00045 -0.00067 0.00162
Cl4 -0.00014 -0.00078 0.00093
Cl5 -0.00129 0.00186 -0.00206
Cl6 0.00003 0.00092 -0.00189
Cl7 0.00015 -0.00042 0.00126
Cl8 -0.00009 0.00076 -0.00171
Cl9 -0.00005 -0.00068 0.00093
Cl10 -0.00009 -0.00068 0.00105
Cl11 0.00005 0.00080 -0.00185
Cl12 0.00010 0.00067 -0.00168
Cl13 -0.00018 -0.00121 0.00094
Cl14 0.00007 0.00044 -0.00141
Cl15 0.00036 -0.00128 0.00054
Cl16 0.00002 -0.00090 0.00075
Cl17 0.00009 0.00040 -0.00183
Cl18 0.00185 0.00092 -0.00623
Cl19 0.00020 -0.00108 0.00107
Cl20 0.00002 0.00084 -0.00105
Cl21 0.00001 -0.00101 0.00106
Cl22 0.00176 -0.00828 -0.00173
Cl23 -0.00021 0.00036 -0.00172
Cl24 -0.00008 0.00002 -0.00124
Cl25 -0.00016 -0.00065 0.00097
Cl26 0.00044 0.00072 0.00091
Cl27 0.00107 -0.01164 -0.00184
Cl28 -0.00012 -0.00072 0.00106
Cl29 0.00002 0.00040 -0.00084
Cl30 0.00049 0.00316 -0.00047
Cl31 0.02525 0.02119 0.09905
Cl32 0.00638 0.00011 -0.01271
Cl33 -0.00566 -0.00278 0.00100
Cl34 -0.00195 -0.00361 0.00219
Cl35 -0.00948 0.01283 -0.01050
Cl36 -0.00052 -0.00049 -0.00205
Mn1 -0.00012 0.00009 0.00068
Mn2 0.00004 -0.00009 0.00100
Mn3 0.00000 0.00015 0.00098
Mn4 -0.00001 0.00051 0.00072
Ni1 0.00045 -0.00047 0.00000
Ni2 -0.00008 -0.00001 0.00080
Ni3 -0.01753 -0.01718 -0.04842
Ni4 -0.00083 0.00129 0.00048
Cu1 -0.00062 0.00173 -0.00127
Cu2 -0.00008 0.00053 -0.00154
Cu3 -0.00414 0.00250 -0.01231
Cu4 0.00467 -0.00057 -0.00573
Zn1 0.00022 -0.00024 0.00002
Zn2 0.00045 0.00064 0.00116
Zn3 -0.00067 0.00003 0.00042
Zn4 0.00019 0.00133 0.00123
Zn5 -0.00006 0.00042 0.00082
Zn6 -0.00037 -0.00015 -0.00082

Cl32 moved by 0.01500 -0.00001 0.00002
Cl1 -0.00024 -0.00098 0.00133
Cl2 -0.00001 0.00117 -0.00156
Cl3 0.00045 -0.00067 0.00177
Cl4 -0.00003 -0.00080 0.00125
Cl5 -0.00020 0.00062 -0.00079
Cl6 0.00002 0.00110 -0.00162
Cl7 0.00012 -0.00015 0.00139
Cl8 -0.00005 0.00071 -0.00133
Cl9 0.00118 -0.00170 0.00312
Cl10 -0.00001 -0.00023 0.00134
Cl11 0.00002 0.00072 -0.00161
Cl12 0.00010 0.00079 -0.00124
Cl13 -0.00020 -0.00099 0.00143
Cl14 -0.00004 0.00058 -0.00110
Cl15 0.00024 -0.00102 0.00134
Cl16 0.00016 -0.00092 0.00094
Cl17 0.00008 0.00064 -0.00137
Cl18 0.00007 0.00056 -0.00119
Cl19 -0.00029 -0.00155 0.00073
Cl20 0.00010 0.00054 -0.00094
Cl21 -0.00003 -0.00015 0.00138
Cl22 -0.00046 0.00816 -0.00131
Cl23 -0.00120 0.00119 -0.00200
Cl24 -0.00023 0.00034 -0.00142
Cl25 0.00013 0.00036 0.00059
Cl26 0.00001 0.00060 -0.00104
Cl27 -0.00014 -0.00103 0.00120
Cl28 -0.00021 -0.00067 0.00099
Cl29 0.00013 0.00083 -0.00104
Cl30 -0.00238 0.00491 -0.00132
Cl31 0.00120 -0.00239 -0.00476
Cl32 -0.07203 0.00833 -0.01248
Cl33 0.01133 -0.00790 0.01127
Cl34 -0.00166 -0.00116 0.00001
Cl35 0.01599 -0.00454 -0.00372
Cl36 0.01431 0.00033 -0.00101
Mn1 -0.00017 -0.00012 0.00036
Mn2 0.00001 0.00032 0.00059
Mn3 -0.00001 -0.00016 -0.00014
Mn4 0.00002 0.00002 -0.00031
Ni1 0.00037 0.00001 -0.00043
Ni2 0.00004 0.00017 0.00010
Ni3 0.00853 0.00313 -0.00482
Ni4 0.01207 -0.01167 0.00385
Cu1 0.00000 0.00017 -0.00036
Cu2 -0.00028 -0.00082 -0.00109
Cu3 0.00085 0.00169 0.00027
Cu4 0.01312 0.00267 0.01603
Zn1 0.00023 -0.00005 0.00000
Zn2 0.00013 0.00012 -0.00009
Zn3 -0.00011 0.00010 -0.00044
Zn4 -0.00064 -0.00048 -0.00079
Zn5 0.00017 -0.00033 0.00069
Zn6 -0.00054 -0.00043 -0.00066

Cl32 moved by -0.01500 0.00001 -0.00002
Cl1 -0.00022 -0.00105 0.00133
Cl2 0.00008 0.00109 -0.00141
Cl3 0.00037 -0.00076 0.00166
Cl4 -0.00001 -0.00084 0.00122
Cl5 -0.00013 0.00056 -0.00081
Cl6 0.00003 0.00096 -0.00158
Cl7 0.00004 -0.00053 0.00120
Cl8 -0.00018 0.00090 -0.00142
Cl9 -0.00119 0.00020 -0.00060
Cl10 0.00011 -0.00022 0.00134
Cl11 0.00008 0.00086 -0.00153
Cl12 0.00016 0.00077 -0.00136
Cl13 -0.00015 -0.00109 0.00139
Cl14 0.00002 0.00060 -0.00124
Cl15 0.00020 -0.00103 0.00139
Cl16 -0.00009 -0.00074 0.00161
Cl17 0.00007 0.00062 -0.00142
Cl18 -0.00005 0.00050 -0.00097
Cl19 0.00069 0.00048 0.00137
Cl20 -0.00002 0.00055 -0.00118
Cl21 0.00002 -0.00076 0.00113
Cl22 0.00063 -0.00902 0.00361
Cl23 0.00069 0.00054 -0.00075
Cl24 -0.00026 0.00028 -0.00134
Cl25 -0.00038 -0.00183 0.00196
Cl26 0.00005 0.00073 -0.00103
Cl27 0.00030 -0.00055 0.00126
Cl28 -0.00006 -0.00064 0.00131
Cl29 0.00028 0.00026 -0.00134
Cl30 0.00212 -0.00368 -0.00020
Cl31 -0.00073 0.00139 0.00801
Cl32 0.07054 -0.00774 0.01123
Cl33 -0.01150 0.00692 -0.00964
Cl34 0.00148 -0.00040 0.00241
Cl35 -0.01588 0.00489 0.00075
Cl36 -0.01425 0.00128 -0.00194
Mn1 -0.00016 0.00004 0.00023
Mn2 0.00022 -0.00028 0.00031
Mn3 0.00008 0.00008 0.00028
Mn4 0.00003 0.00009 -0.00015
Ni1 0.00028 0.00025 -0.00041
Ni2 -0.00017 -0.00011 0.00013
Ni3 -0.00784 -0.00278 0.00393
Ni4 -0.01247 0.01203 -0.00314
Cu1 0.00005 0.00006 -0.00025
Cu2 -0.00013 0.00006 0.00006
Cu3 0.00010 -0.00113 0.00051
Cu4 -0.01289 -0.00194 -0.01670
Zn1 0.00021 -0.00005 0.00012
Zn2 0.00002 0.00012 -0.00012
Zn3 0.00006 0.00013 -0.00044
Zn4 0.00048 0.00024 0.00148
Zn5 -0.00021 -0.00019 0.00024
Zn6 -0.00050 -0.00013 -0.00053

Cl32 moved by 0.00288 0.01472 0.00009
Cl1 -0.00022 -0.00096 0.00141
Cl2 0.00000 0.00180 -0.00120
Cl3 0.00041 -0.00052 0.00179
Cl4 0.00000 -0.00081 0.00144
Cl5 -0.00014 0.00056 -0.00074
Cl6 0.00008 0.00204 -0.00131
Cl7 0.00022 0.00023 0.00165
Cl8 -0.00011 0.00081 -0.00137
Cl9 -0.00050 -0.00082 0.00054
Cl10 0.00000 0.00006 0.00145
Cl11 -0.00001 0.00098 -0.00152
Cl12 0.00015 0.00073 -0.00114
Cl13 -0.00015 -0.00115 0.00178
Cl14 -0.00005 0.00052 -0.00082
Cl15 0.00024 -0.00104 0.00169
Cl16 0.00000 -0.00101 0.00152
Cl17 0.00011 0.00056 -0.00112
Cl18 0.00004 0.00047 -0.00083
Cl19 -0.00098 0.00033 0.00129
Cl20 0.00006 0.00074 -0.00112
Cl21 0.00004 0.00074 0.00140
Cl22 0.00818 0.01542 -0.00746
Cl23 0.00054 0.01000 0.00402
Cl24 -0.00025 0.00069 -0.00147
Cl25 0.00095 0.00195 -0.00055
Cl26 0.00005 0.00111 -0.00091
Cl27 -0.00011 -0.00064 0.00141
Cl28 -0.00017 -0.00008 0.00113
Cl29 -0.00004 0.00178 -0.00101
Cl30 -0.00067 0.01420 0.00604
Cl31 -0.00127 -0.00286 0.00185
Cl32 -0.00553 -0.09036 -0.00160
Cl33 -0.00253 -0.00711 -0.00616
Cl34 -0.00016 -0.00244 0.00067
Cl35 0.00061 0.00127 0.00070
Cl36 0.00119 0.00152 -0.00010
Mn1 -0.00018 -0.00149 0.00013
Mn2 -0.00020 -0.00051 0.00064
Mn3 0.00010 0.00027 -0.00022
Mn4 0.00008 0.00022 -0.00082
Ni1 0.00037 0.00016 -0.00052
Ni2 0.00003 0.00019 0.00031
Ni3 0.00566 0.01235 -0.00232
Ni4 -0.00971 0.03437 -0.00364
Cu1 0.00000 -0.00066 -0.00057
Cu2 -0.00083 -0.00155 -0.00269
Cu3 0.00100 0.00025 -0.00091
Cu4 0.00473 0.01362 0.01232
Zn1 0.00013 -0.00029 0.00008
Zn2 0.00013 0.00015 -0.00075
Zn3 -0.00003 0.00019 -0.00088
Zn4 -0.00122 -0.00197 -0.00112
Zn5 0.00054 -0.00283 0.00022
Zn6 -0.00057 -0.00120 -0.00067

Cl32 moved by -0.00288 -0.01472 -0.00009
Cl1 -0.00024 -0.00107 0.00125
Cl2 0.00007 0.00046 -0.00177
Cl3 0.00040 -0.00091 0.00164
Cl4 -0.00004 -0.00083 0.00103
Cl5 -0.00019 0.00062 -0.00086
Cl6 -0.00003 0.00002 -0.00189
Cl7 -0.00006 -0.00091 0.00093
Cl8 -0.00012 0.00081 -0.00138
Cl9 0.00046 -0.00064 0.00190
Cl10 0.00010 -0.00051 0.00123
Cl11 0.00011 0.00060 -0.00162
Cl12 0.00012 0.00083 -0.00146
Cl13 -0.00020 -0.00094 0.00104
Cl14 0.00003 0.00067 -0.00151
Cl15 0.00020 -0.00101 0.00104
Cl16 0.00006 -0.00064 0.00103
Cl17 0.00004 0.00070 -0.00167
Cl18 -0.00002 0.00059 -0.00133
Cl19 0.00133 -0.00144 0.00082
Cl20 0.00001 0.00035 -0.00100
Cl21 -0.00005 -0.00166 0.00110
Cl22 -0.00772 -0.01581 0.00947
Cl23 -0.00105 -0.00799 -0.00660
Cl24 -0.00023 -0.00008 -0.00129
Cl25 -0.00126 -0.00353 0.00318
Cl26 0.00001 0.00023 -0.00116
Cl27 0.00027 -0.00093 0.00105
Cl28 -0.00009 -0.00124 0.00117
Cl29 0.00046 -0.00070 -0.00138
Cl30 0.00037 -0.01336 -0.00784
Cl31 0.00173 0.00188 0.00151
Cl32 0.00637 0.08941 -0.00010
Cl33 0.00246 0.00595 0.00808
Cl34 -0.00007 0.00093 0.00173
Cl35 -0.00071 -0.00063 -0.00355
Cl36 -0.00098 -0.00019 -0.00296
Mn1 -0.00016 0.00143 0.00047
Mn2 0.00044 0.00054 0.00025
Mn3 -0.00002 -0.00035 0.00037
Mn4 -0.00004 -0.00011 0.00036
Ni1 0.00028 0.00010 -0.00032
Ni2 -0.00017 -0.00013 -0.00009
Ni3 -0.00626 -0.01241 0.00215
Ni4 0.00824 -0.03215 0.00405
Cu1 0.00006 0.00089 -0.00003
Cu2 0.00044 0.00078 0.00168
Cu3 -0.00006 0.00030 0.00168
Cu4 -0.00458 -0.01297 -0.01298
Zn1 0.00031 0.00019 0.00003
Zn2 0.00002 0.00009 0.00054
Zn3 -0.00002 0.00004 0.00001
Zn4 0.00104 0.00178 0.00179
Zn5 -0.00057 0.00232 0.00071
Zn6 -0.00047 0.00065 -0.00052

Cl32 moved by 0.00151 0.00344 0.01452
Cl1 -0.00022 -0.00096 0.00169
Cl2 0.00000 0.00170 -0.00143
Cl3 0.00046 -0.00059 0.00203
Cl4 0.00002 -0.00071 0.00166
Cl5 -0.00015 0.00059 -0.00050
Cl6 0.00001 0.00163 -0.00134
Cl7 0.00017 0.00015 0.00169
Cl8 -0.00001 0.00068 -0.00101
Cl9 0.00181 -0.00236 0.00392
Cl10 0.00001 -0.00006 0.00162
Cl11 0.00002 0.00071 -0.00143
Cl12 0.00014 0.00081 -0.00084
Cl13 -0.00016 -0.00087 0.00192
Cl14 -0.00004 0.00072 -0.00066
Cl15 0.00020 -0.00082 0.00192
Cl16 -0.00044 -0.00077 0.00326
Cl17 0.00003 0.00080 -0.00076
Cl18 -0.00001 0.00059 -0.00045
Cl19 -0.00043 -0.00001 -0.00073
Cl20 0.00012 0.00057 -0.00075
Cl21 0.00023 0.00018 0.00070
Cl22 -0.00035 -0.00383 -0.00037
Cl23 -0.00033 0.01022 0.00151
Cl24 -0.00023 0.00049 -0.00132
Cl25 -0.00046 -0.00181 0.00168
Cl26 -0.00004 0.00094 -0.00098
Cl27 0.00000 -0.00049 0.00143
Cl28 -0.00019 -0.00046 0.00076
Cl29 0.00009 0.00124 -0.00095
Cl30 -0.00221 0.01397 0.00168
Cl31 -0.00806 -0.00009 0.01305
Cl32 -0.01594 -0.01694 -0.09277
Cl33 0.01133 -0.01267 0.00666
Cl34 0.00005 -0.00116 -0.00151
Cl35 0.00124 0.00165 -0.00246
Cl36 0.00041 0.00374 -0.00272
Mn1 -0.00044 -0.00035 0.00063
Mn2 0.00026 0.00045 0.00056
Mn3 0.00024 -0.00018 -0.00110
Mn4 -0.00011 -0.00034 -0.00149
Ni1 0.00032 0.00011 -0.00107
Ni2 0.00001 0.00054 -0.00062
Ni3 -0.00873 0.00069 0.01553
Ni4 0.00327 -0.00332 0.01040
Cu1 0.00005 -0.00042 -0.00056
Cu2 -0.00063 -0.00135 -0.00185
Cu3 0.00161 -0.00067 0.00074
Cu4 0.01727 0.01398 0.04556
Zn1 0.00027 -0.00009 -0.00047
Zn2 0.00004 -0.00027 -0.00125
Zn3 0.00003 -0.00007 -0.00139
Zn4 -0.00066 -0.00228 0.00188
Zn5 0.00074 -0.00251 0.00134
Zn6 -0.00061 -0.00069 -0.00106

Cl32 moved by -0.00151 -0.00344 -0.01452
Cl1 -0.00023 -0.00107 0.00097
Cl2 0.00007 0.00055 -0.00154
Cl3 0.00035 -0.00084 0.00140
Cl4 -0.00005 -0.00093 0.00081
Cl5 -0.00019 0.00059 -0.00110
Cl6 0.00004 0.00044 -0.00185
Cl7 -0.00001 -0.00083 0.00090
Cl8 -0.00022 0.00093 -0.00173
Cl9 -0.00178 0.00082 -0.00139
Cl10 0.00009 -0.00039 0.00106
Cl11 0.00007 0.00087 -0.00171
Cl12 0.00012 0.00075 -0.00176
Cl13 -0.00019 -0.00120 0.00090
Cl14 0.00002 0.00047 -0.00167
Cl15 0.00024 -0.00123 0.00081
Cl16 0.00047 -0.00088 -0.00063
Cl17 0.00011 0.00047 -0.00201
Cl18 0.00003 0.00047 -0.00170
Cl19 0.00080 -0.00108 0.00280
Cl20 -0.00004 0.00053 -0.00136
Cl21 -0.00023 -0.00110 0.00180
Cl22 0.00058 0.00291 0.00270
Cl23 -0.00020 -0.00822 -0.00421
Cl24 -0.00026 0.00013 -0.00143
Cl25 0.00020 0.00033 0.00086
Cl26 0.00009 0.00040 -0.00108
Cl27 0.00016 -0.00109 0.00103
Cl28 -0.00007 -0.00086 0.00154
Cl29 0.00031 -0.00014 -0.00143
Cl30 0.00197 -0.01303 -0.00325
Cl31 0.00875 -0.00092 -0.01009
Cl32 0.01745 0.02013 0.09341
Cl33 -0.01163 0.01172 -0.00491
Cl34 -0.00032 -0.00045 0.00391
Cl35 -0.00125 -0.00101 -0.00035
Cl36 -0.00028 -0.00236 -0.00042
Mn1 0.00011 0.00028 -0.00003
Mn2 -0.00002 -0.00040 0.00035
Mn3 -0.00016 0.00010 0.00123
Mn4 0.00014 0.00044 0.00102
Ni1 0.00033 0.00014 0.00022
Ni2 -0.00015 -0.00047 0.00084
Ni3 0.00794 -0.00082 -0.01552
Ni4 -0.00347 0.00292 -0.00947
Cu1 0.00000 0.00066 -0.00006
Cu2 0.00022 0.00060 0.00082
Cu3 -0.00065 0.00122 0.00000
Cu4 -0.01876 -0.01454 -0.04912
Zn1 0.00017 -0.00001 0.00058
Zn2 0.00011 0.00051 0.00104
Zn3 -0.00009 0.00029 0.00051
Zn4 0.00049 0.00206 -0.00117
Zn5 -0.00077 0.00199 -0.00038
Zn6 -0.00043 0.00014 -0.00014

Cl33 moved by 0.01500 -0.00001 0.00002
Cl1 -0.00026 -0.00096 0.00135
Cl2 0.00001 0.00089 -0.00159
Cl3 0.00049 -0.00076 0.00182
Cl4 0.00002 -0.00079 0.00113
Cl5 0.00013 0.00063 -0.00209
Cl6 0.00002 0.00110 -0.00160
Cl7 0.00002 -0.00064 0.00122
Cl8 -0.00009 0.00080 -0.00137
Cl9 0.00008 -0.00079 0.00133
Cl10 0.00006 -0.00027 0.00136
Cl11 0.00004 0.00076 -0.00161
Cl12 0.00012 0.00077 -0.00135
Cl13 -0.00015 -0.00106 0.00126
Cl14 0.00005 0.00060 -0.00134
Cl15 0.00021 -0.00103 0.00133
Cl16 -0.00002 -0.00079 0.00121
Cl17 0.00007 0.00062 -0.00144
Cl18 -0.00006 0.00059 -0.00119
Cl19 -0.00077 -0.00026 0.00044
Cl20 0.00098 -0.00042 0.00027
Cl21 -0.00005 -0.00043 0.00124
Cl22 0.01455 -0.00021 0.00208
Cl23 -0.00079 0.00170 -0.00062
Cl24 -0.00021 0.00040 -0.00136
Cl25 -0.00016 -0.00076 0.00125
Cl26 -0.00020 0.00078 -0.00084
Cl27 0.00001 -0.00077 0.00129
Cl28 -0.00010 -0.00064 0.00108
Cl29 0.00023 0.00036 -0.00131
Cl30 -0.00176 0.00219 -0.00106
Cl31 0.01670 0.00417 0.00448
Cl32 0.01135 -0.00417 0.01039
Cl33 -0.07023 0.00398 -0.01316
Cl34 -0.00238 -0.00272 -0.00280
Cl35 0.00068 0.00647 -0.00304
Cl36 -0.00039 -0.00175 -0.01009
Mn1 -0.00031 0.00005 0.00032
Mn2 0.00016 0.00005 0.00059
Mn3 0.00004 -0.00011 0.00018
Mn4 0.00000 0.00010 -0.00008
Ni1 0.00021 -0.00011 -0.00058
Ni2 -0.00006 0.00005 0.00011
Ni3 0.00678 0.00167 -0.00439
Ni4 0.01238 0.00348 0.01294
Cu1 0.00005 0.00019 -0.00040
Cu2 -0.00037 0.00034 -0.00058
Cu3 0.00095 -0.00025 -0.00089
Cu4 0.01256 -0.01388 0.00654
Zn1 0.00034 -0.00009 -0.00007
Zn2 0.00004 0.00015 0.00006
Zn3 0.00007 0.00005 -0.00031
Zn4 -0.00071 0.00101 -0.00012
Zn5 0.00028 -0.00046 0.00058
Zn6 -0.00059 0.00017 -0.00056

Cl33 moved by -0.01500 0.00001 -0.00002
Cl1 -0.00019 -0.00107 0.00131
Cl2 0.00006 0.00137 -0.00138
Cl3 0.00032 -0.00067 0.00161
Cl4 -0.00006 -0.00085 0.00134
Cl5 -0.00047 0.00054 0.00049
Cl6 0.00003 0.00097 -0.00160
Cl7 0.00013 -0.00003 0.00137
Cl8 -0.00014 0.00081 -0.00138
Cl9 -0.00011 -0.00067 0.00113
Cl10 0.00004 -0.00017 0.00132
Cl11 0.00006 0.00082 -0.00153
Cl12 0.00015 0.00079 -0.00126
Cl13 -0.00021 -0.00103 0.00156
Cl14 -0.00007 0.00058 -0.00100
Cl15 0.00023 -0.00102 0.00140
Cl16 0.00008 -0.00087 0.00134
Cl17 0.00008 0.00064 -0.00135
Cl18 0.00008 0.00047 -0.00097
Cl19 0.00116 -0.00089 0.00164
Cl20 -0.00093 0.00154 -0.00243
Cl21 0.00004 -0.00048 0.00127
Cl22 -0.01424 -0.00038 0.00037
Cl23 0.00026 0.00009 -0.00208
Cl24 -0.00028 0.00022 -0.00140
Cl25 -0.00010 -0.00071 0.00130
Cl26 0.00026 0.00055 -0.00123
Cl27 0.00014 -0.00081 0.00117
Cl28 -0.00016 -0.00067 0.00123
Cl29 0.00018 0.00074 -0.00109
Cl30 0.00149 -0.00117 -0.00050
Cl31 -0.01634 -0.00541 -0.00138
Cl32 -0.01148 0.00555 -0.01329
Cl33 0.07139 -0.00399 0.01324
Cl34 0.00219 0.00131 0.00537
Cl35 -0.00066 -0.00585 0.00019
Cl36 0.00057 0.00309 0.00699
Mn1 -0.00002 -0.00013 0.00027
Mn2 0.00007 -0.00002 0.00031
Mn3 0.00004 0.00003 -0.00003
Mn4 0.00004 0.00001 -0.00038
Ni1 0.00045 0.00038 -0.00026
Ni2 -0.00007 0.00001 0.00012
Ni3 -0.00939 -0.00235 0.00534
Ni4 -0.01250 -0.00346 -0.01161
Cu1 0.00000 0.00004 -0.00020
Cu2 -0.00001 -0.00111 -0.00042
Cu3 -0.00004 0.00082 0.00166
Cu4 -0.01191 0.01420 -0.00646
Zn1 0.00009 -0.00001 0.00019
Zn2 0.00011 0.00010 -0.00026
Zn3 -0.00012 0.00018 -0.00056
Zn4 0.00052 -0.00122 0.00076
Zn5 -0.00031 -0.00005 0.00035
Zn6 -0.00045 -0.00074 -0.00062

Cl33 moved by 0.00288 0.01472 0.00009
Cl1 -0.00021 -0.00101 0.00130
Cl2 -0.00016 0.00152 -0.00087
Cl3 0.00030 -0.00045 0.00161
Cl4 0.00005 -0.00095 0.00128
Cl5 -0.00010 0.00037 -0.00138
Cl6 -0.00003 0.00143 -0.00145
Cl7 0.00022 0.00068 0.00168
Cl8 -0.00014 0.00089 -0.00136
Cl9 -0.00007 -0.00066 0.00110
Cl10 0.00004 0.00019 0.00143
Cl11 0.00003 0.00103 -0.00150
Cl12 0.00015 0.00077 -0.00120
Cl13 -0.00015 -0.00116 0.00174
Cl14 -0.00005 0.00040 -0.00084
Cl15 0.00024 -0.00110 0.00163
Cl16 0.00006 -0.00093 0.00136
Cl17 0.00010 0.00056 -0.00118
Cl18 0.00002 0.00030 -0.00089
Cl19 -0.00040 0.00936 0.00791
Cl20 -0.00081 0.00131 -0.00241
Cl21 0.00000 0.00038 0.00156
Cl22 0.00468 0.00085 0.00408
Cl23 0.00047 0.00052 0.00009
Cl24 -0.00011 0.00156 -0.00178
Cl25 -0.00018 -0.00045 0.00118
Cl26 0.00010 0.00134 -0.00091
Cl27 0.00011 -0.00028 0.00141
Cl28 -0.00022 0.00063 0.00139
Cl29 0.00004 0.00147 -0.00113
Cl30 -0.00052 -0.00192 -0.00033
Cl31 0.00435 0.00193 0.00398
Cl32 -0.00512 -0.00521 -0.00966
Cl33 -0.01049 -0.08575 -0.00257
Cl34 0.00091 0.01116 0.01114
Cl35 0.00814 0.01076 -0.00770
Cl36 -0.00233 -0.00236 -0.00061
Mn1 -0.00017 -0.00111 -0.00007
Mn2 0.00003 -0.00059 0.00048
Mn3 0.00007 0.00012 -0.00010
Mn4 0.00007 0.00019 -0.00070
Ni1 0.00030 0.00051 -0.00019
Ni2 -0.00012 -0.00004 0.00018
Ni3 0.00732 0.01372 -0.00394
Ni4 0.00454 0.01169 0.00876
Cu1 0.00010 -0.00119 -0.00054
Cu2 0.00045 -0.00280 -0.00025
Cu3 -0.00056 -0.00100 -0.00056
Cu4 -0.01054 0.03730 -0.00636
Zn1 0.00009 -0.00050 0.00057
Zn2 0.00014 0.00031 -0.00065
Zn3 0.00013 0.00054 -0.00063
Zn4 0.00064 -0.00073 -0.00189
Zn5 -0.00080 -0.00194 -0.00167
Zn6 -0.00061 -0.00164 -0.00055

Cl33 moved by -0.00288 -0.01472 -0.00009
Cl1 -0.00025 -0.00102 0.00135
Cl2 0.00023 0.00074 -0.00209
Cl3 0.00052 -0.00098 0.00181
Cl4 -0.00009 -0.00069 0.00118
Cl5 -0.00024 0.00080 -0.00021
Cl6 0.00008 0.00063 -0.00175
Cl7 -0.00006 -0.00134 0.00091
Cl8 -0.00010 0.00073 -0.00139
Cl9 0.00004 -0.00081 0.00135
Cl10 0.00006 -0.00063 0.00125
Cl11 0.00007 0.00055 -0.00163
Cl12 0.00011 0.00078 -0.00140
Cl13 -0.00020 -0.00092 0.00108
Cl14 0.00003 0.00078 -0.00149
Cl15 0.00020 -0.00095 0.00110
Cl16 0.00001 -0.00073 0.00118
Cl17 0.00005 0.00070 -0.00161
Cl18 0.00000 0.00075 -0.00126
Cl19 0.00076 -0.01020 -0.00561
Cl20 0.00088 -0.00022 0.00027
Cl21 -0.00001 -0.00129 0.00096
Cl22 -0.00428 -0.00167 -0.00177
Cl23 -0.00097 0.00125 -0.00279
Cl24 -0.00036 -0.00089 -0.00100
Cl25 -0.00009 -0.00101 0.00136
Cl26 -0.00004 0.00001 -0.00115
Cl27 0.00005 -0.00129 0.00106
Cl28 -0.00005 -0.00193 0.00092
Cl29 0.00037 -0.00037 -0.00126
Cl30 0.00035 0.00294 -0.00122
Cl31 -0.00402 -0.00294 -0.00075
Cl32 0.00490 0.00685 0.00654
Cl33 0.00920 0.08728 0.00316
Cl34 -0.00106 -0.01293 -0.00885
Cl35 -0.00835 -0.01042 0.00505
Cl36 0.00247 0.00368 -0.00259
Mn1 -0.00015 0.00103 0.00065
Mn2 0.00020 0.00062 0.00042
Mn3 0.00000 -0.00020 0.00025
Mn4 -0.00003 -0.00008 0.00024
Ni1 0.00035 -0.00025 -0.00064
Ni2 -0.00001 0.00010 0.00005
Ni3 -0.00863 -0.01398 0.00419
Ni4 -0.00449 -0.01166 -0.00734
Cu1 -0.00004 0.00141 -0.00006
Cu2 -0.00084 0.00202 -0.00076
Cu3 0.00147 0.00152 0.00134
Cu4 0.01231 -0.03884 0.00671
Zn1 0.00035 0.00040 -0.00044
Zn2 0.00001 -0.00006 0.00045
Zn3 -0.00018 -0.00030 -0.00024
Zn4 -0.00082 0.00054 0.00253
Zn5 0.00074 0.00143 0.00257
Zn6 -0.00043 0.00107 -0.00063

Cl33 moved by 0.00151 0.00344 0.01452
Cl1 -0.00018 -0.00101 0.00162
Cl2 0.00005 0.00181 -0.00110
Cl3 0.00050 -0.00075 0.00199
Cl4 -0.00010 -0.00065 0.00179
Cl5 -0.00134 0.00029 0.00203
Cl6 0.00003 0.00138 -0.00137
Cl7 0.00018 0.00018 0.00164
Cl8 -0.00012 0.00080 -0.00114
Cl9 -0.00001 -0.00086 0.00149
Cl10 0.00000 -0.00017 0.00147
Cl11 0.00003 0.00087 -0.00135
Cl12 0.00014 0.00079 -0.00096
Cl13 -0.00017 -0.00097 0.00203
Cl14 -0.00005 0.00074 -0.00071
Cl15 0.00022 -0.00088 0.00182
Cl16 0.00008 -0.00091 0.00160
Cl17 0.00010 0.00070 -0.00100
Cl18 -0.00005 0.00063 -0.00085
Cl19 -0.00099 0.00689 0.00365
Cl20 0.00110 -0.00061 0.00017
Cl21 0.00001 0.00006 0.00121
Cl22 0.00304 0.00109 0.00002
Cl23 0.00061 0.00220 -0.00118
Cl24 -0.00021 0.00022 -0.00139
Cl25 -0.00016 -0.00066 0.00130
Cl26 0.00014 0.00084 -0.00126
Cl27 0.00003 -0.00054 0.00130
Cl28 -0.00016 -0.00012 0.00127
Cl29 0.00005 0.00093 -0.00135
Cl30 -0.00033 0.00017 -0.00249
Cl31 0.00443 0.00321 0.00133
Cl32 0.00954 -0.01003 0.00413
Cl33 -0.01959 -0.02106 -0.09391
Cl34 -0.00104 0.00943 0.00499
Cl35 -0.00091 -0.00246 -0.00231
Cl36 -0.00860 0.00210 0.01511
Mn1 -0.00008 -0.00074 0.00008
Mn2 0.00005 -0.00009 0.00016
Mn3 0.00004 0.00007 -0.00073
Mn4 0.00009 -0.00010 -0.00113
Ni1 0.00076 0.00013 -0.00096
Ni2 0.00002 0.00017 -0.00027
Ni3 -0.00723 0.00081 0.01371
Ni4 0.01467 0.01447 0.04027
Cu1 -0.00007 -0.00018 -0.00020
Cu2 0.00043 -0.00214 0.00020
Cu3 0.00043 -0.00097 0.00140
Cu4 0.00479 -0.00091 0.01095
Zn1 0.00014 0.00037 -0.00037
Zn2 0.00006 -0.00023 -0.00111
Zn3 -0.00021 -0.00022 -0.00149
Zn4 0.00080 -0.00214 0.00077
Zn5 -0.00037 -0.00167 -0.00028
Zn6 -0.00055 -0.00030 -0.00062

Cl33 moved by -0.00151 -0.00344 -0.01452
Cl1 -0.00027 -0.00102 0.00104
Cl2 0.00002 0.00045 -0.00187
Cl3 0.00031 -0.00068 0.00143
Cl4 0.00007 -0.00100 0.00066
Cl5 0.00106 0.00091 -0.00375
Cl6 0.00002 0.00068 -0.00183
Cl7 -0.00002 -0.00084 0.00095
Cl8 -0.00012 0.00082 -0.00161
Cl9 -0.00002 -0.00062 0.00096
Cl10 0.00011 -0.00028 0.00121
Cl11 0.00007 0.00071 -0.00178
Cl12 0.00012 0.00077 -0.00165
Cl13 -0.00018 -0.00111 0.00078
Cl14 0.00002 0.00044 -0.00162
Cl15 0.00022 -0.00117 0.00091
Cl16 -0.00002 -0.00075 0.00094
Cl17 0.00005 0.00056 -0.00179
Cl18 0.00007 0.00043 -0.00130
Cl19 0.00134 -0.00787 -0.00153
Cl20 -0.00105 0.00175 -0.00232
Cl21 -0.00002 -0.00098 0.00130
Cl22 -0.00278 -0.00194 0.00223
Cl23 -0.00111 -0.00042 -0.00157
Cl24 -0.00028 0.00040 -0.00137
Cl25 -0.00010 -0.00081 0.00125
Cl26 -0.00008 0.00050 -0.00080
Cl27 0.00013 -0.00103 0.00116
Cl28 -0.00010 -0.00119 0.00103
Cl29 0.00036 0.00016 -0.00104
Cl30 0.00009 0.00090 0.00095
Cl31 -0.00397 -0.00424 0.00198
Cl32 -0.00956 0.01139 -0.00714
Cl33 0.01816 0.01855 0.09238
Cl34 0.00090 -0.01113 -0.00247
Cl35 0.00089 0.00313 -0.00056
Cl36 0.00847 -0.00071 -0.01771
Mn1 -0.00024 0.00066 0.00051
Mn2 0.00019 0.00012 0.00074
Mn3 0.00003 -0.00015 0.00089
Mn4 -0.00005 0.00021 0.00068
Ni1 -0.00013 0.00013 0.00013
Ni2 -0.00015 -0.00011 0.00051
Ni3 0.00609 -0.00101 -0.01366
Ni4 -0.01333 -0.01326 -0.03638
Cu1 0.00013 0.00041 -0.00041
Cu2 -0.00083 0.00138 -0.00122
Cu3 0.00049 0.00153 -0.00064
Cu4 -0.00443 0.00205 -0.01121
Zn1 0.00030 -0.00048 0.00049
Zn2 0.00009 0.00049 0.00092
Zn3 0.00016 0.00046 0.00063
Zn4 -0.00098 0.00194 -0.00008
Zn5 0.00033 0.00117 0.00121
Zn6 -0.00050 -0.00028 -0.00057

Cl34 moved by 0.01500 -0.00001 0.00002
Cl1 -0.00019 -0.00108 0.00133
Cl2 0.00003 0.00115 -0.00147
Cl3 0.00033 -0.00090 0.00171
Cl4 -0.00003 -0.00094 0.00133
Cl5 -0.00009 0.00073 -0.00081
Cl6 0.00003 0.00106 -0.00155
Cl7 -0.00186 -0.00050 -0.00096
Cl8 -0.00011 0.00079 -0.00136
Cl9 0.00003 -0.00072 0.00114
Cl10 0.00001 -0.00021 0.00126
Cl11 0.00006 0.00080 -0.00158
Cl12 0.00015 0.00081 -0.00136
Cl13 -0.00021 -0.00098 0.00150
Cl14 -0.00001 0.00047 -0.00206
Cl15 0.00026 -0.00100 0.00143
Cl16 0.00002 -0.00082 0.00134
Cl17 -0.00001 0.00075 -0.00144
Cl18 0.00079 -0.00017 -0.00016
Cl19 0.00017 -0.00042 0.00114
Cl20 0.00002 0.00044 -0.00127
Cl21 -0.00003 -0.00044 0.00128
Cl22 0.00011 -0.00040 0.00116
Cl23 -0.00023 0.00103 -0.00129
Cl24 -0.00048 0.00041 -0.00128
Cl25 -0.00017 -0.00071 0.00129
Cl26 0.00172 0.00676 -0.00293
Cl27 0.01513 0.00062 0.00276
Cl28 -0.00010 -0.00063 0.00119
Cl29 -0.00124 0.00054 -0.00146
Cl30 0.00680 -0.00653 0.01193
Cl31 0.01755 -0.00138 0.00203
Cl32 -0.00164 0.00106 -0.00124
Cl33 -0.00234 0.00088 -0.00021
Cl34 -0.05845 0.01163 -0.02490
Cl35 0.00166 -0.00093 -0.00779
Cl36 -0.00003 0.00055 -0.00141
Mn1 -0.00020 -0.00004 0.00019
Mn2 0.00017 -0.00005 0.00050
Mn3 0.00007 -0.00008 0.00009
Mn4 -0.00005 -0.00011 -0.00040
Ni1 0.00049 0.00042 -0.00032
Ni2 -0.00013 0.00004 0.00012
Ni3 -0.00034 0.00092 -0.00063
Ni4 0.00003 -0.00048 0.00017
Cu1 0.00022 -0.00007 -0.00140
Cu2 0.01133 -0.01743 0.00616
Cu3 -0.00161 0.00060 -0.00035
Cu4 0.01277 0.00429 0.01923
Zn1 0.00007 0.00020 0.00008
Zn2 0.00029 0.00004 -0.00031
Zn3 -0.00016 0.00034 -0.00074
Zn4 -0.00017 -0.00015 0.00024
Zn5 0.00004 -0.00039 0.00043
Zn6 -0.00045 0.00021 -0.00036

Cl34 moved by -0.01500 0.00001 -0.00002
Cl1 -0.00027 -0.00095 0.00133
Cl2 0.00005 0.00111 -0.00151
Cl3 0.00048 -0.00053 0.00174
Cl4 -0.00002 -0.00069 0.00114
Cl5 -0.00024 0.00044 -0.00078
Cl6 0.00002 0.00100 -0.00165
Cl7 0.00204 -0.00010 0.00361
Cl8 -0.00011 0.00078 -0.00139
Cl9 -0.00008 -0.00071 0.00132
Cl10 0.00008 -0.00025 0.00141
Cl11 0.00007 0.00080 -0.00159
Cl12 0.00011 0.00073 -0.00123
Cl13 -0.00014 -0.00110 0.00133
Cl14 -0.00002 0.00071 -0.00026
Cl15 0.00018 -0.00105 0.00131
Cl16 0.00001 -0.00085 0.00125
Cl17 0.00015 0.00051 -0.00135
Cl18 -0.00079 0.00126 -0.00206
Cl19 0.00019 -0.00068 0.00102
Cl20 0.00006 0.00065 -0.00085
Cl21 0.00002 -0.00048 0.00123
Cl22 0.00017 -0.00039 0.00115
Cl23 -0.00024 0.00074 -0.00144
Cl24 -0.00002 0.00022 -0.00149
Cl25 -0.00009 -0.00075 0.00124
Cl26 -0.00162 -0.00548 0.00090
Cl27 -0.01504 -0.00248 -0.00045
Cl28 -0.00016 -0.00068 0.00112
Cl29 0.00164 0.00049 -0.00092
Cl30 -0.00715 0.00765 -0.01340
Cl31 -0.01703 0.00073 0.00135
Cl32 0.00150 0.00052 -0.00182
Cl33 0.00223 -0.00204 0.00203
Cl34 0.05891 -0.01265 0.02639
Cl35 -0.00170 0.00154 0.00497
Cl36 0.00016 0.00074 -0.00161
Mn1 -0.00013 -0.00004 0.00040
Mn2 0.00006 0.00008 0.00041
Mn3 0.00001 0.00000 0.00004
Mn4 0.00009 0.00022 -0.00007
Ni1 0.00017 -0.00017 -0.00052
Ni2 -0.00001 0.00003 0.00011
Ni3 -0.00063 -0.00112 0.00065
Ni4 -0.00028 0.00027 0.00065
Cu1 -0.00016 0.00032 0.00078
Cu2 -0.01182 0.01627 -0.00710
Cu3 0.00218 -0.00018 0.00140
Cu4 -0.01248 -0.00329 -0.01893
Zn1 0.00036 -0.00029 0.00004
Zn2 -0.00013 0.00022 0.00011
Zn3 0.00010 -0.00011 -0.00014
Zn4 0.00000 -0.00007 0.00044
Zn5 -0.00008 -0.00013 0.00050
Zn6 -0.00058 -0.00077 -0.00082

Cl34 moved by 0.00288 0.01472 0.00009
Cl1 -0.00028 -0.00070 0.00131
Cl2 0.00000 0.00136 -0.00139
Cl3 0.00050 0.00036 0.00194
Cl4 -0.00010 -0.00074 0.00117
Cl5 0.00039 0.00254 -0.00180
Cl6 0.00003 0.00115 -0.00155
Cl7 0.00224 0.01223 0.01208
Cl8 -0.00009 0.00079 -0.00121
Cl9 0.00002 -0.00079 0.00152
Cl10 0.00002 0.00033 0.00153
Cl11 0.00007 0.00085 -0.00151
Cl12 0.00013 0.00072 -0.00096
Cl13 -0.00012 -0.00112 0.00161
Cl14 -0.00017 0.00016 -0.00125
Cl15 0.00027 -0.00111 0.00138
Cl16 0.00002 -0.00090 0.00154
Cl17 0.00014 0.00036 -0.00115
Cl18 -0.00058 0.00078 -0.00195
Cl19 0.00010 0.00038 0.00133
Cl20 0.00004 0.00108 -0.00104
Cl21 -0.00001 -0.00021 0.00125
Cl22 0.00016 0.00009 0.00132
Cl23 -0.00017 0.00128 -0.00111
Cl24 -0.00016 0.00112 -0.00137
Cl25 -0.00010 -0.00074 0.00127
Cl26 0.00638 0.00843 -0.00557
Cl27 0.00098 0.00102 0.00311
Cl28 -0.00012 -0.00055 0.00111
Cl29 0.00021 -0.00109 -0.00096
Cl30 -0.00559 -0.00659 -0.01349
Cl31 0.00633 0.00074 0.00394
Cl32 -0.00072 -0.00077 -0.00140
Cl33 -0.00253 0.01232 0.00853
Cl34 -0.00045 -0.09192 -0.00816
Cl35 -0.00125 -0.00141 -0.00193
Cl36 -0.00015 0.00087 -0.00102
Mn1 -0.00021 -0.00024 0.00028
Mn2 0.00010 0.00004 0.00031
Mn3 0.00010 0.00003 -0.00046
Mn4 0.00010 0.00038 -0.00062
Ni1 0.00010 -0.00050 -0.00022
Ni2 -0.00005 0.00006 -0.00024
Ni3 0.00062 -0.00001 -0.00170
Ni4 -0.00100 -0.00120 -0.00146
Cu1 -0.00100 -0.00092 -0.00084
Cu2 -0.01439 0.04580 -0.00740
Cu3 0.00273 0.00463 -0.00032
Cu4 0.00723 0.01728 0.01566
Zn1 0.00023 -0.00163 -0.00008
Zn2 0.00019 0.00061 -0.00001
Zn3 -0.00008 0.00014 0.00006
Zn4 -0.00011 -0.00098 0.00003
Zn5 -0.00007 -0.00083 0.00039
Zn6 0.00007 -0.00299 -0.00049

Cl34 moved by -0.00288 -0.01472 -0.00009
Cl1 -0.00018 -0.00132 0.00135
Cl2 0.00007 0.00091 -0.00158
Cl3 0.00032 -0.00179 0.00151
Cl4 0.00006 -0.00089 0.00130
Cl5 -0.00069 -0.00128 0.00016
Cl6 0.00002 0.00091 -0.00165
Cl7 -0.00210 -0.01320 -0.00975
Cl8 -0.00013 0.00078 -0.00154
Cl9 -0.00006 -0.00064 0.00094
Cl10 0.00008 -0.00078 0.00114
Cl11 0.00006 0.00076 -0.00166
Cl12 0.00013 0.00083 -0.00164
Cl13 -0.00023 -0.00097 0.00122
Cl14 0.00014 0.00103 -0.00106
Cl15 0.00017 -0.00094 0.00136
Cl16 0.00001 -0.00078 0.00105
Cl17 0.00001 0.00090 -0.00163
Cl18 0.00060 0.00028 -0.00022
Cl19 0.00026 -0.00148 0.00084
Cl20 0.00004 0.00001 -0.00108
Cl21 0.00000 -0.00071 0.00126
Cl22 0.00013 -0.00087 0.00098
Cl23 -0.00030 0.00049 -0.00162
Cl24 -0.00034 -0.00048 -0.00140
Cl25 -0.00016 -0.00072 0.00127
Cl26 -0.00641 -0.00726 0.00363
Cl27 -0.00098 -0.00262 -0.00066
Cl28 -0.00014 -0.00075 0.00120
Cl29 0.00027 0.00210 -0.00143
Cl30 0.00532 0.00786 0.01189
Cl31 -0.00569 -0.00174 -0.00070
Cl32 0.00064 0.00234 -0.00162
Cl33 0.00235 -0.01313 -0.00644
Cl34 -0.00131 0.09373 0.00917
Cl35 0.00125 0.00200 -0.00105
Cl36 0.00027 0.00042 -0.00200
Mn1 -0.00013 0.00015 0.00031
Mn2 0.00013 -0.00001 0.00060
Mn3 -0.00002 -0.00011 0.00060
Mn4 -0.00006 -0.00027 0.00015
Ni1 0.00054 0.00076 -0.00062
Ni2 -0.00009 0.00001 0.00047
Ni3 -0.00160 -0.00016 0.00175
Ni4 0.00075 0.00097 0.00228
Cu1 0.00104 0.00112 0.00024
Cu2 0.01551 -0.04997 0.00702
Cu3 -0.00193 -0.00401 0.00117
Cu4 -0.00666 -0.01620 -0.01508
Zn1 0.00021 0.00152 0.00019
Zn2 -0.00004 -0.00036 -0.00020
Zn3 0.00002 0.00009 -0.00093
Zn4 -0.00006 0.00076 0.00064
Zn5 0.00003 0.00031 0.00054
Zn6 -0.00110 0.00242 -0.00068

Cl34 moved by 0.00151 0.00344 0.01452
Cl1 -0.00023 -0.00104 0.00140
Cl2 0.00000 0.00124 -0.00120
Cl3 0.00039 -0.00023 0.00192
Cl4 0.00005 -0.00104 0.00146
Cl5 -0.00020 0.00017 -0.00076
Cl6 0.00007 0.00109 -0.00131
Cl7 -0.00023 0.01074 0.00545
Cl8 -0.00010 0.00088 -0.00105
Cl9 -0.00002 -0.00067 0.00176
Cl10 -0.00003 0.00009 0.00139
Cl11 0.00005 0.00085 -0.00130
Cl12 0.00013 0.00097 -0.00088
Cl13 -0.00026 -0.00083 0.00213
Cl14 -0.00146 0.00036 0.00332
Cl15 0.00031 -0.00105 0.00171
Cl16 0.00001 -0.00070 0.00170
Cl17 0.00003 0.00076 -0.00111
Cl18 0.00093 -0.00051 -0.00003
Cl19 0.00012 0.00004 0.00138
Cl20 0.00001 0.00061 -0.00143
Cl21 0.00000 -0.00037 0.00137
Cl22 0.00007 -0.00006 0.00122
Cl23 -0.00020 0.00122 -0.00105
Cl24 -0.00006 0.00063 -0.00172
Cl25 -0.00009 -0.00070 0.00149
Cl26 -0.00023 -0.00130 -0.00157
Cl27 0.00102 0.00212 0.00076
Cl28 -0.00008 -0.00070 0.00142
Cl29 -0.00008 0.00048 -0.00318
Cl30 0.01126 -0.01710 0.00992
Cl31 0.00420 0.00144 0.00068
Cl32 -0.00141 0.00020 -0.00398
Cl33 -0.00475 0.01322 0.00425
Cl34 -0.02893 -0.02590 -0.10366
Cl35 -0.00676 0.00010 0.00707
Cl36 -0.00007 0.00093 -0.00115
Mn1 -0.00009 -0.00005 -0.00022
Mn2 0.00009 0.00001 -0.00025
Mn3 0.00003 -0.00042 -0.00082
Mn4 -0.00025 -0.00038 -0.00137
Ni1 0.00046 0.00048 -0.00016
Ni2 -0.00002 -0.00012 -0.00057
Ni3 0.00114 -0.00060 0.00008
Ni4 -0.00069 -0.00102 -0.00087
Cu1 -0.00034 -0.00119 0.00074
Cu2 0.00421 -0.00319 0.01151
Cu3 -0.00416 0.00053 0.00546
Cu4 0.02575 0.02247 0.06142
Zn1 -0.00005 -0.00032 0.00034
Zn2 0.00062 0.00026 -0.00097
Zn3 -0.00012 0.00081 -0.00098
Zn4 -0.00003 -0.00069 -0.00005
Zn5 -0.00009 -0.00046 0.00001
Zn6 0.00007 -0.00206 0.00026

Cl34 moved by -0.00151 -0.00344 -0.01452
Cl1 -0.00023 -0.00098 0.00126
Cl2 0.00007 0.00102 -0.00178
Cl3 0.00042 -0.00121 0.00154
Cl4 -0.00009 -0.00057 0.00101
Cl5 -0.00013 0.00101 -0.00083
Cl6 -0.00002 0.00097 -0.00190
Cl7 0.00041 -0.01164 -0.00287
Cl8 -0.00012 0.00068 -0.00170
Cl9 -0.00002 -0.00077 0.00069
Cl10 0.00012 -0.00055 0.00128
Cl11 0.00008 0.00075 -0.00188
Cl12 0.00013 0.00057 -0.00172
Cl13 -0.00009 -0.00125 0.00069
Cl14 0.00151 0.00085 -0.00585
Cl15 0.00012 -0.00100 0.00103
Cl16 0.00002 -0.00098 0.00089
Cl17 0.00012 0.00050 -0.00167
Cl18 -0.00094 0.00161 -0.00217
Cl19 0.00024 -0.00114 0.00078
Cl20 0.00007 0.00048 -0.00069
Cl21 -0.00001 -0.00054 0.00114
Cl22 0.00021 -0.00073 0.00108
Cl23 -0.00028 0.00055 -0.00168
Cl24 -0.00045 0.00001 -0.00104
Cl25 -0.00017 -0.00076 0.00104
Cl26 0.00033 0.00271 -0.00051
Cl27 -0.00092 -0.00371 0.00177
Cl28 -0.00019 -0.00061 0.00088
Cl29 0.00051 0.00057 0.00081
Cl30 -0.01134 0.01804 -0.01131
Cl31 -0.00371 -0.00243 0.00251
Cl32 0.00138 0.00145 0.00097
Cl33 0.00453 -0.01409 -0.00238
Cl34 0.02673 0.02240 0.10133
Cl35 0.00664 0.00049 -0.00981
Cl36 0.00019 0.00035 -0.00187
Mn1 -0.00024 -0.00003 0.00083
Mn2 0.00014 0.00002 0.00117
Mn3 0.00004 0.00036 0.00096
Mn4 0.00030 0.00050 0.00092
Ni1 0.00019 -0.00023 -0.00069
Ni2 -0.00012 0.00019 0.00080
Ni3 -0.00214 0.00045 0.00001
Ni4 0.00045 0.00079 0.00171
Cu1 0.00040 0.00141 -0.00138
Cu2 -0.00473 0.00271 -0.01273
Cu3 0.00502 -0.00002 -0.00476
Cu4 -0.02333 -0.01973 -0.05673
Zn1 0.00049 0.00021 -0.00023
Zn2 -0.00048 -0.00002 0.00077
Zn3 0.00007 -0.00060 0.00010
Zn4 -0.00015 0.00046 0.00073
Zn5 0.00005 -0.00006 0.00093
Zn6 -0.00111 0.00151 -0.00146

Cl35 moved by 0.01500 -0.00001 0.00002
Cl1 -0.00020 -0.00100 0.00140
Cl2 0.00002 0.00116 -0.00149
Cl3 0.00037 -0.00073 0.00174
Cl4 -0.00002 -0.00078 0.00126
Cl5 -0.00010 0.00058 -0.00069
Cl6 0.00002 0.00095 -0.00163
Cl7 -0.00011 -0.00056 0.00128
Cl8 -0.00012 0.00082 -0.00129
Cl9 0.00005 -0.00088 0.00085
Cl10 0.00009 -0.00007 0.00142
Cl11 0.00008 0.00069 -0.00148
Cl12 0.00013 0.00083 -0.00122
Cl13 -0.00016 -0.00101 0.00142
Cl14 0.00005 0.00064 -0.00127
Cl15 0.00020 -0.00100 0.00142
Cl16 -0.00001 -0.00076 0.00130
Cl17 0.00006 0.00064 -0.00127
Cl18 -0.00003 0.00055 -0.00099
Cl19 0.00018 -0.00046 0.00111
Cl20 0.00002 0.00056 -0.00108
Cl21 -0.00005 -0.00051 0.00107
Cl22 -0.00050 -0.00161 0.00093
Cl23 -0.00027 0.00092 -0.00145
Cl24 -0.00031 0.00048 -0.00126
Cl25 0.00091 -0.00145 0.00273
Cl26 -0.00200 0.00343 -0.00170
Cl27 -0.00132 -0.00062 0.00104
Cl28 -0.00010 0.00013 0.00076
Cl29 0.00016 0.00055 -0.00125
Cl30 0.01701 -0.00249 -0.00207
Cl31 0.00744 -0.00740 0.01234
Cl32 0.01581 -0.00153 -0.00127
Cl33 0.00058 0.00775 -0.00205
Cl34 0.00157 -0.00233 -0.00550
Cl35 -0.06087 0.01367 -0.02160
Cl36 -0.00076 0.00144 -0.00197
Mn1 -0.00011 0.00025 0.00041
Mn2 0.00013 0.00027 0.00023
Mn3 -0.00001 -0.00015 -0.00013
Mn4 0.00008 0.00001 -0.00027
Ni1 0.00030 0.00016 -0.00054
Ni2 0.00003 -0.00010 -0.00011
Ni3 0.01132 -0.01447 0.00455
Ni4 -0.00054 0.00008 -0.00046
Cu1 0.00011 -0.00037 -0.00061
Cu2 0.00000 0.00071 -0.00082
Cu3 0.01291 0.00285 0.01834
Cu4 -0.00177 0.00077 0.00003
Zn1 0.00024 -0.00015 -0.00001
Zn2 -0.00004 0.00008 -0.00018
Zn3 0.00004 0.00000 -0.00050
Zn4 0.00014 -0.00014 0.00067
Zn5 -0.00009 -0.00019 0.00055
Zn6 -0.00058 -0.00022 -0.00068

Cl35 moved by -0.01500 0.00001 -0.00002
Cl1 -0.00026 -0.00103 0.00126
Cl2 0.00005 0.00111 -0.00148
Cl3 0.00044 -0.00070 0.00169
Cl4 -0.00002 -0.00085 0.00121
Cl5 -0.00023 0.00060 -0.00090
Cl6 0.00002 0.00111 -0.00157
Cl7 0.00026 -0.00011 0.00131
Cl8 -0.00011 0.00080 -0.00145
Cl9 -0.00007 -0.00060 0.00160
Cl10 0.00001 -0.00038 0.00126
Cl11 0.00002 0.00089 -0.00165
Cl12 0.00014 0.00073 -0.00139
Cl13 -0.00019 -0.00108 0.00140
Cl14 -0.00007 0.00055 -0.00106
Cl15 0.00024 -0.00105 0.00131
Cl16 0.00007 -0.00089 0.00125
Cl17 0.00009 0.00062 -0.00152
Cl18 0.00005 0.00051 -0.00116
Cl19 0.00019 -0.00063 0.00100
Cl20 0.00005 0.00054 -0.00104
Cl21 0.00004 -0.00041 0.00143
Cl22 0.00078 0.00080 0.00134
Cl23 -0.00024 0.00087 -0.00128
Cl24 -0.00018 0.00014 -0.00149
Cl25 -0.00115 -0.00004 -0.00013
Cl26 0.00204 -0.00199 -0.00033
Cl27 0.00148 -0.00099 0.00135
Cl28 -0.00016 -0.00144 0.00154
Cl29 0.00025 0.00054 -0.00114
Cl30 -0.01716 0.00333 0.00033
Cl31 -0.00685 0.00643 -0.00921
Cl32 -0.01606 0.00337 -0.00168
Cl33 -0.00076 -0.00878 0.00386
Cl34 -0.00179 0.00080 0.00793
Cl35 0.06024 -0.01369 0.01987
Cl36 0.00082 -0.00012 -0.00114
Mn1 -0.00022 -0.00032 0.00018
Mn2 0.00012 -0.00023 0.00067
Mn3 0.00009 0.00007 0.00028
Mn4 -0.00004 0.00010 -0.00019
Ni1 0.00035 0.00010 -0.00030
Ni2 -0.00017 0.00016 0.00034
Ni3 -0.01226 0.01473 -0.00460
Ni4 0.00028 -0.00031 0.00127
Cu1 -0.00007 0.00061 0.00000
Cu2 -0.00038 -0.00148 -0.00018
Cu3 -0.01193 -0.00240 -0.01802
Cu4 0.00266 0.00032 -0.00040
Zn1 0.00020 0.00005 0.00013
Zn2 0.00019 0.00016 -0.00002
Zn3 -0.00010 0.00023 -0.00038
Zn4 -0.00032 -0.00008 0.00001
Zn5 0.00005 -0.00033 0.00038
Zn6 -0.00046 -0.00034 -0.00050

Cl35 moved by 0.00288 0.01472 0.00009
Cl1 -0.00023 -0.00081 0.00138
Cl2 0.00018 0.00235 -0.00122
Cl3 0.00034 -0.00045 0.00180
Cl4 -0.00002 -0.00078 0.00130
Cl5 -0.00016 0.00077 -0.00086
Cl6 -0.00007 0.00130 -0.00161
Cl7 -0.00014 -0.00027 0.00151
Cl8 -0.00010 0.00073 -0.00128
Cl9 -0.00017 -0.00099 0.00150
Cl10 0.00024 0.00035 0.00167
Cl11 0.00005 0.00080 -0.00162
Cl12 0.00016 0.00071 -0.00106
Cl13 -0.00015 -0.00107 0.00172
Cl14 0.00004 0.00048 -0.00097
Cl15 0.00025 -0.00102 0.00156
Cl16 0.00005 -0.00099 0.00157
Cl17 0.00006 0.00054 -0.00105
Cl18 0.00003 0.00052 -0.00107
Cl19 0.00027 0.00050 0.00120
Cl20 0.00003 0.00088 -0.00115
Cl21 -0.00002 0.00018 0.00130
Cl22 -0.00080 0.00059 0.00112
Cl23 -0.00025 0.00158 -0.00104
Cl24 -0.00052 0.00143 -0.00112
Cl25 -0.00053 -0.00088 0.00067
Cl26 -0.00057 0.01343 0.00675
Cl27 0.00008 -0.00225 0.00145
Cl28 0.00090 0.00289 -0.00086
Cl29 0.00019 0.00103 -0.00125
Cl30 0.00379 0.00114 0.00141
Cl31 -0.00365 -0.00549 -0.00761
Cl32 -0.00162 0.00214 -0.00013
Cl33 0.00619 0.01060 -0.00543
Cl34 -0.00105 -0.00252 0.00033
Cl35 0.00224 -0.09389 -0.00604
Cl36 0.00140 0.01065 0.00429
Mn1 -0.00055 -0.00067 0.00057
Mn2 0.00021 0.00022 0.00087
Mn3 0.00010 0.00016 -0.00047
Mn4 0.00009 0.00012 -0.00078
Ni1 0.00026 -0.00004 -0.00038
Ni2 0.00005 0.00041 0.00002
Ni3 -0.01344 0.04410 -0.00628
Ni4 -0.00116 -0.00170 -0.00042
Cu1 -0.00061 -0.00081 -0.00239
Cu2 0.00033 -0.00022 -0.00162
Cu3 0.00600 0.01550 0.01526
Cu4 0.00206 0.00539 0.00002
Zn1 0.00016 -0.00094 -0.00005
Zn2 0.00006 0.00022 -0.00050
Zn3 -0.00001 0.00013 -0.00053
Zn4 0.00046 -0.00284 0.00006
Zn5 0.00012 -0.00205 0.00027
Zn6 -0.00056 -0.00114 -0.00081

Cl35 moved by -0.00288 -0.01472 -0.00009
Cl1 -0.00022 -0.00122 0.00128
Cl2 -0.00011 -0.00010 -0.00175
Cl3 0.00047 -0.00098 0.00164
Cl4 -0.00002 -0.00086 0.00117
Cl5 -0.00017 0.00041 -0.00074
Cl6 0.00012 0.00076 -0.00159
Cl7 0.00030 -0.00039 0.00108
Cl8 -0.00012 0.00086 -0.00147
Cl9 0.00013 -0.00046 0.00095
Cl10 -0.00015 -0.00081 0.00100
Cl11 0.00006 0.00080 -0.00153
Cl12 0.00010 0.00084 -0.00154
Cl13 -0.00020 -0.00101 0.00111
Cl14 -0.00006 0.00070 -0.00136
Cl15 0.00019 -0.00103 0.00117
Cl16 0.00000 -0.00068 0.00099
Cl17 0.00009 0.00072 -0.00174
Cl18 -0.00001 0.00055 -0.00109
Cl19 0.00009 -0.00161 0.00094
Cl20 0.00004 0.00021 -0.00098
Cl21 0.00001 -0.00110 0.00120
Cl22 0.00104 -0.00143 0.00117
Cl23 -0.00024 0.00019 -0.00169
Cl24 0.00003 -0.00081 -0.00164
Cl25 0.00026 -0.00057 0.00186
Cl26 0.00062 -0.01234 -0.00906
Cl27 0.00004 0.00066 0.00093
Cl28 -0.00121 -0.00434 0.00327
Cl29 0.00021 0.00008 -0.00114
Cl30 -0.00414 0.00004 -0.00299
Cl31 0.00422 0.00444 0.01091
Cl32 0.00154 -0.00066 -0.00297
Cl33 -0.00619 -0.01136 0.00709
Cl34 0.00081 0.00101 0.00226
Cl35 -0.00091 0.09149 0.00465
Cl36 -0.00127 -0.00909 -0.00717
Mn1 0.00024 0.00058 0.00001
Mn2 0.00002 -0.00019 0.00003
Mn3 -0.00002 -0.00024 0.00061
Mn4 -0.00005 -0.00001 0.00032
Ni1 0.00039 0.00030 -0.00046
Ni2 -0.00018 -0.00035 0.00021
Ni3 0.01107 -0.04114 0.00567
Ni4 0.00090 0.00152 0.00122
Cu1 0.00068 0.00104 0.00180
Cu2 -0.00071 -0.00056 0.00059
Cu3 -0.00525 -0.01510 -0.01507
Cu4 -0.00148 -0.00450 -0.00018
Zn1 0.00028 0.00085 0.00016
Zn2 0.00009 0.00002 0.00029
Zn3 -0.00005 0.00010 -0.00035
Zn4 -0.00063 0.00263 0.00062
Zn5 -0.00018 0.00155 0.00066
Zn6 -0.00048 0.00058 -0.00038

Cl35 moved by 0.00151 0.00344 0.01452
Cl1 -0.00017 -0.00092 0.00171
Cl2 -0.00001 0.00167 -0.00121
Cl3 0.00036 -0.00058 0.00205
Cl4 -0.00003 -0.00077 0.00164
Cl5 -0.00007 0.00058 -0.00041
Cl6 0.00005 0.00091 -0.00145
Cl7 0.00000 -0.00010 0.00158
Cl8 -0.00014 0.00081 -0.00089
Cl9 -0.00091 -0.00067 0.00430
Cl10 0.00017 0.00029 0.00175
Cl11 0.00016 0.00058 -0.00118
Cl12 0.00006 0.00102 -0.00052
Cl13 -0.00018 -0.00077 0.00200
Cl14 -0.00001 0.00064 -0.00052
Cl15 0.00025 -0.00088 0.00186
Cl16 -0.00001 -0.00061 0.00175
Cl17 0.00006 0.00080 -0.00078
Cl18 0.00001 0.00056 -0.00072
Cl19 0.00039 -0.00004 0.00047
Cl20 0.00007 0.00069 -0.00093
Cl21 -0.00003 -0.00036 0.00085
Cl22 -0.00043 -0.00001 -0.00081
Cl23 -0.00031 0.00133 -0.00142
Cl24 -0.00039 0.00100 -0.00105
Cl25 0.00142 -0.00204 0.00337
Cl26 -0.00241 0.01463 0.00239
Cl27 0.00003 -0.00074 -0.00062
Cl28 -0.00029 -0.00188 0.00142
Cl29 0.00017 0.00088 -0.00124
Cl30 0.00282 0.00250 -0.00155
Cl31 0.01089 -0.01410 0.01082
Cl32 -0.00171 0.00346 -0.00268
Cl33 -0.00017 -0.00351 0.00002
Cl34 -0.00634 -0.00051 0.00947
Cl35 -0.02197 -0.02047 -0.09729
Cl36 0.00017 0.01022 0.00112
Mn1 0.00001 0.00053 0.00041
Mn2 0.00015 0.00088 -0.00053
Mn3 -0.00022 -0.00058 -0.00142
Mn4 0.00003 -0.00045 -0.00141
Ni1 0.00037 0.00014 -0.00097
Ni2 0.00039 -0.00006 -0.00097
Ni3 0.00281 -0.00360 0.01086
Ni4 -0.00086 -0.00176 0.00190
Cu1 -0.00033 -0.00098 -0.00160
Cu2 0.00073 -0.00114 -0.00023
Cu3 0.02084 0.01661 0.05630
Cu4 -0.00552 0.00066 0.00622
Zn1 0.00016 -0.00043 -0.00052
Zn2 0.00010 -0.00009 -0.00119
Zn3 -0.00003 0.00008 -0.00134
Zn4 0.00080 -0.00219 0.00133
Zn5 -0.00041 -0.00038 0.00082
Zn6 -0.00052 -0.00088 -0.00097

Cl35 moved by -0.00151 -0.00344 -0.01452
Cl1 -0.00029 -0.00111 0.00096
Cl2 0.00008 0.00059 -0.00176
Cl3 0.00045 -0.00085 0.00139
Cl4 -0.00001 -0.00087 0.00084
Cl5 -0.00026 0.00060 -0.00118
Cl6 0.00000 0.00114 -0.00175
Cl7 0.00016 -0.00057 0.00101
Cl8 -0.00009 0.00079 -0.00185
Cl9 0.00082 -0.00078 -0.00171
Cl10 -0.00007 -0.00075 0.00093
Cl11 -0.00005 0.00101 -0.00196
Cl12 0.00020 0.00054 -0.00207
Cl13 -0.00017 -0.00131 0.00083
Cl14 -0.00001 0.00055 -0.00181
Cl15 0.00019 -0.00117 0.00087
Cl16 0.00006 -0.00105 0.00081
Cl17 0.00009 0.00047 -0.00201
Cl18 0.00002 0.00050 -0.00143
Cl19 -0.00001 -0.00106 0.00165
Cl20 0.00001 0.00041 -0.00119
Cl21 0.00002 -0.00057 0.00165
Cl22 0.00068 -0.00080 0.00306
Cl23 -0.00019 0.00044 -0.00132
Cl24 -0.00010 -0.00038 -0.00171
Cl25 -0.00163 0.00053 -0.00077
Cl26 0.00251 -0.01353 -0.00447
Cl27 0.00007 -0.00092 0.00299
Cl28 0.00003 0.00056 0.00089
Cl29 0.00023 0.00022 -0.00115
Cl30 -0.00308 -0.00134 0.00001
Cl31 -0.01053 0.01330 -0.00773
Cl32 0.00157 -0.00195 -0.00051
Cl33 0.00000 0.00237 0.00187
Cl34 0.00627 -0.00099 -0.00713
Cl35 0.02387 0.02295 0.09912
Cl36 -0.00009 -0.00868 -0.00417
Mn1 -0.00033 -0.00059 0.00018
Mn2 0.00008 -0.00083 0.00142
Mn3 0.00029 0.00049 0.00155
Mn4 0.00001 0.00055 0.00094
Ni1 0.00028 0.00011 0.00012
Ni2 -0.00051 0.00013 0.00119
Ni3 -0.00368 0.00317 -0.01071
Ni4 0.00059 0.00157 -0.00106
Cu1 0.00038 0.00122 0.00098
Cu2 -0.00110 0.00035 -0.00082
Cu3 -0.02198 -0.01772 -0.06009
Cu4 0.00606 0.00030 -0.00626
Zn1 0.00028 0.00034 0.00063
Zn2 0.00005 0.00033 0.00097
Zn3 -0.00003 0.00014 0.00045
Zn4 -0.00096 0.00197 -0.00063
Zn5 0.00036 -0.00012 0.00012
Zn6 -0.00052 0.00031 -0.00022

Cl36 moved by 0.01500 -0.00001 0.00002
Cl1 -0.00024 -0.00100 0.00135
Cl2 -0.00081 0.00020 -0.00231
Cl3 0.00040 -0.00070 0.00172
Cl4 -0.00001 -0.00082 0.00120
Cl5 -0.00013 0.00063 -0.00086
Cl6 -0.00007 0.00097 -0.00161
Cl7 0.00005 -0.00037 0.00127
Cl8 -0.00016 0.00074 -0.00138
Cl9 0.00036 0.00043 0.00050
Cl10 0.00009 -0.00024 0.00138
Cl11 0.00009 0.00079 -0.00159
Cl12 0.00024 0.00070 -0.00123
Cl13 -0.00007 -0.00108 0.00108
Cl14 0.00001 0.00062 -0.00118
Cl15 0.00020 -0.00097 0.00136
Cl16 0.00122 -0.00176 0.00320
Cl17 0.00003 0.00067 -0.00134
Cl18 0.00000 0.00054 -0.00106
Cl19 -0.00119 0.00612 -0.00063
Cl20 -0.00001 0.00056 -0.00103
Cl21 -0.00028 -0.00001 0.00113
Cl22 0.01093 -0.00453 0.01143
Cl23 0.01689 0.00169 -0.00089
Cl24 -0.00018 0.00018 -0.00127
Cl25 -0.00017 -0.00074 0.00126
Cl26 -0.00003 0.00077 -0.00107
Cl27 0.00009 -0.00072 0.00125
Cl28 -0.00015 -0.00051 0.00134
Cl29 0.00022 0.00051 -0.00124
Cl30 -0.00016 0.00063 -0.00085
Cl31 -0.00038 0.00019 0.00213
Cl32 0.01422 -0.00105 -0.00237
Cl33 -0.00059 -0.00284 -0.00724
Cl34 -0.00019 -0.00095 0.00118
Cl35 -0.00082 0.00185 -0.00155
Cl36 -0.06835 0.00074 -0.00640
Mn1 -0.00021 0.00016 0.00015
Mn2 0.00021 -0.00002 0.00038
Mn3 0.00025 0.00001 0.00006
Mn4 -0.00009 -0.00015 -0.00043
Ni1 0.00026 0.00011 -0.00043
Ni2 -0.00026 0.00036 0.00020
Ni3 0.01137 0.00165 0.01059
Ni4 0.01177 0.00336 -0.00601
Cu1 0.00003 0.00019 -0.00022
Cu2 -0.00027 -0.00030 -0.00050
Cu3 0.00055 0.00004 0.00037
Cu4 0.00001 0.00134 -0.00017
Zn1 0.00026 -0.00013 0.00000
Zn2 0.00011 0.00009 -0.00007
Zn3 -0.00001 0.00010 -0.00041
Zn4 0.00576 -0.00778 0.00218
Zn5 -0.00029 -0.00010 -0.00074
Zn6 -0.00049 -0.00019 -0.00065

Cl36 moved by -0.01500 0.00001 -0.00002
Cl1 -0.00022 -0.00103 0.00131
Cl2 0.00086 0.00199 -0.00070
Cl3 0.00042 -0.00072 0.00171
Cl4 -0.00003 -0.00082 0.00126
Cl5 -0.00021 0.00055 -0.00073
Cl6 0.00012 0.00110 -0.00158
Cl7 0.00010 -0.00030 0.00132
Cl8 -0.00007 0.00087 -0.00137
Cl9 -0.00038 -0.00191 0.00195
Cl10 0.00001 -0.00021 0.00130
Cl11 0.00001 0.00079 -0.00154
Cl12 0.00003 0.00085 -0.00137
Cl13 -0.00027 -0.00100 0.00174
Cl14 -0.00003 0.00057 -0.00115
Cl15 0.00024 -0.00107 0.00137
Cl16 -0.00113 0.00007 -0.00059
Cl17 0.00012 0.00059 -0.00144
Cl18 0.00002 0.00053 -0.00110
Cl19 0.00145 -0.00726 0.00278
Cl20 0.00009 0.00053 -0.00109
Cl21 0.00027 -0.00091 0.00137
Cl22 -0.01073 0.00379 -0.00936
Cl23 -0.01742 0.00036 -0.00171
Cl24 -0.00032 0.00044 -0.00149
Cl25 -0.00010 -0.00073 0.00128
Cl26 0.00009 0.00058 -0.00099
Cl27 0.00007 -0.00086 0.00121
Cl28 -0.00011 -0.00080 0.00097
Cl29 0.00019 0.00059 -0.00115
Cl30 -0.00010 0.00049 -0.00072
Cl31 0.00095 -0.00119 0.00110
Cl32 -0.01434 0.00233 -0.00090
Cl33 0.00037 0.00176 0.00913
Cl34 0.00000 -0.00056 0.00134
Cl35 0.00076 -0.00119 -0.00125
Cl36 0.06707 -0.00031 0.00515
Mn1 -0.00013 -0.00024 0.00043
Mn2 0.00003 0.00005 0.00052
Mn3 -0.00017 -0.00009 0.00008
Mn4 0.00013 0.00025 -0.00004
Ni1 0.00039 0.00015 -0.00041
Ni2 0.00012 -0.00028 0.00003
Ni3 -0.01256 -0.00205 -0.01116
Ni4 -0.01019 -0.00294 0.00576
Cu1 0.00003 0.00005 -0.00039
Cu2 -0.00013 -0.00047 -0.00052
Cu3 0.00037 0.00053 0.00040
Cu4 0.00043 -0.00043 0.00012
Zn1 0.00018 0.00003 0.00011
Zn2 0.00005 0.00016 -0.00013
Zn3 -0.00005 0.00012 -0.00047
Zn4 -0.00600 0.00808 -0.00158
Zn5 0.00027 -0.00045 0.00169
Zn6 -0.00055 -0.00037 -0.00053

Cl36 moved by 0.00288 0.01472 0.00009
Cl1 -0.00020 -0.00100 0.00149
Cl2 0.00146 0.01292 0.00603
Cl3 0.00044 -0.00066 0.00173
Cl4 -0.00002 -0.00091 0.00151
Cl5 -0.00015 0.00048 -0.00058
Cl6 0.00007 0.00183 -0.00136
Cl7 0.00007 -0.00002 0.00135
Cl8 -0.00013 0.00110 -0.00136
Cl9 0.00119 0.00175 -0.00051
Cl10 0.00005 0.00001 0.00139
Cl11 0.00009 0.00194 -0.00132
Cl12 0.00010 0.00084 -0.00140
Cl13 -0.00021 -0.00132 0.00151
Cl14 0.00003 0.00045 -0.00098
Cl15 0.00025 -0.00124 0.00169
Cl16 -0.00061 -0.00079 0.00017
Cl17 0.00010 0.00050 -0.00133
Cl18 0.00000 0.00046 -0.00080
Cl19 0.01026 0.01545 -0.00839
Cl20 0.00008 0.00053 -0.00107
Cl21 0.00040 -0.00067 0.00129
Cl22 -0.00420 -0.00499 -0.00595
Cl23 0.00115 0.00253 0.00054
Cl24 -0.00029 0.00058 -0.00160
Cl25 -0.00014 -0.00007 0.00128
Cl26 -0.00015 0.00176 -0.00082
Cl27 0.00022 -0.00036 0.00155
Cl28 -0.00003 0.00073 0.00128
Cl29 0.00014 0.00101 -0.00135
Cl30 -0.00015 0.00116 -0.00061
Cl31 0.00094 -0.00111 0.00298
Cl32 0.00213 0.00138 0.00121
Cl33 -0.00261 -0.00351 0.00179
Cl34 -0.00020 -0.00054 0.00150
Cl35 0.00057 0.01018 0.00568
Cl36 -0.01219 -0.08109 0.00084
Mn1 0.00074 -0.00306 0.00037
Mn2 0.00009 -0.00178 0.00027
Mn3 0.00005 0.00005 0.00064
Mn4 0.00010 0.00058 -0.00022
Ni1 0.00035 0.00020 -0.00070
Ni2 -0.00047 -0.00065 0.00042
Ni3 0.00318 0.01080 0.00605
Ni4 0.00937 0.01519 -0.00440
Cu1 -0.00001 -0.00071 -0.00038
Cu2 -0.00021 -0.00131 -0.00083
Cu3 -0.00027 -0.00065 -0.00173
Cu4 0.00060 -0.00007 -0.00165
Zn1 0.00025 -0.00001 0.00007
Zn2 0.00020 0.00047 -0.00056
Zn3 0.00001 0.00021 -0.00101
Zn4 -0.00975 0.02468 -0.00234
Zn5 -0.00202 -0.00267 -0.00100
Zn6 -0.00065 -0.00058 -0.00041

Cl36 moved by -0.00288 -0.01472 -0.00009
Cl1 -0.00026 -0.00103 0.00117
Cl2 -0.00137 -0.01037 -0.00879
Cl3 0.00038 -0.00077 0.00170
Cl4 -0.00002 -0.00073 0.00096
Cl5 -0.00018 0.00070 -0.00101
Cl6 -0.00002 0.00023 -0.00185
Cl7 0.00009 -0.00065 0.00124
Cl8 -0.00010 0.00051 -0.00139
Cl9 -0.00128 -0.00331 0.00305
Cl10 0.00005 -0.00046 0.00129
Cl11 0.00000 -0.00036 -0.00181
Cl12 0.00016 0.00072 -0.00120
Cl13 -0.00014 -0.00076 0.00131
Cl14 -0.00006 0.00074 -0.00135
Cl15 0.00019 -0.00081 0.00104
Cl16 0.00066 -0.00085 0.00237
Cl17 0.00005 0.00076 -0.00145
Cl18 0.00002 0.00061 -0.00136
Cl19 -0.00959 -0.01610 0.01018
Cl20 -0.00001 0.00057 -0.00105
Cl21 -0.00039 -0.00030 0.00122
Cl22 0.00448 0.00406 0.00825
Cl23 -0.00153 -0.00076 -0.00327
Cl24 -0.00020 0.00003 -0.00116
Cl25 -0.00012 -0.00139 0.00127
Cl26 0.00021 -0.00043 -0.00125
Cl27 -0.00007 -0.00122 0.00090
Cl28 -0.00023 -0.00205 0.00102
Cl29 0.00027 0.00009 -0.00104
Cl30 -0.00011 -0.00004 -0.00095
Cl31 -0.00040 0.00014 0.00026
Cl32 -0.00243 0.00015 -0.00432
Cl33 0.00242 0.00247 0.00020
Cl34 0.00002 -0.00097 0.00103
Cl35 -0.00065 -0.00983 -0.00871
Cl36 0.01301 0.08046 -0.00268
Mn1 -0.00106 0.00298 0.00024
Mn2 0.00013 0.00183 0.00063
Mn3 0.00002 -0.00014 -0.00051
Mn4 -0.00006 -0.00047 -0.00024
Ni1 0.00029 0.00006 -0.00015
Ni2 0.00035 0.00071 -0.00019
Ni3 -0.00444 -0.01119 -0.00659
Ni4 -0.00919 -0.01527 0.00493
Cu1 0.00007 0.00095 -0.00022
Cu2 -0.00018 0.00054 -0.00018
Cu3 0.00122 0.00120 0.00253
Cu4 -0.00016 0.00096 0.00158
Zn1 0.00019 -0.00008 0.00004
Zn2 -0.00005 -0.00022 0.00035
Zn3 -0.00007 0.00001 0.00013
Zn4 0.00846 -0.02310 0.00269
Zn5 0.00196 0.00218 0.00193
Zn6 -0.00039 0.00002 -0.00078

Cl36 moved by 0.00151 0.00344 0.01452
Cl1 -0.00020 -0.00087 0.00182
Cl2 0.00089 0.01161 0.00250
Cl3 0.00042 -0.00064 0.00213
Cl4 -0.00005 -0.00059 0.00184
Cl5 -0.00021 0.00064 -0.00011
Cl6 0.00007 0.00159 -0.00158
Cl7 0.00010 -0.00015 0.00162
Cl8 -0.00017 0.00072 -0.00119
Cl9 -0.00040 -0.00171 0.00167
Cl10 0.00010 -0.00011 0.00170
Cl11 0.00003 0.00121 -0.00136
Cl12 0.00029 0.00066 -0.00083
Cl13 -0.00049 -0.00092 0.00316
Cl14 -0.00008 0.00077 -0.00044
Cl15 0.00023 -0.00085 0.00196
Cl16 0.00180 -0.00242 0.00381
Cl17 0.00010 0.00064 -0.00085
Cl18 0.00000 0.00070 -0.00054
Cl19 -0.00072 -0.00410 -0.00083
Cl20 0.00007 0.00053 -0.00067
Cl21 -0.00019 -0.00032 0.00029
Cl22 0.00838 -0.00746 0.00536
Cl23 0.00061 0.00402 -0.00283
Cl24 -0.00018 0.00025 -0.00112
Cl25 -0.00022 -0.00054 0.00094
Cl26 -0.00005 0.00114 -0.00088
Cl27 0.00017 -0.00043 0.00154
Cl28 0.00010 -0.00010 0.00049
Cl29 0.00019 0.00069 -0.00115
Cl30 -0.00016 0.00085 -0.00080
Cl31 0.00126 0.00081 0.00205
Cl32 0.00168 0.00215 -0.00243
Cl33 -0.00885 0.00112 0.01706
Cl34 -0.00002 -0.00025 0.00155
Cl35 -0.00033 0.00837 0.00157
Cl36 -0.01154 -0.01415 -0.08906
Mn1 0.00069 -0.00222 0.00133
Mn2 -0.00011 -0.00027 0.00073
Mn3 0.00012 0.00053 -0.00091
Mn4 0.00023 -0.00007 -0.00151
Ni1 0.00040 -0.00008 -0.00134
Ni2 0.00011 0.00049 0.00017
Ni3 0.01213 0.01062 0.03548
Ni4 -0.00874 0.00039 0.01703
Cu1 -0.00005 -0.00013 -0.00063
Cu2 -0.00017 -0.00101 -0.00078
Cu3 0.00016 -0.00064 -0.00044
Cu4 0.00098 -0.00133 0.00029
Zn1 0.00024 -0.00005 -0.00085
Zn2 -0.00009 -0.00030 -0.00159
Zn3 -0.00007 -0.00034 -0.00174
Zn4 0.00298 -0.00587 0.00680
Zn5 -0.00097 -0.00234 0.00273
Zn6 -0.00051 -0.00028 -0.00118

Cl36 moved by -0.00151 -0.00344 -0.01452
Cl1 -0.00026 -0.00116 0.00084
Cl2 -0.00083 -0.00916 -0.00543
Cl3 0.00039 -0.00078 0.00130
Cl4 0.00001 -0.00104 0.00063
Cl5 -0.00012 0.00054 -0.00148
Cl6 -0.00002 0.00047 -0.00162
Cl7 0.00006 -0.00051 0.00097
Cl8 -0.00006 0.00089 -0.00155
Cl9 0.00036 0.00021 0.00079
Cl10 0.00000 -0.00034 0.00099
Cl11 0.00006 0.00037 -0.00177
Cl12 -0.00002 0.00090 -0.00177
Cl13 0.00012 -0.00115 -0.00027
Cl14 0.00005 0.00042 -0.00188
Cl15 0.00021 -0.00120 0.00077
Cl16 -0.00168 0.00071 -0.00120
Cl17 0.00005 0.00062 -0.00193
Cl18 0.00002 0.00036 -0.00161
Cl19 0.00105 0.00292 0.00299
Cl20 0.00000 0.00057 -0.00145
Cl21 0.00018 -0.00060 0.00220
Cl22 -0.00824 0.00674 -0.00312
Cl23 -0.00109 -0.00222 0.00006
Cl24 -0.00031 0.00036 -0.00164
Cl25 -0.00005 -0.00093 0.00160
Cl26 0.00011 0.00019 -0.00119
Cl27 -0.00001 -0.00115 0.00092
Cl28 -0.00036 -0.00121 0.00181
Cl29 0.00021 0.00041 -0.00124
Cl30 -0.00010 0.00027 -0.00076
Cl31 -0.00075 -0.00182 0.00121
Cl32 -0.00187 -0.00061 -0.00062
Cl33 0.00897 -0.00222 -0.01572
Cl34 -0.00016 -0.00125 0.00098
Cl35 0.00028 -0.00790 -0.00443
Cl36 0.01281 0.01688 0.08914
Mn1 -0.00101 0.00213 -0.00073
Mn2 0.00034 0.00032 0.00018
Mn3 -0.00005 -0.00061 0.00104
Mn4 -0.00018 0.00017 0.00103
Ni1 0.00025 0.00033 0.00049
Ni2 -0.00024 -0.00041 0.00006
Ni3 -0.01466 -0.01206 -0.03840
Ni4 0.00868 -0.00055 -0.01625
Cu1 0.00010 0.00036 0.00002
Cu2 -0.00023 0.00024 -0.00024
Cu3 0.00077 0.00120 0.00121
Cu4 -0.00054 0.00223 -0.00039
Zn1 0.00020 -0.00005 0.00096
Zn2 0.00023 0.00054 0.00137
Zn3 0.00001 0.00056 0.00085
Zn4 -0.00309 0.00547 -0.00600
Zn5 0.00093 0.00184 -0.00176
Zn6 -0.00053 -0.00029 -0.00001

Mn1 moved by 0.01500 -0.00001 0.00002
Cl1 -0.00033 -0.00090 0.00153
Cl2 0.00702 -0.01202 0.00390
Cl3 0.00045 -0.00062 0.00154
Cl4 0.00014 -0.00078 0.00134
Cl5 -0.00018 0.00065 -0.00080
Cl6 0.01634 0.01167 -0.02041
Cl7 -0.00003 -0.00032 0.00133
Cl8 -0.00034 0.00155 -0.00051
Cl9 -0.00029 -0.00184 0.00105
Cl10 0.00011 -0.00017 0.00129
Cl11 0.00611 0.00289 0.01063
Cl12 0.00026 0.00002 -0.00145
Cl13 -0.00008 -0.00099 0.00109
Cl14 0.00004 0.00050 -0.00121
Cl15 -0.00004 -0.00147 0.00171
Cl16 0.00011 -0.00037 0.00189
Cl17 -0.00003 0.00051 -0.00130
Cl18 0.00005 0.00053 -0.00091
Cl19 -0.00009 0.00074 0.00255
Cl20 -0.00001 0.00060 -0.00101
Cl21 0.00692 0.00161 0.01481
Cl22 0.00016 -0.00146 0.00065
Cl23 -0.00050 -0.00105 -0.00169
Cl24 -0.00028 0.00038 -0.00142
Cl25 0.00593 -0.01211 0.00587
Cl26 0.00019 0.00073 -0.00053
Cl27 0.00015 -0.00083 0.00121
Cl28 0.01831 0.01054 -0.01932
Cl29 0.00022 0.00069 -0.00158
Cl30 -0.00024 0.00056 -0.00082
Cl31 0.00035 -0.00060 0.00158
Cl32 -0.00008 0.00076 -0.00185
Cl33 -0.00022 -0.00051 0.00102
Cl34 -0.00013 -0.00080 0.00134
Cl35 0.00001 -0.00011 -0.00118
Cl36 0.00002 0.00157 -0.00084
Mn1 -0.09410 0.00099 0.00002
Mn2 0.02259 -0.00264 0.00507
Mn3 0.00105 -0.00021 0.00025
Mn4 -0.00063 0.00055 -0.00049
Ni1 0.00052 -0.00017 -0.00046
Ni2 -0.00501 0.00236 -0.00397
Ni3 -0.00125 0.00040 -0.00031
Ni4 0.00121 -0.00037 0.00082
Cu1 -0.00029 -0.00007 -0.00049
Cu2 0.00008 -0.00059 -0.00049
Cu3 0.00026 0.00054 0.00001
Cu4 0.00058 0.00057 0.00017
Zn1 -0.00004 -0.00021 -0.00003
Zn2 0.00054 0.00036 0.00000
Zn3 -0.00021 0.00024 -0.00096
Zn4 -0.00609 0.00242 -0.00408
Zn5 0.02105 -0.00346 0.00573
Zn6 -0.00031 -0.00026 -0.00031

Mn1 moved by -0.01500 0.00001 -0.00002
Cl1 -0.00013 -0.00112 0.00112
Cl2 -0.00693 0.01392 -0.00685
Cl3 0.00036 -0.00082 0.00191
Cl4 -0.00019 -0.00084 0.00113
Cl5 -0.00015 0.00053 -0.00080
Cl6 -0.01804 -0.01031 0.01836
Cl7 0.00018 -0.00036 0.00126
Cl8 0.00011 0.00001 -0.00225
Cl9 0.00025 0.00040 0.00140
Cl10 -0.00002 -0.00029 0.00138
Cl11 -0.00597 -0.00115 -0.01354
Cl12 0.00000 0.00153 -0.00114
Cl13 -0.00027 -0.00109 0.00174
Cl14 -0.00006 0.00069 -0.00112
Cl15 0.00048 -0.00057 0.00102
Cl16 -0.00009 -0.00130 0.00070
Cl17 0.00018 0.00076 -0.00148
Cl18 -0.00003 0.00053 -0.00127
Cl19 0.00045 -0.00183 -0.00039
Cl20 0.00009 0.00049 -0.00111
Cl21 -0.00696 -0.00270 -0.01264
Cl22 0.00011 0.00067 0.00166
Cl23 0.00003 0.00282 -0.00103
Cl24 -0.00022 0.00025 -0.00135
Cl25 -0.00618 0.01093 -0.00335
Cl26 -0.00013 0.00062 -0.00152
Cl27 0.00001 -0.00077 0.00125
Cl28 -0.01680 -0.01124 0.02041
Cl29 0.00018 0.00041 -0.00081
Cl30 -0.00003 0.00059 -0.00073
Cl31 0.00019 -0.00035 0.00163
Cl32 -0.00008 0.00078 -0.00129
Cl33 0.00006 -0.00055 0.00083
Cl34 -0.00005 -0.00073 0.00117
Cl35 -0.00009 0.00071 -0.00171
Cl36 0.00010 -0.00028 -0.00218
Mn1 0.09372 -0.00092 0.00067
Mn2 -0.02236 0.00294 -0.00402
Mn3 -0.00098 0.00013 -0.00011
Mn4 0.00067 -0.00045 0.00002
Ni1 0.00013 0.00042 -0.00038
Ni2 0.00487 -0.00234 0.00418
Ni3 0.00029 -0.00059 0.00035
Ni4 -0.00146 0.00016 0.00000
Cu1 0.00035 0.00031 -0.00012
Cu2 -0.00047 -0.00018 -0.00053
Cu3 0.00067 0.00003 0.00076
Cu4 -0.00015 0.00034 -0.00024
Zn1 0.00048 0.00012 0.00014
Zn2 -0.00038 -0.00011 -0.00021
Zn3 0.00015 -0.00001 0.00008
Zn4 0.00592 -0.00259 0.00479
Zn5 -0.02109 0.00275 -0.00491
Zn6 -0.00073 -0.00030 -0.00088

Mn1 moved by 0.00288 0.01472 0.00009
Cl1 -0.00043 -0.00040 0.00111
Cl2 -0.00886 0.03027 -0.01220
Cl3 0.00041 -0.00039 0.00107
Cl4 0.00005 -0.00066 0.00186
Cl5 -0.00030 0.00078 -0.00085
Cl6 0.01030 0.01487 -0.01048
Cl7 0.00000 -0.00023 0.00096
Cl8 0.00075 0.00021 -0.00350
Cl9 -0.00048 -0.00310 -0.00007
Cl10 0.00005 -0.00014 0.00078
Cl11 0.00439 0.00777 0.01256
Cl12 -0.00022 -0.00132 -0.00264
Cl13 -0.00026 -0.00307 0.00178
Cl14 0.00015 -0.00011 -0.00102
Cl15 0.00042 -0.00193 0.00232
Cl16 0.00031 -0.00404 0.00003
Cl17 0.00018 -0.00074 -0.00178
Cl18 0.00006 0.00051 -0.00082
Cl19 0.00108 -0.00114 -0.00142
Cl20 0.00000 0.00070 -0.00140
Cl21 0.00373 0.00653 0.01560
Cl22 0.00013 -0.00208 0.00023
Cl23 -0.00019 -0.00221 -0.00306
Cl24 -0.00022 0.00051 -0.00194
Cl25 -0.00930 0.03055 -0.00895
Cl26 -0.00004 0.00113 -0.00099
Cl27 0.00004 -0.00075 0.00121
Cl28 0.00867 0.01238 -0.00711
Cl29 0.00010 0.00109 -0.00195
Cl30 0.00008 0.00058 -0.00011
Cl31 0.00029 -0.00114 0.00162
Cl32 -0.00016 -0.00068 -0.00159
Cl33 -0.00002 -0.00161 0.00048
Cl34 -0.00010 -0.00097 0.00130
Cl35 0.00025 -0.00046 -0.00069
Cl36 0.00025 -0.00223 -0.00287
Mn1 -0.01728 -0.09640 -0.01451
Mn2 0.00167 -0.00838 0.00626
Mn3 0.00001 0.00431 0.00225
Mn4 0.00039 0.00365 0.00042
Ni1 0.00010 -0.00075 -0.00044
Ni2 0.00137 0.00973 0.00931
Ni3 -0.00008 0.00265 0.00077
Ni4 -0.00008 0.00357 0.00275
Cu1 -0.00015 -0.00019 0.00020
Cu2 -0.00030 -0.00123 -0.00069
Cu3 0.00054 0.00004 -0.00038
Cu4 0.00032 0.00174 -0.00049
Zn1 -0.00002 -0.00041 0.00099
Zn2 0.00035 0.00158 -0.00116
Zn3 0.00007 -0.00026 -0.00154
Zn4 0.00115 0.01063 0.01077
Zn5 0.00129 -0.00837 0.00730
Zn6 -0.00043 -0.00038 0.00069

Mn1 moved by -0.00288 -0.01472 -0.00009
Cl1 -0.00003 -0.00163 0.00155
Cl2 0.00998 -0.02983 0.00954
Cl3 0.00040 -0.00105 0.00238
Cl4 -0.00010 -0.00097 0.00061
Cl5 -0.00003 0.00039 -0.00075
Cl6 -0.01062 -0.01275 0.00748
Cl7 0.00015 -0.00045 0.00162
Cl8 -0.00096 0.00137 0.00074
Cl9 0.00043 0.00168 0.00251
Cl10 0.00004 -0.00032 0.00189
Cl11 -0.00408 -0.00613 -0.01530
Cl12 0.00048 0.00287 0.00004
Cl13 -0.00009 0.00099 0.00104
Cl14 -0.00017 0.00130 -0.00131
Cl15 0.00001 -0.00012 0.00041
Cl16 -0.00028 0.00236 0.00255
Cl17 -0.00003 0.00200 -0.00101
Cl18 -0.00003 0.00056 -0.00136
Cl19 -0.00073 0.00003 0.00359
Cl20 0.00009 0.00039 -0.00072
Cl21 -0.00392 -0.00749 -0.01351
Cl22 0.00014 0.00128 0.00207
Cl23 -0.00028 0.00397 0.00035
Cl24 -0.00028 0.00012 -0.00082
Cl25 0.00803 -0.03007 0.01116
Cl26 0.00011 0.00022 -0.00107
Cl27 0.00012 -0.00085 0.00124
Cl28 -0.00867 -0.01380 0.00929
Cl29 0.00029 0.00001 -0.00045
Cl30 -0.00035 0.00058 -0.00144
Cl31 0.00024 0.00019 0.00160
Cl32 0.00000 0.00222 -0.00154
Cl33 -0.00014 0.00055 0.00137
Cl34 -0.00009 -0.00056 0.00120
Cl35 -0.00032 0.00106 -0.00219
Cl36 -0.00013 0.00352 -0.00014
Mn1 0.01701 0.09626 0.01505
Mn2 -0.00141 0.00831 -0.00533
Mn3 0.00007 -0.00438 -0.00210
Mn4 -0.00035 -0.00354 -0.00088
Ni1 0.00055 0.00101 -0.00041
Ni2 -0.00149 -0.00960 -0.00897
Ni3 -0.00088 -0.00285 -0.00074
Ni4 -0.00017 -0.00378 -0.00195
Cu1 0.00021 0.00043 -0.00081
Cu2 -0.00010 0.00045 -0.00033
Cu3 0.00039 0.00053 0.00115
Cu4 0.00011 -0.00084 0.00041
Zn1 0.00046 0.00032 -0.00088
Zn2 -0.00020 -0.00132 0.00096
Zn3 -0.00013 0.00049 0.00067
Zn4 -0.00133 -0.01091 -0.01021
Zn5 -0.00134 0.00796 -0.00640
Zn6 -0.00060 -0.00018 -0.00188

Mn1 moved by 0.00151 0.00344 0.01452
Cl1 -0.00046 -0.00081 -0.00006
Cl2 0.00161 0.00367 0.00331
Cl3 0.00046 -0.00112 0.00018
Cl4 0.00004 -0.00009 0.00019
Cl5 -0.00027 0.00051 -0.00202
Cl6 -0.00719 0.00009 0.01265
Cl7 -0.00007 -0.00067 0.00013
Cl8 0.00002 -0.00141 -0.00107
Cl9 -0.00095 -0.00286 0.00312
Cl10 0.00005 -0.00083 0.00001
Cl11 0.01124 0.00745 0.03448
Cl12 -0.00004 -0.00187 -0.00225
Cl13 -0.00020 -0.00166 0.00179
Cl14 0.00014 0.00071 -0.00175
Cl15 0.00038 -0.00084 0.00143
Cl16 0.00030 -0.00222 0.00188
Cl17 0.00015 0.00001 -0.00191
Cl18 -0.00015 0.00069 -0.00183
Cl19 -0.00032 -0.00324 0.00135
Cl20 0.00001 0.00010 -0.00232
Cl21 0.01128 0.00465 0.03602
Cl22 -0.00008 -0.00319 0.00025
Cl23 -0.00141 -0.00151 0.00089
Cl24 -0.00007 -0.00021 -0.00251
Cl25 0.00057 0.00153 0.00568
Cl26 -0.00016 0.00090 -0.00180
Cl27 0.00012 -0.00084 0.00063
Cl28 -0.00897 -0.00191 0.01631
Cl29 0.00018 0.00052 -0.00262
Cl30 -0.00037 0.00121 -0.00134
Cl31 0.00038 -0.00064 0.00122
Cl32 -0.00003 0.00025 -0.00123
Cl33 -0.00005 -0.00114 0.00069
Cl34 -0.00020 -0.00081 0.00075
Cl35 0.00014 0.00035 -0.00121
Cl36 -0.00003 0.00010 -0.00077
Mn1 -0.00964 -0.03659 -0.07923
Mn2 0.00614 0.00298 -0.01297
Mn3 0.00033 0.00314 -0.00006
Mn4 -0.00018 0.00161 -0.00013
Ni1 0.00036 0.00010 0.00189
Ni2 -0.00411 0.01240 -0.00231
Ni3 -0.00082 0.00130 -0.00022
Ni4 0.00027 0.00279 0.00003
Cu1 -0.00013 0.00073 0.00165
Cu2 -0.00004 -0.00064 0.00110
Cu3 0.00025 -0.00026 0.00099
Cu4 0.00031 0.00003 0.00014
Zn1 0.00005 0.00102 0.00303
Zn2 0.00033 -0.00061 0.00038
Zn3 -0.00055 -0.00084 0.00096
Zn4 -0.00443 0.01350 -0.00268
Zn5 0.00600 0.00343 -0.01346
Zn6 -0.00019 0.00106 0.00257

Mn1 moved by -0.00151 -0.00344 -0.01452
Cl1 0.00000 -0.00121 0.00271
Cl2 -0.00166 -0.00114 -0.00636
Cl3 0.00036 -0.00031 0.00327
Cl4 -0.00008 -0.00152 0.00227
Cl5 -0.00006 0.00067 0.00042
Cl6 0.00716 0.00193 -0.01598
Cl7 0.00023 -0.00001 0.00245
Cl8 -0.00024 0.00297 -0.00166
Cl9 0.00089 0.00142 -0.00064
Cl10 0.00004 0.00037 0.00265
Cl11 -0.00990 -0.00476 -0.03530
Cl12 0.00030 0.00341 -0.00034
Cl13 -0.00015 -0.00043 0.00104
Cl14 -0.00016 0.00048 -0.00058
Cl15 0.00005 -0.00121 0.00131
Cl16 -0.00027 0.00054 0.00071
Cl17 0.00000 0.00125 -0.00087
Cl18 0.00017 0.00038 -0.00034
Cl19 0.00068 0.00215 0.00079
Cl20 0.00008 0.00099 0.00020
Cl21 -0.01259 -0.00664 -0.03583
Cl22 0.00035 0.00241 0.00205
Cl23 0.00095 0.00328 -0.00365
Cl24 -0.00042 0.00084 -0.00026
Cl25 -0.00073 -0.00325 -0.00308
Cl26 0.00022 0.00045 -0.00026
Cl27 0.00004 -0.00077 0.00183
Cl28 0.00887 0.00066 -0.01391
Cl29 0.00022 0.00059 0.00024
Cl30 0.00010 -0.00007 -0.00022
Cl31 0.00015 -0.00031 0.00199
Cl32 -0.00013 0.00129 -0.00192
Cl33 -0.00011 0.00008 0.00116
Cl34 0.00001 -0.00072 0.00175
Cl35 -0.00022 0.00025 -0.00168
Cl36 0.00016 0.00118 -0.00226
Mn1 0.00933 0.03648 0.07983
Mn2 -0.00580 -0.00298 0.01373
Mn3 -0.00025 -0.00320 0.00019
Mn4 0.00022 -0.00150 -0.00034
Ni1 0.00029 0.00015 -0.00273
Ni2 0.00392 -0.01223 0.00249
Ni3 -0.00013 -0.00150 0.00026
Ni4 -0.00052 -0.00301 0.00080
Cu1 0.00019 -0.00049 -0.00226
Cu2 -0.00035 -0.00013 -0.00212
Cu3 0.00068 0.00083 -0.00020
Cu4 0.00011 0.00088 -0.00021
Zn1 0.00038 -0.00111 -0.00291
Zn2 -0.00017 0.00085 -0.00060
Zn3 0.00048 0.00106 -0.00185
Zn4 0.00430 -0.01383 0.00343
Zn5 -0.00616 -0.00392 0.01452
Zn6 -0.00085 -0.00161 -0.00376

Mn2 moved by 0.01500 -0.00001 0.00002
Cl1 -0.00004 -0.00103 0.00140
Cl2 -0.00033 -0.00003 -0.00154
Cl3 0.00029 -0.00060 0.00195
Cl4 -0.00017 -0.00114 0.00146
Cl5 -0.00010 0.00053 -0.00065
Cl6 0.00640 -0.01052 0.00348
Cl7 0.00014 -0.00027 0.00127
Cl8 0.00698 0.00277 0.01261
Cl9 0.00729 -0.01421 0.00690
Cl10 0.00003 -0.00014 0.00114
Cl11 0.01792 0.01075 -0.02082
Cl12 -0.00040 0.00151 -0.00053
Cl13 -0.00009 -0.00056 0.00198
Cl14 -0.00012 0.00048 -0.00107
Cl15 0.00035 -0.00097 0.00104
Cl16 -0.00057 -0.00185 0.00107
Cl17 0.00019 -0.00006 -0.00157
Cl18 0.00005 0.00039 -0.00119
Cl19 0.00019 -0.00152 0.00066
Cl20 0.00004 0.00059 -0.00106
Cl21 -0.00031 0.00024 0.00224
Cl22 0.00005 -0.00040 0.00129
Cl23 -0.00028 0.00171 -0.00071
Cl24 -0.00029 0.00036 -0.00132
Cl25 0.01990 0.01134 -0.01860
Cl26 -0.00004 0.00077 -0.00136
Cl27 0.00001 -0.00076 0.00128
Cl28 0.00625 0.00090 0.01318
Cl29 0.00020 0.00062 -0.00123
Cl30 0.00004 0.00063 -0.00038
Cl31 0.00025 -0.00052 0.00169
Cl32 -0.00019 0.00046 -0.00135
Cl33 -0.00003 -0.00062 0.00087
Cl34 -0.00004 -0.00079 0.00123
Cl35 -0.00003 0.00040 -0.00143
Cl36 0.00015 0.00061 -0.00174
Mn1 0.02231 -0.00302 0.00471
Mn2 -0.09588 0.00109 0.00072
Mn3 -0.00568 0.00237 -0.00412
Mn4 0.00104 -0.00016 0.00002
Ni1 0.00014 0.00029 -0.00083
Ni2 0.01973 -0.00256 0.00460
Ni3 -0.00009 -0.00001 0.00019
Ni4 -0.00085 0.00032 0.00010
Cu1 0.00024 0.00017 -0.00007
Cu2 -0.00048 -0.00056 -0.00065
Cu3 0.00069 0.00002 0.00038
Cu4 0.00002 0.00071 -0.00040
Zn1 0.00040 -0.00032 0.00004
Zn2 -0.00064 0.00060 -0.00035
Zn3 0.00036 0.00037 -0.00025
Zn4 0.00107 -0.00027 0.00050
Zn5 -0.00528 0.00236 -0.00413
Zn6 -0.00077 -0.00044 -0.00067

Mn2 moved by -0.01500 0.00001 -0.00002
Cl1 -0.00042 -0.00100 0.00126
Cl2 0.00040 0.00230 -0.00143
Cl3 0.00053 -0.00083 0.00150
Cl4 0.00013 -0.00048 0.00101
Cl5 -0.00023 0.00065 -0.00095
Cl6 -0.00635 0.01230 -0.00667
Cl7 0.00001 -0.00040 0.00131
Cl8 -0.00713 -0.00102 -0.01497
Cl9 -0.00739 0.01322 -0.00449
Cl10 0.00006 -0.00032 0.00153
Cl11 -0.01958 -0.00977 0.01889
Cl12 0.00065 0.00002 -0.00207
Cl13 -0.00026 -0.00152 0.00085
Cl14 0.00009 0.00071 -0.00126
Cl15 0.00009 -0.00107 0.00169
Cl16 0.00061 0.00016 0.00151
Cl17 -0.00004 0.00133 -0.00121
Cl18 -0.00003 0.00067 -0.00099
Cl19 0.00017 0.00041 0.00150
Cl20 0.00004 0.00050 -0.00106
Cl21 0.00031 -0.00114 0.00028
Cl22 0.00023 -0.00039 0.00102
Cl23 -0.00020 0.00005 -0.00202
Cl24 -0.00020 0.00028 -0.00144
Cl25 -0.01834 -0.01206 0.01995
Cl26 0.00010 0.00058 -0.00070
Cl27 0.00015 -0.00085 0.00118
Cl28 -0.00652 -0.00236 -0.01112
Cl29 0.00020 0.00049 -0.00116
Cl30 -0.00031 0.00053 -0.00118
Cl31 0.00028 -0.00043 0.00152
Cl32 0.00003 0.00107 -0.00179
Cl33 -0.00012 -0.00044 0.00098
Cl34 -0.00015 -0.00074 0.00128
Cl35 -0.00004 0.00020 -0.00145
Cl36 -0.00003 0.00068 -0.00128
Mn1 -0.02263 0.00268 -0.00426
Mn2 0.09607 -0.00129 0.00008
Mn3 0.00575 -0.00250 0.00422
Mn4 -0.00100 0.00028 -0.00049
Ni1 0.00051 -0.00004 -0.00001
Ni2 -0.01986 0.00282 -0.00426
Ni3 -0.00087 -0.00018 -0.00015
Ni4 0.00060 -0.00053 0.00072
Cu1 -0.00017 0.00007 -0.00054
Cu2 0.00008 -0.00021 -0.00037
Cu3 0.00024 0.00055 0.00040
Cu4 0.00040 0.00020 0.00032
Zn1 0.00003 0.00023 0.00008
Zn2 0.00080 -0.00036 0.00014
Zn3 -0.00042 -0.00014 -0.00063
Zn4 -0.00125 0.00005 0.00017
Zn5 0.00524 -0.00282 0.00509
Zn6 -0.00027 -0.00012 -0.00052

Mn2 moved by 0.00288 0.01472 0.00009
Cl1 -0.00012 -0.00088 0.00192
Cl2 -0.00059 -0.00159 -0.00320
Cl3 0.00023 -0.00015 0.00147
Cl4 0.00018 -0.00171 0.00197
Cl5 -0.00008 0.00049 -0.00056
Cl6 -0.00820 0.03000 -0.01211
Cl7 0.00004 -0.00023 0.00075
Cl8 0.00446 0.00725 0.01150
Cl9 -0.01093 0.02895 -0.00901
Cl10 0.00000 0.00005 0.00078
Cl11 0.00935 0.01302 -0.00971
Cl12 0.00093 0.00009 -0.00355
Cl13 -0.00009 -0.00414 0.00021
Cl14 0.00013 -0.00065 -0.00152
Cl15 0.00002 -0.00290 0.00176
Cl16 -0.00023 -0.00337 -0.00025
Cl17 -0.00010 -0.00149 -0.00259
Cl18 0.00012 -0.00005 -0.00086
Cl19 0.00014 -0.00236 0.00015
Cl20 -0.00011 0.00076 -0.00104
Cl21 0.00094 -0.00133 -0.00121
Cl22 0.00022 -0.00152 0.00081
Cl23 -0.00008 -0.00208 -0.00278
Cl24 -0.00025 0.00041 -0.00168
Cl25 0.01130 0.01314 -0.00794
Cl26 -0.00015 0.00103 -0.00161
Cl27 0.00007 -0.00067 0.00110
Cl28 0.00374 0.00632 0.01459
Cl29 0.00018 0.00080 -0.00175
Cl30 -0.00021 0.00109 -0.00074
Cl31 0.00034 -0.00070 0.00177
Cl32 0.00020 0.00012 -0.00098
Cl33 -0.00004 -0.00116 0.00095
Cl34 -0.00015 -0.00073 0.00124
Cl35 0.00020 0.00048 -0.00063
Cl36 0.00004 -0.00116 -0.00142
Mn1 0.00141 -0.00835 0.00622
Mn2 -0.01722 -0.09637 -0.01286
Mn3 0.00129 0.01185 0.01067
Mn4 0.00006 0.00437 0.00199
Ni1 0.00049 -0.00027 -0.00126
Ni2 0.00098 -0.00705 0.00645
Ni3 -0.00025 0.00120 -0.00062
Ni4 0.00026 0.00263 0.00114
Cu1 0.00014 0.00015 0.00057
Cu2 -0.00033 -0.00073 -0.00008
Cu3 0.00028 -0.00054 0.00010
Cu4 0.00018 0.00017 -0.00077
Zn1 -0.00010 -0.00094 0.00005
Zn2 0.00051 0.00343 0.00036
Zn3 0.00016 0.00150 -0.00147
Zn4 -0.00016 0.00417 0.00275
Zn5 0.00144 0.01029 0.01063
Zn6 -0.00065 -0.00064 0.00030

Mn2 moved by -0.00288 -0.01472 -0.00009
Cl1 -0.00034 -0.00115 0.00073
Cl2 0.00067 0.00385 0.00024
Cl3 0.00058 -0.00128 0.00198
Cl4 -0.00023 0.00008 0.00050
Cl5 -0.00025 0.00069 -0.00103
Cl6 0.00925 -0.02985 0.00925
Cl7 0.00011 -0.00044 0.00183
Cl8 -0.00451 -0.00567 -0.01389
Cl9 0.00985 -0.02866 0.01114
Cl10 0.00009 -0.00051 0.00189
Cl11 -0.00948 -0.01133 0.00669
Cl12 -0.00066 0.00146 0.00094
Cl13 -0.00026 0.00205 0.00261
Cl14 -0.00016 0.00184 -0.00081
Cl15 0.00042 0.00086 0.00097
Cl16 0.00025 0.00170 0.00282
Cl17 0.00025 0.00276 -0.00020
Cl18 -0.00010 0.00111 -0.00132
Cl19 0.00022 0.00124 0.00202
Cl20 0.00019 0.00033 -0.00108
Cl21 -0.00096 0.00040 0.00373
Cl22 0.00006 0.00073 0.00150
Cl23 -0.00040 0.00385 0.00006
Cl24 -0.00024 0.00022 -0.00108
Cl25 -0.01116 -0.01465 0.01026
Cl26 0.00021 0.00032 -0.00044
Cl27 0.00009 -0.00093 0.00136
Cl28 -0.00417 -0.00767 -0.01270
Cl29 0.00022 0.00031 -0.00065
Cl30 -0.00006 0.00006 -0.00082
Cl31 0.00019 -0.00025 0.00145
Cl32 -0.00035 0.00141 -0.00215
Cl33 -0.00012 0.00010 0.00090
Cl34 -0.00004 -0.00080 0.00127
Cl35 -0.00028 0.00013 -0.00224
Cl36 0.00008 0.00245 -0.00159
Mn1 -0.00177 0.00837 -0.00566
Mn2 0.01741 0.09653 0.01384
Mn3 -0.00121 -0.01183 -0.01039
Mn4 -0.00002 -0.00427 -0.00245
Ni1 0.00016 0.00053 0.00042
Ni2 -0.00111 0.00704 -0.00619
Ni3 -0.00071 -0.00140 0.00065
Ni4 -0.00052 -0.00284 -0.00033
Cu1 -0.00008 0.00009 -0.00119
Cu2 -0.00006 -0.00003 -0.00094
Cu3 0.00065 0.00111 0.00068
Cu4 0.00024 0.00073 0.00070
Zn1 0.00054 0.00085 0.00007
Zn2 -0.00036 -0.00318 -0.00056
Zn3 -0.00021 -0.00127 0.00060
Zn4 -0.00002 -0.00438 -0.00210
Zn5 -0.00149 -0.01087 -0.00981
Zn6 -0.00039 0.00008 -0.00149

Mn2 moved by 0.00151 0.00344 0.01452
Cl1 -0.00022 -0.00040 0.00027
Cl2 -0.00103 -0.00126 0.00055
Cl3 0.00020 -0.00063 0.00029
Cl4 0.00005 -0.00055 0.00126
Cl5 -0.00031 0.00073 -0.00160
Cl6 0.00103 0.00339 0.00350
Cl7 0.00003 -0.00088 0.00002
Cl8 0.01262 0.00609 0.03328
Cl9 0.00113 0.00052 0.00608
Cl10 -0.00006 -0.00075 -0.00021
Cl11 -0.00904 -0.00032 0.01322
Cl12 -0.00004 -0.00163 -0.00113
Cl13 -0.00002 -0.00231 0.00200
Cl14 0.00012 0.00007 -0.00160
Cl15 0.00014 -0.00158 0.00177
Cl16 -0.00106 -0.00299 0.00313
Cl17 0.00005 -0.00189 -0.00225
Cl18 0.00008 0.00057 -0.00158
Cl19 0.00000 -0.00334 0.00023
Cl20 -0.00006 0.00045 -0.00221
Cl21 0.00022 -0.00303 0.00169
Cl22 0.00009 -0.00102 0.00084
Cl23 -0.00032 0.00024 -0.00066
Cl24 -0.00010 -0.00017 -0.00240
Cl25 -0.00786 -0.00207 0.01454
Cl26 -0.00017 0.00043 -0.00221
Cl27 0.00007 -0.00112 0.00054
Cl28 0.00999 0.00430 0.03485
Cl29 0.00029 0.00016 -0.00220
Cl30 -0.00029 0.00085 -0.00160
Cl31 0.00018 -0.00037 0.00108
Cl32 0.00011 0.00077 -0.00137
Cl33 0.00007 -0.00068 0.00062
Cl34 -0.00006 -0.00090 0.00057
Cl35 -0.00019 0.00080 -0.00231
Cl36 0.00000 0.00005 -0.00118
Mn1 0.00582 0.00280 -0.01296
Mn2 -0.00891 -0.03519 -0.07820
Mn3 -0.00402 0.01417 -0.00170
Mn4 0.00027 0.00319 -0.00031
Ni1 -0.00018 -0.00066 0.00067
Ni2 0.00578 0.00375 -0.01211
Ni3 -0.00025 -0.00052 0.00020
Ni4 -0.00042 0.00127 0.00012
Cu1 0.00039 0.00130 0.00201
Cu2 -0.00024 0.00021 0.00130
Cu3 0.00065 0.00035 0.00217
Cu4 -0.00025 -0.00014 0.00075
Zn1 0.00014 0.00012 0.00289
Zn2 -0.00011 0.00144 -0.00018
Zn3 0.00024 -0.00063 -0.00004
Zn4 0.00032 0.00316 -0.00008
Zn5 -0.00435 0.01306 -0.00265
Zn6 -0.00056 0.00080 0.00230

Mn2 moved by -0.00151 -0.00344 -0.01452
Cl1 -0.00024 -0.00162 0.00239
Cl2 0.00111 0.00353 -0.00355
Cl3 0.00061 -0.00080 0.00316
Cl4 -0.00010 -0.00107 0.00122
Cl5 -0.00002 0.00045 0.00000
Cl6 -0.00110 -0.00106 -0.00677
Cl7 0.00012 0.00020 0.00257
Cl8 -0.01154 -0.00356 -0.03380
Cl9 -0.00104 -0.00222 -0.00354
Cl10 0.00015 0.00029 0.00287
Cl11 0.00901 0.00186 -0.01649
Cl12 0.00031 0.00317 -0.00145
Cl13 -0.00032 0.00023 0.00084
Cl14 -0.00014 0.00112 -0.00072
Cl15 0.00030 -0.00047 0.00097
Cl16 0.00108 0.00131 -0.00053
Cl17 0.00010 0.00314 -0.00054
Cl18 -0.00006 0.00050 -0.00059
Cl19 0.00037 0.00226 0.00193
Cl20 0.00014 0.00064 0.00009
Cl21 -0.00024 0.00212 0.00081
Cl22 0.00019 0.00023 0.00146
Cl23 -0.00016 0.00152 -0.00208
Cl24 -0.00040 0.00080 -0.00036
Cl25 0.00768 0.00065 -0.01188
Cl26 0.00024 0.00092 0.00016
Cl27 0.00009 -0.00048 0.00191
Cl28 -0.01146 -0.00669 -0.03489
Cl29 0.00011 0.00094 -0.00019
Cl30 0.00002 0.00030 0.00004
Cl31 0.00035 -0.00059 0.00213
Cl32 -0.00027 0.00077 -0.00177
Cl33 -0.00023 -0.00038 0.00123
Cl34 -0.00013 -0.00062 0.00194
Cl35 0.00012 -0.00022 -0.00057
Cl36 0.00013 0.00124 -0.00184
Mn1 -0.00627 -0.00285 0.01369
Mn2 0.00912 0.03534 0.07915
Mn3 0.00405 -0.01412 0.00179
Mn4 -0.00023 -0.00308 -0.00017
Ni1 0.00082 0.00091 -0.00152
Ni2 -0.00581 -0.00370 0.01222
Ni3 -0.00072 0.00033 -0.00016
Ni4 0.00017 -0.00149 0.00071
Cu1 -0.00032 -0.00106 -0.00262
Cu2 -0.00016 -0.00097 -0.00232
Cu3 0.00028 0.00022 -0.00140
Cu4 0.00068 0.00105 -0.00081
Zn1 0.00030 -0.00022 -0.00277
Zn2 0.00026 -0.00119 -0.00004
Zn3 -0.00029 0.00085 -0.00085
Zn4 -0.00050 -0.00339 0.00078
Zn5 0.00436 -0.01368 0.00365
Zn6 -0.00048 -0.00136 -0.00348

Mn3 moved by 0.01500 -0.00001 0.00002
Cl1 -0.00017 -0.00107 0.00108
Cl2 0.00017 0.00118 -0.00181
Cl3 0.00025 -0.00104 0.00195
Cl4 -0.00006 0.00000 0.00190
Cl5 -0.00026 0.00055 -0.00066
Cl6 0.00011 0.00152 -0.00104
Cl7 0.00017 -0.00026 0.00167
Cl8 0.00724 -0.01317 0.00437
Cl9 0.00709 0.00123 0.01516
Cl10 0.00014 -0.00015 0.00138
Cl11 -0.00051 -0.00019 -0.00180
Cl12 0.01774 0.01193 -0.01966
Cl13 0.00630 -0.01263 0.00647
Cl14 -0.00031 0.00126 -0.00019
Cl15 -0.00014 -0.00221 0.00129
Cl16 0.01997 0.00981 -0.01923
Cl17 0.00643 0.00223 0.01085
Cl18 0.00002 -0.00043 -0.00150
Cl19 0.00022 -0.00069 0.00099
Cl20 0.00009 0.00044 -0.00112
Cl21 -0.00011 -0.00057 0.00136
Cl22 0.00019 -0.00041 0.00131
Cl23 -0.00039 0.00053 -0.00112
Cl24 -0.00024 0.00028 -0.00125
Cl25 -0.00067 0.00004 0.00205
Cl26 -0.00003 0.00071 -0.00098
Cl27 -0.00001 -0.00070 0.00090
Cl28 -0.00002 -0.00132 0.00098
Cl29 0.00024 0.00054 -0.00122
Cl30 -0.00007 0.00062 -0.00080
Cl31 0.00023 -0.00043 0.00164
Cl32 -0.00012 0.00083 -0.00137
Cl33 -0.00008 -0.00049 0.00092
Cl34 -0.00006 -0.00071 0.00123
Cl35 -0.00009 0.00037 -0.00172
Cl36 0.00027 0.00062 -0.00143
Mn1 0.00085 -0.00028 0.00054
Mn2 -0.00560 0.00247 -0.00370
Mn3 -0.09574 0.00172 0.00004
Mn4 0.02246 -0.00268 0.00431
Ni1 -0.00046 0.00056 -0.00076
Ni2 0.01973 -0.00280 0.00445
Ni3 -0.00031 -0.00039 0.00001
Ni4 -0.00029 0.00006 -0.00003
Cu1 0.00022 -0.00018 -0.00032
Cu2 -0.00048 -0.00051 -0.00064
Cu3 0.00069 0.00035 0.00064
Cu4 -0.00002 0.00034 -0.00010
Zn1 0.00061 0.00010 0.00023
Zn2 -0.00519 0.00275 -0.00470
Zn3 0.00114 -0.00003 -0.00026
Zn4 0.00030 0.00014 0.00051
Zn5 -0.00073 0.00021 0.00021
Zn6 -0.00072 -0.00003 -0.00103

Mn3 moved by -0.01500 0.00001 -0.00002
Cl1 -0.00029 -0.00095 0.00158
Cl2 -0.00009 0.00108 -0.00117
Cl3 0.00057 -0.00039 0.00150
Cl4 0.00001 -0.00163 0.00058
Cl5 -0.00007 0.00063 -0.00093
Cl6 -0.00006 0.00054 -0.00217
Cl7 -0.00002 -0.00042 0.00091
Cl8 -0.00742 0.01431 -0.00707
Cl9 -0.00721 -0.00284 -0.01310
Cl10 -0.00005 -0.00031 0.00129
Cl11 0.00064 0.00181 -0.00136
Cl12 -0.01925 -0.01110 0.01823
Cl13 -0.00664 0.01083 -0.00365
Cl14 0.00029 -0.00008 -0.00214
Cl15 0.00059 0.00015 0.00143
Cl16 -0.01814 -0.01086 0.02057
Cl17 -0.00627 -0.00083 -0.01338
Cl18 0.00000 0.00150 -0.00068
Cl19 0.00014 -0.00041 0.00117
Cl20 -0.00001 0.00065 -0.00100
Cl21 0.00010 -0.00035 0.00115
Cl22 0.00009 -0.00038 0.00100
Cl23 -0.00009 0.00123 -0.00161
Cl24 -0.00026 0.00035 -0.00152
Cl25 0.00041 -0.00148 0.00050
Cl26 0.00009 0.00064 -0.00107
Cl27 0.00017 -0.00090 0.00155
Cl28 -0.00024 0.00001 0.00133
Cl29 0.00015 0.00057 -0.00117
Cl30 -0.00019 0.00053 -0.00076
Cl31 0.00030 -0.00053 0.00157
Cl32 -0.00004 0.00070 -0.00176
Cl33 -0.00008 -0.00057 0.00093
Cl34 -0.00012 -0.00082 0.00128
Cl35 0.00001 0.00023 -0.00116
Cl36 -0.00015 0.00067 -0.00158
Mn1 -0.00118 0.00019 0.00005
Mn2 0.00583 -0.00239 0.00463
Mn3 0.09577 -0.00158 0.00025
Mn4 -0.02243 0.00306 -0.00463
Ni1 0.00111 -0.00031 -0.00009
Ni2 -0.01987 0.00267 -0.00432
Ni3 -0.00065 0.00020 0.00002
Ni4 0.00004 -0.00027 0.00084
Cu1 -0.00016 0.00042 -0.00029
Cu2 0.00009 -0.00026 -0.00038
Cu3 0.00025 0.00021 0.00014
Cu4 0.00045 0.00056 0.00002
Zn1 -0.00017 -0.00020 -0.00012
Zn2 0.00534 -0.00255 0.00446
Zn3 -0.00120 0.00026 -0.00061
Zn4 -0.00047 -0.00036 0.00017
Zn5 0.00069 -0.00072 0.00073
Zn6 -0.00032 -0.00053 -0.00016

Mn3 moved by 0.00288 0.01472 0.00009
Cl1 -0.00023 -0.00288 0.00144
Cl2 -0.00016 -0.00075 -0.00110
Cl3 0.00065 -0.00171 0.00251
Cl4 0.00014 -0.00378 -0.00023
Cl5 -0.00008 -0.00065 -0.00114
Cl6 0.00010 -0.00206 -0.00281
Cl7 -0.00002 0.00020 0.00125
Cl8 -0.01003 0.02894 -0.01144
Cl9 0.00447 0.00586 0.01398
Cl10 0.00018 -0.00008 0.00204
Cl11 -0.00018 -0.00175 -0.00312
Cl12 0.01086 0.01463 -0.01018
Cl13 -0.00970 0.03047 -0.00945
Cl14 0.00096 -0.00026 -0.00369
Cl15 -0.00039 -0.00374 -0.00038
Cl16 0.00966 0.01127 -0.00696
Cl17 0.00407 0.00761 0.01229
Cl18 -0.00003 -0.00126 -0.00201
Cl19 0.00029 -0.00112 0.00132
Cl20 0.00018 -0.00022 -0.00098
Cl21 0.00013 -0.00172 0.00091
Cl22 0.00018 -0.00045 0.00140
Cl23 -0.00003 -0.00003 -0.00061
Cl24 -0.00020 0.00013 -0.00114
Cl25 0.00067 -0.00143 -0.00098
Cl26 0.00001 0.00072 -0.00121
Cl27 -0.00010 -0.00045 0.00064
Cl28 -0.00031 -0.00275 -0.00006
Cl29 0.00011 0.00061 -0.00125
Cl30 -0.00013 0.00066 -0.00117
Cl31 0.00028 -0.00033 0.00138
Cl32 -0.00021 0.00112 -0.00175
Cl33 -0.00015 -0.00035 0.00100
Cl34 -0.00013 -0.00068 0.00083
Cl35 -0.00015 0.00053 -0.00208
Cl36 0.00015 0.00073 -0.00095
Mn1 -0.00014 0.00429 0.00253
Mn2 0.00137 0.01180 0.01098
Mn3 -0.01675 -0.09716 -0.01335
Mn4 0.00153 -0.00843 0.00579
Ni1 0.00068 0.00302 0.00034
Ni2 0.00091 -0.00694 0.00642
Ni3 -0.00077 -0.00092 -0.00001
Ni4 0.00002 -0.00047 -0.00048
Cu1 -0.00022 -0.00075 -0.00048
Cu2 -0.00036 -0.00055 -0.00002
Cu3 0.00065 0.00036 0.00125
Cu4 0.00008 0.00027 0.00061
Zn1 0.00052 0.00152 -0.00080
Zn2 0.00162 0.01066 0.01025
Zn3 -0.00010 0.00439 0.00203
Zn4 0.00009 0.00128 -0.00073
Zn5 0.00042 0.00305 0.00092
Zn6 -0.00044 -0.00046 -0.00160

Mn3 moved by -0.00288 -0.01472 -0.00009
Cl1 -0.00023 0.00086 0.00121
Cl2 0.00024 0.00300 -0.00187
Cl3 0.00016 0.00028 0.00093
Cl4 -0.00018 0.00215 0.00269
Cl5 -0.00026 0.00183 -0.00046
Cl6 -0.00005 0.00412 -0.00039
Cl7 0.00017 -0.00088 0.00133
Cl8 0.01085 -0.02909 0.00903
Cl9 -0.00469 -0.00730 -0.01189
Cl10 -0.00009 -0.00039 0.00062
Cl11 0.00032 0.00334 -0.00003
Cl12 -0.01098 -0.01303 0.00780
Cl13 0.00834 -0.03061 0.01193
Cl14 -0.00097 0.00145 0.00134
Cl15 0.00082 0.00169 0.00310
Cl16 -0.00937 -0.01304 0.00941
Cl17 -0.00376 -0.00631 -0.01467
Cl18 0.00006 0.00234 -0.00017
Cl19 0.00007 0.00002 0.00084
Cl20 -0.00010 0.00130 -0.00115
Cl21 -0.00014 0.00080 0.00160
Cl22 0.00010 -0.00034 0.00090
Cl23 -0.00044 0.00179 -0.00211
Cl24 -0.00030 0.00050 -0.00163
Cl25 -0.00094 -0.00003 0.00354
Cl26 0.00005 0.00063 -0.00085
Cl27 0.00026 -0.00115 0.00181
Cl28 0.00005 0.00144 0.00237
Cl29 0.00029 0.00050 -0.00115
Cl30 -0.00013 0.00050 -0.00039
Cl31 0.00025 -0.00062 0.00183
Cl32 0.00005 0.00042 -0.00139
Cl33 -0.00001 -0.00071 0.00085
Cl34 -0.00006 -0.00085 0.00167
Cl35 0.00008 0.00007 -0.00080
Cl36 -0.00003 0.00057 -0.00207
Mn1 -0.00019 -0.00437 -0.00195
Mn2 -0.00114 -0.01188 -0.01021
Mn3 0.01690 0.09691 0.01341
Mn4 -0.00147 0.00844 -0.00623
Ni1 -0.00003 -0.00276 -0.00117
Ni2 -0.00105 0.00709 -0.00622
Ni3 -0.00019 0.00073 0.00005
Ni4 -0.00028 0.00026 0.00129
Cu1 0.00028 0.00100 -0.00014
Cu2 -0.00004 -0.00022 -0.00101
Cu3 0.00029 0.00021 -0.00047
Cu4 0.00034 0.00064 -0.00067
Zn1 -0.00008 -0.00161 0.00092
Zn2 -0.00145 -0.01035 -0.01035
Zn3 0.00004 -0.00416 -0.00289
Zn4 -0.00026 -0.00150 0.00140
Zn5 -0.00046 -0.00356 0.00000
Zn6 -0.00060 -0.00009 0.00041

Mn3 moved by 0.00151 0.00344 0.01452
Cl1 -0.00028 -0.00158 0.00166
Cl2 -0.00004 0.00057 -0.00107
Cl3 0.00057 -0.00069 0.00189
Cl4 -0.00010 -0.00145 0.00191
Cl5 -0.00016 -0.00014 -0.00116
Cl6 0.00016 -0.00022 -0.00102
Cl7 -0.00016 -0.00023 0.00003
Cl8 0.00087 0.00225 0.00347
Cl9 0.01165 0.00386 0.03399
Cl10 0.00003 0.00024 0.00045
Cl11 -0.00098 -0.00132 0.00021
Cl12 -0.00754 -0.00061 0.01186
Cl13 0.00087 0.00119 0.00644
Cl14 0.00027 -0.00198 -0.00082
Cl15 -0.00086 -0.00344 0.00338
Cl16 -0.00896 -0.00190 0.01613
Cl17 0.01136 0.00640 0.03469
Cl18 -0.00019 -0.00230 -0.00195
Cl19 0.00026 -0.00055 0.00060
Cl20 0.00018 0.00041 -0.00154
Cl21 0.00012 -0.00100 0.00086
Cl22 0.00001 -0.00032 0.00046
Cl23 -0.00016 0.00110 -0.00134
Cl24 -0.00037 0.00035 -0.00195
Cl25 -0.00033 -0.00312 0.00145
Cl26 0.00002 0.00028 -0.00174
Cl27 -0.00012 -0.00107 0.00001
Cl28 -0.00015 -0.00310 0.00031
Cl29 0.00019 0.00048 -0.00212
Cl30 -0.00006 0.00008 -0.00164
Cl31 0.00032 -0.00082 0.00074
Cl32 -0.00031 0.00061 -0.00268
Cl33 0.00001 -0.00068 0.00017
Cl34 -0.00007 -0.00126 0.00039
Cl35 -0.00026 -0.00013 -0.00295
Cl36 0.00008 0.00123 -0.00248
Mn1 0.00008 0.00307 0.00020
Mn2 -0.00390 0.01403 -0.00125
Mn3 -0.00923 -0.03541 -0.07894
Mn4 0.00608 0.00296 -0.01347
Ni1 0.00000 0.00156 -0.00063
Ni2 0.00566 0.00375 -0.01203
Ni3 -0.00048 0.00006 0.00221
Ni4 -0.00070 -0.00067 0.00144
Cu1 0.00012 0.00017 0.00156
Cu2 -0.00022 0.00051 0.00148
Cu3 0.00092 0.00146 0.00265
Cu4 0.00022 0.00145 0.00204
Zn1 0.00047 -0.00044 0.00038
Zn2 -0.00427 0.01364 -0.00313
Zn3 0.00040 0.00340 -0.00079
Zn4 0.00018 -0.00078 0.00072
Zn5 -0.00020 0.00106 0.00036
Zn6 -0.00102 -0.00095 0.00056

Mn3 moved by -0.00151 -0.00344 -0.01452
Cl1 -0.00018 -0.00044 0.00100
Cl2 0.00012 0.00169 -0.00191
Cl3 0.00025 -0.00074 0.00157
Cl4 0.00005 -0.00017 0.00057
Cl5 -0.00017 0.00132 -0.00043
Cl6 -0.00012 0.00228 -0.00220
Cl7 0.00031 -0.00044 0.00255
Cl8 -0.00122 -0.00041 -0.00630
Cl9 -0.01302 -0.00626 -0.03377
Cl10 0.00007 -0.00069 0.00222
Cl11 0.00112 0.00294 -0.00340
Cl12 0.00772 0.00212 -0.01457
Cl13 -0.00111 -0.00355 -0.00354
Cl14 -0.00028 0.00316 -0.00149
Cl15 0.00128 0.00138 -0.00062
Cl16 0.00915 0.00028 -0.01345
Cl17 -0.01001 -0.00407 -0.03512
Cl18 0.00021 0.00335 -0.00023
Cl19 0.00010 -0.00056 0.00156
Cl20 -0.00010 0.00068 -0.00058
Cl21 -0.00013 0.00008 0.00165
Cl22 0.00027 -0.00047 0.00185
Cl23 -0.00032 0.00067 -0.00140
Cl24 -0.00013 0.00028 -0.00081
Cl25 0.00006 0.00167 0.00108
Cl26 0.00004 0.00107 -0.00032
Cl27 0.00028 -0.00053 0.00244
Cl28 -0.00011 0.00180 0.00200
Cl29 0.00021 0.00063 -0.00028
Cl30 -0.00021 0.00108 0.00008
Cl31 0.00022 -0.00013 0.00247
Cl32 0.00015 0.00093 -0.00046
Cl33 -0.00017 -0.00039 0.00169
Cl34 -0.00011 -0.00027 0.00212
Cl35 0.00019 0.00073 0.00007
Cl36 0.00003 0.00005 -0.00054
Mn1 -0.00041 -0.00316 0.00041
Mn2 0.00418 -0.01413 0.00221
Mn3 0.00936 0.03524 0.07902
Mn4 -0.00593 -0.00288 0.01286
Ni1 0.00064 -0.00130 -0.00022
Ni2 -0.00591 -0.00367 0.01238
Ni3 -0.00048 -0.00025 -0.00218
Ni4 0.00045 0.00046 -0.00062
Cu1 -0.00006 0.00006 -0.00217
Cu2 -0.00017 -0.00127 -0.00250
Cu3 0.00002 -0.00089 -0.00187
Cu4 0.00021 -0.00055 -0.00211
Zn1 -0.00003 0.00034 -0.00027
Zn2 0.00437 -0.01328 0.00286
Zn3 -0.00045 -0.00316 -0.00010
Zn4 -0.00036 0.00057 -0.00003
Zn5 0.00016 -0.00158 0.00058
Zn6 -0.00003 0.00038 -0.00175

Mn4 moved by 0.01500 -0.00001 0.00002
Cl1 -0.00022 -0.00009 0.00204
Cl2 -0.00023 0.00068 -0.00114
Cl3 0.00044 -0.00072 0.00143
Cl4 -0.00029 -0.00275 0.00091
Cl5 -0.00013 -0.00047 -0.00129
Cl6 0.00012 0.00107 -0.00193
Cl7 0.00007 -0.00029 0.00128
Cl8 -0.00039 -0.00033 -0.00156
Cl9 -0.00023 0.00006 0.00210
Cl10 -0.00002 -0.00054 0.00159
Cl11 0.00016 0.00126 -0.00099
Cl12 0.00625 -0.01125 0.00332
Cl13 0.01759 0.01029 -0.01842
Cl14 0.00691 0.00275 0.01249
Cl15 0.00723 -0.01399 0.00679
Cl16 0.00595 0.00098 0.01293
Cl17 0.01673 0.01122 -0.02054
Cl18 -0.00021 0.00183 0.00038
Cl19 0.00022 -0.00055 0.00126
Cl20 -0.00012 0.00053 -0.00095
Cl21 0.00005 -0.00056 0.00121
Cl22 0.00012 -0.00036 0.00115
Cl23 -0.00007 0.00091 -0.00127
Cl24 -0.00017 0.00016 -0.00148
Cl25 0.00000 -0.00149 0.00111
Cl26 0.00009 0.00065 -0.00105
Cl27 0.00024 -0.00075 0.00171
Cl28 -0.00023 -0.00079 0.00124
Cl29 0.00019 0.00051 -0.00106
Cl30 -0.00021 0.00062 -0.00072
Cl31 0.00026 -0.00040 0.00161
Cl32 -0.00009 0.00083 -0.00172
Cl33 -0.00010 -0.00048 0.00098
Cl34 -0.00016 -0.00066 0.00095
Cl35 0.00003 0.00035 -0.00145
Cl36 -0.00005 0.00075 -0.00131
Mn1 -0.00082 0.00046 0.00004
Mn2 0.00114 -0.00015 0.00064
Mn3 0.02249 -0.00305 0.00453
Mn4 -0.09355 0.00184 -0.00039
Ni1 0.00171 -0.00017 -0.00001
Ni2 -0.00500 0.00241 -0.00394
Ni3 -0.00072 -0.00023 -0.00007
Ni4 0.00005 -0.00039 0.00037
Cu1 -0.00019 0.00041 -0.00068
Cu2 0.00005 -0.00063 -0.00053
Cu3 0.00018 0.00010 0.00020
Cu4 0.00041 0.00048 0.00016
Zn1 -0.00060 0.00048 -0.00030
Zn2 0.02113 -0.00304 0.00519
Zn3 -0.00607 0.00260 -0.00488
Zn4 -0.00027 0.00002 -0.00018
Zn5 0.00044 -0.00001 0.00058
Zn6 -0.00010 -0.00013 -0.00038

Mn4 moved by -0.01500 0.00001 -0.00002
Cl1 -0.00024 -0.00194 0.00063
Cl2 0.00030 0.00157 -0.00183
Cl3 0.00038 -0.00071 0.00202
Cl4 0.00024 0.00111 0.00154
Cl5 -0.00020 0.00165 -0.00030
Cl6 -0.00007 0.00098 -0.00128
Cl7 0.00008 -0.00039 0.00131
Cl8 0.00016 0.00192 -0.00117
Cl9 0.00019 -0.00148 0.00036
Cl10 0.00011 0.00008 0.00108
Cl11 -0.00003 0.00034 -0.00218
Cl12 -0.00599 0.01252 -0.00591
Cl13 -0.01621 -0.01168 0.02010
Cl14 -0.00690 -0.00139 -0.01449
Cl15 -0.00680 0.01230 -0.00408
Cl16 -0.00593 -0.00279 -0.01059
Cl17 -0.01837 -0.01057 0.01896
Cl18 0.00023 -0.00078 -0.00256
Cl19 0.00014 -0.00055 0.00091
Cl20 0.00020 0.00056 -0.00117
Cl21 -0.00006 -0.00036 0.00130
Cl22 0.00016 -0.00044 0.00116
Cl23 -0.00040 0.00085 -0.00146
Cl24 -0.00033 0.00048 -0.00128
Cl25 -0.00026 0.00003 0.00142
Cl26 -0.00003 0.00071 -0.00101
Cl27 -0.00008 -0.00085 0.00074
Cl28 -0.00003 -0.00053 0.00107
Cl29 0.00021 0.00059 -0.00134
Cl30 -0.00005 0.00054 -0.00084
Cl31 0.00027 -0.00055 0.00160
Cl32 -0.00008 0.00070 -0.00142
Cl33 -0.00006 -0.00058 0.00087
Cl34 -0.00003 -0.00086 0.00156
Cl35 -0.00010 0.00025 -0.00143
Cl36 0.00017 0.00054 -0.00170
Mn1 0.00049 -0.00054 0.00055
Mn2 -0.00090 0.00017 0.00026
Mn3 -0.02241 0.00271 -0.00454
Mn4 0.09365 -0.00187 -0.00018
Ni1 -0.00106 0.00043 -0.00083
Ni2 0.00487 -0.00230 0.00419
Ni3 -0.00024 0.00004 0.00010
Ni4 -0.00030 0.00018 0.00044
Cu1 0.00025 -0.00017 0.00007
Cu2 -0.00045 -0.00013 -0.00049
Cu3 0.00076 0.00047 0.00058
Cu4 0.00002 0.00042 -0.00023
Zn1 0.00103 -0.00058 0.00042
Zn2 -0.02098 0.00349 -0.00529
Zn3 0.00601 -0.00242 0.00397
Zn4 0.00009 -0.00023 0.00085
Zn5 -0.00048 -0.00050 0.00035
Zn6 -0.00094 -0.00043 -0.00081

Mn4 moved by 0.00288 0.01472 0.00009
Cl1 -0.00006 -0.00401 -0.00009
Cl2 0.00025 0.00023 -0.00052
Cl3 0.00034 -0.00262 0.00187
Cl4 -0.00002 -0.00386 -0.00048
Cl5 -0.00021 -0.00117 -0.00176
Cl6 -0.00007 -0.00100 -0.00123
Cl7 0.00030 -0.00018 0.00207
Cl8 -0.00055 -0.00159 -0.00271
Cl9 0.00082 -0.00127 -0.00091
Cl10 0.00023 -0.00104 0.00196
Cl11 0.00036 -0.00240 -0.00285
Cl12 -0.00835 0.03074 -0.01122
Cl13 0.01040 0.01279 -0.00768
Cl14 0.00381 0.00748 0.01325
Cl15 -0.00995 0.03046 -0.00982
Cl16 0.00400 0.00594 0.01459
Cl17 0.00866 0.01387 -0.00954
Cl18 0.00095 0.00001 -0.00357
Cl19 0.00022 -0.00058 0.00136
Cl20 0.00014 -0.00070 -0.00155
Cl21 0.00015 -0.00118 0.00141
Cl22 0.00000 -0.00024 0.00113
Cl23 -0.00016 0.00104 -0.00075
Cl24 -0.00013 -0.00040 -0.00124
Cl25 -0.00048 -0.00283 -0.00007
Cl26 -0.00004 0.00071 -0.00105
Cl27 -0.00001 -0.00032 0.00127
Cl28 -0.00002 -0.00201 0.00077
Cl29 0.00028 0.00024 -0.00103
Cl30 -0.00014 0.00069 -0.00095
Cl31 0.00025 -0.00024 0.00110
Cl32 -0.00012 0.00095 -0.00204
Cl33 -0.00004 -0.00039 0.00074
Cl34 -0.00027 -0.00038 0.00067
Cl35 -0.00007 0.00038 -0.00197
Cl36 -0.00015 0.00123 -0.00172
Mn1 0.00020 0.00356 0.00094
Mn2 0.00010 0.00435 0.00265
Mn3 0.00153 -0.00843 0.00597
Mn4 -0.01623 -0.09723 -0.01422
Ni1 0.00033 0.00381 0.00186
Ni2 0.00136 0.00964 0.00925
Ni3 -0.00067 -0.00037 0.00073
Ni4 -0.00040 -0.00092 0.00037
Cu1 0.00007 -0.00018 -0.00104
Cu2 -0.00040 -0.00119 -0.00080
Cu3 0.00035 -0.00003 0.00087
Cu4 0.00031 0.00045 0.00085
Zn1 0.00066 0.00333 0.00088
Zn2 0.00129 -0.00820 0.00677
Zn3 0.00124 0.01093 0.01013
Zn4 0.00001 -0.00046 -0.00077
Zn5 0.00026 0.00120 -0.00060
Zn6 -0.00037 0.00143 -0.00131

Mn4 moved by -0.00288 -0.01472 -0.00009
Cl1 -0.00040 0.00198 0.00274
Cl2 -0.00017 0.00203 -0.00245
Cl3 0.00048 0.00118 0.00157
Cl4 -0.00003 0.00224 0.00293
Cl5 -0.00012 0.00236 0.00016
Cl6 0.00012 0.00306 -0.00197
Cl7 -0.00015 -0.00050 0.00051
Cl8 0.00034 0.00316 -0.00002
Cl9 -0.00087 -0.00017 0.00338
Cl10 -0.00014 0.00058 0.00070
Cl11 -0.00023 0.00401 -0.00032
Cl12 0.00963 -0.03115 0.00895
Cl13 -0.01038 -0.01493 0.01030
Cl14 -0.00365 -0.00626 -0.01516
Cl15 0.00933 -0.03066 0.01223
Cl16 -0.00414 -0.00765 -0.01241
Cl17 -0.00878 -0.01251 0.00689
Cl18 -0.00092 0.00106 0.00138
Cl19 0.00014 -0.00052 0.00080
Cl20 -0.00006 0.00179 -0.00057
Cl21 -0.00017 0.00026 0.00111
Cl22 0.00027 -0.00055 0.00118
Cl23 -0.00032 0.00072 -0.00198
Cl24 -0.00037 0.00103 -0.00152
Cl25 0.00022 0.00137 0.00261
Cl26 0.00010 0.00064 -0.00100
Cl27 0.00017 -0.00128 0.00119
Cl28 -0.00023 0.00070 0.00155
Cl29 0.00011 0.00086 -0.00136
Cl30 -0.00013 0.00046 -0.00061
Cl31 0.00028 -0.00071 0.00211
Cl32 -0.00004 0.00058 -0.00111
Cl33 -0.00012 -0.00067 0.00111
Cl34 0.00009 -0.00114 0.00183
Cl35 0.00000 0.00022 -0.00092
Cl36 0.00028 0.00006 -0.00130
Mn1 -0.00053 -0.00364 -0.00036
Mn2 0.00013 -0.00432 -0.00176
Mn3 -0.00148 0.00845 -0.00586
Mn4 0.01619 0.09741 0.01381
Ni1 0.00032 -0.00355 -0.00269
Ni2 -0.00151 -0.00964 -0.00913
Ni3 -0.00029 0.00018 -0.00069
Ni4 0.00014 0.00071 0.00045
Cu1 -0.00001 0.00043 0.00043
Cu2 0.00001 0.00043 -0.00022
Cu3 0.00058 0.00060 -0.00009
Cu4 0.00011 0.00046 -0.00092
Zn1 -0.00023 -0.00343 -0.00076
Zn2 -0.00114 0.00835 -0.00695
Zn3 -0.00129 -0.01063 -0.01089
Zn4 -0.00019 0.00024 0.00144
Zn5 -0.00030 -0.00171 0.00153
Zn6 -0.00066 -0.00198 0.00012

Mn4 moved by 0.00151 0.00344 0.01452
Cl1 -0.00027 -0.00158 0.00214
Cl2 0.00020 0.00130 -0.00144
Cl3 0.00037 -0.00137 0.00217
Cl4 -0.00124 -0.00320 0.00354
Cl5 -0.00033 -0.00237 -0.00170
Cl6 0.00000 0.00041 -0.00124
Cl7 -0.00009 0.00028 0.00037
Cl8 -0.00104 -0.00132 0.00046
Cl9 0.00011 -0.00289 0.00146
Cl10 0.00014 -0.00008 0.00152
Cl11 0.00035 -0.00057 -0.00102
Cl12 0.00068 0.00339 0.00299
Cl13 -0.00726 -0.00196 0.01572
Cl14 0.01235 0.00648 0.03519
Cl15 0.00197 0.00110 0.00619
Cl16 0.00967 0.00442 0.03437
Cl17 -0.00881 -0.00063 0.01346
Cl18 -0.00042 -0.00215 -0.00075
Cl19 0.00003 -0.00044 0.00032
Cl20 0.00011 -0.00017 -0.00140
Cl21 0.00013 -0.00037 0.00069
Cl22 0.00007 -0.00057 0.00004
Cl23 -0.00018 0.00154 -0.00242
Cl24 -0.00011 0.00009 -0.00178
Cl25 -0.00030 -0.00336 0.00031
Cl26 0.00006 0.00051 -0.00170
Cl27 -0.00010 -0.00057 0.00044
Cl28 -0.00005 -0.00126 0.00063
Cl29 0.00005 0.00061 -0.00188
Cl30 -0.00014 0.00027 -0.00151
Cl31 0.00034 -0.00087 0.00064
Cl32 -0.00017 0.00025 -0.00280
Cl33 0.00008 -0.00098 0.00008
Cl34 -0.00030 -0.00101 0.00005
Cl35 -0.00008 -0.00021 -0.00261
Cl36 -0.00018 0.00084 -0.00281
Mn1 -0.00036 0.00151 0.00041
Mn2 0.00042 0.00316 0.00038
Mn3 0.00593 0.00300 -0.01305
Mn4 -0.00904 -0.03593 -0.07826
Ni1 0.00069 0.00307 -0.00078
Ni2 -0.00405 0.01227 -0.00221
Ni3 -0.00058 0.00086 0.00233
Ni4 -0.00018 0.00010 0.00271
Cu1 -0.00039 -0.00049 0.00043
Cu2 -0.00005 -0.00026 0.00129
Cu3 0.00045 0.00094 0.00224
Cu4 0.00055 0.00163 0.00226
Zn1 -0.00012 0.00165 -0.00024
Zn2 0.00613 0.00373 -0.01414
Zn3 -0.00439 0.01386 -0.00354
Zn4 -0.00059 -0.00097 0.00177
Zn5 0.00023 -0.00094 0.00097
Zn6 -0.00026 -0.00075 -0.00029

Mn4 moved by -0.00151 -0.00344 -0.01452
Cl1 -0.00020 -0.00044 0.00053
Cl2 -0.00013 0.00096 -0.00154
Cl3 0.00044 -0.00006 0.00129
Cl4 0.00118 0.00156 -0.00105
Cl5 -0.00001 0.00353 0.00010
Cl6 0.00005 0.00165 -0.00197
Cl7 0.00024 -0.00095 0.00221
Cl8 0.00083 0.00290 -0.00323
Cl9 -0.00016 0.00147 0.00098
Cl10 -0.00005 -0.00039 0.00116
Cl11 -0.00022 0.00218 -0.00215
Cl12 -0.00053 -0.00157 -0.00565
Cl13 0.00700 -0.00008 -0.01277
Cl14 -0.01109 -0.00424 -0.03524
Cl15 -0.00140 -0.00344 -0.00338
Cl16 -0.01083 -0.00716 -0.03412
Cl17 0.00881 0.00184 -0.01635
Cl18 0.00044 0.00320 -0.00140
Cl19 0.00034 -0.00067 0.00184
Cl20 -0.00002 0.00125 -0.00072
Cl21 -0.00015 -0.00055 0.00182
Cl22 0.00021 -0.00023 0.00227
Cl23 -0.00030 0.00021 -0.00030
Cl24 -0.00038 0.00054 -0.00098
Cl25 0.00004 0.00191 0.00223
Cl26 0.00000 0.00084 -0.00036
Cl27 0.00026 -0.00102 0.00201
Cl28 -0.00021 -0.00005 0.00168
Cl29 0.00035 0.00050 -0.00052
Cl30 -0.00013 0.00089 -0.00005
Cl31 0.00020 -0.00008 0.00257
Cl32 0.00001 0.00128 -0.00034
Cl33 -0.00023 -0.00008 0.00177
Cl34 0.00011 -0.00052 0.00245
Cl35 0.00001 0.00081 -0.00027
Cl36 0.00030 0.00045 -0.00021
Mn1 0.00003 -0.00160 0.00019
Mn2 -0.00018 -0.00314 0.00054
Mn3 -0.00597 -0.00305 0.01332
Mn4 0.00904 0.03607 0.07780
Ni1 -0.00003 -0.00280 -0.00007
Ni2 0.00397 -0.01231 0.00250
Ni3 -0.00038 -0.00105 -0.00229
Ni4 -0.00008 -0.00030 -0.00190
Cu1 0.00045 0.00072 -0.00104
Cu2 -0.00035 -0.00051 -0.00231
Cu3 0.00048 -0.00038 -0.00146
Cu4 -0.00012 -0.00073 -0.00233
Zn1 0.00056 -0.00174 0.00034
Zn2 -0.00585 -0.00351 0.01380
Zn3 0.00429 -0.01352 0.00260
Zn4 0.00042 0.00076 -0.00109
Zn5 -0.00028 0.00044 -0.00003
Zn6 -0.00077 0.00019 -0.00091

Ni1 moved by 0.01500 -0.00001 0.00002
Cl1 0.01206 0.00660 -0.01241
Cl2 0.00011 0.00121 -0.00170
Cl3 0.01287 -0.01161 0.00721
Cl4 0.01180 -0.00014 0.01196
Cl5 0.01103 0.00806 -0.01395
Cl6 -0.00011 0.00116 -0.00136
Cl7 0.00020 0.00070 0.00212
Cl8 -0.00034 0.00040 -0.00107
Cl9 -0.00001 -0.00084 0.00117
Cl10 -0.00028 -0.00205 0.00088
Cl11 0.00024 0.00081 -0.00153
Cl12 0.00021 0.00085 -0.00161
Cl13 -0.00014 -0.00221 0.00094
Cl14 -0.00012 -0.00132 -0.00148
Cl15 0.00013 0.00028 0.00285
Cl16 -0.00009 -0.00090 0.00139
Cl17 0.00009 0.00163 -0.00061
Cl18 0.01224 -0.01000 0.00420
Cl19 0.00018 -0.00053 0.00101
Cl20 0.01250 0.00191 0.01132
Cl21 -0.00006 -0.00042 0.00129
Cl22 0.00029 -0.00026 0.00086
Cl23 -0.00021 0.00092 -0.00143
Cl24 -0.00069 0.00172 -0.00004
Cl25 -0.00012 -0.00076 0.00138
Cl26 -0.00007 0.00069 -0.00094
Cl27 -0.00002 -0.00074 0.00098
Cl28 -0.00012 -0.00061 0.00115
Cl29 0.00041 -0.00075 -0.00171
Cl30 -0.00008 0.00050 -0.00082
Cl31 0.00026 -0.00057 0.00150
Cl32 -0.00004 0.00081 -0.00159
Cl33 -0.00020 -0.00054 0.00139
Cl34 0.00007 -0.00102 0.00143
Cl35 -0.00006 0.00023 -0.00138
Cl36 0.00000 0.00069 -0.00144
Mn1 0.00003 -0.00031 0.00037
Mn2 -0.00006 0.00022 -0.00009
Mn3 -0.00074 0.00048 -0.00030
Mn4 0.00141 -0.00021 0.00005
Ni1 -0.10166 0.00678 -0.01137
Ni2 0.00039 0.00020 0.00028
Ni3 -0.00011 -0.00025 0.00005
Ni4 -0.00049 -0.00030 0.00028
Cu1 0.00120 -0.00023 0.00014
Cu2 -0.00085 0.00012 -0.00100
Cu3 0.00071 0.00043 0.00065
Cu4 0.00003 0.00070 -0.00039
Zn1 0.02019 -0.00302 0.00559
Zn2 -0.00581 0.00266 -0.00462
Zn3 0.01998 -0.00284 0.00450
Zn4 0.00011 -0.00011 0.00063
Zn5 -0.00030 -0.00038 0.00043
Zn6 -0.00595 0.00217 -0.00519

Ni1 moved by -0.01500 0.00001 -0.00002
Cl1 -0.01057 -0.00801 0.01398
Cl2 -0.00003 0.00105 -0.00128
Cl3 -0.01221 0.01073 -0.00384
Cl4 -0.01205 -0.00171 -0.01000
Cl5 -0.01338 -0.00749 0.01349
Cl6 0.00016 0.00090 -0.00185
Cl7 -0.00004 -0.00137 0.00046
Cl8 0.00011 0.00117 -0.00167
Cl9 -0.00004 -0.00059 0.00129
Cl10 0.00036 0.00158 0.00179
Cl11 -0.00011 0.00079 -0.00163
Cl12 0.00005 0.00069 -0.00099
Cl13 -0.00021 0.00013 0.00189
Cl14 0.00010 0.00252 -0.00085
Cl15 0.00030 -0.00232 -0.00012
Cl16 0.00012 -0.00078 0.00120
Cl17 0.00005 -0.00036 -0.00217
Cl18 -0.01202 0.01050 -0.00630
Cl19 0.00018 -0.00057 0.00115
Cl20 -0.01226 -0.00060 -0.01293
Cl21 0.00005 -0.00050 0.00122
Cl22 -0.00002 -0.00053 0.00145
Cl23 -0.00027 0.00084 -0.00130
Cl24 0.00020 -0.00109 -0.00273
Cl25 -0.00014 -0.00070 0.00116
Cl26 0.00013 0.00066 -0.00112
Cl27 0.00018 -0.00085 0.00147
Cl28 -0.00015 -0.00070 0.00116
Cl29 -0.00001 0.00186 -0.00068
Cl30 -0.00018 0.00066 -0.00074
Cl31 0.00027 -0.00038 0.00171
Cl32 -0.00012 0.00073 -0.00155
Cl33 0.00004 -0.00053 0.00046
Cl34 -0.00025 -0.00051 0.00107
Cl35 -0.00001 0.00037 -0.00151
Cl36 0.00012 0.00060 -0.00158
Mn1 -0.00036 0.00023 0.00022
Mn2 0.00030 -0.00019 0.00099
Mn3 0.00082 -0.00055 0.00044
Mn4 -0.00137 0.00032 -0.00052
Ni1 0.10236 -0.00651 0.01049
Ni2 -0.00052 -0.00013 -0.00005
Ni3 -0.00085 0.00006 -0.00001
Ni4 0.00024 0.00009 0.00053
Cu1 -0.00114 0.00047 -0.00075
Cu2 0.00046 -0.00089 -0.00003
Cu3 0.00023 0.00014 0.00013
Cu4 0.00040 0.00020 0.00032
Zn1 -0.01975 0.00307 -0.00539
Zn2 0.00596 -0.00238 0.00443
Zn3 -0.02003 0.00291 -0.00546
Zn4 -0.00029 -0.00010 0.00005
Zn5 0.00026 -0.00013 0.00051
Zn6 0.00492 -0.00277 0.00398

Ni1 moved by 0.00288 0.01472 0.00009
Cl1 0.00557 0.01549 -0.00487
Cl2 0.00005 0.00137 -0.00217
Cl3 -0.00710 0.03335 -0.00874
Cl4 0.00280 0.00971 0.01149
Cl5 0.00573 0.01735 -0.00702
Cl6 -0.00021 0.00165 -0.00201
Cl7 0.00006 -0.00263 0.00007
Cl8 0.00014 -0.00007 -0.00062
Cl9 0.00002 -0.00122 0.00129
Cl10 0.00005 -0.00291 -0.00050
Cl11 0.00013 0.00094 -0.00105
Cl12 0.00007 -0.00081 -0.00116
Cl13 -0.00017 -0.00244 0.00058
Cl14 0.00006 -0.00220 -0.00269
Cl15 0.00114 -0.00139 -0.00078
Cl16 0.00007 -0.00188 0.00092
Cl17 0.00026 -0.00204 -0.00258
Cl18 -0.00523 0.03063 -0.01089
Cl19 0.00021 -0.00049 0.00052
Cl20 0.00358 0.01193 0.01079
Cl21 -0.00004 -0.00035 0.00090
Cl22 0.00025 -0.00011 0.00058
Cl23 -0.00023 0.00094 -0.00189
Cl24 0.00070 -0.00011 -0.00319
Cl25 -0.00011 -0.00074 0.00142
Cl26 -0.00001 0.00000 -0.00132
Cl27 0.00031 -0.00212 0.00126
Cl28 -0.00024 -0.00042 0.00104
Cl29 0.00028 -0.00054 -0.00162
Cl30 -0.00020 0.00008 -0.00086
Cl31 0.00031 -0.00076 0.00224
Cl32 -0.00019 0.00083 -0.00159
Cl33 -0.00034 -0.00010 0.00094
Cl34 0.00022 -0.00150 0.00178
Cl35 -0.00001 0.00011 -0.00138
Cl36 0.00003 0.00073 -0.00173
Mn1 -0.00042 -0.00091 0.00052
Mn2 0.00024 -0.00038 -0.00036
Mn3 0.00031 0.00287 0.00074
Mn4 -0.00001 0.00374 0.00193
Ni1 -0.01285 -0.11675 -0.01480
Ni2 0.00022 0.00107 -0.00052
Ni3 -0.00055 -0.00070 -0.00013
Ni4 -0.00039 -0.00037 0.00092
Cu1 0.00012 0.00298 0.00159
Cu2 -0.00003 0.00149 0.00018
Cu3 0.00051 0.00159 0.00018
Cu4 0.00052 0.00046 -0.00068
Zn1 0.00156 -0.00746 0.00621
Zn2 0.00126 0.01019 0.00943
Zn3 0.00102 -0.00768 0.00546
Zn4 -0.00002 -0.00012 0.00152
Zn5 -0.00018 -0.00050 0.00147
Zn6 0.00072 0.01027 0.00918

Ni1 moved by -0.00288 -0.01472 -0.00009
Cl1 -0.00561 -0.01741 0.00731
Cl2 0.00002 0.00089 -0.00081
Cl3 0.00668 -0.03234 0.01180
Cl4 -0.00311 -0.01147 -0.00951
Cl5 -0.00648 -0.01627 0.00565
Cl6 0.00026 0.00041 -0.00119
Cl7 0.00010 0.00196 0.00252
Cl8 -0.00036 0.00164 -0.00213
Cl9 -0.00007 -0.00021 0.00117
Cl10 0.00003 0.00243 0.00316
Cl11 0.00000 0.00066 -0.00211
Cl12 0.00019 0.00236 -0.00143
Cl13 -0.00018 0.00035 0.00225
Cl14 -0.00007 0.00341 0.00037
Cl15 -0.00072 -0.00066 0.00352
Cl16 -0.00003 0.00020 0.00167
Cl17 -0.00011 0.00330 -0.00021
Cl18 0.00643 -0.03185 0.00909
Cl19 0.00015 -0.00062 0.00165
Cl20 -0.00322 -0.01070 -0.01237
Cl21 0.00003 -0.00057 0.00161
Cl22 0.00003 -0.00068 0.00172
Cl23 -0.00025 0.00083 -0.00084
Cl24 -0.00118 0.00074 0.00042
Cl25 -0.00015 -0.00072 0.00111
Cl26 0.00008 0.00135 -0.00073
Cl27 -0.00015 0.00052 0.00120
Cl28 -0.00002 -0.00089 0.00127
Cl29 0.00011 0.00165 -0.00077
Cl30 -0.00006 0.00108 -0.00070
Cl31 0.00022 -0.00019 0.00096
Cl32 0.00003 0.00071 -0.00155
Cl33 0.00018 -0.00096 0.00091
Cl34 -0.00041 -0.00002 0.00072
Cl35 -0.00006 0.00049 -0.00151
Cl36 0.00009 0.00056 -0.00129
Mn1 0.00009 0.00083 0.00007
Mn2 -0.00001 0.00041 0.00126
Mn3 -0.00024 -0.00294 -0.00060
Mn4 0.00004 -0.00364 -0.00241
Ni1 0.01353 0.11684 0.01394
Ni2 -0.00035 -0.00101 0.00075
Ni3 -0.00041 0.00051 0.00017
Ni4 0.00014 0.00017 -0.00011
Cu1 -0.00006 -0.00274 -0.00220
Cu2 -0.00036 -0.00226 -0.00120
Cu3 0.00043 -0.00102 0.00060
Cu4 -0.00009 0.00044 0.00061
Zn1 -0.00110 0.00734 -0.00608
Zn2 -0.00109 -0.01004 -0.00973
Zn3 -0.00110 0.00794 -0.00635
Zn4 -0.00015 -0.00009 -0.00085
Zn5 0.00014 -0.00001 -0.00054
Zn6 -0.00178 -0.01072 -0.01028

Ni1 moved by 0.00151 0.00344 0.01452
Cl1 -0.00435 -0.00018 0.01910
Cl2 0.00008 0.00085 -0.00291
Cl3 0.00396 0.00068 0.01226
Cl4 0.00922 0.00342 0.03662
Cl5 -0.00481 0.00101 0.01709
Cl6 -0.00024 0.00128 -0.00297
Cl7 0.00008 -0.00023 0.00220
Cl8 0.00007 0.00083 -0.00113
Cl9 0.00005 -0.00072 0.00079
Cl10 -0.00120 -0.00190 0.00310
Cl11 0.00011 0.00145 -0.00242
Cl12 0.00008 0.00018 -0.00092
Cl13 -0.00036 -0.00379 0.00056
Cl14 -0.00115 -0.00157 0.00095
Cl15 -0.00015 -0.00357 0.00166
Cl16 0.00001 -0.00136 0.00098
Cl17 0.00000 0.00020 -0.00049
Cl18 0.00348 0.00207 0.00917
Cl19 0.00022 -0.00095 -0.00006
Cl20 0.01223 0.00754 0.03978
Cl21 0.00000 -0.00076 0.00015
Cl22 0.00024 -0.00050 -0.00004
Cl23 -0.00019 0.00046 -0.00254
Cl24 -0.00097 -0.00237 -0.00117
Cl25 -0.00022 -0.00056 0.00066
Cl26 -0.00009 0.00022 -0.00131
Cl27 0.00015 -0.00122 0.00154
Cl28 -0.00021 -0.00061 0.00013
Cl29 0.00025 -0.00218 -0.00203
Cl30 -0.00012 0.00037 -0.00111
Cl31 0.00004 0.00012 0.00120
Cl32 -0.00011 0.00069 -0.00219
Cl33 -0.00030 -0.00018 0.00037
Cl34 0.00008 -0.00077 0.00160
Cl35 -0.00015 0.00031 -0.00197
Cl36 0.00004 0.00040 -0.00241
Mn1 -0.00025 -0.00028 0.00267
Mn2 -0.00026 -0.00082 0.00155
Mn3 -0.00026 0.00148 -0.00016
Mn4 0.00049 0.00307 -0.00062
Ni1 -0.01895 -0.03837 -0.10555
Ni2 0.00021 -0.00042 0.00030
Ni3 -0.00048 -0.00037 0.00154
Ni4 -0.00040 0.00036 0.00223
Cu1 0.00020 0.00247 -0.00058
Cu2 -0.00055 0.00077 -0.00102
Cu3 0.00075 0.00012 0.00049
Cu4 0.00018 -0.00006 0.00036
Zn1 0.00628 0.00308 -0.01238
Zn2 -0.00404 0.01314 -0.00286
Zn3 0.00596 0.00318 -0.01314
Zn4 0.00018 0.00082 0.00304
Zn5 -0.00010 0.00043 0.00311
Zn6 -0.00470 0.01270 -0.00323

Ni1 moved by -0.00151 -0.00344 -0.01452
Cl1 0.00409 -0.00180 -0.01651
Cl2 0.00000 0.00141 -0.00007
Cl3 -0.00307 -0.00234 -0.00876
Cl4 -0.01084 -0.00632 -0.03709
Cl5 0.00427 0.00011 -0.01862
Cl6 0.00029 0.00078 -0.00023
Cl7 0.00008 -0.00045 0.00039
Cl8 -0.00029 0.00074 -0.00162
Cl9 -0.00009 -0.00071 0.00167
Cl10 0.00128 0.00143 -0.00042
Cl11 0.00002 0.00014 -0.00075
Cl12 0.00018 0.00137 -0.00167
Cl13 0.00001 0.00170 0.00227
Cl14 0.00114 0.00277 -0.00329
Cl15 0.00057 0.00153 0.00107
Cl16 0.00002 -0.00031 0.00161
Cl17 0.00015 0.00107 -0.00230
Cl18 -0.00353 -0.00080 -0.01139
Cl19 0.00014 -0.00016 0.00222
Cl20 -0.01052 -0.00506 -0.03877
Cl21 -0.00001 -0.00016 0.00236
Cl22 0.00004 -0.00029 0.00234
Cl23 -0.00028 0.00131 -0.00019
Cl24 0.00048 0.00299 -0.00160
Cl25 -0.00003 -0.00090 0.00188
Cl26 0.00015 0.00113 -0.00075
Cl27 0.00001 -0.00038 0.00092
Cl28 -0.00005 -0.00070 0.00218
Cl29 0.00015 0.00328 -0.00037
Cl30 -0.00014 0.00079 -0.00045
Cl31 0.00049 -0.00106 0.00201
Cl32 -0.00005 0.00085 -0.00095
Cl33 0.00015 -0.00089 0.00149
Cl34 -0.00027 -0.00076 0.00090
Cl35 0.00007 0.00029 -0.00091
Cl36 0.00008 0.00089 -0.00061
Mn1 -0.00008 0.00020 -0.00208
Mn2 0.00050 0.00085 -0.00064
Mn3 0.00034 -0.00155 0.00030
Mn4 -0.00045 -0.00297 0.00016
Ni1 0.01953 0.03852 0.10452
Ni2 -0.00034 0.00049 -0.00007
Ni3 -0.00048 0.00018 -0.00150
Ni4 0.00014 -0.00057 -0.00142
Cu1 -0.00014 -0.00222 -0.00004
Cu2 0.00016 -0.00154 -0.00001
Cu3 0.00019 0.00045 0.00029
Cu4 0.00025 0.00096 -0.00043
Zn1 -0.00579 -0.00319 0.01245
Zn2 0.00419 -0.01298 0.00265
Zn3 -0.00608 -0.00294 0.01231
Zn4 -0.00035 -0.00104 -0.00236
Zn5 0.00006 -0.00094 -0.00218
Zn6 0.00366 -0.01318 0.00204

Ni2 moved by 0.01500 -0.00001 0.00002
Cl1 -0.00039 -0.00139 0.00165
Cl2 0.00009 0.00163 -0.00092
Cl3 0.00057 -0.00069 0.00182
Cl4 0.00010 -0.00077 0.00090
Cl5 -0.00014 0.00045 -0.00088
Cl6 -0.00028 -0.00012 -0.00192
Cl7 0.00001 -0.00024 0.00090
Cl8 0.01642 0.00948 -0.01674
Cl9 0.01876 0.00872 -0.01564
Cl10 0.00004 -0.00015 0.00167
Cl11 0.01129 -0.00878 0.00366
Cl12 0.01094 0.00091 0.00874
Cl13 -0.00049 -0.00219 0.00110
Cl14 0.00008 -0.00009 -0.00138
Cl15 0.00028 -0.00052 0.00194
Cl16 0.01109 -0.00992 0.00644
Cl17 -0.00021 0.00152 -0.00057
Cl18 -0.00012 0.00046 -0.00095
Cl19 0.00005 -0.00062 0.00120
Cl20 0.00008 0.00047 -0.00092
Cl21 0.00008 -0.00115 0.00104
Cl22 0.00017 -0.00054 0.00106
Cl23 -0.00012 0.00093 -0.00171
Cl24 -0.00023 0.00035 -0.00139
Cl25 0.01058 -0.00079 0.01094
Cl26 0.00008 0.00074 -0.00106
Cl27 0.00014 -0.00074 0.00121
Cl28 -0.00042 0.00021 0.00198
Cl29 0.00013 0.00061 -0.00115
Cl30 -0.00024 0.00070 -0.00117
Cl31 0.00032 -0.00048 0.00161
Cl32 0.00002 0.00085 -0.00152
Cl33 -0.00007 -0.00059 0.00103
Cl34 -0.00015 -0.00074 0.00130
Cl35 0.00006 0.00039 -0.00101
Cl36 -0.00013 0.00026 -0.00122
Mn1 -0.00511 0.00243 -0.00393
Mn2 0.01991 -0.00288 0.00499
Mn3 0.01984 -0.00286 0.00469
Mn4 -0.00491 0.00250 -0.00447
Ni1 0.00078 0.00033 -0.00023
Ni2 -0.10908 0.00224 -0.00007
Ni3 -0.00069 0.00015 -0.00042
Ni4 0.00032 0.00006 0.00061
Cu1 -0.00026 -0.00003 -0.00041
Cu2 0.00006 -0.00028 -0.00022
Cu3 0.00016 0.00013 0.00023
Cu4 0.00039 0.00012 -0.00004
Zn1 0.00003 0.00016 -0.00047
Zn2 0.00113 -0.00011 0.00016
Zn3 -0.00080 0.00062 -0.00069
Zn4 -0.00085 0.00039 0.00011
Zn5 0.00103 -0.00048 0.00076
Zn6 -0.00030 -0.00062 -0.00064

Ni2 moved by -0.01500 0.00001 -0.00002
Cl1 -0.00007 -0.00064 0.00101
Cl2 -0.00001 0.00063 -0.00206
Cl3 0.00025 -0.00074 0.00163
Cl4 -0.00014 -0.00085 0.00157
Cl5 -0.00019 0.00073 -0.00071
Cl6 0.00033 0.00219 -0.00128
Cl7 0.00014 -0.00043 0.00168
Cl8 -0.01878 -0.00865 0.01531
Cl9 -0.01667 -0.00941 0.01678
Cl10 0.00005 -0.00031 0.00099
Cl11 -0.01102 0.00990 -0.00676
Cl12 -0.01051 0.00083 -0.01089
Cl13 0.00014 0.00010 0.00173
Cl14 -0.00010 0.00128 -0.00096
Cl15 0.00016 -0.00153 0.00079
Cl16 -0.01120 0.00873 -0.00392
Cl17 0.00036 -0.00026 -0.00222
Cl18 0.00014 0.00061 -0.00122
Cl19 0.00031 -0.00048 0.00096
Cl20 0.00001 0.00062 -0.00120
Cl21 -0.00010 0.00023 0.00148
Cl22 0.00011 -0.00025 0.00125
Cl23 -0.00036 0.00083 -0.00102
Cl24 -0.00027 0.00029 -0.00137
Cl25 -0.01100 -0.00086 -0.00885
Cl26 -0.00001 0.00061 -0.00100
Cl27 0.00002 -0.00087 0.00124
Cl28 0.00016 -0.00151 0.00034
Cl29 0.00026 0.00049 -0.00124
Cl30 -0.00003 0.00046 -0.00038
Cl31 0.00021 -0.00047 0.00160
Cl32 -0.00018 0.00068 -0.00162
Cl33 -0.00008 -0.00048 0.00083
Cl34 -0.00003 -0.00079 0.00120
Cl35 -0.00014 0.00021 -0.00188
Cl36 0.00025 0.00102 -0.00180
Mn1 0.00478 -0.00248 0.00453
Mn2 -0.01967 0.00277 -0.00417
Mn3 -0.01977 0.00293 -0.00447
Mn4 0.00495 -0.00242 0.00399
Ni1 -0.00013 -0.00007 -0.00061
Ni2 0.10895 -0.00217 0.00031
Ni3 -0.00027 -0.00034 0.00046
Ni4 -0.00057 -0.00026 0.00020
Cu1 0.00033 0.00028 -0.00020
Cu2 -0.00046 -0.00049 -0.00080
Cu3 0.00078 0.00044 0.00054
Cu4 0.00004 0.00078 -0.00002
Zn1 0.00041 -0.00026 0.00059
Zn2 -0.00097 0.00036 -0.00037
Zn3 0.00074 -0.00039 -0.00019
Zn4 0.00068 -0.00060 0.00057
Zn5 -0.00107 -0.00003 0.00018
Zn6 -0.00074 0.00007 -0.00055

Ni2 moved by 0.00288 0.01472 0.00009
Cl1 0.00007 -0.00182 0.00205
Cl2 0.00010 -0.00140 -0.00262
Cl3 0.00051 -0.00058 0.00232
Cl4 -0.00009 -0.00245 0.00135
Cl5 -0.00001 0.00001 -0.00059
Cl6 -0.00022 -0.00160 -0.00324
Cl7 -0.00004 -0.00007 0.00066
Cl8 0.00825 0.01794 -0.00892
Cl9 0.00887 0.01654 -0.00675
Cl10 -0.00011 0.00022 0.00121
Cl11 -0.00505 0.02950 -0.01160
Cl12 0.00318 0.01084 0.00812
Cl13 -0.00043 -0.00368 -0.00022
Cl14 -0.00019 -0.00102 -0.00215
Cl15 0.00028 -0.00357 0.00024
Cl16 -0.00620 0.03021 -0.00909
Cl17 0.00086 -0.00002 -0.00343
Cl18 0.00011 -0.00048 -0.00136
Cl19 0.00027 -0.00155 0.00082
Cl20 0.00011 0.00046 -0.00082
Cl21 -0.00019 -0.00209 0.00029
Cl22 0.00025 -0.00087 0.00135
Cl23 -0.00030 -0.00076 -0.00122
Cl24 -0.00037 0.00045 -0.00136
Cl25 0.00275 0.00921 0.01037
Cl26 0.00002 0.00071 -0.00137
Cl27 0.00008 -0.00074 0.00090
Cl28 0.00064 -0.00133 -0.00090
Cl29 0.00016 0.00065 -0.00144
Cl30 -0.00030 0.00086 -0.00135
Cl31 0.00024 -0.00035 0.00163
Cl32 0.00008 0.00092 -0.00110
Cl33 -0.00006 -0.00062 0.00110
Cl34 -0.00010 -0.00074 0.00109
Cl35 -0.00014 0.00072 -0.00154
Cl36 0.00034 -0.00017 -0.00085
Mn1 0.00117 0.00960 0.00950
Mn2 0.00127 -0.00704 0.00685
Mn3 0.00118 -0.00710 0.00647
Mn4 0.00135 0.00976 0.00902
Ni1 0.00058 0.00117 -0.00110
Ni2 -0.01892 -0.11105 -0.00636
Ni3 -0.00047 -0.00043 -0.00076
Ni4 0.00016 0.00085 -0.00031
Cu1 -0.00013 -0.00002 0.00020
Cu2 -0.00001 -0.00026 0.00027
Cu3 0.00032 0.00017 0.00084
Cu4 -0.00002 -0.00030 -0.00005
Zn1 0.00029 -0.00037 -0.00091
Zn2 0.00011 0.00374 0.00194
Zn3 0.00027 0.00301 0.00010
Zn4 0.00020 0.00277 0.00084
Zn5 0.00001 0.00335 0.00250
Zn6 -0.00072 -0.00115 -0.00065

Ni2 moved by -0.00288 -0.01472 -0.00009
Cl1 -0.00053 -0.00020 0.00061
Cl2 -0.00003 0.00366 -0.00036
Cl3 0.00031 -0.00086 0.00113
Cl4 0.00004 0.00082 0.00111
Cl5 -0.00032 0.00117 -0.00101
Cl6 0.00028 0.00367 0.00004
Cl7 0.00019 -0.00060 0.00193
Cl8 -0.00894 -0.01645 0.00645
Cl9 -0.00843 -0.01789 0.00892
Cl10 0.00020 -0.00068 0.00145
Cl11 0.00630 -0.03018 0.00883
Cl12 -0.00270 -0.00917 -0.01027
Cl13 0.00007 0.00159 0.00304
Cl14 0.00016 0.00222 -0.00019
Cl15 0.00016 0.00152 0.00249
Cl16 0.00511 -0.02960 0.01127
Cl17 -0.00070 0.00129 0.00063
Cl18 -0.00009 0.00155 -0.00082
Cl19 0.00009 0.00045 0.00135
Cl20 -0.00003 0.00063 -0.00130
Cl21 0.00018 0.00116 0.00223
Cl22 0.00003 0.00008 0.00095
Cl23 -0.00018 0.00253 -0.00151
Cl24 -0.00012 0.00018 -0.00141
Cl25 -0.00323 -0.01079 -0.00828
Cl26 0.00004 0.00064 -0.00069
Cl27 0.00008 -0.00086 0.00156
Cl28 -0.00091 0.00001 0.00322
Cl29 0.00024 0.00045 -0.00095
Cl30 0.00003 0.00029 -0.00021
Cl31 0.00029 -0.00060 0.00159
Cl32 -0.00024 0.00062 -0.00204
Cl33 -0.00010 -0.00044 0.00075
Cl34 -0.00009 -0.00079 0.00141
Cl35 0.00007 -0.00012 -0.00134
Cl36 -0.00021 0.00146 -0.00217
Mn1 -0.00149 -0.00977 -0.00898
Mn2 -0.00107 0.00711 -0.00597
Mn3 -0.00107 0.00699 -0.00631
Mn4 -0.00132 -0.00957 -0.00941
Ni1 0.00007 -0.00092 0.00025
Ni2 0.01878 0.11110 0.00660
Ni3 -0.00048 0.00024 0.00080
Ni4 -0.00041 -0.00106 0.00112
Cu1 0.00019 0.00026 -0.00081
Cu2 -0.00039 -0.00051 -0.00129
Cu3 0.00061 0.00040 -0.00006
Cu4 0.00044 0.00120 -0.00002
Zn1 0.00014 0.00028 0.00103
Zn2 0.00004 -0.00349 -0.00214
Zn3 -0.00032 -0.00279 -0.00097
Zn4 -0.00037 -0.00298 -0.00017
Zn5 -0.00006 -0.00386 -0.00158
Zn6 -0.00031 0.00060 -0.00053

Ni2 moved by 0.00151 0.00344 0.01452
Cl1 -0.00007 -0.00088 0.00148
Cl2 0.00015 0.00028 -0.00080
Cl3 0.00048 -0.00024 0.00088
Cl4 -0.00014 -0.00133 0.00154
Cl5 -0.00009 0.00050 -0.00122
Cl6 -0.00091 -0.00085 0.00008
Cl7 -0.00014 -0.00069 -0.00016
Cl8 -0.00661 0.00060 0.01726
Cl9 -0.00634 -0.00086 0.01982
Cl10 -0.00016 -0.00022 0.00021
Cl11 0.00252 0.00242 0.00863
Cl12 0.00944 0.00464 0.03403
Cl13 -0.00111 -0.00293 0.00310
Cl14 -0.00003 -0.00165 -0.00181
Cl15 0.00033 -0.00188 0.00206
Cl16 0.00252 0.00056 0.01158
Cl17 -0.00001 -0.00183 -0.00135
Cl18 0.00000 0.00000 -0.00139
Cl19 0.00018 -0.00109 0.00080
Cl20 -0.00008 0.00066 -0.00165
Cl21 -0.00004 -0.00273 0.00065
Cl22 0.00019 -0.00051 0.00079
Cl23 -0.00035 0.00032 -0.00105
Cl24 -0.00024 0.00018 -0.00221
Cl25 0.00782 0.00205 0.03408
Cl26 0.00007 0.00022 -0.00176
Cl27 0.00014 -0.00125 0.00049
Cl28 -0.00021 -0.00308 0.00119
Cl29 0.00023 0.00027 -0.00199
Cl30 -0.00033 0.00037 -0.00187
Cl31 0.00028 -0.00050 0.00095
Cl32 -0.00005 0.00101 -0.00223
Cl33 -0.00008 -0.00049 0.00057
Cl34 -0.00009 -0.00111 0.00061
Cl35 -0.00027 0.00036 -0.00249
Cl36 0.00020 0.00072 -0.00136
Mn1 -0.00405 0.01212 -0.00209
Mn2 0.00578 0.00367 -0.01166
Mn3 0.00569 0.00362 -0.01214
Mn4 -0.00386 0.01233 -0.00259
Ni1 0.00057 -0.00028 -0.00025
Ni2 -0.01063 -0.03161 -0.09872
Ni3 -0.00089 -0.00063 0.00078
Ni4 0.00005 -0.00039 0.00051
Cu1 -0.00002 0.00098 0.00153
Cu2 0.00022 0.00066 0.00150
Cu3 0.00046 0.00108 0.00215
Cu4 0.00025 0.00045 0.00160
Zn1 -0.00025 -0.00068 0.00113
Zn2 0.00031 0.00286 -0.00047
Zn3 -0.00024 0.00140 -0.00062
Zn4 -0.00030 0.00121 0.00013
Zn5 0.00022 0.00247 0.00007
Zn6 -0.00050 -0.00031 0.00167

Ni2 moved by -0.00151 -0.00344 -0.01452
Cl1 -0.00039 -0.00115 0.00118
Cl2 -0.00008 0.00198 -0.00218
Cl3 0.00034 -0.00119 0.00257
Cl4 0.00009 -0.00030 0.00093
Cl5 -0.00025 0.00068 -0.00037
Cl6 0.00097 0.00292 -0.00329
Cl7 0.00030 0.00002 0.00274
Cl8 0.00614 0.00088 -0.01995
Cl9 0.00655 -0.00048 -0.01741
Cl10 0.00025 -0.00024 0.00246
Cl11 -0.00246 -0.00062 -0.01185
Cl12 -0.00775 -0.00192 -0.03380
Cl13 0.00076 0.00084 -0.00026
Cl14 0.00001 0.00284 -0.00052
Cl15 0.00011 -0.00017 0.00068
Cl16 -0.00241 -0.00243 -0.00894
Cl17 0.00017 0.00308 -0.00144
Cl18 0.00002 0.00106 -0.00079
Cl19 0.00018 -0.00002 0.00137
Cl20 0.00016 0.00043 -0.00047
Cl21 0.00002 0.00181 0.00186
Cl22 0.00009 -0.00028 0.00151
Cl23 -0.00013 0.00144 -0.00168
Cl24 -0.00026 0.00045 -0.00056
Cl25 -0.00952 -0.00469 -0.03438
Cl26 -0.00001 0.00114 -0.00029
Cl27 0.00002 -0.00035 0.00197
Cl28 -0.00006 0.00178 0.00112
Cl29 0.00016 0.00083 -0.00040
Cl30 0.00006 0.00078 0.00031
Cl31 0.00025 -0.00045 0.00227
Cl32 -0.00011 0.00052 -0.00091
Cl33 -0.00008 -0.00058 0.00128
Cl34 -0.00010 -0.00042 0.00189
Cl35 0.00020 0.00024 -0.00039
Cl36 -0.00007 0.00057 -0.00166
Mn1 0.00372 -0.01227 0.00268
Mn2 -0.00559 -0.00363 0.01262
Mn3 -0.00557 -0.00371 0.01222
Mn4 0.00389 -0.01215 0.00212
Ni1 0.00009 0.00053 -0.00060
Ni2 0.01050 0.03168 0.09897
Ni3 -0.00006 0.00044 -0.00074
Ni4 -0.00031 0.00019 0.00031
Cu1 0.00008 -0.00074 -0.00214
Cu2 -0.00062 -0.00143 -0.00252
Cu3 0.00047 -0.00052 -0.00138
Cu4 0.00018 0.00045 -0.00167
Zn1 0.00068 0.00058 -0.00102
Zn2 -0.00016 -0.00260 0.00026
Zn3 0.00019 -0.00116 -0.00027
Zn4 0.00013 -0.00143 0.00055
Zn5 -0.00026 -0.00299 0.00087
Zn6 -0.00054 -0.00024 -0.00286

Ni3 moved by 0.01500 -0.00001 0.00002
Cl1 -0.00018 -0.00100 0.00133
Cl2 0.00004 -0.00006 -0.00193
Cl3 0.00043 -0.00082 0.00179
Cl4 -0.00012 -0.00078 0.00132
Cl5 -0.00026 0.00052 -0.00031
Cl6 -0.00010 0.00098 -0.00146
Cl7 0.00001 -0.00034 0.00130
Cl8 -0.00010 0.00079 -0.00126
Cl9 0.00013 -0.00069 0.00126
Cl10 0.00004 -0.00026 0.00126
Cl11 0.00011 0.00067 -0.00159
Cl12 0.00014 0.00083 -0.00130
Cl13 -0.00012 -0.00094 0.00118
Cl14 0.00000 0.00064 -0.00120
Cl15 0.00023 -0.00103 0.00125
Cl16 -0.00011 -0.00068 0.00150
Cl17 0.00002 0.00068 -0.00138
Cl18 0.00016 0.00066 -0.00145
Cl19 -0.00014 -0.00156 0.00108
Cl20 0.00016 0.00043 -0.00111
Cl21 -0.00007 0.00050 0.00209
Cl22 0.01166 -0.01059 0.00634
Cl23 -0.00058 0.00144 -0.00047
Cl24 -0.00027 0.00016 -0.00138
Cl25 -0.00024 -0.00111 0.00162
Cl26 0.00014 0.00122 -0.00057
Cl27 0.00024 -0.00144 0.00101
Cl28 -0.00008 -0.00055 0.00090
Cl29 0.00012 0.00063 -0.00140
Cl30 0.00007 -0.00131 -0.00089
Cl31 0.01209 0.00282 0.01799
Cl32 0.00722 0.00502 -0.01163
Cl33 0.00891 0.00631 -0.00879
Cl34 0.00005 0.00034 0.00267
Cl35 0.01175 -0.01476 0.00428
Cl36 0.01212 0.00224 0.01105
Mn1 -0.00093 0.00051 -0.00012
Mn2 0.00051 0.00017 0.00062
Mn3 0.00021 -0.00037 0.00014
Mn4 -0.00022 -0.00009 -0.00027
Ni1 0.00070 -0.00001 -0.00043
Ni2 -0.00028 0.00008 -0.00030
Ni3 -0.08985 0.01071 -0.02287
Ni4 0.01800 -0.00210 0.00425
Cu1 -0.00043 0.00039 -0.00066
Cu2 0.00056 -0.00082 0.00008
Cu3 -0.00332 0.00194 -0.00286
Cu4 0.01615 -0.00169 0.00393
Zn1 0.00006 0.00035 -0.00016
Zn2 0.00030 0.00015 0.00020
Zn3 -0.00040 -0.00006 -0.00058
Zn4 -0.00540 0.00237 -0.00429
Zn5 0.00125 -0.00039 0.00049
Zn6 -0.00038 -0.00010 -0.00028

Ni3 moved by -0.01500 0.00001 -0.00002
Cl1 -0.00028 -0.00103 0.00133
Cl2 0.00004 0.00232 -0.00105
Cl3 0.00039 -0.00061 0.00166
Cl4 0.00007 -0.00085 0.00115
Cl5 -0.00008 0.00066 -0.00129
Cl6 0.00014 0.00108 -0.00175
Cl7 0.00015 -0.00033 0.00129
Cl8 -0.00012 0.00080 -0.00149
Cl9 -0.00017 -0.00076 0.00120
Cl10 0.00005 -0.00020 0.00142
Cl11 0.00000 0.00092 -0.00157
Cl12 0.00012 0.00072 -0.00130
Cl13 -0.00023 -0.00114 0.00164
Cl14 -0.00003 0.00055 -0.00113
Cl15 0.00020 -0.00102 0.00149
Cl16 0.00015 -0.00099 0.00108
Cl17 0.00012 0.00058 -0.00140
Cl18 -0.00014 0.00040 -0.00071
Cl19 0.00051 0.00045 0.00106
Cl20 -0.00008 0.00065 -0.00101
Cl21 0.00005 -0.00142 0.00042
Cl22 -0.01162 0.01038 -0.00413
Cl23 0.00010 0.00032 -0.00226
Cl24 -0.00022 0.00046 -0.00139
Cl25 -0.00002 -0.00034 0.00092
Cl26 -0.00007 0.00012 -0.00149
Cl27 -0.00009 -0.00015 0.00145
Cl28 -0.00018 -0.00076 0.00141
Cl29 0.00028 0.00047 -0.00099
Cl30 -0.00033 0.00245 -0.00067
Cl31 -0.01151 -0.00392 -0.01513
Cl32 -0.00917 -0.00400 0.00940
Cl33 -0.00728 -0.00689 0.00973
Cl34 -0.00024 -0.00185 -0.00017
Cl35 -0.01186 0.01498 -0.00707
Cl36 -0.01179 -0.00069 -0.01353
Mn1 0.00060 -0.00060 0.00071
Mn2 -0.00027 -0.00014 0.00028
Mn3 -0.00013 0.00029 0.00000
Mn4 0.00026 0.00020 -0.00020
Ni1 -0.00005 0.00027 -0.00042
Ni2 0.00014 -0.00002 0.00053
Ni3 0.08890 -0.01126 0.02270
Ni4 -0.01825 0.00206 -0.00335
Cu1 0.00049 -0.00015 0.00005
Cu2 -0.00096 0.00005 -0.00110
Cu3 0.00425 -0.00132 0.00367
Cu4 -0.01572 0.00249 -0.00406
Zn1 0.00037 -0.00045 0.00027
Zn2 -0.00015 0.00010 -0.00041
Zn3 0.00035 0.00029 -0.00030
Zn4 0.00522 -0.00262 0.00494
Zn5 -0.00129 -0.00012 0.00045
Zn6 -0.00066 -0.00046 -0.00090

Ni3 moved by 0.00288 0.01472 0.00009
Cl1 -0.00033 -0.00098 0.00132
Cl2 0.00002 -0.00033 -0.00221
Cl3 0.00051 -0.00097 0.00183
Cl4 -0.00008 -0.00074 0.00098
Cl5 -0.00034 0.00092 -0.00074
Cl6 0.00012 -0.00004 -0.00200
Cl7 0.00011 -0.00111 0.00096
Cl8 -0.00007 0.00078 -0.00130
Cl9 0.00003 -0.00064 0.00170
Cl10 -0.00002 -0.00115 0.00118
Cl11 0.00010 0.00029 -0.00154
Cl12 0.00001 0.00096 -0.00143
Cl13 -0.00019 -0.00078 0.00066
Cl14 -0.00001 0.00075 -0.00174
Cl15 0.00021 -0.00100 0.00069
Cl16 -0.00024 -0.00019 0.00081
Cl17 0.00005 0.00076 -0.00189
Cl18 0.00016 0.00084 -0.00174
Cl19 -0.00015 -0.00279 -0.00039
Cl20 -0.00005 0.00021 -0.00040
Cl21 0.00017 -0.00309 0.00011
Cl22 -0.00736 0.03076 -0.00816
Cl23 0.00061 0.00011 -0.00328
Cl24 0.00010 -0.00105 -0.00103
Cl25 0.00010 -0.00142 0.00184
Cl26 0.00043 -0.00159 -0.00210
Cl27 -0.00029 -0.00194 0.00041
Cl28 -0.00015 -0.00247 0.00127
Cl29 0.00038 -0.00100 -0.00101
Cl30 -0.00003 -0.00104 -0.00199
Cl31 0.00648 0.01279 0.01951
Cl32 0.00419 0.01339 -0.00574
Cl33 0.00362 0.01426 -0.00333
Cl34 0.00093 -0.00067 0.00093
Cl35 -0.01134 0.04131 -0.01269
Cl36 0.00437 0.01163 0.01009
Mn1 0.00017 0.00272 0.00095
Mn2 0.00028 0.00133 -0.00026
Mn3 -0.00022 -0.00087 0.00047
Mn4 -0.00016 -0.00023 0.00082
Ni1 0.00024 -0.00048 -0.00054
Ni2 0.00013 -0.00034 -0.00044
Ni3 -0.00722 -0.12778 -0.02395
Ni4 0.00078 -0.00583 0.00503
Cu1 0.00013 0.00286 0.00085
Cu2 -0.00028 0.00161 0.00092
Cu3 0.00147 0.01153 0.01057
Cu4 0.00161 -0.00518 0.00383
Zn1 0.00053 0.00039 -0.00058
Zn2 0.00018 0.00006 0.00120
Zn3 -0.00031 -0.00024 0.00026
Zn4 0.00117 0.01061 0.00982
Zn5 -0.00017 0.00357 0.00252
Zn6 -0.00036 0.00149 -0.00106

Ni3 moved by -0.00288 -0.01472 -0.00009
Cl1 -0.00013 -0.00105 0.00134
Cl2 0.00005 0.00260 -0.00076
Cl3 0.00030 -0.00046 0.00161
Cl4 0.00004 -0.00089 0.00149
Cl5 0.00001 0.00026 -0.00086
Cl6 -0.00007 0.00209 -0.00120
Cl7 0.00005 0.00044 0.00163
Cl8 -0.00016 0.00083 -0.00144
Cl9 -0.00006 -0.00082 0.00075
Cl10 0.00011 0.00070 0.00149
Cl11 0.00000 0.00130 -0.00160
Cl12 0.00025 0.00059 -0.00117
Cl13 -0.00016 -0.00130 0.00216
Cl14 -0.00001 0.00043 -0.00059
Cl15 0.00023 -0.00105 0.00204
Cl16 0.00029 -0.00147 0.00174
Cl17 0.00010 0.00050 -0.00090
Cl18 -0.00014 0.00023 -0.00042
Cl19 0.00051 0.00168 0.00251
Cl20 0.00012 0.00089 -0.00171
Cl21 -0.00018 0.00218 0.00240
Cl22 0.00644 -0.02939 0.01007
Cl23 -0.00109 0.00167 0.00054
Cl24 -0.00059 0.00167 -0.00173
Cl25 -0.00036 -0.00004 0.00070
Cl26 -0.00037 0.00293 0.00003
Cl27 0.00045 0.00035 0.00204
Cl28 -0.00012 0.00115 0.00104
Cl29 0.00003 0.00210 -0.00138
Cl30 -0.00022 0.00217 0.00044
Cl31 -0.00617 -0.01382 -0.01692
Cl32 -0.00472 -0.01200 0.00280
Cl33 -0.00340 -0.01518 0.00498
Cl34 -0.00112 -0.00084 0.00159
Cl35 0.01268 -0.04390 0.01043
Cl36 -0.00397 -0.01015 -0.01262
Mn1 -0.00050 -0.00280 -0.00036
Mn2 -0.00004 -0.00130 0.00116
Mn3 0.00030 0.00079 -0.00032
Mn4 0.00020 0.00034 -0.00128
Ni1 0.00040 0.00073 -0.00030
Ni2 -0.00026 0.00041 0.00067
Ni3 0.00594 0.12854 0.02389
Ni4 -0.00097 0.00560 -0.00422
Cu1 -0.00007 -0.00263 -0.00146
Cu2 -0.00011 -0.00238 -0.00194
Cu3 -0.00051 -0.01113 -0.00989
Cu4 -0.00121 0.00611 -0.00390
Zn1 -0.00009 -0.00049 0.00070
Zn2 -0.00003 0.00019 -0.00141
Zn3 0.00025 0.00047 -0.00113
Zn4 -0.00136 -0.01072 -0.00906
Zn5 0.00013 -0.00407 -0.00158
Zn6 -0.00068 -0.00205 -0.00013

Ni3 moved by 0.00151 0.00344 0.01452
Cl1 -0.00032 -0.00100 0.00049
Cl2 -0.00012 -0.00163 -0.00232
Cl3 0.00032 -0.00065 0.00120
Cl4 -0.00007 -0.00106 0.00029
Cl5 -0.00034 0.00083 -0.00155
Cl6 -0.00001 0.00039 -0.00194
Cl7 0.00004 -0.00079 0.00093
Cl8 -0.00013 0.00098 -0.00193
Cl9 0.00009 -0.00012 0.00049
Cl10 0.00005 -0.00052 0.00088
Cl11 0.00012 0.00079 -0.00195
Cl12 0.00007 0.00076 -0.00223
Cl13 -0.00017 -0.00130 0.00001
Cl14 0.00003 0.00025 -0.00230
Cl15 0.00025 -0.00145 0.00011
Cl16 -0.00021 -0.00048 0.00013
Cl17 0.00007 0.00036 -0.00250
Cl18 0.00015 0.00043 -0.00234
Cl19 -0.00085 -0.00261 0.00269
Cl20 -0.00003 0.00099 -0.00155
Cl21 -0.00007 -0.00087 0.00208
Cl22 0.00322 0.00050 0.01133
Cl23 -0.00036 -0.00137 -0.00090
Cl24 -0.00005 -0.00004 -0.00126
Cl25 0.00001 -0.00062 0.00151
Cl26 0.00036 0.00022 -0.00052
Cl27 -0.00019 -0.00301 0.00036
Cl28 -0.00025 -0.00137 0.00155
Cl29 0.00018 0.00002 -0.00088
Cl30 -0.00127 -0.00013 0.00026
Cl31 0.01668 0.01076 0.05146
Cl32 -0.00293 0.00250 0.01319
Cl33 -0.00345 0.00011 0.01431
Cl34 -0.00047 -0.00226 0.00173
Cl35 0.00219 0.00275 0.00813
Cl36 0.01299 0.00794 0.03819
Mn1 -0.00044 0.00144 0.00003
Mn2 0.00035 -0.00033 0.00061
Mn3 -0.00002 -0.00029 0.00237
Mn4 -0.00012 0.00069 0.00216
Ni1 0.00035 -0.00018 0.00111
Ni2 -0.00047 -0.00074 0.00093
Ni3 -0.02883 -0.04787 -0.11729
Ni4 0.00590 0.00241 -0.00932
Cu1 -0.00025 0.00194 -0.00041
Cu2 0.00002 0.00137 -0.00086
Cu3 -0.00296 0.01357 -0.00064
Cu4 0.00481 0.00219 -0.00877
Zn1 -0.00002 -0.00054 0.00085
Zn2 0.00037 0.00101 0.00260
Zn3 -0.00029 0.00054 0.00179
Zn4 -0.00423 0.01296 -0.00200
Zn5 0.00050 0.00286 0.00008
Zn6 -0.00019 -0.00034 -0.00041

Ni3 moved by -0.00151 -0.00344 -0.01452
Cl1 -0.00014 -0.00103 0.00217
Cl2 0.00019 0.00389 -0.00066
Cl3 0.00050 -0.00078 0.00224
Cl4 0.00003 -0.00058 0.00218
Cl5 0.00001 0.00035 -0.00005
Cl6 0.00006 0.00167 -0.00126
Cl7 0.00011 0.00012 0.00165
Cl8 -0.00010 0.00062 -0.00081
Cl9 -0.00013 -0.00133 0.00196
Cl10 0.00005 0.00006 0.00180
Cl11 -0.00001 0.00080 -0.00120
Cl12 0.00020 0.00079 -0.00037
Cl13 -0.00018 -0.00079 0.00281
Cl14 -0.00005 0.00093 -0.00004
Cl15 0.00019 -0.00060 0.00262
Cl16 0.00026 -0.00118 0.00244
Cl17 0.00008 0.00091 -0.00028
Cl18 -0.00012 0.00064 0.00018
Cl19 0.00121 0.00150 -0.00054
Cl20 0.00010 0.00009 -0.00057
Cl21 0.00006 -0.00006 0.00043
Cl22 -0.00288 -0.00151 -0.00900
Cl23 -0.00012 0.00314 -0.00183
Cl24 -0.00043 0.00065 -0.00151
Cl25 -0.00028 -0.00085 0.00103
Cl26 -0.00028 0.00110 -0.00154
Cl27 0.00035 0.00143 0.00211
Cl28 -0.00002 0.00006 0.00076
Cl29 0.00023 0.00107 -0.00151
Cl30 0.00102 0.00128 -0.00183
Cl31 -0.01792 -0.01354 -0.05242
Cl32 0.00258 -0.00100 -0.01620
Cl33 0.00345 -0.00116 -0.01255
Cl34 0.00027 0.00075 0.00078
Cl35 -0.00232 -0.00186 -0.01097
Cl36 -0.01124 -0.00529 -0.03822
Mn1 0.00011 -0.00152 0.00056
Mn2 -0.00011 0.00036 0.00029
Mn3 0.00010 0.00022 -0.00223
Mn4 0.00016 -0.00058 -0.00262
Ni1 0.00030 0.00044 -0.00195
Ni2 0.00033 0.00080 -0.00070
Ni3 0.02805 0.04808 0.11847
Ni4 -0.00613 -0.00263 0.01010
Cu1 0.00031 -0.00170 -0.00019
Cu2 -0.00041 -0.00214 -0.00016
Cu3 0.00386 -0.01307 0.00137
Cu4 -0.00441 -0.00127 0.00871
Zn1 0.00047 0.00045 -0.00073
Zn2 -0.00022 -0.00076 -0.00280
Zn3 0.00023 -0.00031 -0.00267
Zn4 0.00405 -0.01309 0.00268
Zn5 -0.00055 -0.00336 0.00085
Zn6 -0.00085 -0.00022 -0.00077

Ni4 moved by 0.01500 -0.00001 0.00002
Cl1 -0.00029 -0.00096 0.00146
Cl2 0.00000 0.00247 -0.00001
Cl3 0.00047 -0.00070 0.00174
Cl4 0.00000 -0.00076 0.00121
Cl5 -0.00007 0.00075 -0.00101
Cl6 0.00007 -0.00012 -0.00206
Cl7 0.00009 -0.00038 0.00126
Cl8 -0.00009 0.00065 -0.00141
Cl9 -0.00023 -0.00113 0.00157
Cl10 0.00005 -0.00036 0.00142
Cl11 -0.00004 0.00072 -0.00148
Cl12 0.00014 0.00075 -0.00116
Cl13 -0.00030 -0.00089 0.00168
Cl14 -0.00007 0.00065 -0.00110
Cl15 0.00029 -0.00092 0.00118
Cl16 0.00019 -0.00083 0.00140
Cl17 0.00009 0.00070 -0.00136
Cl18 0.00002 0.00058 -0.00114
Cl19 0.01256 -0.01147 0.00629
Cl20 -0.00013 0.00052 -0.00050
Cl21 -0.00007 -0.00240 0.00090
Cl22 0.01251 0.00626 -0.01220
Cl23 0.01238 0.00251 0.01113
Cl24 -0.00016 0.00017 -0.00144
Cl25 -0.00007 -0.00072 0.00099
Cl26 -0.00009 0.00077 -0.00124
Cl27 0.00000 -0.00084 0.00126
Cl28 -0.00011 0.00029 0.00189
Cl29 0.00028 0.00029 -0.00111
Cl30 -0.00007 0.00138 -0.00021
Cl31 -0.00013 0.00046 0.00216
Cl32 0.01227 -0.01111 0.00345
Cl33 0.01231 0.00143 0.01337
Cl34 0.00006 -0.00169 0.00086
Cl35 -0.00045 -0.00065 -0.00191
Cl36 0.01009 0.00769 -0.01287
Mn1 0.00117 -0.00026 0.00061
Mn2 -0.00061 0.00055 0.00009
Mn3 -0.00013 0.00015 -0.00055
Mn4 0.00020 -0.00025 -0.00023
Ni1 -0.00004 -0.00007 -0.00061
Ni2 0.00038 0.00023 0.00021
Ni3 0.01764 -0.00285 0.00492
Ni4 -0.10022 0.00747 -0.01399
Cu1 0.00018 0.00035 -0.00004
Cu2 -0.00076 0.00006 -0.00099
Cu3 0.00133 -0.00001 0.00082
Cu4 -0.00464 0.00243 -0.00361
Zn1 0.00059 -0.00018 -0.00003
Zn2 -0.00020 -0.00004 -0.00019
Zn3 0.00015 0.00007 -0.00022
Zn4 0.01990 -0.00296 0.00567
Zn5 -0.00577 0.00212 -0.00391
Zn6 -0.00069 0.00009 -0.00095

Ni4 moved by -0.01500 0.00001 -0.00002
Cl1 -0.00017 -0.00107 0.00120
Cl2 0.00008 -0.00022 -0.00297
Cl3 0.00034 -0.00074 0.00171
Cl4 -0.00005 -0.00087 0.00126
Cl5 -0.00027 0.00043 -0.00059
Cl6 -0.00002 0.00218 -0.00115
Cl7 0.00006 -0.00030 0.00133
Cl8 -0.00013 0.00092 -0.00134
Cl9 0.00019 -0.00030 0.00088
Cl10 0.00005 -0.00010 0.00125
Cl11 0.00016 0.00088 -0.00169
Cl12 0.00012 0.00080 -0.00144
Cl13 -0.00004 -0.00119 0.00115
Cl14 0.00005 0.00054 -0.00123
Cl15 0.00015 -0.00113 0.00156
Cl16 -0.00016 -0.00085 0.00118
Cl17 0.00006 0.00057 -0.00142
Cl18 0.00000 0.00048 -0.00103
Cl19 -0.01239 0.01095 -0.00422
Cl20 0.00021 0.00056 -0.00161
Cl21 0.00005 0.00147 0.00161
Cl22 -0.01028 -0.00649 0.01342
Cl23 -0.01267 -0.00052 -0.01332
Cl24 -0.00033 0.00046 -0.00133
Cl25 -0.00019 -0.00074 0.00154
Cl26 0.00015 0.00058 -0.00081
Cl27 0.00016 -0.00076 0.00120
Cl28 -0.00015 -0.00160 0.00043
Cl29 0.00012 0.00081 -0.00128
Cl30 -0.00019 -0.00024 -0.00135
Cl31 0.00066 -0.00141 0.00106
Cl32 -0.01229 0.01208 -0.00652
Cl33 -0.01260 -0.00273 -0.01204
Cl34 -0.00025 0.00016 0.00164
Cl35 0.00038 0.00127 -0.00096
Cl36 -0.01190 -0.00701 0.01087
Mn1 -0.00150 0.00018 -0.00002
Mn2 0.00084 -0.00053 0.00081
Mn3 0.00020 -0.00023 0.00069
Mn4 -0.00016 0.00037 -0.00024
Ni1 0.00069 0.00033 -0.00023
Ni2 -0.00051 -0.00017 0.00002
Ni3 -0.01860 0.00251 -0.00497
Ni4 0.09993 -0.00766 0.01485
Cu1 -0.00012 -0.00010 -0.00057
Cu2 0.00037 -0.00082 -0.00003
Cu3 -0.00040 0.00058 -0.00004
Cu4 0.00507 -0.00147 0.00357
Zn1 -0.00016 0.00009 0.00015
Zn2 0.00035 0.00029 -0.00001
Zn3 -0.00021 0.00016 -0.00065
Zn4 -0.02007 0.00290 -0.00491
Zn5 0.00573 -0.00267 0.00483
Zn6 -0.00035 -0.00064 -0.00024

Ni4 moved by 0.00288 0.01472 0.00009
Cl1 -0.00030 -0.00097 0.00104
Cl2 0.00102 0.00070 -0.00362
Cl3 0.00028 -0.00070 0.00172
Cl4 -0.00002 -0.00076 0.00067
Cl5 -0.00010 0.00094 -0.00134
Cl6 0.00006 -0.00035 -0.00241
Cl7 0.00003 -0.00126 0.00115
Cl8 -0.00008 0.00032 -0.00136
Cl9 0.00017 -0.00146 0.00180
Cl10 0.00014 -0.00054 0.00139
Cl11 0.00011 -0.00021 -0.00197
Cl12 0.00016 0.00075 -0.00123
Cl13 -0.00042 -0.00046 0.00087
Cl14 -0.00002 0.00071 -0.00164
Cl15 0.00023 -0.00080 0.00062
Cl16 0.00008 -0.00069 0.00173
Cl17 -0.00004 0.00085 -0.00160
Cl18 0.00001 0.00062 -0.00169
Cl19 -0.00697 0.03325 -0.00940
Cl20 -0.00016 0.00090 -0.00098
Cl21 -0.00005 -0.00339 -0.00028
Cl22 0.00592 0.01478 -0.00455
Cl23 0.00350 0.01206 0.01057
Cl24 -0.00026 -0.00007 -0.00075
Cl25 -0.00018 -0.00225 0.00138
Cl26 0.00018 -0.00063 -0.00100
Cl27 0.00007 -0.00160 0.00089
Cl28 0.00008 -0.00330 0.00004
Cl29 0.00058 -0.00085 -0.00069
Cl30 0.00027 -0.00173 -0.00167
Cl31 0.00077 -0.00079 0.00036
Cl32 -0.00867 0.03288 -0.01079
Cl33 0.00562 0.01077 0.01435
Cl34 -0.00043 -0.00196 0.00053
Cl35 0.00007 -0.00152 -0.00284
Cl36 0.00503 0.01662 -0.00689
Mn1 -0.00016 0.00365 0.00244
Mn2 0.00039 0.00278 0.00111
Mn3 0.00016 -0.00040 -0.00054
Mn4 -0.00022 -0.00077 0.00019
Ni1 0.00006 -0.00014 0.00010
Ni2 0.00018 0.00099 -0.00039
Ni3 0.00095 -0.00592 0.00493
Ni4 -0.01202 -0.12005 -0.01797
Cu1 0.00013 0.00163 -0.00055
Cu2 -0.00013 0.00254 0.00059
Cu3 0.00046 0.00274 0.00205
Cu4 0.00152 0.01099 0.00865
Zn1 0.00015 -0.00066 -0.00013
Zn2 -0.00010 -0.00009 0.00105
Zn3 0.00003 0.00007 0.00082
Zn4 0.00108 -0.00760 0.00637
Zn5 0.00108 0.01025 0.01016
Zn6 -0.00022 0.00014 -0.00131

Ni4 moved by -0.00288 -0.01472 -0.00009
Cl1 -0.00016 -0.00105 0.00161
Cl2 -0.00093 0.00156 0.00064
Cl3 0.00053 -0.00073 0.00173
Cl4 -0.00002 -0.00087 0.00180
Cl5 -0.00024 0.00023 -0.00026
Cl6 -0.00001 0.00242 -0.00079
Cl7 0.00012 0.00058 0.00144
Cl8 -0.00014 0.00125 -0.00139
Cl9 -0.00021 0.00002 0.00066
Cl10 -0.00005 0.00008 0.00128
Cl11 0.00002 0.00181 -0.00119
Cl12 0.00010 0.00080 -0.00137
Cl13 0.00006 -0.00162 0.00195
Cl14 -0.00001 0.00048 -0.00069
Cl15 0.00021 -0.00125 0.00211
Cl16 -0.00005 -0.00098 0.00085
Cl17 0.00019 0.00041 -0.00119
Cl18 0.00001 0.00044 -0.00049
Cl19 0.00610 -0.03201 0.01114
Cl20 0.00024 0.00019 -0.00114
Cl21 0.00003 0.00245 0.00278
Cl22 -0.00526 -0.01545 0.00665
Cl23 -0.00370 -0.01018 -0.01279
Cl24 -0.00023 0.00071 -0.00201
Cl25 -0.00008 0.00079 0.00115
Cl26 -0.00012 0.00199 -0.00105
Cl27 0.00009 0.00000 0.00157
Cl28 -0.00034 0.00199 0.00227
Cl29 -0.00017 0.00195 -0.00170
Cl30 -0.00053 0.00288 0.00011
Cl31 -0.00025 -0.00016 0.00286
Cl32 0.00976 -0.03381 0.00797
Cl33 -0.00609 -0.01199 -0.01313
Cl34 0.00024 0.00042 0.00196
Cl35 -0.00014 0.00213 -0.00003
Cl36 -0.00533 -0.01544 0.00409
Mn1 -0.00016 -0.00372 -0.00184
Mn2 -0.00016 -0.00274 -0.00020
Mn3 -0.00009 0.00033 0.00068
Mn4 0.00027 0.00088 -0.00066
Ni1 0.00059 0.00040 -0.00094
Ni2 -0.00031 -0.00093 0.00062
Ni3 -0.00196 0.00574 -0.00490
Ni4 0.01185 0.12003 0.01899
Cu1 -0.00007 -0.00139 -0.00006
Cu2 -0.00027 -0.00330 -0.00162
Cu3 0.00048 -0.00217 -0.00128
Cu4 -0.00106 -0.01022 -0.00880
Zn1 0.00028 0.00056 0.00025
Zn2 0.00025 0.00034 -0.00126
Zn3 -0.00009 0.00016 -0.00170
Zn4 -0.00122 0.00734 -0.00568
Zn5 -0.00113 -0.01065 -0.00914
Zn6 -0.00082 -0.00070 0.00012

Ni4 moved by 0.00151 0.00344 0.01452
Cl1 -0.00027 -0.00128 0.00037
Cl2 -0.00028 -0.00149 -0.00121
Cl3 0.00032 -0.00079 0.00091
Cl4 0.00001 -0.00122 0.00007
Cl5 -0.00011 0.00052 -0.00199
Cl6 -0.00013 -0.00170 -0.00240
Cl7 0.00005 -0.00072 0.00076
Cl8 -0.00003 0.00080 -0.00177
Cl9 0.00011 -0.00060 0.00147
Cl10 -0.00001 -0.00026 0.00080
Cl11 0.00005 0.00027 -0.00187
Cl12 0.00003 0.00096 -0.00191
Cl13 -0.00043 -0.00078 0.00001
Cl14 0.00002 0.00032 -0.00232
Cl15 0.00025 -0.00129 -0.00006
Cl16 0.00006 -0.00014 0.00043
Cl17 -0.00001 0.00068 -0.00242
Cl18 0.00004 0.00017 -0.00222
Cl19 0.00370 0.00054 0.01157
Cl20 -0.00015 0.00079 -0.00185
Cl21 -0.00116 -0.00272 0.00333
Cl22 -0.00368 0.00062 0.01809
Cl23 0.01199 0.00773 0.03981
Cl24 -0.00034 0.00074 -0.00180
Cl25 -0.00018 -0.00131 0.00169
Cl26 0.00009 0.00021 -0.00079
Cl27 0.00003 -0.00132 0.00091
Cl28 -0.00018 -0.00112 0.00211
Cl29 0.00036 0.00021 -0.00100
Cl30 0.00011 0.00033 -0.00034
Cl31 -0.00022 -0.00244 0.00181
Cl32 0.00180 0.00351 0.00717
Cl33 0.01300 0.00689 0.03906
Cl34 -0.00040 -0.00289 0.00022
Cl35 -0.00087 -0.00082 -0.00008
Cl36 -0.00393 0.00120 0.01466
Mn1 0.00031 0.00305 -0.00015
Mn2 -0.00016 0.00148 0.00013
Mn3 -0.00036 -0.00091 0.00116
Mn4 -0.00007 -0.00020 0.00218
Ni1 0.00012 0.00057 0.00140
Ni2 0.00021 -0.00048 0.00026
Ni3 0.00454 0.00229 -0.00955
Ni4 -0.02237 -0.04255 -0.10774
Cu1 0.00031 0.00016 -0.00019
Cu2 -0.00045 0.00143 -0.00045
Cu3 0.00060 0.00235 0.00008
Cu4 -0.00394 0.01226 -0.00067
Zn1 0.00019 -0.00033 0.00185
Zn2 -0.00002 0.00079 0.00257
Zn3 0.00022 0.00098 0.00222
Zn4 0.00595 0.00313 -0.01228
Zn5 -0.00407 0.01303 -0.00225
Zn6 -0.00065 -0.00066 0.00021

Ni4 moved by -0.00151 -0.00344 -0.01452
Cl1 -0.00019 -0.00075 0.00229
Cl2 0.00037 0.00374 -0.00177
Cl3 0.00049 -0.00065 0.00254
Cl4 -0.00006 -0.00041 0.00240
Cl5 -0.00022 0.00066 0.00039
Cl6 0.00018 0.00376 -0.00080
Cl7 0.00010 0.00004 0.00182
Cl8 -0.00019 0.00077 -0.00098
Cl9 -0.00016 -0.00083 0.00099
Cl10 0.00010 -0.00020 0.00187
Cl11 0.00007 0.00133 -0.00129
Cl12 0.00023 0.00059 -0.00068
Cl13 0.00008 -0.00130 0.00281
Cl14 -0.00004 0.00087 -0.00001
Cl15 0.00019 -0.00075 0.00279
Cl16 -0.00003 -0.00153 0.00215
Cl17 0.00016 0.00058 -0.00037
Cl18 -0.00002 0.00089 0.00004
Cl19 -0.00326 -0.00186 -0.00937
Cl20 0.00024 0.00030 -0.00028
Cl21 0.00114 0.00179 -0.00081
Cl22 0.00416 -0.00137 -0.01586
Cl23 -0.01081 -0.00462 -0.03942
Cl24 -0.00016 -0.00012 -0.00096
Cl25 -0.00008 -0.00014 0.00085
Cl26 -0.00003 0.00114 -0.00127
Cl27 0.00013 -0.00028 0.00154
Cl28 -0.00008 -0.00020 0.00021
Cl29 0.00004 0.00089 -0.00139
Cl30 -0.00036 0.00080 -0.00122
Cl31 0.00074 0.00150 0.00141
Cl32 -0.00200 -0.00177 -0.01030
Cl33 -0.01480 -0.00947 -0.04033
Cl34 0.00021 0.00137 0.00229
Cl35 0.00081 0.00143 -0.00281
Cl36 0.00385 0.00006 -0.01759
Mn1 -0.00064 -0.00312 0.00074
Mn2 0.00039 -0.00144 0.00077
Mn3 0.00043 0.00083 -0.00102
Mn4 0.00011 0.00031 -0.00264
Ni1 0.00053 -0.00032 -0.00225
Ni2 -0.00034 0.00054 -0.00003
Ni3 -0.00554 -0.00248 0.00961
Ni4 0.02204 0.04251 0.10853
Cu1 -0.00025 0.00008 -0.00042
Cu2 0.00006 -0.00219 -0.00057
Cu3 0.00033 -0.00179 0.00071
Cu4 0.00435 -0.01142 0.00057
Zn1 0.00025 0.00023 -0.00174
Zn2 0.00017 -0.00054 -0.00277
Zn3 -0.00028 -0.00075 -0.00310
Zn4 -0.00607 -0.00336 0.01291
Zn5 0.00402 -0.01345 0.00319
Zn6 -0.00039 0.00010 -0.00140

Cu1 moved by 0.01500 -0.00001 0.00002
Cl1 -0.00022 -0.00228 0.00092
Cl2 0.00012 0.00114 -0.00151
Cl3 0.00038 0.00018 0.00304
Cl4 -0.00016 -0.00087 0.00138
Cl5 -0.00018 0.00159 0.00012
Cl6 -0.00005 0.00106 -0.00155
Cl7 -0.00257 0.00237 -0.00496
Cl8 0.00000 0.00087 -0.00168
Cl9 -0.00005 -0.00069 0.00123
Cl10 0.01291 0.00119 0.01817
Cl11 0.00009 0.00079 -0.00165
Cl12 0.00006 0.00090 -0.00110
Cl13 -0.00018 -0.00102 0.00152
Cl14 -0.00004 0.00038 -0.00085
Cl15 0.00028 -0.00119 0.00130
Cl16 0.00004 -0.00078 0.00128
Cl17 0.00018 0.00070 -0.00142
Cl18 0.00001 0.00057 -0.00125
Cl19 0.00027 -0.00060 0.00098
Cl20 0.00009 -0.00096 -0.00107
Cl21 -0.00008 -0.00057 0.00170
Cl22 0.00006 -0.00050 0.00114
Cl23 -0.00024 0.00076 -0.00135
Cl24 0.01250 -0.01481 0.00642
Cl25 -0.00010 -0.00072 0.00120
Cl26 0.01216 0.00474 0.02142
Cl27 0.01241 -0.02082 0.00901
Cl28 -0.00002 -0.00054 0.00069
Cl29 -0.00266 0.00451 -0.00670
Cl30 0.00004 0.00131 0.00002
Cl31 0.00031 0.00012 0.00214
Cl32 -0.00011 0.00074 -0.00154
Cl33 -0.00005 -0.00047 0.00081
Cl34 0.00010 -0.00185 0.00110
Cl35 0.00006 -0.00037 -0.00166
Cl36 0.00006 0.00061 -0.00158
Mn1 -0.00048 -0.00016 0.00020
Mn2 0.00032 0.00008 0.00078
Mn3 0.00023 -0.00033 0.00021
Mn4 -0.00020 0.00014 -0.00067
Ni1 0.00149 -0.00001 -0.00034
Ni2 -0.00036 -0.00007 0.00012
Ni3 -0.00094 0.00010 -0.00028
Ni4 0.00002 -0.00004 0.00066
Cu1 -0.06637 0.02430 -0.04535
Cu2 0.01185 -0.00246 0.00342
Cu3 -0.00260 0.00185 -0.00280
Cu4 0.00087 0.00011 0.00040
Zn1 -0.00494 0.00255 -0.00477
Zn2 0.00049 0.00020 -0.00003
Zn3 -0.00084 0.00064 -0.00096
Zn4 -0.00028 0.00024 0.00022
Zn5 0.00035 -0.00037 0.00049
Zn6 0.01599 -0.00225 0.00296

Cu1 moved by -0.01500 0.00001 -0.00002
Cl1 -0.00025 0.00025 0.00174
Cl2 -0.00004 0.00112 -0.00146
Cl3 0.00043 -0.00160 0.00041
Cl4 0.00011 -0.00076 0.00109
Cl5 -0.00015 -0.00041 -0.00172
Cl6 0.00010 0.00100 -0.00165
Cl7 0.00312 -0.00287 0.00724
Cl8 -0.00022 0.00070 -0.00107
Cl9 0.00001 -0.00074 0.00123
Cl10 -0.01298 -0.00189 -0.01619
Cl11 0.00004 0.00081 -0.00152
Cl12 0.00020 0.00065 -0.00149
Cl13 -0.00017 -0.00106 0.00131
Cl14 0.00002 0.00080 -0.00149
Cl15 0.00016 -0.00086 0.00144
Cl16 -0.00001 -0.00089 0.00131
Cl17 -0.00003 0.00056 -0.00136
Cl18 0.00001 0.00049 -0.00093
Cl19 0.00009 -0.00050 0.00118
Cl20 -0.00001 0.00206 -0.00104
Cl21 0.00007 -0.00035 0.00081
Cl22 0.00021 -0.00029 0.00117
Cl23 -0.00024 0.00101 -0.00139
Cl24 -0.01282 0.01473 -0.00902
Cl25 -0.00015 -0.00074 0.00134
Cl26 -0.01228 -0.00326 -0.02294
Cl27 -0.01209 0.01976 -0.00672
Cl28 -0.00024 -0.00078 0.00162
Cl29 0.00265 -0.00358 0.00463
Cl30 -0.00032 -0.00018 -0.00159
Cl31 0.00021 -0.00106 0.00108
Cl32 -0.00006 0.00079 -0.00161
Cl33 -0.00010 -0.00060 0.00105
Cl34 -0.00028 0.00030 0.00139
Cl35 -0.00013 0.00098 -0.00122
Cl36 0.00006 0.00068 -0.00144
Mn1 0.00015 0.00008 0.00040
Mn2 -0.00009 -0.00005 0.00012
Mn3 -0.00015 0.00025 -0.00007
Mn4 0.00024 -0.00003 0.00019
Ni1 -0.00084 0.00027 -0.00050
Ni2 0.00023 0.00014 0.00011
Ni3 -0.00001 -0.00030 0.00031
Ni4 -0.00028 -0.00017 0.00015
Cu1 0.06645 -0.02372 0.04492
Cu2 -0.01225 0.00187 -0.00434
Cu3 0.00354 -0.00136 0.00353
Cu4 -0.00044 0.00081 -0.00046
Zn1 0.00537 -0.00257 0.00492
Zn2 -0.00033 0.00005 -0.00017
Zn3 0.00078 -0.00040 0.00009
Zn4 0.00011 -0.00046 0.00046
Zn5 -0.00040 -0.00014 0.00044
Zn6 -0.01703 0.00145 -0.00428

Cu1 moved by 0.00288 0.01472 0.00009
Cl1 -0.00018 -0.00197 0.00087
Cl2 -0.00008 0.00124 -0.00147
Cl3 0.00134 -0.00130 -0.00009
Cl4 0.00002 -0.00181 0.00085
Cl5 -0.00007 -0.00153 -0.00180
Cl6 -0.00007 0.00107 -0.00191
Cl7 -0.00021 0.00579 -0.00091
Cl8 -0.00005 0.00105 -0.00209
Cl9 -0.00001 -0.00064 0.00080
Cl10 0.00361 0.01337 0.01556
Cl11 0.00009 0.00081 -0.00215
Cl12 -0.00016 0.00136 -0.00182
Cl13 -0.00011 -0.00110 0.00154
Cl14 0.00016 -0.00032 -0.00066
Cl15 0.00033 -0.00150 0.00145
Cl16 -0.00010 -0.00065 0.00118
Cl17 0.00009 0.00073 -0.00086
Cl18 -0.00002 -0.00088 -0.00103
Cl19 0.00012 -0.00071 0.00172
Cl20 -0.00016 -0.00177 -0.00233
Cl21 -0.00024 0.00000 0.00125
Cl22 0.00046 -0.00149 0.00164
Cl23 -0.00015 0.00067 -0.00126
Cl24 -0.01035 0.03877 -0.01125
Cl25 -0.00016 -0.00068 0.00067
Cl26 0.00619 0.01690 0.02087
Cl27 -0.01542 0.05077 -0.01089
Cl28 -0.00004 -0.00028 0.00039
Cl29 -0.00052 0.00692 -0.00247
Cl30 0.00092 0.00065 -0.00136
Cl31 0.00085 -0.00295 0.00064
Cl32 -0.00003 -0.00002 -0.00193
Cl33 0.00000 -0.00183 0.00091
Cl34 -0.00026 -0.00195 0.00015
Cl35 -0.00050 -0.00066 -0.00235
Cl36 0.00013 -0.00020 -0.00158
Mn1 -0.00041 -0.00033 0.00099
Mn2 0.00021 0.00004 0.00171
Mn3 -0.00023 -0.00092 0.00039
Mn4 0.00026 -0.00029 -0.00087
Ni1 0.00021 0.00303 0.00131
Ni2 -0.00028 -0.00010 0.00104
Ni3 -0.00030 0.00263 0.00114
Ni4 0.00012 0.00137 0.00013
Cu1 0.01063 -0.13592 -0.03366
Cu2 0.00066 -0.00543 0.00300
Cu3 0.00163 0.01092 0.01054
Cu4 -0.00003 0.00234 0.00148
Zn1 0.00137 0.01024 0.00929
Zn2 0.00026 0.00141 -0.00072
Zn3 0.00027 0.00275 0.00020
Zn4 0.00013 0.00002 -0.00040
Zn5 -0.00009 -0.00100 0.00038
Zn6 0.00018 -0.00661 0.00375

Cu1 moved by -0.00288 -0.01472 -0.00009
Cl1 -0.00028 -0.00007 0.00179
Cl2 0.00015 0.00102 -0.00151
Cl3 -0.00054 -0.00015 0.00355
Cl4 -0.00007 0.00018 0.00162
Cl5 -0.00026 0.00269 0.00020
Cl6 0.00012 0.00099 -0.00129
Cl7 0.00043 -0.00647 0.00345
Cl8 -0.00017 0.00052 -0.00066
Cl9 -0.00004 -0.00078 0.00166
Cl10 -0.00381 -0.01403 -0.01359
Cl11 0.00004 0.00079 -0.00102
Cl12 0.00042 0.00018 -0.00077
Cl13 -0.00024 -0.00098 0.00129
Cl14 -0.00018 0.00150 -0.00167
Cl15 0.00010 -0.00055 0.00129
Cl16 0.00014 -0.00103 0.00141
Cl17 0.00006 0.00054 -0.00193
Cl18 0.00004 0.00194 -0.00114
Cl19 0.00024 -0.00039 0.00044
Cl20 0.00025 0.00286 0.00022
Cl21 0.00023 -0.00092 0.00126
Cl22 -0.00019 0.00070 0.00066
Cl23 -0.00032 0.00109 -0.00147
Cl24 0.01137 -0.04084 0.00893
Cl25 -0.00010 -0.00078 0.00187
Cl26 -0.00594 -0.01546 -0.02210
Cl27 0.01396 -0.04881 0.01276
Cl28 -0.00022 -0.00104 0.00192
Cl29 0.00086 -0.00580 0.00009
Cl30 -0.00118 0.00051 -0.00021
Cl31 -0.00032 0.00201 0.00257
Cl32 -0.00013 0.00156 -0.00121
Cl33 -0.00015 0.00077 0.00094
Cl34 0.00006 0.00042 0.00234
Cl35 0.00043 0.00128 -0.00052
Cl36 0.00000 0.00149 -0.00144
Mn1 0.00008 0.00026 -0.00040
Mn2 0.00003 -0.00001 -0.00081
Mn3 0.00030 0.00084 -0.00025
Mn4 -0.00022 0.00040 0.00040
Ni1 0.00044 -0.00277 -0.00216
Ni2 0.00014 0.00017 -0.00081
Ni3 -0.00065 -0.00283 -0.00110
Ni4 -0.00038 -0.00158 0.00069
Cu1 -0.01037 0.13532 0.03308
Cu2 -0.00105 0.00463 -0.00399
Cu3 -0.00072 -0.01020 -0.00964
Cu4 0.00046 -0.00144 -0.00154
Zn1 -0.00092 -0.01042 -0.00928
Zn2 -0.00011 -0.00115 0.00050
Zn3 -0.00033 -0.00251 -0.00108
Zn4 -0.00031 -0.00023 0.00107
Zn5 0.00005 0.00049 0.00056
Zn6 -0.00123 0.00608 -0.00497

Cu1 moved by 0.00151 0.00344 0.01452
Cl1 -0.00030 -0.00354 0.00068
Cl2 -0.00003 0.00114 -0.00227
Cl3 0.00017 -0.00287 0.00209
Cl4 -0.00001 -0.00141 0.00100
Cl5 -0.00022 0.00064 0.00019
Cl6 -0.00004 0.00080 -0.00255
Cl7 -0.00008 0.00099 0.00698
Cl8 -0.00003 0.00067 -0.00258
Cl9 0.00002 -0.00093 0.00029
Cl10 0.01597 0.00989 0.04923
Cl11 0.00012 0.00043 -0.00260
Cl12 -0.00012 0.00108 -0.00236
Cl13 -0.00029 -0.00091 0.00088
Cl14 0.00007 0.00062 -0.00084
Cl15 0.00032 -0.00116 0.00098
Cl16 -0.00003 -0.00081 0.00054
Cl17 0.00006 0.00133 -0.00192
Cl18 -0.00005 -0.00007 -0.00075
Cl19 0.00016 -0.00015 0.00066
Cl20 -0.00095 -0.00142 0.00061
Cl21 -0.00015 -0.00014 0.00050
Cl22 0.00041 -0.00077 0.00147
Cl23 -0.00030 0.00100 -0.00180
Cl24 0.00503 0.00068 0.01055
Cl25 -0.00016 -0.00108 0.00022
Cl26 0.02163 0.01705 0.06254
Cl27 0.00365 0.00174 0.01235
Cl28 -0.00005 -0.00069 -0.00010
Cl29 -0.00046 0.00127 0.00493
Cl30 -0.00026 -0.00080 -0.00038
Cl31 0.00060 -0.00092 0.00232
Cl32 -0.00013 0.00033 -0.00184
Cl33 -0.00016 -0.00105 0.00109
Cl34 -0.00118 -0.00144 0.00224
Cl35 -0.00044 -0.00197 -0.00245
Cl36 0.00016 0.00035 -0.00184
Mn1 -0.00042 0.00041 0.00230
Mn2 0.00037 0.00084 0.00286
Mn3 -0.00003 -0.00043 0.00205
Mn4 -0.00030 -0.00068 0.00052
Ni1 0.00080 0.00258 -0.00074
Ni2 -0.00024 0.00050 0.00205
Ni3 -0.00080 0.00176 -0.00010
Ni4 0.00020 -0.00005 0.00051
Cu1 -0.04476 -0.05409 -0.12759
Cu2 0.00337 0.00109 -0.00795
Cu3 -0.00291 0.01343 -0.00079
Cu4 0.00060 0.00224 -0.00048
Zn1 -0.00367 0.01266 -0.00237
Zn2 0.00042 -0.00015 0.00001
Zn3 -0.00043 0.00166 -0.00080
Zn4 -0.00034 -0.00073 0.00099
Zn5 0.00000 -0.00073 0.00221
Zn6 0.00521 0.00182 -0.01080

Cu1 moved by -0.00151 -0.00344 -0.01452
Cl1 -0.00016 0.00152 0.00197
Cl2 0.00010 0.00112 -0.00071
Cl3 0.00063 0.00144 0.00136
Cl4 -0.00004 -0.00021 0.00147
Cl5 -0.00011 0.00054 -0.00180
Cl6 0.00009 0.00126 -0.00066
Cl7 0.00024 -0.00167 -0.00437
Cl8 -0.00019 0.00090 -0.00017
Cl9 -0.00006 -0.00050 0.00217
Cl10 -0.01788 -0.01194 -0.05029
Cl11 0.00001 0.00118 -0.00057
Cl12 0.00038 0.00047 -0.00023
Cl13 -0.00006 -0.00118 0.00194
Cl14 -0.00009 0.00057 -0.00149
Cl15 0.00012 -0.00089 0.00175
Cl16 0.00006 -0.00087 0.00205
Cl17 0.00009 -0.00008 -0.00086
Cl18 0.00007 0.00114 -0.00143
Cl19 0.00020 -0.00095 0.00150
Cl20 0.00105 0.00251 -0.00275
Cl21 0.00013 -0.00078 0.00200
Cl22 -0.00013 -0.00002 0.00084
Cl23 -0.00018 0.00077 -0.00093
Cl24 -0.00552 0.00004 -0.01339
Cl25 -0.00010 -0.00037 0.00232
Cl26 -0.01957 -0.01374 -0.05990
Cl27 -0.00347 -0.00348 -0.00991
Cl28 -0.00021 -0.00063 0.00241
Cl29 0.00085 -0.00016 -0.00733
Cl30 0.00000 0.00194 -0.00117
Cl31 -0.00007 -0.00001 0.00089
Cl32 -0.00004 0.00121 -0.00130
Cl33 0.00001 -0.00001 0.00077
Cl34 0.00098 -0.00010 0.00028
Cl35 0.00036 0.00257 -0.00042
Cl36 -0.00004 0.00095 -0.00118
Mn1 0.00009 -0.00049 -0.00171
Mn2 -0.00014 -0.00080 -0.00196
Mn3 0.00011 0.00036 -0.00192
Mn4 0.00034 0.00079 -0.00099
Ni1 -0.00015 -0.00233 -0.00009
Ni2 0.00011 -0.00043 -0.00182
Ni3 -0.00016 -0.00195 0.00013
Ni4 -0.00045 -0.00016 0.00029
Cu1 0.04480 0.05399 0.12604
Cu2 -0.00370 -0.00185 0.00686
Cu3 0.00385 -0.01276 0.00159
Cu4 -0.00017 -0.00133 0.00040
Zn1 0.00411 -0.01284 0.00250
Zn2 -0.00027 0.00041 -0.00021
Zn3 0.00037 -0.00143 -0.00007
Zn4 0.00016 0.00050 -0.00032
Zn5 -0.00004 0.00021 -0.00127
Zn6 -0.00632 -0.00238 0.00967

Cu2 moved by 0.01500 -0.00001 0.00002
Cl1 -0.00031 -0.00101 0.00145
Cl2 0.00003 0.00109 -0.00147
Cl3 0.00038 -0.00172 0.00134
Cl4 0.00003 -0.00089 0.00117
Cl5 -0.00014 0.00066 -0.00095
Cl6 0.00008 0.00102 -0.00166
Cl7 0.01267 0.00175 0.02098
Cl8 -0.00009 0.00077 -0.00148
Cl9 0.00000 -0.00073 0.00112
Cl10 0.00036 0.00020 0.00247
Cl11 0.00001 0.00080 -0.00162
Cl12 0.00021 0.00082 -0.00175
Cl13 -0.00013 -0.00102 0.00136
Cl14 0.00007 0.00065 -0.00126
Cl15 0.00020 -0.00104 0.00142
Cl16 -0.00004 -0.00082 0.00127
Cl17 0.00003 0.00066 -0.00113
Cl18 0.00002 0.00043 -0.00092
Cl19 0.00016 -0.00066 0.00114
Cl20 -0.00006 0.00146 -0.00030
Cl21 0.00009 -0.00046 0.00111
Cl22 0.00017 -0.00028 0.00098
Cl23 -0.00020 0.00085 -0.00144
Cl24 0.00016 -0.00085 -0.00111
Cl25 -0.00005 -0.00069 0.00084
Cl26 -0.00194 0.00340 -0.00612
Cl27 -0.00162 0.00240 -0.00394
Cl28 -0.00014 -0.00070 0.00143
Cl29 0.01296 -0.01762 0.00741
Cl30 0.01112 0.00330 0.01861
Cl31 0.00043 -0.00142 0.00168
Cl32 -0.00015 0.00014 -0.00185
Cl33 -0.00026 0.00017 0.00144
Cl34 0.01152 -0.01809 0.00879
Cl35 0.00014 0.00077 -0.00064
Cl36 -0.00001 0.00064 -0.00147
Mn1 0.00011 -0.00019 0.00047
Mn2 -0.00016 -0.00007 0.00046
Mn3 -0.00025 -0.00015 0.00010
Mn4 0.00027 -0.00021 -0.00004
Ni1 -0.00033 0.00043 -0.00079
Ni2 0.00020 0.00017 0.00049
Ni3 0.00028 -0.00032 0.00022
Ni4 -0.00069 0.00007 0.00015
Cu1 0.01208 -0.00146 0.00238
Cu2 -0.06282 0.02466 -0.04543
Cu3 0.01197 -0.00120 0.00330
Cu4 -0.00272 0.00227 -0.00373
Zn1 0.00120 -0.00023 0.00009
Zn2 -0.00015 0.00024 -0.00029
Zn3 0.00026 0.00014 -0.00025
Zn4 0.00012 -0.00010 0.00063
Zn5 -0.00023 -0.00006 0.00038
Zn6 -0.00485 0.00202 -0.00506

Cu2 moved by -0.01500 0.00001 -0.00002
Cl1 -0.00015 -0.00102 0.00121
Cl2 0.00005 0.00117 -0.00151
Cl3 0.00043 0.00028 0.00211
Cl4 -0.00008 -0.00074 0.00129
Cl5 -0.00019 0.00052 -0.00065
Cl6 -0.00003 0.00104 -0.00155
Cl7 -0.01248 -0.00259 -0.01898
Cl8 -0.00013 0.00080 -0.00127
Cl9 -0.00004 -0.00070 0.00134
Cl10 -0.00026 -0.00064 0.00019
Cl11 0.00012 0.00080 -0.00155
Cl12 0.00005 0.00072 -0.00085
Cl13 -0.00022 -0.00106 0.00146
Cl14 -0.00008 0.00054 -0.00108
Cl15 0.00023 -0.00101 0.00132
Cl16 0.00007 -0.00085 0.00132
Cl17 0.00011 0.00061 -0.00165
Cl18 0.00000 0.00063 -0.00125
Cl19 0.00020 -0.00044 0.00103
Cl20 0.00015 -0.00037 -0.00183
Cl21 -0.00011 -0.00045 0.00141
Cl22 0.00011 -0.00051 0.00132
Cl23 -0.00027 0.00091 -0.00129
Cl24 -0.00067 0.00149 -0.00164
Cl25 -0.00021 -0.00077 0.00170
Cl26 0.00167 -0.00220 0.00434
Cl27 0.00211 -0.00384 0.00612
Cl28 -0.00012 -0.00062 0.00088
Cl29 -0.01257 0.01811 -0.00964
Cl30 -0.01150 -0.00200 -0.01969
Cl31 0.00011 0.00045 0.00152
Cl32 0.00000 0.00141 -0.00129
Cl33 0.00010 -0.00121 0.00043
Cl34 -0.01162 0.01709 -0.00642
Cl35 -0.00023 -0.00020 -0.00226
Cl36 0.00013 0.00065 -0.00155
Mn1 -0.00044 0.00012 0.00012
Mn2 0.00040 0.00010 0.00044
Mn3 0.00032 0.00007 0.00004
Mn4 -0.00023 0.00031 -0.00043
Ni1 0.00098 -0.00017 -0.00005
Ni2 -0.00033 -0.00011 -0.00026
Ni3 -0.00124 0.00015 -0.00017
Ni4 0.00044 -0.00029 0.00066
Cu1 -0.01202 0.00152 -0.00310
Cu2 0.06242 -0.02529 0.04449
Cu3 -0.01104 0.00194 -0.00242
Cu4 0.00315 -0.00146 0.00361
Zn1 -0.00076 0.00012 0.00002
Zn2 0.00030 0.00001 0.00008
Zn3 -0.00031 0.00009 -0.00063
Zn4 -0.00030 -0.00012 0.00005
Zn5 0.00019 -0.00046 0.00055
Zn6 0.00381 -0.00250 0.00392

Cu2 moved by 0.00288 0.01472 0.00009
Cl1 -0.00014 -0.00182 0.00108
Cl2 0.00012 0.00100 -0.00133
Cl3 0.00050 -0.00134 0.00142
Cl4 0.00007 -0.00124 0.00128
Cl5 -0.00015 -0.00067 -0.00074
Cl6 -0.00010 0.00116 -0.00157
Cl7 0.00432 0.01511 0.01756
Cl8 -0.00009 0.00079 -0.00191
Cl9 -0.00002 -0.00065 0.00063
Cl10 0.00141 -0.00055 0.00015
Cl11 0.00003 0.00086 -0.00185
Cl12 0.00017 0.00094 -0.00212
Cl13 -0.00033 -0.00089 0.00130
Cl14 -0.00007 0.00072 -0.00071
Cl15 0.00028 -0.00103 0.00148
Cl16 -0.00001 -0.00081 0.00092
Cl17 -0.00028 0.00132 -0.00178
Cl18 0.00021 -0.00006 -0.00061
Cl19 0.00048 -0.00167 0.00163
Cl20 0.00013 -0.00150 -0.00211
Cl21 -0.00014 -0.00059 0.00193
Cl22 0.00009 -0.00175 0.00124
Cl23 -0.00015 0.00003 -0.00141
Cl24 -0.00081 -0.00144 -0.00250
Cl25 -0.00007 -0.00047 0.00052
Cl26 0.00007 0.00549 -0.00274
Cl27 0.00018 0.00430 -0.00042
Cl28 -0.00037 -0.00010 0.00111
Cl29 -0.01242 0.04606 -0.01248
Cl30 0.00536 0.01551 0.01858
Cl31 0.00009 -0.00147 0.00090
Cl32 -0.00052 -0.00043 -0.00231
Cl33 0.00059 -0.00293 -0.00022
Cl34 -0.01511 0.04872 -0.01089
Cl35 0.00107 0.00035 -0.00214
Cl36 0.00013 -0.00030 -0.00192
Mn1 -0.00031 -0.00087 0.00029
Mn2 -0.00011 -0.00032 0.00115
Mn3 -0.00015 -0.00020 0.00103
Mn4 -0.00018 -0.00076 0.00015
Ni1 0.00069 0.00196 0.00020
Ni2 0.00008 0.00016 0.00122
Ni3 -0.00076 0.00193 0.00139
Ni4 0.00019 0.00276 0.00148
Cu1 0.00023 -0.00477 0.00297
Cu2 0.01193 -0.14220 -0.03242
Cu3 0.00120 -0.00499 0.00282
Cu4 0.00110 0.01110 0.01006
Zn1 0.00002 0.00292 0.00194
Zn2 0.00031 -0.00029 -0.00068
Zn3 0.00012 0.00115 -0.00104
Zn4 0.00010 0.00156 -0.00027
Zn5 0.00027 -0.00025 -0.00033
Zn6 0.00072 0.01046 0.01006

Cu2 moved by -0.00288 -0.01472 -0.00009
Cl1 -0.00033 -0.00020 0.00158
Cl2 -0.00004 0.00126 -0.00165
Cl3 0.00032 -0.00011 0.00203
Cl4 -0.00012 -0.00039 0.00119
Cl5 -0.00018 0.00184 -0.00085
Cl6 0.00015 0.00090 -0.00164
Cl7 -0.00435 -0.01588 -0.01564
Cl8 -0.00014 0.00078 -0.00083
Cl9 -0.00002 -0.00078 0.00183
Cl10 -0.00133 0.00009 0.00253
Cl11 0.00010 0.00075 -0.00132
Cl12 0.00009 0.00061 -0.00048
Cl13 -0.00002 -0.00119 0.00153
Cl14 0.00004 0.00047 -0.00161
Cl15 0.00016 -0.00102 0.00125
Cl16 0.00004 -0.00086 0.00167
Cl17 0.00043 -0.00006 -0.00100
Cl18 -0.00018 0.00113 -0.00156
Cl19 -0.00013 0.00058 0.00053
Cl20 -0.00004 0.00258 -0.00001
Cl21 0.00013 -0.00033 0.00057
Cl22 0.00018 0.00096 0.00106
Cl23 -0.00033 0.00174 -0.00132
Cl24 0.00034 0.00206 -0.00026
Cl25 -0.00019 -0.00099 0.00202
Cl26 -0.00007 -0.00414 0.00070
Cl27 0.00003 -0.00591 0.00284
Cl28 0.00011 -0.00121 0.00120
Cl29 0.01445 -0.04825 0.01076
Cl30 -0.00542 -0.01424 -0.01937
Cl31 0.00043 0.00052 0.00230
Cl32 0.00037 0.00199 -0.00081
Cl33 -0.00076 0.00189 0.00208
Cl34 0.01335 -0.04682 0.01283
Cl35 -0.00114 0.00025 -0.00075
Cl36 -0.00001 0.00159 -0.00109
Mn1 -0.00002 0.00079 0.00030
Mn2 0.00034 0.00035 -0.00025
Mn3 0.00022 0.00012 -0.00090
Mn4 0.00022 0.00087 -0.00062
Ni1 -0.00005 -0.00170 -0.00105
Ni2 -0.00022 -0.00010 -0.00099
Ni3 -0.00020 -0.00213 -0.00135
Ni4 -0.00044 -0.00298 -0.00066
Cu1 -0.00018 0.00503 -0.00360
Cu2 -0.01240 0.14124 0.03118
Cu3 -0.00026 0.00554 -0.00202
Cu4 -0.00069 -0.01005 -0.01002
Zn1 0.00042 -0.00301 -0.00183
Zn2 -0.00016 0.00053 0.00047
Zn3 -0.00018 -0.00092 0.00016
Zn4 -0.00028 -0.00179 0.00095
Zn5 -0.00031 -0.00026 0.00126
Zn6 -0.00174 -0.01114 -0.01136

Cu2 moved by 0.00151 0.00344 0.01452
Cl1 -0.00026 -0.00157 0.00118
Cl2 -0.00004 0.00120 -0.00194
Cl3 0.00028 -0.00323 0.00112
Cl4 0.00013 -0.00085 0.00096
Cl5 -0.00024 0.00011 -0.00042
Cl6 -0.00005 0.00101 -0.00233
Cl7 0.01844 0.01193 0.05757
Cl8 -0.00007 0.00046 -0.00235
Cl9 0.00000 -0.00098 0.00021
Cl10 0.00037 -0.00194 0.00186
Cl11 0.00006 0.00057 -0.00238
Cl12 0.00016 0.00061 -0.00262
Cl13 -0.00029 -0.00101 0.00058
Cl14 -0.00004 0.00131 -0.00163
Cl15 0.00012 -0.00083 0.00092
Cl16 0.00001 -0.00107 0.00041
Cl17 -0.00022 0.00114 -0.00234
Cl18 0.00018 0.00061 -0.00068
Cl19 0.00043 -0.00094 0.00137
Cl20 -0.00010 0.00084 0.00004
Cl21 -0.00008 0.00000 0.00090
Cl22 0.00008 -0.00102 0.00140
Cl23 -0.00011 0.00059 -0.00174
Cl24 -0.00147 -0.00106 -0.00006
Cl25 -0.00010 -0.00084 0.00006
Cl26 -0.00099 0.00139 0.00359
Cl27 -0.00084 -0.00019 0.00577
Cl28 -0.00032 -0.00035 0.00049
Cl29 0.00538 0.00046 0.01225
Cl30 0.02014 0.01513 0.05972
Cl31 -0.00099 -0.00128 0.00272
Cl32 -0.00074 -0.00158 -0.00255
Cl33 -0.00001 -0.00078 0.00134
Cl34 0.00361 0.00091 0.01233
Cl35 -0.00007 -0.00070 -0.00099
Cl36 0.00008 0.00010 -0.00179
Mn1 -0.00016 -0.00043 0.00196
Mn2 -0.00009 0.00038 0.00233
Mn3 -0.00015 0.00042 0.00217
Mn4 -0.00004 -0.00044 0.00173
Ni1 -0.00009 0.00134 -0.00093
Ni2 0.00026 0.00077 0.00221
Ni3 0.00007 0.00167 -0.00037
Ni4 -0.00055 0.00175 0.00047
Cu1 0.00449 0.00165 -0.00780
Cu2 -0.04410 -0.05432 -0.13452
Cu3 0.00402 0.00081 -0.00659
Cu4 -0.00256 0.01371 -0.00150
Zn1 0.00082 0.00256 -0.00049
Zn2 -0.00024 -0.00082 0.00056
Zn3 0.00032 -0.00025 -0.00046
Zn4 0.00025 0.00000 0.00049
Zn5 -0.00027 -0.00078 0.00110
Zn6 -0.00441 0.01383 -0.00330

Cu2 moved by -0.00151 -0.00344 -0.01452
Cl1 -0.00020 -0.00045 0.00148
Cl2 0.00011 0.00106 -0.00103
Cl3 0.00053 0.00181 0.00233
Cl4 -0.00017 -0.00078 0.00150
Cl5 -0.00009 0.00107 -0.00118
Cl6 0.00010 0.00105 -0.00087
Cl7 -0.02034 -0.01433 -0.05958
Cl8 -0.00015 0.00111 -0.00040
Cl9 -0.00004 -0.00045 0.00225
Cl10 -0.00030 0.00148 0.00080
Cl11 0.00007 0.00103 -0.00079
Cl12 0.00010 0.00094 0.00003
Cl13 -0.00006 -0.00108 0.00225
Cl14 0.00002 -0.00013 -0.00070
Cl15 0.00031 -0.00122 0.00181
Cl16 0.00002 -0.00061 0.00218
Cl17 0.00037 0.00012 -0.00044
Cl18 -0.00016 0.00045 -0.00150
Cl19 -0.00007 -0.00016 0.00080
Cl20 0.00018 0.00026 -0.00216
Cl21 0.00007 -0.00091 0.00161
Cl22 0.00020 0.00023 0.00091
Cl23 -0.00036 0.00118 -0.00099
Cl24 0.00099 0.00170 -0.00271
Cl25 -0.00016 -0.00062 0.00248
Cl26 0.00105 -0.00003 -0.00566
Cl27 0.00101 -0.00142 -0.00329
Cl28 0.00005 -0.00096 0.00182
Cl29 -0.00502 0.00080 -0.01470
Cl30 -0.01851 -0.01211 -0.05677
Cl31 0.00150 0.00032 0.00050
Cl32 0.00058 0.00312 -0.00058
Cl33 -0.00016 -0.00026 0.00052
Cl34 -0.00380 -0.00258 -0.00984
Cl35 0.00001 0.00129 -0.00189
Cl36 0.00004 0.00119 -0.00122
Mn1 -0.00016 0.00035 -0.00136
Mn2 0.00033 -0.00035 -0.00143
Mn3 0.00023 -0.00050 -0.00204
Mn4 0.00008 0.00055 -0.00220
Ni1 0.00074 -0.00109 0.00009
Ni2 -0.00039 -0.00071 -0.00198
Ni3 -0.00102 -0.00185 0.00040
Ni4 0.00029 -0.00197 0.00034
Cu1 -0.00447 -0.00140 0.00724
Cu2 0.04389 0.05340 0.13363
Cu3 -0.00303 -0.00024 0.00731
Cu4 0.00299 -0.01272 0.00145
Zn1 -0.00038 -0.00266 0.00062
Zn2 0.00040 0.00107 -0.00076
Zn3 -0.00038 0.00048 -0.00041
Zn4 -0.00042 -0.00023 0.00017
Zn5 0.00023 0.00026 -0.00017
Zn6 0.00338 -0.01450 0.00211

Cu3 moved by 0.01500 -0.00001 0.00002
Cl1 -0.00023 -0.00108 0.00121
Cl2 0.00008 0.00103 -0.00159
Cl3 0.00032 -0.00069 0.00181
Cl4 -0.00004 -0.00088 0.00124
Cl5 -0.00020 0.00053 -0.00072
Cl6 0.00001 0.00103 -0.00157
Cl7 0.00025 0.00018 0.00213
Cl8 -0.00014 0.00079 -0.00141
Cl9 0.00011 -0.00066 0.00083
Cl10 0.00001 -0.00090 0.00103
Cl11 0.00011 0.00084 -0.00163
Cl12 0.00016 0.00075 -0.00141
Cl13 -0.00024 -0.00103 0.00139
Cl14 -0.00003 0.00055 -0.00090
Cl15 0.00028 -0.00101 0.00129
Cl16 0.00005 -0.00087 0.00119
Cl17 0.00018 0.00071 -0.00188
Cl18 0.00008 0.00053 -0.00121
Cl19 0.00019 -0.00045 0.00094
Cl20 0.00009 0.00066 -0.00123
Cl21 -0.00003 -0.00057 0.00142
Cl22 0.00018 0.00019 0.00184
Cl23 -0.00034 0.00085 -0.00128
Cl24 -0.00036 0.00103 -0.00084
Cl25 -0.00016 -0.00068 0.00148
Cl26 0.01177 -0.01737 0.00655
Cl27 0.01164 0.00195 0.02055
Cl28 -0.00005 -0.00058 0.00106
Cl29 0.00036 -0.00039 -0.00112
Cl30 -0.00232 0.00356 -0.00556
Cl31 0.01291 -0.01874 0.00933
Cl32 0.00029 0.00122 -0.00055
Cl33 0.00042 -0.00166 0.00111
Cl34 -0.00182 0.00208 -0.00408
Cl35 0.01237 0.00357 0.01897
Cl36 0.00015 -0.00013 -0.00165
Mn1 -0.00037 0.00008 0.00007
Mn2 0.00034 -0.00022 0.00068
Mn3 0.00026 0.00010 0.00048
Mn4 -0.00027 0.00000 -0.00021
Ni1 0.00057 0.00012 -0.00016
Ni2 -0.00037 -0.00005 0.00016
Ni3 -0.00426 0.00163 -0.00358
Ni4 0.00074 -0.00028 0.00050
Cu1 -0.00304 0.00199 -0.00390
Cu2 0.01131 -0.00199 0.00223
Cu3 -0.06272 0.02551 -0.04538
Cu4 0.01214 -0.00097 0.00277
Zn1 -0.00033 0.00013 -0.00021
Zn2 0.00038 -0.00003 0.00004
Zn3 -0.00024 0.00031 -0.00055
Zn4 -0.00070 0.00018 -0.00001
Zn5 0.00027 -0.00026 0.00064
Zn6 0.00028 -0.00059 -0.00038

Cu3 moved by -0.01500 0.00001 -0.00002
Cl1 -0.00023 -0.00095 0.00144
Cl2 0.00000 0.00123 -0.00139
Cl3 0.00050 -0.00075 0.00164
Cl4 -0.00001 -0.00075 0.00123
Cl5 -0.00013 0.00064 -0.00088
Cl6 0.00004 0.00103 -0.00164
Cl7 -0.00009 -0.00083 0.00046
Cl8 -0.00008 0.00078 -0.00134
Cl9 -0.00015 -0.00077 0.00163
Cl10 0.00007 0.00042 0.00163
Cl11 0.00002 0.00076 -0.00154
Cl12 0.00010 0.00080 -0.00119
Cl13 -0.00011 -0.00105 0.00144
Cl14 0.00001 0.00064 -0.00143
Cl15 0.00015 -0.00104 0.00144
Cl16 -0.00002 -0.00080 0.00140
Cl17 -0.00003 0.00055 -0.00091
Cl18 -0.00005 0.00054 -0.00096
Cl19 0.00017 -0.00065 0.00122
Cl20 -0.00001 0.00043 -0.00089
Cl21 0.00002 -0.00035 0.00109
Cl22 0.00009 -0.00097 0.00047
Cl23 -0.00013 0.00091 -0.00145
Cl24 -0.00013 -0.00041 -0.00193
Cl25 -0.00010 -0.00078 0.00105
Cl26 -0.01179 0.01819 -0.00847
Cl27 -0.01137 -0.00370 -0.01858
Cl28 -0.00021 -0.00073 0.00125
Cl29 0.00003 0.00152 -0.00126
Cl30 0.00174 -0.00255 0.00427
Cl31 -0.01237 0.01841 -0.00629
Cl32 -0.00046 0.00030 -0.00259
Cl33 -0.00056 0.00060 0.00073
Cl34 0.00195 -0.00346 0.00631
Cl35 -0.01247 -0.00280 -0.02127
Cl36 -0.00003 0.00143 -0.00137
Mn1 0.00004 -0.00016 0.00052
Mn2 -0.00011 0.00025 0.00022
Mn3 -0.00018 -0.00018 -0.00034
Mn4 0.00031 0.00011 -0.00026
Ni1 0.00008 0.00014 -0.00068
Ni2 0.00024 0.00012 0.00007
Ni3 0.00331 -0.00192 0.00356
Ni4 -0.00099 0.00008 0.00032
Cu1 0.00310 -0.00166 0.00334
Cu2 -0.01171 0.00105 -0.00335
Cu3 0.06364 -0.02506 0.04610
Cu4 -0.01171 0.00205 -0.00273
Zn1 0.00077 -0.00021 0.00033
Zn2 -0.00023 0.00028 -0.00025
Zn3 0.00018 -0.00007 -0.00033
Zn4 0.00053 -0.00040 0.00068
Zn5 -0.00032 -0.00025 0.00029
Zn6 -0.00131 0.00001 -0.00081

Cu3 moved by 0.00288 0.01472 0.00009
Cl1 -0.00009 -0.00182 0.00140
Cl2 0.00015 0.00063 -0.00143
Cl3 0.00056 -0.00168 0.00132
Cl4 0.00008 -0.00095 0.00134
Cl5 0.00015 -0.00051 -0.00034
Cl6 0.00007 0.00096 -0.00149
Cl7 0.00112 -0.00019 0.00055
Cl8 -0.00010 0.00082 -0.00176
Cl9 0.00007 -0.00049 0.00049
Cl10 -0.00055 -0.00155 0.00047
Cl11 -0.00003 0.00096 -0.00168
Cl12 0.00010 0.00079 -0.00191
Cl13 -0.00026 -0.00100 0.00106
Cl14 -0.00022 0.00112 -0.00126
Cl15 0.00009 -0.00087 0.00139
Cl16 0.00003 -0.00084 0.00074
Cl17 0.00015 0.00101 -0.00218
Cl18 -0.00003 0.00048 -0.00047
Cl19 0.00014 -0.00187 0.00118
Cl20 -0.00003 -0.00101 -0.00101
Cl21 0.00016 -0.00135 0.00169
Cl22 0.00033 -0.00251 0.00009
Cl23 -0.00017 -0.00004 -0.00176
Cl24 0.00043 -0.00240 -0.00261
Cl25 -0.00039 -0.00023 0.00085
Cl26 -0.01334 0.04716 -0.01229
Cl27 0.00538 0.01432 0.02023
Cl28 -0.00014 -0.00054 0.00166
Cl29 0.00002 -0.00060 -0.00191
Cl30 -0.00025 0.00570 -0.00237
Cl31 -0.01431 0.05007 -0.01000
Cl32 0.00138 0.00056 -0.00241
Cl33 -0.00052 -0.00190 0.00003
Cl34 -0.00005 0.00401 -0.00050
Cl35 0.00513 0.01573 0.01673
Cl36 -0.00016 -0.00038 -0.00224
Mn1 0.00004 -0.00031 -0.00025
Mn2 -0.00010 -0.00081 0.00078
Mn3 0.00015 0.00005 0.00134
Mn4 -0.00022 -0.00024 0.00054
Ni1 0.00052 0.00141 -0.00086
Ni2 -0.00028 -0.00007 0.00098
Ni3 0.00035 0.01134 0.01012
Ni4 -0.00025 0.00237 0.00196
Cu1 0.00101 0.01065 0.00962
Cu2 0.00048 -0.00563 0.00184
Cu3 0.01286 -0.14413 -0.03287
Cu4 0.00024 -0.00454 0.00332
Zn1 0.00050 0.00334 0.00124
Zn2 -0.00006 -0.00072 -0.00013
Zn3 0.00022 0.00004 -0.00115
Zn4 0.00023 0.00248 0.00104
Zn5 0.00015 0.00096 -0.00010
Zn6 -0.00075 0.00222 0.00099

Cu3 moved by -0.00288 -0.01472 -0.00009
Cl1 -0.00037 -0.00021 0.00126
Cl2 -0.00007 0.00163 -0.00154
Cl3 0.00025 0.00024 0.00213
Cl4 -0.00012 -0.00068 0.00113
Cl5 -0.00048 0.00168 -0.00125
Cl6 -0.00002 0.00109 -0.00172
Cl7 -0.00098 -0.00049 0.00205
Cl8 -0.00012 0.00075 -0.00099
Cl9 -0.00011 -0.00094 0.00197
Cl10 0.00063 0.00107 0.00219
Cl11 0.00016 0.00064 -0.00149
Cl12 0.00016 0.00075 -0.00068
Cl13 -0.00009 -0.00108 0.00176
Cl14 0.00020 0.00008 -0.00107
Cl15 0.00035 -0.00117 0.00135
Cl16 0.00000 -0.00084 0.00184
Cl17 -0.00001 0.00026 -0.00060
Cl18 0.00005 0.00059 -0.00170
Cl19 0.00022 0.00077 0.00098
Cl20 0.00011 0.00210 -0.00110
Cl21 -0.00018 0.00044 0.00082
Cl22 -0.00006 0.00172 0.00222
Cl23 -0.00030 0.00180 -0.00097
Cl24 -0.00092 0.00302 -0.00015
Cl25 0.00013 -0.00123 0.00169
Cl26 0.01498 -0.04925 0.01080
Cl27 -0.00543 -0.01602 -0.01854
Cl28 -0.00012 -0.00077 0.00065
Cl29 0.00039 0.00170 -0.00047
Cl30 -0.00006 -0.00455 0.00083
Cl31 0.01317 -0.04767 0.01254
Cl32 -0.00153 0.00098 -0.00074
Cl33 0.00034 0.00085 0.00182
Cl34 -0.00008 -0.00555 0.00298
Cl35 -0.00498 -0.01506 -0.01888
Cl36 0.00028 0.00168 -0.00077
Mn1 -0.00037 0.00023 0.00085
Mn2 0.00033 0.00084 0.00012
Mn3 -0.00007 -0.00012 -0.00120
Mn4 0.00026 0.00034 -0.00100
Ni1 0.00013 -0.00115 0.00001
Ni2 0.00015 0.00014 -0.00075
Ni3 -0.00134 -0.01137 -0.00997
Ni4 -0.00001 -0.00258 -0.00114
Cu1 -0.00092 -0.01056 -0.01035
Cu2 -0.00088 0.00488 -0.00288
Cu3 -0.01186 0.14482 0.03380
Cu4 0.00020 0.00542 -0.00337
Zn1 -0.00007 -0.00342 -0.00112
Zn2 0.00021 0.00097 -0.00008
Zn3 -0.00027 0.00019 0.00027
Zn4 -0.00040 -0.00270 -0.00036
Zn5 -0.00020 -0.00147 0.00103
Zn6 -0.00028 -0.00278 -0.00218

Cu3 moved by 0.00151 0.00344 0.01452
Cl1 -0.00016 -0.00139 0.00096
Cl2 0.00014 0.00098 -0.00186
Cl3 0.00042 -0.00131 0.00142
Cl4 -0.00007 -0.00072 0.00081
Cl5 0.00003 0.00034 -0.00053
Cl6 -0.00009 0.00119 -0.00208
Cl7 0.00003 -0.00142 0.00172
Cl8 -0.00007 0.00058 -0.00226
Cl9 0.00009 -0.00081 0.00001
Cl10 -0.00058 -0.00279 0.00027
Cl11 0.00002 0.00086 -0.00230
Cl12 0.00011 0.00043 -0.00235
Cl13 -0.00024 -0.00128 0.00051
Cl14 -0.00015 0.00089 -0.00185
Cl15 0.00016 -0.00102 0.00062
Cl16 0.00007 -0.00121 0.00032
Cl17 0.00016 0.00061 -0.00262
Cl18 -0.00001 0.00091 -0.00146
Cl19 0.00012 -0.00115 0.00144
Cl20 -0.00009 -0.00013 -0.00079
Cl21 0.00007 -0.00050 0.00160
Cl22 0.00038 -0.00083 0.00203
Cl23 -0.00022 0.00034 -0.00158
Cl24 0.00002 -0.00011 -0.00090
Cl25 -0.00037 -0.00041 0.00030
Cl26 0.00371 0.00270 0.01011
Cl27 0.01865 0.01250 0.05770
Cl28 -0.00018 0.00007 0.00070
Cl29 -0.00093 -0.00027 0.00002
Cl30 -0.00098 0.00119 0.00375
Cl31 0.00470 -0.00054 0.01374
Cl32 0.00017 -0.00051 -0.00102
Cl33 -0.00139 -0.00162 0.00205
Cl34 -0.00104 -0.00010 0.00590
Cl35 0.02040 0.01618 0.05977
Cl36 0.00000 -0.00173 -0.00202
Mn1 -0.00049 -0.00079 0.00095
Mn2 0.00007 -0.00049 0.00240
Mn3 0.00031 0.00078 0.00243
Mn4 -0.00024 0.00048 0.00169
Ni1 0.00063 0.00018 -0.00037
Ni2 -0.00029 0.00046 0.00199
Ni3 -0.00362 0.01341 -0.00103
Ni4 0.00032 0.00203 0.00004
Cu1 -0.00296 0.01321 -0.00156
Cu2 0.00335 0.00019 -0.00745
Cu3 -0.04435 -0.05551 -0.13481
Cu4 0.00487 0.00197 -0.00774
Zn1 -0.00012 0.00210 0.00010
Zn2 0.00012 -0.00031 0.00156
Zn3 -0.00028 -0.00042 0.00018
Zn4 -0.00049 0.00151 0.00002
Zn5 0.00037 -0.00054 0.00050
Zn6 -0.00004 0.00183 -0.00106

Cu3 moved by -0.00151 -0.00344 -0.01452
Cl1 -0.00031 -0.00064 0.00169
Cl2 -0.00007 0.00128 -0.00112
Cl3 0.00040 -0.00013 0.00203
Cl4 0.00002 -0.00091 0.00165
Cl5 -0.00036 0.00084 -0.00107
Cl6 0.00014 0.00088 -0.00112
Cl7 0.00011 0.00075 0.00086
Cl8 -0.00015 0.00099 -0.00049
Cl9 -0.00013 -0.00062 0.00245
Cl10 0.00066 0.00232 0.00239
Cl11 0.00011 0.00075 -0.00087
Cl12 0.00015 0.00112 -0.00025
Cl13 -0.00011 -0.00080 0.00232
Cl14 0.00013 0.00029 -0.00048
Cl15 0.00028 -0.00102 0.00211
Cl16 -0.00003 -0.00047 0.00227
Cl17 -0.00001 0.00066 -0.00017
Cl18 0.00003 0.00014 -0.00071
Cl19 0.00024 0.00005 0.00073
Cl20 0.00017 0.00122 -0.00134
Cl21 -0.00008 -0.00042 0.00091
Cl22 -0.00010 0.00004 0.00028
Cl23 -0.00026 0.00142 -0.00115
Cl24 -0.00050 0.00071 -0.00187
Cl25 0.00011 -0.00105 0.00224
Cl26 -0.00365 -0.00120 -0.01215
Cl27 -0.02041 -0.01598 -0.05978
Cl28 -0.00008 -0.00137 0.00161
Cl29 0.00135 0.00138 -0.00243
Cl30 0.00070 -0.00003 -0.00532
Cl31 -0.00417 -0.00056 -0.01052
Cl32 -0.00032 0.00205 -0.00211
Cl33 0.00123 0.00055 -0.00018
Cl34 0.00086 -0.00144 -0.00338
Cl35 -0.01840 -0.01378 -0.05808
Cl36 0.00012 0.00302 -0.00100
Mn1 0.00016 0.00070 -0.00036
Mn2 0.00017 0.00051 -0.00149
Mn3 -0.00024 -0.00086 -0.00229
Mn4 0.00028 -0.00038 -0.00216
Ni1 0.00002 0.00009 -0.00046
Ni2 0.00015 -0.00040 -0.00176
Ni3 0.00269 -0.01351 0.00110
Ni4 -0.00057 -0.00223 0.00076
Cu1 0.00301 -0.01306 0.00092
Cu2 -0.00380 -0.00096 0.00649
Cu3 0.04513 0.05618 0.13554
Cu4 -0.00439 -0.00107 0.00762
Zn1 0.00055 -0.00219 0.00002
Zn2 0.00004 0.00057 -0.00177
Zn3 0.00023 0.00066 -0.00106
Zn4 0.00031 -0.00172 0.00064
Zn5 -0.00041 0.00003 0.00042
Zn6 -0.00100 -0.00240 -0.00012

Cu4 moved by 0.01500 -0.00001 0.00002
Cl1 -0.00021 -0.00113 0.00136
Cl2 -0.00007 0.00108 -0.00130
Cl3 0.00039 -0.00083 0.00160
Cl4 0.00006 -0.00082 0.00121
Cl5 -0.00007 0.00052 -0.00089
Cl6 0.00008 0.00088 -0.00163
Cl7 0.00014 -0.00103 0.00102
Cl8 -0.00011 0.00085 -0.00140
Cl9 -0.00014 -0.00057 0.00138
Cl10 0.00000 -0.00025 0.00136
Cl11 0.00006 0.00083 -0.00151
Cl12 0.00009 0.00081 -0.00131
Cl13 -0.00016 -0.00107 0.00131
Cl14 0.00013 0.00071 -0.00156
Cl15 0.00013 -0.00101 0.00145
Cl16 0.00008 -0.00075 0.00101
Cl17 0.00010 0.00065 -0.00145
Cl18 -0.00001 0.00046 -0.00066
Cl19 0.00032 0.00012 0.00200
Cl20 -0.00006 0.00047 -0.00111
Cl21 0.00004 -0.00044 0.00113
Cl22 -0.00006 -0.00120 0.00118
Cl23 -0.00006 -0.00019 -0.00150
Cl24 -0.00025 0.00040 -0.00152
Cl25 -0.00002 -0.00064 0.00127
Cl26 0.00022 -0.00033 -0.00119
Cl27 0.00030 -0.00003 0.00199
Cl28 -0.00014 -0.00089 0.00150
Cl29 0.00024 0.00116 -0.00071
Cl30 0.01199 -0.02042 0.00725
Cl31 -0.00159 0.00403 -0.00404
Cl32 0.01305 0.00300 0.01560
Cl33 0.01203 -0.01426 0.00770
Cl34 0.01263 0.00364 0.02400
Cl35 -0.00243 0.00248 -0.00757
Cl36 -0.00016 0.00106 -0.00079
Mn1 0.00020 -0.00001 0.00035
Mn2 -0.00007 0.00002 0.00000
Mn3 -0.00020 -0.00012 0.00012
Mn4 0.00022 0.00012 0.00008
Ni1 0.00014 0.00048 -0.00052
Ni2 0.00011 -0.00023 0.00020
Ni3 0.01545 -0.00167 0.00358
Ni4 -0.00498 0.00215 -0.00395
Cu1 0.00069 -0.00027 0.00011
Cu2 -0.00313 0.00117 -0.00342
Cu3 0.01239 -0.00214 0.00442
Cu4 -0.06700 0.02310 -0.04529
Zn1 0.00036 0.00006 0.00037
Zn2 -0.00027 -0.00001 -0.00022
Zn3 0.00032 0.00003 -0.00041
Zn4 0.00100 -0.00016 0.00027
Zn5 -0.00080 0.00029 -0.00006
Zn6 -0.00094 -0.00009 -0.00081

Cu4 moved by -0.01500 0.00001 -0.00002
Cl1 -0.00025 -0.00089 0.00130
Cl2 0.00015 0.00118 -0.00167
Cl3 0.00042 -0.00061 0.00185
Cl4 -0.00011 -0.00081 0.00126
Cl5 -0.00026 0.00065 -0.00070
Cl6 -0.00003 0.00118 -0.00157
Cl7 0.00001 0.00034 0.00156
Cl8 -0.00011 0.00071 -0.00135
Cl9 0.00010 -0.00086 0.00107
Cl10 0.00009 -0.00021 0.00131
Cl11 0.00007 0.00078 -0.00166
Cl12 0.00017 0.00074 -0.00129
Cl13 -0.00019 -0.00101 0.00152
Cl14 -0.00015 0.00049 -0.00077
Cl15 0.00030 -0.00104 0.00129
Cl16 -0.00005 -0.00092 0.00158
Cl17 0.00005 0.00062 -0.00134
Cl18 0.00003 0.00061 -0.00151
Cl19 0.00004 -0.00122 0.00017
Cl20 0.00014 0.00061 -0.00102
Cl21 -0.00006 -0.00048 0.00138
Cl22 0.00034 0.00040 0.00112
Cl23 -0.00042 0.00196 -0.00123
Cl24 -0.00025 0.00024 -0.00124
Cl25 -0.00024 -0.00082 0.00126
Cl26 -0.00016 0.00170 -0.00085
Cl27 -0.00013 -0.00155 0.00048
Cl28 -0.00012 -0.00041 0.00081
Cl29 0.00017 -0.00007 -0.00170
Cl30 -0.01245 0.02103 -0.00864
Cl31 0.00256 -0.00478 0.00692
Cl32 -0.01297 -0.00120 -0.01799
Cl33 -0.01244 0.01396 -0.00602
Cl34 -0.01261 -0.00531 -0.02206
Cl35 0.00195 -0.00206 0.00501
Cl36 0.00027 0.00022 -0.00223
Mn1 -0.00053 -0.00008 0.00024
Mn2 0.00031 0.00001 0.00091
Mn3 0.00027 0.00005 0.00002
Mn4 -0.00018 -0.00001 -0.00055
Ni1 0.00051 -0.00022 -0.00033
Ni2 -0.00024 0.00030 0.00003
Ni3 -0.01641 0.00172 -0.00341
Ni4 0.00473 -0.00244 0.00472
Cu1 -0.00063 0.00049 -0.00073
Cu2 0.00274 -0.00186 0.00245
Cu3 -0.01146 0.00253 -0.00374
Cu4 0.06739 -0.02261 0.04501
Zn1 0.00008 -0.00015 -0.00025
Zn2 0.00042 0.00025 0.00000
Zn3 -0.00037 0.00020 -0.00047
Zn4 -0.00118 -0.00006 0.00040
Zn5 0.00077 -0.00081 0.00099
Zn6 -0.00010 -0.00046 -0.00037

Cu4 moved by 0.00288 0.01472 0.00009
Cl1 -0.00016 -0.00126 0.00144
Cl2 0.00014 0.00007 -0.00187
Cl3 0.00054 -0.00148 0.00173
Cl4 -0.00010 -0.00068 0.00122
Cl5 -0.00020 0.00040 -0.00025
Cl6 0.00011 0.00048 -0.00152
Cl7 -0.00038 -0.00127 0.00039
Cl8 -0.00022 0.00095 -0.00148
Cl9 -0.00031 -0.00009 0.00066
Cl10 0.00011 -0.00113 0.00090
Cl11 0.00014 0.00079 -0.00150
Cl12 0.00012 0.00084 -0.00177
Cl13 -0.00020 -0.00105 0.00074
Cl14 0.00013 0.00099 -0.00190
Cl15 0.00012 -0.00098 0.00105
Cl16 0.00001 -0.00057 0.00060
Cl17 0.00005 0.00075 -0.00200
Cl18 -0.00014 0.00090 -0.00112
Cl19 0.00034 -0.00287 0.00007
Cl20 0.00029 -0.00070 -0.00066
Cl21 -0.00007 -0.00218 0.00135
Cl22 -0.00028 -0.00216 0.00008
Cl23 -0.00046 -0.00062 -0.00222
Cl24 -0.00022 -0.00117 -0.00137
Cl25 -0.00006 -0.00060 0.00182
Cl26 -0.00015 -0.00043 -0.00210
Cl27 0.00113 -0.00073 0.00067
Cl28 0.00011 -0.00158 0.00171
Cl29 0.00073 -0.00211 -0.00224
Cl30 -0.01333 0.04716 -0.01209
Cl31 -0.00047 0.00557 0.00039
Cl32 0.00496 0.01412 0.01346
Cl33 -0.01218 0.03878 -0.00759
Cl34 0.00605 0.01604 0.02279
Cl35 -0.00027 0.00565 -0.00360
Cl36 0.00090 0.00005 -0.00310
Mn1 0.00002 0.00123 -0.00043
Mn2 0.00033 -0.00031 -0.00018
Mn3 -0.00011 -0.00022 0.00115
Mn4 0.00009 0.00005 0.00103
Ni1 0.00053 0.00016 -0.00097
Ni2 -0.00036 -0.00071 0.00034
Ni3 0.00055 -0.00568 0.00387
Ni4 0.00082 0.01063 0.00901
Cu1 -0.00018 0.00200 0.00115
Cu2 0.00106 0.01004 0.00965
Cu3 0.00128 -0.00484 0.00392
Cu4 0.00932 -0.13216 -0.03508
Zn1 0.00045 0.00168 -0.00025
Zn2 -0.00019 -0.00023 0.00067
Zn3 -0.00010 -0.00061 -0.00044
Zn4 -0.00018 0.00344 0.00211
Zn5 0.00026 0.00265 0.00109
Zn6 -0.00035 0.00299 0.00065

Cu4 moved by -0.00288 -0.01472 -0.00009
Cl1 -0.00030 -0.00077 0.00122
Cl2 -0.00006 0.00219 -0.00110
Cl3 0.00027 0.00005 0.00172
Cl4 0.00005 -0.00094 0.00125
Cl5 -0.00014 0.00077 -0.00134
Cl6 -0.00006 0.00158 -0.00168
Cl7 0.00053 0.00058 0.00218
Cl8 0.00000 0.00062 -0.00127
Cl9 0.00026 -0.00134 0.00180
Cl10 -0.00002 0.00067 0.00177
Cl11 -0.00001 0.00081 -0.00167
Cl12 0.00014 0.00071 -0.00082
Cl13 -0.00015 -0.00104 0.00208
Cl14 -0.00015 0.00021 -0.00043
Cl15 0.00032 -0.00107 0.00168
Cl16 0.00002 -0.00111 0.00198
Cl17 0.00010 0.00051 -0.00079
Cl18 0.00017 0.00017 -0.00106
Cl19 0.00002 0.00177 0.00209
Cl20 -0.00020 0.00178 -0.00146
Cl21 0.00006 0.00127 0.00116
Cl22 0.00054 0.00137 0.00222
Cl23 -0.00002 0.00240 -0.00051
Cl24 -0.00028 0.00180 -0.00139
Cl25 -0.00020 -0.00086 0.00071
Cl26 0.00022 0.00178 0.00006
Cl27 -0.00098 -0.00088 0.00180
Cl28 -0.00038 0.00028 0.00060
Cl29 -0.00033 0.00321 -0.00015
Cl30 0.01463 -0.04953 0.01112
Cl31 0.00105 -0.00655 0.00281
Cl32 -0.00475 -0.01236 -0.01585
Cl33 0.01053 -0.03735 0.00909
Cl34 -0.00643 -0.01764 -0.02112
Cl35 0.00012 -0.00504 0.00076
Cl36 -0.00076 0.00125 0.00007
Mn1 -0.00035 -0.00132 0.00103
Mn2 -0.00009 0.00034 0.00109
Mn3 0.00019 0.00014 -0.00101
Mn4 -0.00005 0.00006 -0.00150
Ni1 0.00012 0.00010 0.00012
Ni2 0.00023 0.00078 -0.00010
Ni3 -0.00150 0.00546 -0.00379
Ni4 -0.00109 -0.01072 -0.00809
Cu1 0.00024 -0.00176 -0.00177
Cu2 -0.00142 -0.01097 -0.01078
Cu3 -0.00036 0.00543 -0.00316
Cu4 -0.00912 0.13404 0.03481
Zn1 -0.00002 -0.00178 0.00037
Zn2 0.00034 0.00048 -0.00088
Zn3 0.00004 0.00083 -0.00044
Zn4 0.00001 -0.00367 -0.00143
Zn5 -0.00030 -0.00318 -0.00016
Zn6 -0.00069 -0.00354 -0.00184

Cu4 moved by 0.00151 0.00344 0.01452
Cl1 -0.00032 -0.00094 0.00088
Cl2 0.00005 0.00050 -0.00183
Cl3 0.00050 -0.00106 0.00136
Cl4 -0.00006 -0.00073 0.00053
Cl5 -0.00022 0.00103 -0.00125
Cl6 0.00007 0.00085 -0.00199
Cl7 -0.00028 -0.00280 0.00023
Cl8 -0.00012 0.00079 -0.00215
Cl9 -0.00020 -0.00041 0.00020
Cl10 0.00006 -0.00079 0.00103
Cl11 0.00001 0.00097 -0.00207
Cl12 0.00011 0.00050 -0.00229
Cl13 -0.00017 -0.00144 0.00027
Cl14 0.00013 0.00059 -0.00241
Cl15 0.00017 -0.00125 0.00043
Cl16 0.00005 -0.00100 0.00013
Cl17 0.00009 0.00031 -0.00243
Cl18 -0.00010 0.00076 -0.00181
Cl19 0.00043 -0.00128 0.00176
Cl20 0.00018 0.00028 -0.00072
Cl21 -0.00013 -0.00120 0.00155
Cl22 -0.00078 -0.00212 0.00250
Cl23 -0.00026 -0.00149 -0.00197
Cl24 -0.00033 -0.00027 -0.00112
Cl25 -0.00008 -0.00016 0.00069
Cl26 -0.00104 0.00001 -0.00002
Cl27 -0.00004 -0.00215 0.00167
Cl28 -0.00001 -0.00067 0.00144
Cl29 0.00051 0.00016 -0.00038
Cl30 0.00336 0.00365 0.01066
Cl31 -0.00021 -0.00005 0.00701
Cl32 0.01857 0.01391 0.04800
Cl33 0.00418 -0.00019 0.01162
Cl34 0.01946 0.01367 0.05974
Cl35 -0.00001 0.00170 0.00389
Cl36 0.00011 -0.00104 -0.00111
Mn1 0.00009 -0.00023 0.00039
Mn2 -0.00020 -0.00072 0.00124
Mn3 -0.00007 0.00054 0.00226
Mn4 0.00024 0.00088 0.00215
Ni1 0.00002 -0.00041 0.00001
Ni2 -0.00014 -0.00018 0.00181
Ni3 0.00456 0.00162 -0.00879
Ni4 -0.00362 0.01184 -0.00030
Cu1 0.00043 0.00195 -0.00075
Cu2 -0.00361 0.01271 -0.00192
Cu3 0.00396 0.00178 -0.00714
Cu4 -0.04491 -0.05447 -0.12421
Zn1 0.00060 -0.00001 0.00016
Zn2 -0.00018 0.00047 0.00201
Zn3 0.00001 -0.00035 0.00130
Zn4 0.00027 0.00268 0.00015
Zn5 -0.00028 0.00139 0.00032
Zn6 -0.00087 0.00188 -0.00073

Cu4 moved by -0.00151 -0.00344 -0.01452
Cl1 -0.00014 -0.00109 0.00178
Cl2 0.00003 0.00176 -0.00114
Cl3 0.00031 -0.00038 0.00209
Cl4 0.00001 -0.00090 0.00194
Cl5 -0.00012 0.00014 -0.00035
Cl6 -0.00002 0.00121 -0.00121
Cl7 0.00043 0.00213 0.00234
Cl8 -0.00010 0.00078 -0.00060
Cl9 0.00016 -0.00102 0.00226
Cl10 0.00003 0.00033 0.00164
Cl11 0.00011 0.00064 -0.00109
Cl12 0.00015 0.00105 -0.00031
Cl13 -0.00018 -0.00064 0.00256
Cl14 -0.00015 0.00059 0.00008
Cl15 0.00027 -0.00080 0.00230
Cl16 -0.00002 -0.00067 0.00246
Cl17 0.00006 0.00096 -0.00035
Cl18 0.00012 0.00030 -0.00036
Cl19 -0.00007 0.00018 0.00041
Cl20 -0.00010 0.00081 -0.00141
Cl21 0.00011 0.00028 0.00097
Cl22 0.00104 0.00132 -0.00017
Cl23 -0.00022 0.00325 -0.00076
Cl24 -0.00017 0.00091 -0.00164
Cl25 -0.00018 -0.00129 0.00185
Cl26 0.00112 0.00136 -0.00204
Cl27 0.00019 0.00056 0.00078
Cl28 -0.00025 -0.00064 0.00087
Cl29 -0.00011 0.00093 -0.00201
Cl30 -0.00365 -0.00236 -0.01219
Cl31 0.00075 -0.00091 -0.00379
Cl32 -0.01670 -0.01078 -0.04766
Cl33 -0.00440 -0.00093 -0.00973
Cl34 -0.02165 -0.01717 -0.06193
Cl35 -0.00006 -0.00110 -0.00682
Cl36 0.00002 0.00233 -0.00190
Mn1 -0.00042 0.00014 0.00019
Mn2 0.00043 0.00075 -0.00035
Mn3 0.00015 -0.00062 -0.00212
Mn4 -0.00020 -0.00077 -0.00263
Ni1 0.00064 0.00067 -0.00085
Ni2 0.00000 0.00024 -0.00158
Ni3 -0.00545 -0.00180 0.00877
Ni4 0.00339 -0.01198 0.00112
Cu1 -0.00037 -0.00172 0.00015
Cu2 0.00320 -0.01357 0.00087
Cu3 -0.00310 -0.00121 0.00798
Cu4 0.04537 0.05570 0.12534
Zn1 -0.00017 -0.00008 -0.00004
Zn2 0.00034 -0.00022 -0.00222
Zn3 -0.00006 0.00058 -0.00218
Zn4 -0.00045 -0.00289 0.00051
Zn5 0.00024 -0.00190 0.00060
Zn6 -0.00017 -0.00244 -0.00045

Zn1 moved by 0.01500 -0.00001 0.00002
Cl1 0.00675 0.00028 0.01439
Cl2 0.00004 0.00115 -0.00158
Cl3 0.00492 0.00571 -0.01183
Cl4 -0.00048 -0.00008 0.00223
Cl5 0.00692 -0.01166 0.00507
Cl6 0.00008 0.00116 -0.00182
Cl7 -0.00037 -0.00225 0.00069
Cl8 0.00009 0.00079 -0.00127
Cl9 0.00001 -0.00074 0.00137
Cl10 0.00576 -0.00956 0.00618
Cl11 -0.00010 0.00098 -0.00132
Cl12 -0.00002 0.00034 -0.00098
Cl13 -0.00029 -0.00109 0.00158
Cl14 -0.00007 0.00162 -0.00035
Cl15 0.00020 -0.00226 0.00087
Cl16 0.00006 -0.00098 0.00128
Cl17 0.00013 0.00060 -0.00165
Cl18 -0.00046 -0.00066 -0.00117
Cl19 0.00032 -0.00040 0.00082
Cl20 0.00433 0.00842 -0.01336
Cl21 0.00000 -0.00039 0.00123
Cl22 -0.00003 -0.00039 0.00166
Cl23 -0.00033 0.00092 -0.00125
Cl24 0.00597 0.00189 0.01058
Cl25 -0.00013 -0.00067 0.00130
Cl26 0.00014 -0.00017 -0.00148
Cl27 0.00011 0.00000 0.00169
Cl28 -0.00019 -0.00059 0.00120
Cl29 -0.00023 0.00214 0.00012
Cl30 -0.00022 0.00060 -0.00075
Cl31 0.00033 -0.00072 0.00166
Cl32 -0.00007 0.00068 -0.00150
Cl33 0.00004 -0.00068 0.00087
Cl34 -0.00023 -0.00072 0.00098
Cl35 -0.00002 0.00024 -0.00149
Cl36 0.00010 0.00067 -0.00150
Mn1 -0.00042 -0.00023 0.00020
Mn2 0.00030 -0.00035 0.00044
Mn3 0.00043 0.00019 0.00023
Mn4 -0.00080 0.00067 -0.00065
Ni1 0.02029 -0.00255 0.00427
Ni2 -0.00026 0.00015 -0.00038
Ni3 -0.00063 0.00024 -0.00029
Ni4 0.00025 -0.00024 0.00037
Cu1 -0.00513 0.00230 -0.00434
Cu2 0.00078 -0.00079 0.00010
Cu3 -0.00008 0.00068 0.00000
Cu4 0.00035 0.00066 0.00030
Zn1 -0.06294 0.00660 -0.01427
Zn2 0.00151 -0.00004 0.00005
Zn3 -0.00614 0.00291 -0.00547
Zn4 -0.00045 -0.00032 0.00015
Zn5 0.00019 -0.00028 0.00072
Zn6 0.01969 -0.00375 0.00604

Zn1 moved by -0.01500 0.00001 -0.00002
Cl1 -0.00728 -0.00252 -0.01218
Cl2 0.00003 0.00110 -0.00140
Cl3 -0.00275 -0.00667 0.01443
Cl4 0.00043 -0.00153 0.00024
Cl5 -0.00717 0.01234 -0.00661
Cl6 -0.00003 0.00090 -0.00139
Cl7 0.00051 0.00156 0.00188
Cl8 -0.00031 0.00078 -0.00147
Cl9 -0.00005 -0.00069 0.00109
Cl10 -0.00566 0.00941 -0.00353
Cl11 0.00023 0.00063 -0.00185
Cl12 0.00028 0.00120 -0.00161
Cl13 -0.00006 -0.00099 0.00125
Cl14 0.00005 -0.00044 -0.00199
Cl15 0.00024 0.00021 0.00186
Cl16 -0.00003 -0.00070 0.00130
Cl17 0.00002 0.00067 -0.00114
Cl18 0.00048 0.00174 -0.00099
Cl19 0.00004 -0.00070 0.00134
Cl20 -0.00567 -0.00782 0.01214
Cl21 -0.00002 -0.00053 0.00128
Cl22 0.00031 -0.00040 0.00064
Cl23 -0.00015 0.00084 -0.00148
Cl24 -0.00649 -0.00110 -0.01305
Cl25 -0.00013 -0.00079 0.00124
Cl26 -0.00007 0.00153 -0.00057
Cl27 0.00004 -0.00160 0.00076
Cl28 -0.00008 -0.00073 0.00111
Cl29 0.00064 -0.00105 -0.00252
Cl30 -0.00005 0.00056 -0.00082
Cl31 0.00020 -0.00023 0.00156
Cl32 -0.00009 0.00086 -0.00164
Cl33 -0.00020 -0.00038 0.00099
Cl34 0.00005 -0.00081 0.00152
Cl35 -0.00005 0.00036 -0.00139
Cl36 0.00002 0.00062 -0.00152
Mn1 0.00010 0.00015 0.00039
Mn2 -0.00007 0.00038 0.00046
Mn3 -0.00035 -0.00027 -0.00009
Mn4 0.00083 -0.00056 0.00018
Ni1 -0.01964 0.00259 -0.00523
Ni2 0.00012 -0.00008 0.00060
Ni3 -0.00032 -0.00044 0.00034
Ni4 -0.00050 0.00003 0.00044
Cu1 0.00519 -0.00211 0.00370
Cu2 -0.00118 0.00002 -0.00112
Cu3 0.00102 -0.00012 0.00077
Cu4 0.00007 0.00024 -0.00037
Zn1 0.06345 -0.00645 0.01444
Zn2 -0.00136 0.00029 -0.00026
Zn3 0.00608 -0.00263 0.00462
Zn4 0.00028 0.00011 0.00053
Zn5 -0.00023 -0.00023 0.00021
Zn6 -0.02073 0.00342 -0.00710

Zn1 moved by 0.00288 0.01472 0.00009
Cl1 0.00358 0.00493 0.01349
Cl2 0.00001 0.00120 -0.00224
Cl3 0.00263 0.00976 -0.00347
Cl4 0.00100 -0.00161 -0.00112
Cl5 -0.00734 0.02445 -0.01146
Cl6 0.00001 0.00135 -0.00246
Cl7 0.00037 -0.00316 -0.00030
Cl8 -0.00005 0.00086 -0.00086
Cl9 0.00002 -0.00077 0.00130
Cl10 -0.00833 0.02753 -0.01033
Cl11 -0.00019 0.00147 -0.00199
Cl12 0.00038 -0.00014 -0.00060
Cl13 -0.00006 -0.00233 0.00093
Cl14 0.00025 -0.00279 -0.00263
Cl15 0.00016 -0.00301 0.00033
Cl16 0.00008 -0.00148 0.00130
Cl17 0.00007 -0.00155 -0.00127
Cl18 -0.00050 -0.00210 -0.00274
Cl19 0.00031 -0.00020 0.00041
Cl20 0.00236 0.01262 -0.00606
Cl21 0.00000 -0.00023 0.00056
Cl22 -0.00003 -0.00008 0.00125
Cl23 -0.00031 0.00099 -0.00165
Cl24 0.00470 0.00736 0.01472
Cl25 -0.00025 -0.00054 0.00112
Cl26 -0.00038 -0.00075 -0.00192
Cl27 0.00060 -0.00351 0.00014
Cl28 -0.00016 -0.00049 0.00059
Cl29 0.00085 0.00065 -0.00266
Cl30 -0.00014 -0.00034 -0.00117
Cl31 0.00070 -0.00209 0.00213
Cl32 -0.00008 0.00051 -0.00154
Cl33 -0.00010 -0.00100 0.00145
Cl34 0.00012 -0.00238 0.00129
Cl35 -0.00014 -0.00059 -0.00162
Cl36 -0.00001 0.00070 -0.00152
Mn1 -0.00038 -0.00041 0.00147
Mn2 -0.00012 -0.00090 0.00087
Mn3 0.00026 0.00154 -0.00068
Mn4 0.00038 0.00345 0.00057
Ni1 0.00119 -0.00715 0.00551
Ni2 0.00010 -0.00031 -0.00055
Ni3 -0.00012 0.00034 -0.00066
Ni4 -0.00018 -0.00071 0.00028
Cu1 0.00152 0.01042 0.00930
Cu2 -0.00018 0.00253 0.00156
Cu3 0.00053 0.00371 0.00168
Cu4 0.00034 0.00220 -0.00035
Zn1 -0.00564 -0.08462 -0.02201
Zn2 -0.00002 0.00465 0.00237
Zn3 0.00150 0.01198 0.01050
Zn4 -0.00038 -0.00059 0.00112
Zn5 0.00004 -0.00041 0.00195
Zn6 0.00102 -0.00895 0.00566

Zn1 moved by -0.00288 -0.01472 -0.00009
Cl1 -0.00425 -0.00696 -0.01126
Cl2 0.00007 0.00106 -0.00074
Cl3 -0.00158 -0.01122 0.00680
Cl4 -0.00106 -0.00002 0.00361
Cl5 0.00809 -0.02504 0.01024
Cl6 0.00004 0.00071 -0.00075
Cl7 -0.00022 0.00248 0.00287
Cl8 -0.00017 0.00071 -0.00188
Cl9 -0.00006 -0.00065 0.00116
Cl10 0.00736 -0.02600 0.01261
Cl11 0.00032 0.00014 -0.00118
Cl12 -0.00012 0.00169 -0.00199
Cl13 -0.00028 0.00024 0.00190
Cl14 -0.00027 0.00397 0.00031
Cl15 0.00027 0.00095 0.00240
Cl16 -0.00005 -0.00020 0.00129
Cl17 0.00008 0.00281 -0.00151
Cl18 0.00053 0.00316 0.00058
Cl19 0.00005 -0.00091 0.00176
Cl20 -0.00251 -0.01150 0.00407
Cl21 -0.00002 -0.00069 0.00195
Cl22 0.00031 -0.00071 0.00105
Cl23 -0.00017 0.00077 -0.00108
Cl24 -0.00496 -0.00671 -0.01694
Cl25 -0.00001 -0.00092 0.00142
Cl26 0.00044 0.00212 -0.00012
Cl27 -0.00044 0.00191 0.00232
Cl28 -0.00010 -0.00083 0.00172
Cl29 -0.00044 0.00047 0.00025
Cl30 -0.00012 0.00150 -0.00039
Cl31 -0.00017 0.00114 0.00108
Cl32 -0.00008 0.00103 -0.00160
Cl33 -0.00006 -0.00006 0.00040
Cl34 -0.00031 0.00085 0.00121
Cl35 0.00006 0.00119 -0.00126
Cl36 0.00013 0.00059 -0.00150
Mn1 0.00005 0.00033 -0.00088
Mn2 0.00035 0.00092 0.00003
Mn3 -0.00019 -0.00162 0.00081
Mn4 -0.00034 -0.00334 -0.00104
Ni1 -0.00055 0.00747 -0.00638
Ni2 -0.00023 0.00038 0.00078
Ni3 -0.00084 -0.00052 0.00070
Ni4 -0.00007 0.00051 0.00054
Cu1 -0.00145 -0.01010 -0.00981
Cu2 -0.00022 -0.00331 -0.00257
Cu3 0.00041 -0.00314 -0.00090
Cu4 0.00008 -0.00130 0.00028
Zn1 0.00603 0.08431 0.02202
Zn2 0.00017 -0.00439 -0.00259
Zn3 -0.00156 -0.01183 -0.01151
Zn4 0.00020 0.00037 -0.00044
Zn5 -0.00008 -0.00011 -0.00102
Zn6 -0.00206 0.00833 -0.00681

Zn1 moved by 0.00151 0.00344 0.01452
Cl1 0.00956 0.00126 0.03291
Cl2 0.00006 0.00062 -0.00302
Cl3 -0.00111 0.00043 0.01394
Cl4 -0.00004 -0.00343 0.00183
Cl5 0.00108 0.00211 0.00471
Cl6 0.00004 0.00069 -0.00337
Cl7 -0.00102 -0.00143 0.00339
Cl8 0.00001 0.00148 -0.00235
Cl9 -0.00005 -0.00050 0.00047
Cl10 0.00067 0.00352 0.00585
Cl11 -0.00021 0.00118 -0.00307
Cl12 0.00028 0.00098 -0.00113
Cl13 -0.00022 -0.00178 0.00098
Cl14 -0.00007 -0.00016 -0.00028
Cl15 -0.00001 -0.00435 0.00033
Cl16 0.00008 -0.00083 0.00079
Cl17 -0.00004 -0.00011 -0.00095
Cl18 -0.00124 -0.00195 0.00096
Cl19 0.00033 -0.00068 -0.00048
Cl20 -0.00209 0.00017 0.01028
Cl21 0.00005 -0.00087 -0.00018
Cl22 -0.00005 -0.00016 0.00015
Cl23 -0.00027 0.00058 -0.00255
Cl24 0.01169 0.00556 0.03543
Cl25 -0.00021 -0.00077 0.00009
Cl26 -0.00041 -0.00176 -0.00222
Cl27 0.00033 -0.00117 0.00173
Cl28 -0.00013 -0.00100 -0.00026
Cl29 -0.00065 -0.00215 -0.00137
Cl30 -0.00020 -0.00006 -0.00116
Cl31 0.00038 -0.00081 0.00176
Cl32 -0.00014 0.00074 -0.00209
Cl33 -0.00020 -0.00012 0.00051
Cl34 -0.00003 -0.00127 0.00156
Cl35 -0.00013 0.00000 -0.00203
Cl36 0.00000 0.00069 -0.00242
Mn1 -0.00031 0.00078 0.00332
Mn2 0.00004 -0.00024 0.00338
Mn3 0.00028 -0.00053 0.00042
Mn4 -0.00029 0.00176 -0.00052
Ni1 0.00692 0.00338 -0.01287
Ni2 -0.00055 -0.00090 0.00126
Ni3 -0.00061 -0.00057 0.00079
Ni4 -0.00021 -0.00044 0.00222
Cu1 -0.00459 0.01278 -0.00265
Cu2 -0.00010 0.00214 -0.00100
Cu3 0.00019 0.00232 0.00044
Cu4 0.00055 0.00050 0.00006
Zn1 -0.01845 -0.03812 -0.07212
Zn2 0.00066 0.00379 -0.00060
Zn3 -0.00485 0.01508 -0.00354
Zn4 -0.00032 0.00040 0.00314
Zn5 0.00028 0.00081 0.00380
Zn6 0.00532 0.00241 -0.01428

Zn1 moved by -0.00151 -0.00344 -0.01452
Cl1 -0.01143 -0.00433 -0.03273
Cl2 0.00002 0.00164 0.00005
Cl3 0.00200 -0.00184 -0.01044
Cl4 -0.00001 0.00182 0.00062
Cl5 -0.00153 -0.00067 -0.00639
Cl6 0.00001 0.00137 0.00017
Cl7 0.00116 0.00074 -0.00078
Cl8 -0.00024 0.00008 -0.00039
Cl9 0.00000 -0.00093 0.00199
Cl10 -0.00050 -0.00423 -0.00316
Cl11 0.00034 0.00041 -0.00009
Cl12 -0.00002 0.00057 -0.00147
Cl13 -0.00013 -0.00030 0.00185
Cl14 0.00005 0.00134 -0.00206
Cl15 0.00045 0.00231 0.00240
Cl16 -0.00005 -0.00085 0.00180
Cl17 0.00019 0.00138 -0.00185
Cl18 0.00127 0.00303 -0.00316
Cl19 0.00003 -0.00042 0.00264
Cl20 0.00208 0.00089 -0.01246
Cl21 -0.00006 -0.00005 0.00270
Cl22 0.00032 -0.00063 0.00215
Cl23 -0.00020 0.00118 -0.00018
Cl24 -0.01083 -0.00369 -0.03552
Cl25 -0.00005 -0.00068 0.00245
Cl26 0.00047 0.00310 0.00017
Cl27 -0.00018 -0.00041 0.00073
Cl28 -0.00013 -0.00031 0.00257
Cl29 0.00105 0.00324 -0.00102
Cl30 -0.00007 0.00122 -0.00039
Cl31 0.00015 -0.00014 0.00146
Cl32 -0.00003 0.00080 -0.00105
Cl33 0.00004 -0.00093 0.00135
Cl34 -0.00016 -0.00025 0.00094
Cl35 0.00005 0.00060 -0.00085
Cl36 0.00012 0.00060 -0.00060
Mn1 -0.00002 -0.00086 -0.00273
Mn2 0.00019 0.00027 -0.00248
Mn3 -0.00021 0.00046 -0.00028
Mn4 0.00033 -0.00166 0.00006
Ni1 -0.00637 -0.00311 0.01213
Ni2 0.00042 0.00097 -0.00103
Ni3 -0.00035 0.00038 -0.00076
Ni4 -0.00004 0.00022 -0.00141
Cu1 0.00462 -0.01243 0.00200
Cu2 -0.00029 -0.00289 -0.00003
Cu3 0.00074 -0.00175 0.00033
Cu4 -0.00012 0.00039 -0.00014
Zn1 0.01900 0.03784 0.07209
Zn2 -0.00051 -0.00355 0.00041
Zn3 0.00484 -0.01498 0.00272
Zn4 0.00014 -0.00062 -0.00246
Zn5 -0.00032 -0.00132 -0.00287
Zn6 -0.00625 -0.00299 0.01299

Zn2 moved by 0.01500 -0.00001 0.00002
Cl1 -0.00058 -0.00300 0.00081
Cl2 0.00025 0.00123 -0.00137
Cl3 0.00061 -0.00013 0.00241
Cl4 0.00547 -0.01020 0.00606
Cl5 -0.00051 0.00207 0.00063
Cl6 -0.00022 0.00046 -0.00118
Cl7 0.00010 -0.00078 0.00154
Cl8 -0.00012 0.00130 -0.00077
Cl9 0.00001 -0.00152 0.00103
Cl10 0.00008 -0.00026 0.00095
Cl11 0.00015 0.00085 -0.00188
Cl12 -0.00027 -0.00041 -0.00144
Cl13 0.00480 -0.00159 0.01049
Cl14 0.00732 0.00921 -0.01602
Cl15 0.00903 0.00773 -0.01461
Cl16 -0.00034 -0.00003 0.00226
Cl17 0.00535 -0.00795 0.00397
Cl18 0.00536 0.00136 0.00960
Cl19 0.00016 -0.00049 0.00107
Cl20 0.00029 -0.00033 -0.00130
Cl21 0.00004 -0.00049 0.00142
Cl22 0.00011 -0.00034 0.00119
Cl23 -0.00035 0.00104 -0.00119
Cl24 -0.00042 0.00038 -0.00123
Cl25 -0.00025 -0.00083 0.00136
Cl26 -0.00002 0.00065 -0.00094
Cl27 -0.00006 -0.00083 0.00115
Cl28 -0.00007 -0.00075 0.00114
Cl29 0.00029 0.00039 -0.00128
Cl30 -0.00005 0.00054 -0.00081
Cl31 0.00029 -0.00034 0.00119
Cl32 -0.00002 0.00081 -0.00162
Cl33 -0.00011 -0.00046 0.00090
Cl34 0.00011 -0.00069 0.00178
Cl35 -0.00015 0.00031 -0.00141
Cl36 0.00009 0.00076 -0.00171
Mn1 0.00030 0.00015 0.00047
Mn2 -0.00060 0.00060 0.00020
Mn3 -0.00522 0.00261 -0.00447
Mn4 0.02107 -0.00295 0.00438
Ni1 -0.00556 0.00249 -0.00466
Ni2 0.00098 -0.00014 0.00029
Ni3 -0.00025 -0.00003 0.00029
Ni4 -0.00040 -0.00023 0.00037
Cu1 0.00044 0.00022 -0.00002
Cu2 -0.00042 -0.00010 -0.00088
Cu3 0.00077 0.00009 0.00045
Cu4 -0.00013 0.00025 -0.00022
Zn1 0.00165 -0.00043 0.00059
Zn2 -0.07011 0.00335 -0.00361
Zn3 0.02266 -0.00316 0.00537
Zn4 0.00009 -0.00047 0.00031
Zn5 -0.00024 -0.00020 -0.00011
Zn6 -0.00136 0.00028 -0.00092

Zn2 moved by -0.01500 0.00001 -0.00002
Cl1 0.00011 0.00097 0.00184
Cl2 -0.00017 0.00103 -0.00160
Cl3 0.00021 -0.00130 0.00104
Cl4 -0.00556 0.00897 -0.00363
Cl5 0.00018 -0.00090 -0.00223
Cl6 0.00027 0.00159 -0.00202
Cl7 0.00005 0.00011 0.00104
Cl8 -0.00010 0.00026 -0.00198
Cl9 -0.00005 0.00008 0.00142
Cl10 0.00001 -0.00020 0.00172
Cl11 -0.00002 0.00075 -0.00129
Cl12 0.00053 0.00197 -0.00115
Cl13 -0.00520 -0.00064 -0.00797
Cl14 -0.00892 -0.00860 0.01475
Cl15 -0.00703 -0.00919 0.01630
Cl16 0.00038 -0.00163 0.00033
Cl17 -0.00517 0.00888 -0.00673
Cl18 -0.00528 -0.00012 -0.01141
Cl19 0.00020 -0.00062 0.00109
Cl20 -0.00021 0.00142 -0.00082
Cl21 -0.00005 -0.00043 0.00110
Cl22 0.00017 -0.00045 0.00111
Cl23 -0.00012 0.00073 -0.00154
Cl24 -0.00007 0.00025 -0.00154
Cl25 -0.00001 -0.00063 0.00118
Cl26 0.00008 0.00071 -0.00111
Cl27 0.00022 -0.00077 0.00130
Cl28 -0.00019 -0.00057 0.00117
Cl29 0.00011 0.00071 -0.00112
Cl30 -0.00021 0.00062 -0.00075
Cl31 0.00024 -0.00061 0.00202
Cl32 -0.00014 0.00072 -0.00152
Cl33 -0.00004 -0.00060 0.00096
Cl34 -0.00030 -0.00084 0.00072
Cl35 0.00008 0.00029 -0.00148
Cl36 0.00003 0.00053 -0.00131
Mn1 -0.00062 -0.00023 0.00013
Mn2 0.00083 -0.00056 0.00071
Mn3 0.00530 -0.00265 0.00464
Mn4 -0.02103 0.00285 -0.00495
Ni1 0.00621 -0.00228 0.00379
Ni2 -0.00112 0.00020 -0.00005
Ni3 -0.00070 -0.00016 -0.00025
Ni4 0.00015 0.00002 0.00045
Cu1 -0.00038 0.00001 -0.00059
Cu2 0.00003 -0.00067 -0.00014
Cu3 0.00016 0.00048 0.00033
Cu4 0.00056 0.00065 0.00015
Zn1 -0.00122 0.00033 -0.00048
Zn2 0.07028 -0.00321 0.00332
Zn3 -0.02272 0.00361 -0.00613
Zn4 -0.00026 0.00026 0.00037
Zn5 0.00020 -0.00030 0.00104
Zn6 0.00033 -0.00084 -0.00027

Zn2 moved by 0.00288 0.01472 0.00009
Cl1 -0.00012 -0.00399 -0.00043
Cl2 0.00021 0.00142 -0.00083
Cl3 0.00058 -0.00377 0.00017
Cl4 -0.00603 0.02434 -0.00947
Cl5 0.00060 0.00036 -0.00312
Cl6 0.00032 0.00013 -0.00054
Cl7 0.00037 -0.00130 0.00210
Cl8 0.00007 -0.00217 -0.00254
Cl9 -0.00024 -0.00259 0.00013
Cl10 -0.00009 -0.00215 0.00133
Cl11 0.00006 -0.00119 -0.00128
Cl12 -0.00023 -0.00203 -0.00285
Cl13 0.00169 0.00421 0.01070
Cl14 0.00414 0.01383 -0.00780
Cl15 0.00521 0.01159 -0.00530
Cl16 0.00095 -0.00166 -0.00097
Cl17 -0.00460 0.02263 -0.01215
Cl18 0.00226 0.00621 0.01057
Cl19 0.00002 -0.00037 0.00105
Cl20 -0.00026 -0.00149 -0.00239
Cl21 0.00006 -0.00048 0.00152
Cl22 0.00011 -0.00030 0.00080
Cl23 -0.00046 0.00151 -0.00165
Cl24 -0.00005 -0.00094 -0.00176
Cl25 -0.00012 -0.00195 0.00086
Cl26 0.00001 0.00050 -0.00096
Cl27 0.00029 -0.00083 0.00189
Cl28 0.00004 -0.00132 0.00131
Cl29 0.00033 -0.00025 -0.00103
Cl30 -0.00017 0.00066 -0.00076
Cl31 0.00015 0.00006 0.00089
Cl32 -0.00007 0.00081 -0.00199
Cl33 -0.00006 -0.00034 0.00051
Cl34 -0.00014 -0.00025 0.00138
Cl35 -0.00010 0.00041 -0.00168
Cl36 0.00003 0.00102 -0.00206
Mn1 0.00016 0.00140 -0.00077
Mn2 0.00045 0.00334 0.00092
Mn3 0.00159 0.01044 0.01014
Mn4 0.00087 -0.00811 0.00638
Ni1 0.00163 0.01026 0.00951
Ni2 -0.00009 0.00366 0.00207
Ni3 -0.00041 -0.00015 0.00100
Ni4 -0.00034 -0.00031 0.00115
Cu1 0.00018 0.00141 -0.00084
Cu2 -0.00012 -0.00076 -0.00144
Cu3 0.00037 -0.00057 0.00017
Cu4 0.00002 0.00008 0.00038
Zn1 0.00034 0.00443 0.00283
Zn2 -0.01025 -0.07784 -0.01218
Zn3 0.00134 -0.00930 0.00688
Zn4 -0.00032 -0.00104 0.00040
Zn5 -0.00001 -0.00073 -0.00066
Zn6 -0.00017 0.00351 0.00042

Zn2 moved by -0.00288 -0.01472 -0.00009
Cl1 -0.00035 0.00197 0.00308
Cl2 -0.00013 0.00084 -0.00214
Cl3 0.00023 0.00234 0.00328
Cl4 0.00498 -0.02421 0.01160
Cl5 -0.00092 0.00083 0.00151
Cl6 -0.00026 0.00194 -0.00266
Cl7 -0.00022 0.00063 0.00048
Cl8 -0.00030 0.00374 -0.00020
Cl9 0.00019 0.00116 0.00233
Cl10 0.00018 0.00169 0.00134
Cl11 0.00006 0.00279 -0.00188
Cl12 0.00050 0.00358 0.00027
Cl13 -0.00220 -0.00632 -0.00822
Cl14 -0.00445 -0.01259 0.00563
Cl15 -0.00445 -0.01368 0.00785
Cl16 -0.00093 -0.00002 0.00357
Cl17 0.00570 -0.02315 0.00974
Cl18 -0.00204 -0.00512 -0.01233
Cl19 0.00034 -0.00073 0.00111
Cl20 0.00034 0.00259 0.00026
Cl21 -0.00008 -0.00044 0.00099
Cl22 0.00017 -0.00049 0.00151
Cl23 -0.00001 0.00025 -0.00108
Cl24 -0.00044 0.00157 -0.00101
Cl25 -0.00014 0.00049 0.00168
Cl26 0.00005 0.00086 -0.00109
Cl27 -0.00013 -0.00077 0.00056
Cl28 -0.00030 0.00001 0.00100
Cl29 0.00007 0.00135 -0.00137
Cl30 -0.00010 0.00050 -0.00080
Cl31 0.00038 -0.00101 0.00232
Cl32 -0.00009 0.00073 -0.00115
Cl33 -0.00009 -0.00072 0.00135
Cl34 -0.00004 -0.00128 0.00112
Cl35 0.00002 0.00019 -0.00121
Cl36 0.00009 0.00027 -0.00096
Mn1 -0.00049 -0.00148 0.00135
Mn2 -0.00022 -0.00331 -0.00002
Mn3 -0.00152 -0.01058 -0.01010
Mn4 -0.00084 0.00830 -0.00688
Ni1 -0.00098 -0.00992 -0.01024
Ni2 -0.00004 -0.00359 -0.00185
Ni3 -0.00055 -0.00004 -0.00096
Ni4 0.00009 0.00011 -0.00034
Cu1 -0.00012 -0.00116 0.00023
Cu2 -0.00027 -0.00001 0.00042
Cu3 0.00056 0.00114 0.00061
Cu4 0.00041 0.00082 -0.00045
Zn1 0.00010 -0.00453 -0.00270
Zn2 0.01038 0.07808 0.01188
Zn3 -0.00140 0.00945 -0.00772
Zn4 0.00014 0.00082 0.00027
Zn5 -0.00003 0.00022 0.00159
Zn6 -0.00087 -0.00407 -0.00160

Zn2 moved by 0.00151 0.00344 0.01452
Cl1 -0.00132 -0.00309 0.00369
Cl2 0.00022 0.00180 -0.00268
Cl3 0.00069 -0.00186 0.00249
Cl4 0.00134 0.00131 0.00636
Cl5 -0.00073 -0.00208 -0.00052
Cl6 0.00020 0.00136 -0.00155
Cl7 0.00020 -0.00021 0.00147
Cl8 -0.00001 -0.00029 -0.00066
Cl9 -0.00020 -0.00328 0.00039
Cl10 -0.00002 -0.00080 0.00170
Cl11 0.00004 0.00016 -0.00121
Cl12 -0.00093 -0.00148 0.00060
Cl13 0.00550 -0.00165 0.02773
Cl14 -0.00422 0.00012 0.01240
Cl15 -0.00323 -0.00094 0.01557
Cl16 -0.00002 -0.00343 0.00145
Cl17 0.00133 0.00239 0.00447
Cl18 0.00771 0.00324 0.02977
Cl19 0.00008 -0.00069 -0.00019
Cl20 0.00002 -0.00230 -0.00174
Cl21 -0.00012 -0.00017 0.00045
Cl22 0.00016 -0.00082 -0.00005
Cl23 -0.00049 0.00114 -0.00296
Cl24 -0.00021 -0.00048 -0.00172
Cl25 -0.00016 -0.00127 0.00080
Cl26 -0.00006 0.00061 -0.00151
Cl27 -0.00013 -0.00024 0.00076
Cl28 -0.00003 -0.00053 0.00053
Cl29 0.00027 0.00023 -0.00169
Cl30 -0.00010 0.00056 -0.00140
Cl31 0.00023 -0.00047 0.00019
Cl32 -0.00006 0.00015 -0.00266
Cl33 0.00008 -0.00105 -0.00007
Cl34 -0.00030 -0.00050 0.00043
Cl35 -0.00014 -0.00004 -0.00248
Cl36 0.00009 0.00029 -0.00302
Mn1 0.00003 -0.00076 0.00079
Mn2 -0.00008 0.00132 0.00039
Mn3 -0.00428 0.01355 -0.00293
Mn4 0.00643 0.00384 -0.01422
Ni1 -0.00407 0.01299 -0.00311
Ni2 0.00025 0.00283 -0.00027
Ni3 -0.00016 0.00111 0.00264
Ni4 -0.00028 0.00098 0.00298
Cu1 0.00016 -0.00019 -0.00017
Cu2 -0.00037 -0.00100 0.00005
Cu3 0.00060 0.00001 0.00201
Cu4 0.00004 0.00112 0.00199
Zn1 0.00048 0.00341 -0.00037
Zn2 -0.00960 -0.02881 -0.06375
Zn3 0.00667 0.00385 -0.01593
Zn4 -0.00009 -0.00022 0.00336
Zn5 -0.00058 -0.00135 0.00205
Zn6 -0.00083 0.00160 -0.00067

Zn2 moved by -0.00151 -0.00344 -0.01452
Cl1 0.00084 0.00105 -0.00100
Cl2 -0.00014 0.00044 -0.00029
Cl3 0.00012 0.00043 0.00097
Cl4 -0.00130 -0.00317 -0.00384
Cl5 0.00040 0.00325 -0.00106
Cl6 -0.00015 0.00070 -0.00166
Cl7 -0.00005 -0.00047 0.00112
Cl8 -0.00021 0.00186 -0.00210
Cl9 0.00015 0.00186 0.00207
Cl10 0.00011 0.00034 0.00098
Cl11 0.00009 0.00144 -0.00196
Cl12 0.00120 0.00303 -0.00322
Cl13 -0.00699 -0.00133 -0.02711
Cl14 0.00405 0.00101 -0.01480
Cl15 0.00379 -0.00107 -0.01277
Cl16 0.00005 0.00177 0.00112
Cl17 -0.00127 -0.00090 -0.00734
Cl18 -0.00645 -0.00118 -0.02969
Cl19 0.00028 -0.00042 0.00235
Cl20 0.00006 0.00338 -0.00038
Cl21 0.00011 -0.00075 0.00206
Cl22 0.00011 0.00003 0.00235
Cl23 0.00002 0.00062 0.00023
Cl24 -0.00029 0.00111 -0.00104
Cl25 -0.00010 -0.00019 0.00174
Cl26 0.00012 0.00074 -0.00054
Cl27 0.00029 -0.00135 0.00169
Cl28 -0.00023 -0.00079 0.00178
Cl29 0.00013 0.00087 -0.00070
Cl30 -0.00016 0.00060 -0.00016
Cl31 0.00030 -0.00048 0.00302
Cl32 -0.00010 0.00139 -0.00048
Cl33 -0.00023 -0.00001 0.00192
Cl34 0.00011 -0.00103 0.00207
Cl35 0.00006 0.00065 -0.00041
Cl36 0.00003 0.00100 0.00001
Mn1 -0.00037 0.00068 -0.00019
Mn2 0.00032 -0.00129 0.00053
Mn3 0.00440 -0.01373 0.00313
Mn4 -0.00650 -0.00371 0.01388
Ni1 0.00468 -0.01262 0.00222
Ni2 -0.00038 -0.00278 0.00051
Ni3 -0.00080 -0.00130 -0.00260
Ni4 0.00003 -0.00119 -0.00217
Cu1 -0.00009 0.00043 -0.00045
Cu2 -0.00003 0.00022 -0.00108
Cu3 0.00034 0.00055 -0.00123
Cu4 0.00039 -0.00022 -0.00206
Zn1 -0.00004 -0.00349 0.00047
Zn2 0.00967 0.02898 0.06352
Zn3 -0.00660 -0.00364 0.01493
Zn4 -0.00009 0.00001 -0.00269
Zn5 0.00055 0.00085 -0.00111
Zn6 -0.00021 -0.00215 -0.00053

Zn3 moved by 0.01500 -0.00001 0.00002
Cl1 0.00584 -0.01049 0.00694
Cl2 -0.00011 0.00127 -0.00136
Cl3 -0.00017 -0.00190 0.00156
Cl4 0.00778 0.00814 -0.01310
Cl5 0.00590 0.00092 0.01026
Cl6 0.00025 0.00111 -0.00154
Cl7 0.00004 -0.00022 0.00094
Cl8 0.00003 0.00079 -0.00167
Cl9 -0.00008 -0.00075 0.00133
Cl10 0.00010 0.00076 0.00216
Cl11 -0.00010 0.00037 -0.00133
Cl12 0.00022 0.00129 -0.00076
Cl13 -0.00051 0.00034 0.00301
Cl14 0.00618 -0.00996 0.00440
Cl15 0.00589 -0.00087 0.01168
Cl16 0.00014 -0.00159 0.00109
Cl17 -0.00034 -0.00141 -0.00169
Cl18 0.00780 0.00814 -0.01629
Cl19 0.00014 -0.00052 0.00111
Cl20 -0.00053 0.00133 -0.00008
Cl21 -0.00002 -0.00040 0.00122
Cl22 0.00012 -0.00037 0.00108
Cl23 -0.00020 0.00097 -0.00157
Cl24 -0.00008 -0.00090 -0.00188
Cl25 -0.00008 -0.00082 0.00121
Cl26 0.00009 0.00060 -0.00110
Cl27 0.00024 -0.00101 0.00136
Cl28 -0.00010 -0.00070 0.00126
Cl29 0.00006 0.00062 -0.00109
Cl30 -0.00017 0.00050 -0.00073
Cl31 0.00028 -0.00042 0.00224
Cl32 -0.00016 0.00078 -0.00150
Cl33 0.00002 -0.00040 0.00069
Cl34 -0.00023 -0.00079 0.00117
Cl35 0.00003 0.00030 -0.00145
Cl36 0.00008 0.00068 -0.00156
Mn1 -0.00034 0.00010 -0.00025
Mn2 0.00051 0.00012 0.00066
Mn3 0.00121 -0.00034 0.00046
Mn4 -0.00602 0.00259 -0.00469
Ni1 0.02033 -0.00263 0.00442
Ni2 -0.00084 0.00049 -0.00013
Ni3 -0.00085 -0.00031 -0.00015
Ni4 0.00005 -0.00007 0.00065
Cu1 -0.00078 0.00058 -0.00075
Cu2 0.00009 -0.00029 -0.00020
Cu3 0.00026 0.00057 0.00008
Cu4 0.00056 0.00031 0.00000
Zn1 -0.00589 0.00272 -0.00500
Zn2 0.02277 -0.00305 0.00503
Zn3 -0.06994 0.00512 -0.00674
Zn4 -0.00032 -0.00018 0.00038
Zn5 0.00015 -0.00053 0.00052
Zn6 0.00075 -0.00059 -0.00031

Zn3 moved by -0.01500 0.00001 -0.00002
Cl1 -0.00636 0.00889 -0.00433
Cl2 0.00019 0.00099 -0.00162
Cl3 0.00098 0.00046 0.00189
Cl4 -0.00630 -0.00919 0.01459
Cl5 -0.00617 0.00045 -0.01147
Cl6 -0.00019 0.00095 -0.00166
Cl7 0.00011 -0.00046 0.00164
Cl8 -0.00025 0.00077 -0.00108
Cl9 0.00004 -0.00068 0.00113
Cl10 -0.00001 -0.00122 0.00051
Cl11 0.00023 0.00123 -0.00184
Cl12 0.00004 0.00026 -0.00184
Cl13 0.00016 -0.00241 -0.00018
Cl14 -0.00612 0.01069 -0.00669
Cl15 -0.00554 -0.00136 -0.00933
Cl16 -0.00011 -0.00009 0.00149
Cl17 0.00049 0.00268 -0.00109
Cl18 -0.00940 -0.00764 0.01518
Cl19 0.00022 -0.00058 0.00106
Cl20 0.00061 -0.00025 -0.00204
Cl21 0.00000 -0.00052 0.00129
Cl22 0.00016 -0.00042 0.00123
Cl23 -0.00027 0.00079 -0.00116
Cl24 -0.00042 0.00154 -0.00089
Cl25 -0.00018 -0.00064 0.00132
Cl26 -0.00003 0.00076 -0.00095
Cl27 -0.00008 -0.00058 0.00110
Cl28 -0.00016 -0.00062 0.00105
Cl29 0.00034 0.00049 -0.00130
Cl30 -0.00009 0.00065 -0.00083
Cl31 0.00025 -0.00053 0.00096
Cl32 0.00001 0.00076 -0.00164
Cl33 -0.00017 -0.00067 0.00116
Cl34 0.00004 -0.00074 0.00133
Cl35 -0.00011 0.00030 -0.00143
Cl36 0.00004 0.00061 -0.00146
Mn1 0.00002 -0.00018 0.00084
Mn2 -0.00027 -0.00009 0.00024
Mn3 -0.00113 0.00027 -0.00032
Mn4 0.00606 -0.00243 0.00425
Ni1 -0.01968 0.00308 -0.00516
Ni2 0.00070 -0.00042 0.00037
Ni3 -0.00010 0.00012 0.00020
Ni4 -0.00031 -0.00013 0.00017
Cu1 0.00084 -0.00034 0.00014
Cu2 -0.00048 -0.00048 -0.00082
Cu3 0.00068 -0.00001 0.00070
Cu4 -0.00014 0.00059 -0.00007
Zn1 0.00632 -0.00287 0.00509
Zn2 -0.02262 0.00307 -0.00536
Zn3 0.06999 -0.00484 0.00579
Zn4 0.00014 -0.00004 0.00030
Zn5 -0.00019 0.00002 0.00041
Zn6 -0.00179 0.00004 -0.00088

Zn3 moved by 0.00288 0.01472 0.00009
Cl1 -0.00679 0.02123 -0.00909
Cl2 -0.00014 0.00174 -0.00190
Cl3 0.00002 -0.00326 -0.00011
Cl4 0.00377 0.01208 -0.00476
Cl5 0.00268 0.00599 0.00955
Cl6 0.00019 0.00132 -0.00091
Cl7 0.00013 -0.00217 0.00145
Cl8 -0.00022 -0.00106 -0.00109
Cl9 -0.00002 -0.00186 0.00087
Cl10 -0.00004 -0.00315 -0.00039
Cl11 0.00037 -0.00025 -0.00071
Cl12 0.00026 -0.00212 -0.00249
Cl13 0.00075 -0.00143 -0.00103
Cl14 -0.00507 0.02354 -0.01215
Cl15 0.00183 0.00422 0.01134
Cl16 -0.00010 -0.00277 0.00014
Cl17 0.00031 -0.00272 -0.00309
Cl18 0.00427 0.01231 -0.00728
Cl19 0.00014 -0.00047 0.00070
Cl20 0.00102 -0.00015 -0.00344
Cl21 -0.00016 -0.00022 0.00122
Cl22 0.00015 -0.00028 0.00058
Cl23 -0.00025 0.00124 -0.00196
Cl24 -0.00014 -0.00151 -0.00217
Cl25 -0.00007 -0.00134 0.00136
Cl26 -0.00008 0.00020 -0.00109
Cl27 0.00044 -0.00175 0.00180
Cl28 -0.00004 -0.00068 0.00135
Cl29 0.00034 -0.00057 -0.00144
Cl30 -0.00011 0.00033 -0.00074
Cl31 0.00005 0.00006 0.00171
Cl32 -0.00011 0.00085 -0.00176
Cl33 -0.00012 -0.00007 0.00044
Cl34 0.00010 -0.00079 0.00192
Cl35 -0.00014 0.00034 -0.00148
Cl36 0.00006 0.00075 -0.00201
Mn1 -0.00008 -0.00041 -0.00069
Mn2 0.00045 0.00137 -0.00060
Mn3 0.00012 0.00421 0.00246
Mn4 0.00129 0.01080 0.01002
Ni1 0.00137 -0.00771 0.00555
Ni2 0.00028 0.00292 0.00065
Ni3 -0.00073 -0.00046 0.00053
Ni4 -0.00014 -0.00014 0.00136
Cu1 0.00039 0.00273 0.00053
Cu2 -0.00012 0.00066 -0.00107
Cu3 0.00061 0.00023 -0.00021
Cu4 0.00020 -0.00028 -0.00031
Zn1 0.00173 0.01191 0.01141
Zn2 0.00114 -0.00915 0.00700
Zn3 -0.00869 -0.07692 -0.01388
Zn4 -0.00018 -0.00039 0.00138
Zn5 -0.00035 -0.00121 0.00054
Zn6 -0.00054 0.00423 0.00200

Zn3 moved by -0.00288 -0.01472 -0.00009
Cl1 0.00537 -0.02162 0.01142
Cl2 0.00021 0.00052 -0.00108
Cl3 0.00079 0.00183 0.00355
Cl4 -0.00352 -0.01374 0.00707
Cl5 -0.00282 -0.00478 -0.01074
Cl6 -0.00015 0.00074 -0.00229
Cl7 0.00002 0.00150 0.00113
Cl8 0.00000 0.00262 -0.00165
Cl9 -0.00003 0.00043 0.00159
Cl10 0.00013 0.00268 0.00306
Cl11 -0.00024 0.00186 -0.00246
Cl12 0.00000 0.00367 -0.00010
Cl13 -0.00112 -0.00067 0.00387
Cl14 0.00605 -0.02406 0.01019
Cl15 -0.00157 -0.00629 -0.00895
Cl16 0.00014 0.00109 0.00245
Cl17 -0.00015 0.00398 0.00032
Cl18 -0.00452 -0.01120 0.00525
Cl19 0.00022 -0.00064 0.00147
Cl20 -0.00093 0.00125 0.00130
Cl21 0.00014 -0.00070 0.00129
Cl22 0.00013 -0.00051 0.00173
Cl23 -0.00022 0.00052 -0.00077
Cl24 -0.00035 0.00215 -0.00059
Cl25 -0.00019 -0.00012 0.00118
Cl26 0.00014 0.00116 -0.00097
Cl27 -0.00028 0.00015 0.00065
Cl28 -0.00022 -0.00063 0.00096
Cl29 0.00006 0.00167 -0.00096
Cl30 -0.00015 0.00083 -0.00082
Cl31 0.00048 -0.00101 0.00150
Cl32 -0.00005 0.00069 -0.00138
Cl33 -0.00004 -0.00099 0.00142
Cl34 -0.00028 -0.00074 0.00057
Cl35 0.00006 0.00026 -0.00141
Cl36 0.00007 0.00054 -0.00101
Mn1 -0.00025 0.00033 0.00128
Mn2 -0.00021 -0.00134 0.00150
Mn3 -0.00004 -0.00428 -0.00233
Mn4 -0.00125 -0.01076 -0.01060
Ni1 -0.00071 0.00790 -0.00637
Ni2 -0.00041 -0.00286 -0.00042
Ni3 -0.00023 0.00027 -0.00049
Ni4 -0.00011 -0.00007 -0.00054
Cu1 -0.00032 -0.00249 -0.00113
Cu2 -0.00028 -0.00143 0.00005
Cu3 0.00032 0.00034 0.00099
Cu4 0.00023 0.00118 0.00024
Zn1 -0.00128 -0.01191 -0.01116
Zn2 -0.00098 0.00948 -0.00724
Zn3 0.00854 0.07716 0.01291
Zn4 0.00001 0.00017 -0.00070
Zn5 0.00030 0.00069 0.00039
Zn6 -0.00050 -0.00479 -0.00317

Zn3 moved by 0.00151 0.00344 0.01452
Cl1 0.00117 0.00062 0.00717
Cl2 -0.00021 0.00135 -0.00324
Cl3 -0.00085 -0.00295 0.00378
Cl4 -0.00274 -0.00086 0.01354
Cl5 0.00846 0.00195 0.02785
Cl6 0.00010 0.00179 -0.00277
Cl7 0.00009 -0.00084 0.00172
Cl8 -0.00016 0.00020 -0.00099
Cl9 -0.00001 -0.00125 0.00079
Cl10 -0.00004 -0.00058 0.00207
Cl11 0.00021 0.00098 -0.00145
Cl12 0.00026 -0.00038 -0.00059
Cl13 -0.00082 -0.00400 0.00153
Cl14 0.00194 0.00205 0.00458
Cl15 0.00634 -0.00110 0.02917
Cl16 -0.00006 -0.00336 0.00057
Cl17 -0.00125 -0.00171 0.00104
Cl18 -0.00340 0.00083 0.01235
Cl19 0.00021 -0.00097 -0.00021
Cl20 -0.00015 -0.00204 -0.00046
Cl21 -0.00011 -0.00044 0.00002
Cl22 0.00016 -0.00087 -0.00011
Cl23 -0.00020 0.00053 -0.00296
Cl24 -0.00023 -0.00288 -0.00223
Cl25 -0.00008 -0.00070 0.00073
Cl26 -0.00002 0.00046 -0.00145
Cl27 0.00023 -0.00073 0.00148
Cl28 -0.00024 -0.00034 0.00029
Cl29 0.00018 -0.00016 -0.00156
Cl30 -0.00018 0.00059 -0.00124
Cl31 0.00001 0.00005 0.00075
Cl32 -0.00009 0.00035 -0.00246
Cl33 0.00004 -0.00062 -0.00022
Cl34 -0.00034 -0.00021 0.00076
Cl35 -0.00012 0.00024 -0.00232
Cl36 0.00009 0.00011 -0.00279
Mn1 -0.00066 -0.00112 0.00173
Mn2 0.00039 -0.00072 0.00086
Mn3 0.00029 0.00332 -0.00028
Mn4 -0.00426 0.01388 -0.00332
Ni1 0.00657 0.00309 -0.01320
Ni2 -0.00027 0.00131 -0.00006
Ni3 -0.00070 0.00050 0.00220
Ni4 0.00008 0.00108 0.00300
Cu1 -0.00044 0.00149 -0.00063
Cu2 0.00002 -0.00076 -0.00053
Cu3 0.00038 -0.00040 0.00102
Cu4 0.00025 0.00026 0.00164
Zn1 -0.00465 0.01478 -0.00304
Zn2 0.00711 0.00399 -0.01554
Zn3 -0.01192 -0.02932 -0.06311
Zn4 -0.00008 0.00086 0.00353
Zn5 -0.00013 -0.00043 0.00348
Zn6 -0.00018 0.00310 -0.00091

Zn3 moved by -0.00151 -0.00344 -0.01452
Cl1 -0.00154 -0.00286 -0.00445
Cl2 0.00029 0.00091 0.00027
Cl3 0.00165 0.00150 -0.00030
Cl4 0.00279 -0.00074 -0.01102
Cl5 -0.00758 0.00015 -0.02728
Cl6 -0.00005 0.00026 -0.00043
Cl7 0.00007 0.00016 0.00087
Cl8 -0.00006 0.00137 -0.00176
Cl9 -0.00003 -0.00018 0.00167
Cl10 0.00013 0.00012 0.00060
Cl11 -0.00008 0.00062 -0.00172
Cl12 0.00000 0.00193 -0.00202
Cl13 0.00047 0.00193 0.00128
Cl14 -0.00207 -0.00062 -0.00699
Cl15 -0.00714 -0.00186 -0.02867
Cl16 0.00009 0.00170 0.00201
Cl17 0.00141 0.00299 -0.00385
Cl18 0.00330 0.00020 -0.01460
Cl19 0.00015 -0.00013 0.00237
Cl20 0.00024 0.00311 -0.00164
Cl21 0.00010 -0.00048 0.00250
Cl22 0.00012 0.00008 0.00242
Cl23 -0.00028 0.00123 0.00024
Cl24 -0.00027 0.00349 -0.00053
Cl25 -0.00018 -0.00076 0.00180
Cl26 0.00008 0.00089 -0.00060
Cl27 -0.00007 -0.00087 0.00098
Cl28 -0.00002 -0.00098 0.00202
Cl29 0.00021 0.00126 -0.00083
Cl30 -0.00008 0.00057 -0.00032
Cl31 0.00052 -0.00100 0.00247
Cl32 -0.00007 0.00118 -0.00068
Cl33 -0.00020 -0.00044 0.00207
Cl34 0.00016 -0.00130 0.00174
Cl35 0.00004 0.00037 -0.00056
Cl36 0.00003 0.00118 -0.00023
Mn1 0.00034 0.00104 -0.00113
Mn2 -0.00017 0.00076 0.00005
Mn3 -0.00022 -0.00341 0.00043
Mn4 0.00434 -0.01388 0.00291
Ni1 -0.00582 -0.00285 0.01225
Ni2 0.00014 -0.00125 0.00029
Ni3 -0.00026 -0.00070 -0.00216
Ni4 -0.00034 -0.00129 -0.00218
Cu1 0.00050 -0.00124 0.00001
Cu2 -0.00041 -0.00001 -0.00050
Cu3 0.00055 0.00096 -0.00025
Cu4 0.00018 0.00064 -0.00171
Zn1 0.00504 -0.01475 0.00309
Zn2 -0.00708 -0.00373 0.01546
Zn3 0.01193 0.02949 0.06232
Zn4 -0.00009 -0.00108 -0.00285
Zn5 0.00008 -0.00007 -0.00255
Zn6 -0.00085 -0.00364 -0.00029

Zn4 moved by 0.01500 -0.00001 0.00002
Cl1 -0.00023 -0.00101 0.00124
Cl2 0.00588 0.00161 0.00940
Cl3 0.00031 -0.00067 0.00183
Cl4 0.00002 -0.00073 0.00103
Cl5 -0.00017 0.00062 -0.00088
Cl6 -0.00033 0.00236 -0.00002
Cl7 0.00006 -0.00045 0.00136
Cl8 -0.00017 0.00075 -0.00128
Cl9 0.00011 -0.00070 0.00095
Cl10 0.00013 -0.00020 0.00130
Cl11 0.00019 0.00006 -0.00178
Cl12 0.00018 0.00069 -0.00135
Cl13 0.00004 -0.00096 0.00147
Cl14 -0.00002 0.00065 -0.00120
Cl15 0.00007 -0.00089 0.00150
Cl16 -0.00015 -0.00127 0.00154
Cl17 0.00011 0.00059 -0.00129
Cl18 -0.00004 0.00056 -0.00106
Cl19 0.00832 0.00732 -0.01415
Cl20 0.00017 0.00069 -0.00133
Cl21 0.00592 -0.00993 0.00662
Cl22 0.00616 0.00105 0.01295
Cl23 0.00496 0.00864 -0.01411
Cl24 -0.00036 0.00034 -0.00082
Cl25 -0.00004 -0.00020 0.00181
Cl26 0.00018 0.00044 -0.00092
Cl27 0.00012 -0.00084 0.00119
Cl28 -0.00053 -0.00268 0.00086
Cl29 0.00019 0.00046 -0.00134
Cl30 -0.00024 0.00067 -0.00102
Cl31 0.00056 -0.00141 0.00151
Cl32 -0.00064 -0.00027 -0.00185
Cl33 -0.00070 0.00033 0.00171
Cl34 -0.00018 -0.00077 0.00132
Cl35 0.00019 0.00081 -0.00068
Cl36 0.00596 -0.01005 0.00354
Mn1 -0.00617 0.00241 -0.00421
Mn2 0.00128 -0.00028 0.00082
Mn3 0.00042 0.00006 0.00029
Mn4 -0.00016 0.00019 -0.00077
Ni1 0.00053 0.00016 -0.00017
Ni2 -0.00083 0.00047 -0.00013
Ni3 -0.00579 0.00228 -0.00427
Ni4 0.01986 -0.00296 0.00512
Cu1 -0.00016 0.00038 -0.00061
Cu2 0.00002 -0.00023 -0.00022
Cu3 -0.00015 0.00073 -0.00007
Cu4 0.00130 0.00014 0.00029
Zn1 -0.00015 -0.00027 -0.00009
Zn2 0.00025 -0.00015 -0.00005
Zn3 -0.00026 0.00006 -0.00039
Zn4 -0.06831 0.00484 -0.00876
Zn5 0.02246 -0.00301 0.00571
Zn6 -0.00013 -0.00044 -0.00056

Zn4 moved by -0.01500 0.00001 -0.00002
Cl1 -0.00023 -0.00102 0.00142
Cl2 -0.00572 0.00084 -0.01199
Cl3 0.00050 -0.00076 0.00162
Cl4 -0.00006 -0.00090 0.00143
Cl5 -0.00017 0.00056 -0.00072
Cl6 0.00038 -0.00031 -0.00318
Cl7 0.00009 -0.00023 0.00123
Cl8 -0.00005 0.00082 -0.00147
Cl9 -0.00016 -0.00073 0.00151
Cl10 -0.00004 -0.00026 0.00136
Cl11 -0.00005 0.00154 -0.00139
Cl12 0.00008 0.00086 -0.00124
Cl13 -0.00039 -0.00112 0.00135
Cl14 0.00000 0.00054 -0.00113
Cl15 0.00037 -0.00116 0.00124
Cl16 0.00019 -0.00040 0.00104
Cl17 0.00004 0.00067 -0.00150
Cl18 0.00006 0.00051 -0.00112
Cl19 -0.00641 -0.00788 0.01530
Cl20 -0.00009 0.00040 -0.00079
Cl21 -0.00601 0.00946 -0.00415
Cl22 -0.00594 -0.00204 -0.01105
Cl23 -0.00687 -0.00742 0.01231
Cl24 -0.00014 0.00029 -0.00194
Cl25 -0.00022 -0.00125 0.00073
Cl26 -0.00011 0.00090 -0.00113
Cl27 0.00004 -0.00076 0.00127
Cl28 0.00027 0.00136 0.00144
Cl29 0.00021 0.00064 -0.00105
Cl30 -0.00003 0.00049 -0.00054
Cl31 -0.00003 0.00045 0.00170
Cl32 0.00048 0.00181 -0.00128
Cl33 0.00054 -0.00138 0.00015
Cl34 -0.00001 -0.00076 0.00118
Cl35 -0.00026 -0.00021 -0.00221
Cl36 -0.00579 0.01091 -0.00651
Mn1 0.00584 -0.00254 0.00477
Mn2 -0.00104 0.00031 0.00008
Mn3 -0.00035 -0.00014 -0.00015
Mn4 0.00020 -0.00009 0.00030
Ni1 0.00012 0.00010 -0.00067
Ni2 0.00070 -0.00041 0.00036
Ni3 0.00483 -0.00243 0.00433
Ni4 -0.02011 0.00255 -0.00441
Cu1 0.00022 -0.00014 0.00000
Cu2 -0.00041 -0.00053 -0.00079
Cu3 0.00108 -0.00015 0.00085
Cu4 -0.00087 0.00076 -0.00036
Zn1 0.00058 0.00018 0.00020
Zn2 -0.00010 0.00040 -0.00016
Zn3 0.00020 0.00017 -0.00048
Zn4 0.06805 -0.00508 0.00951
Zn5 -0.02250 0.00272 -0.00465
Zn6 -0.00090 -0.00012 -0.00063

Zn4 moved by 0.00288 0.01472 0.00009
Cl1 -0.00026 -0.00093 0.00073
Cl2 0.00198 0.00641 0.00912
Cl3 0.00029 -0.00065 0.00146
Cl4 -0.00005 -0.00047 0.00062
Cl5 -0.00017 0.00074 -0.00138
Cl6 0.00098 0.00060 -0.00410
Cl7 0.00016 -0.00073 0.00140
Cl8 -0.00011 -0.00036 -0.00176
Cl9 -0.00014 -0.00252 0.00147
Cl10 -0.00006 -0.00016 0.00134
Cl11 -0.00006 -0.00114 -0.00275
Cl12 0.00019 0.00016 -0.00124
Cl13 -0.00001 -0.00076 0.00206
Cl14 -0.00015 0.00083 -0.00125
Cl15 0.00004 -0.00043 0.00092
Cl16 0.00032 -0.00189 0.00213
Cl17 0.00016 0.00059 -0.00124
Cl18 -0.00003 0.00061 -0.00151
Cl19 0.00408 0.01100 -0.00472
Cl20 0.00012 0.00101 -0.00166
Cl21 -0.00545 0.02295 -0.00991
Cl22 0.00395 0.00556 0.01331
Cl23 0.00266 0.01344 -0.00689
Cl24 -0.00045 0.00084 -0.00124
Cl25 0.00000 -0.00361 0.00006
Cl26 0.00039 -0.00033 -0.00047
Cl27 -0.00002 -0.00152 0.00107
Cl28 0.00011 -0.00405 -0.00053
Cl29 0.00029 0.00022 -0.00035
Cl30 0.00012 -0.00107 -0.00065
Cl31 0.00006 -0.00222 0.00053
Cl32 -0.00055 -0.00124 -0.00335
Cl33 0.00089 -0.00122 -0.00089
Cl34 -0.00015 -0.00163 0.00089
Cl35 -0.00002 -0.00232 -0.00275
Cl36 -0.00605 0.02323 -0.01130
Mn1 0.00111 0.01076 0.01064
Mn2 0.00019 0.00426 0.00284
Mn3 0.00036 0.00133 -0.00091
Mn4 0.00010 -0.00029 -0.00113
Ni1 0.00036 0.00012 0.00059
Ni2 0.00027 0.00290 0.00070
Ni3 0.00091 0.01050 0.00966
Ni4 0.00086 -0.00751 0.00646
Cu1 0.00034 0.00022 -0.00103
Cu2 -0.00015 0.00131 -0.00074
Cu3 0.00063 0.00290 0.00130
Cu4 0.00038 0.00396 0.00201
Zn1 -0.00007 -0.00053 0.00069
Zn2 -0.00025 -0.00079 0.00005
Zn3 -0.00014 -0.00016 0.00064
Zn4 -0.00838 -0.07747 -0.01559
Zn5 0.00102 -0.00941 0.00760
Zn6 -0.00060 -0.00105 -0.00095

Zn4 moved by -0.00288 -0.01472 -0.00009
Cl1 -0.00020 -0.00109 0.00193
Cl2 -0.00172 -0.00413 -0.01173
Cl3 0.00052 -0.00079 0.00200
Cl4 0.00000 -0.00116 0.00185
Cl5 -0.00016 0.00043 -0.00022
Cl6 -0.00091 0.00147 0.00089
Cl7 -0.00001 0.00006 0.00119
Cl8 -0.00012 0.00192 -0.00099
Cl9 0.00009 0.00109 0.00098
Cl10 0.00015 -0.00030 0.00133
Cl11 0.00019 0.00274 -0.00042
Cl12 0.00007 0.00138 -0.00136
Cl13 -0.00034 -0.00133 0.00077
Cl14 0.00013 0.00036 -0.00108
Cl15 0.00040 -0.00162 0.00182
Cl16 -0.00029 0.00021 0.00045
Cl17 -0.00001 0.00067 -0.00155
Cl18 0.00006 0.00045 -0.00067
Cl19 -0.00346 -0.01214 0.00675
Cl20 -0.00004 0.00008 -0.00046
Cl21 0.00447 -0.02221 0.01207
Cl22 -0.00390 -0.00637 -0.01147
Cl23 -0.00341 -0.01164 0.00431
Cl24 -0.00004 -0.00021 -0.00153
Cl25 -0.00026 0.00215 0.00247
Cl26 -0.00032 0.00168 -0.00157
Cl27 0.00018 -0.00008 0.00139
Cl28 -0.00038 0.00274 0.00282
Cl29 0.00011 0.00089 -0.00204
Cl30 -0.00039 0.00223 -0.00090
Cl31 0.00047 0.00127 0.00268
Cl32 0.00039 0.00277 0.00022
Cl33 -0.00106 0.00015 0.00276
Cl34 -0.00003 0.00010 0.00161
Cl35 -0.00005 0.00292 -0.00013
Cl36 0.00718 -0.02366 0.00863
Mn1 -0.00143 -0.01077 -0.00994
Mn2 0.00005 -0.00424 -0.00193
Mn3 -0.00029 -0.00140 0.00106
Mn4 -0.00007 0.00041 0.00066
Ni1 0.00029 0.00014 -0.00143
Ni2 -0.00041 -0.00283 -0.00046
Ni3 -0.00187 -0.01078 -0.00974
Ni4 -0.00111 0.00737 -0.00567
Cu1 -0.00028 0.00001 0.00042
Cu2 -0.00025 -0.00208 -0.00029
Cu3 0.00030 -0.00233 -0.00053
Cu4 0.00005 -0.00305 -0.00209
Zn1 0.00050 0.00043 -0.00057
Zn2 0.00040 0.00104 -0.00026
Zn3 0.00009 0.00039 -0.00152
Zn4 0.00823 0.07734 0.01636
Zn5 -0.00106 0.00882 -0.00663
Zn6 -0.00044 0.00048 -0.00024

Zn4 moved by 0.00151 0.00344 0.01452
Cl1 -0.00019 -0.00157 -0.00008
Cl2 0.00775 0.00230 0.02920
Cl3 0.00036 -0.00109 0.00056
Cl4 0.00001 -0.00114 -0.00037
Cl5 -0.00015 0.00011 -0.00216
Cl6 -0.00062 -0.00195 -0.00145
Cl7 -0.00005 -0.00035 0.00053
Cl8 -0.00009 0.00026 -0.00177
Cl9 -0.00007 -0.00128 0.00165
Cl10 -0.00004 -0.00027 0.00037
Cl11 -0.00002 -0.00173 -0.00227
Cl12 0.00017 0.00081 -0.00184
Cl13 -0.00009 -0.00027 0.00023
Cl14 -0.00010 0.00062 -0.00245
Cl15 -0.00004 -0.00080 -0.00040
Cl16 0.00015 -0.00064 0.00140
Cl17 -0.00003 0.00095 -0.00226
Cl18 0.00003 0.00012 -0.00239
Cl19 -0.00271 -0.00018 0.01433
Cl20 0.00015 0.00042 -0.00265
Cl21 0.00202 0.00080 0.00702
Cl22 0.00861 0.00265 0.03065
Cl23 -0.00278 0.00098 0.01069
Cl24 -0.00042 0.00077 -0.00229
Cl25 0.00000 -0.00186 0.00200
Cl26 0.00021 0.00063 -0.00083
Cl27 0.00007 -0.00103 0.00079
Cl28 -0.00143 -0.00308 0.00365
Cl29 -0.00004 0.00126 -0.00170
Cl30 -0.00003 0.00014 -0.00048
Cl31 0.00041 -0.00302 0.00095
Cl32 -0.00131 -0.00098 -0.00008
Cl33 -0.00032 -0.00274 0.00150
Cl34 -0.00021 -0.00125 0.00086
Cl35 0.00029 -0.00063 -0.00068
Cl36 0.00061 0.00278 0.00330
Mn1 -0.00449 0.01386 -0.00284
Mn2 0.00036 0.00336 0.00002
Mn3 0.00030 -0.00080 0.00046
Mn4 -0.00048 -0.00102 0.00124
Ni1 0.00062 0.00123 0.00224
Ni2 -0.00025 0.00127 -0.00008
Ni3 -0.00487 0.01266 -0.00223
Ni4 0.00630 0.00302 -0.01216
Cu1 -0.00003 -0.00054 0.00035
Cu2 0.00010 -0.00063 -0.00026
Cu3 0.00014 0.00168 0.00012
Cu4 0.00025 0.00301 -0.00012
Zn1 -0.00005 0.00062 0.00283
Zn2 -0.00002 -0.00005 0.00295
Zn3 -0.00003 0.00105 0.00276
Zn4 -0.01461 -0.03153 -0.06554
Zn5 0.00722 0.00369 -0.01502
Zn6 -0.00053 -0.00059 0.00172

Zn4 moved by -0.00151 -0.00344 -0.01452
Cl1 -0.00027 -0.00045 0.00274
Cl2 -0.00642 0.00089 -0.02991
Cl3 0.00045 -0.00034 0.00289
Cl4 -0.00006 -0.00049 0.00283
Cl5 -0.00018 0.00106 0.00056
Cl6 0.00067 0.00400 -0.00174
Cl7 0.00021 -0.00033 0.00205
Cl8 -0.00013 0.00130 -0.00098
Cl9 0.00002 -0.00015 0.00081
Cl10 0.00013 -0.00019 0.00230
Cl11 0.00015 0.00332 -0.00089
Cl12 0.00009 0.00074 -0.00075
Cl13 -0.00026 -0.00180 0.00259
Cl14 0.00008 0.00057 0.00012
Cl15 0.00047 -0.00125 0.00313
Cl16 -0.00012 -0.00104 0.00119
Cl17 0.00018 0.00032 -0.00052
Cl18 -0.00001 0.00095 0.00021
Cl19 0.00318 -0.00088 -0.01209
Cl20 -0.00006 0.00066 0.00053
Cl21 -0.00193 -0.00195 -0.00442
Cl22 -0.00965 -0.00450 -0.03068
Cl23 0.00221 0.00075 -0.01348
Cl24 -0.00007 -0.00014 -0.00047
Cl25 -0.00026 0.00041 0.00055
Cl26 -0.00015 0.00072 -0.00123
Cl27 0.00009 -0.00057 0.00167
Cl28 0.00116 0.00176 -0.00132
Cl29 0.00045 -0.00016 -0.00069
Cl30 -0.00024 0.00101 -0.00108
Cl31 0.00012 0.00208 0.00227
Cl32 0.00117 0.00253 -0.00308
Cl33 0.00016 0.00168 0.00034
Cl34 0.00002 -0.00028 0.00164
Cl35 -0.00037 0.00122 -0.00221
Cl36 -0.00057 -0.00126 -0.00636
Mn1 0.00412 -0.01384 0.00337
Mn2 -0.00013 -0.00332 0.00087
Mn3 -0.00022 0.00071 -0.00033
Mn4 0.00051 0.00113 -0.00172
Ni1 0.00003 -0.00097 -0.00308
Ni2 0.00012 -0.00120 0.00030
Ni3 0.00395 -0.01296 0.00230
Ni4 -0.00666 -0.00322 0.01307
Cu1 0.00009 0.00079 -0.00095
Cu2 -0.00050 -0.00013 -0.00076
Cu3 0.00080 -0.00111 0.00066
Cu4 0.00018 -0.00211 0.00006
Zn1 0.00049 -0.00071 -0.00271
Zn2 0.00018 0.00030 -0.00315
Zn3 -0.00003 -0.00082 -0.00364
Zn4 0.01446 0.03143 0.06626
Zn5 -0.00713 -0.00421 0.01583
Zn6 -0.00051 0.00004 -0.00291

Zn5 moved by 0.01500 -0.00001 0.00002
Cl1 -0.00020 -0.00089 0.00112
Cl2 0.00737 0.00938 -0.01646
Cl3 0.00042 -0.00071 0.00164
Cl4 -0.00014 -0.00067 0.00140
Cl5 -0.00021 0.00064 -0.00076
Cl6 0.00503 0.00067 0.00773
Cl7 0.00018 -0.00036 0.00131
Cl8 -0.00008 -0.00001 -0.00157
Cl9 -0.00003 -0.00020 0.00180
Cl10 -0.00009 -0.00022 0.00143
Cl11 -0.00030 0.00159 -0.00063
Cl12 0.00001 0.00067 -0.00121
Cl13 -0.00042 -0.00161 0.00183
Cl14 0.00003 0.00057 -0.00100
Cl15 0.00043 -0.00093 0.00148
Cl16 0.00010 -0.00078 0.00099
Cl17 0.00014 0.00054 -0.00141
Cl18 -0.00001 0.00059 -0.00110
Cl19 0.00539 -0.00006 0.01093
Cl20 0.00004 0.00062 -0.00110
Cl21 0.00956 0.00883 -0.01519
Cl22 -0.00018 0.00109 0.00261
Cl23 0.00515 -0.00846 0.00352
Cl24 -0.00013 0.00048 -0.00169
Cl25 -0.00053 -0.00193 0.00112
Cl26 -0.00010 0.00063 -0.00110
Cl27 0.00003 -0.00089 0.00128
Cl28 0.00512 -0.00902 0.00657
Cl29 0.00021 0.00059 -0.00041
Cl30 0.00003 0.00028 -0.00065
Cl31 0.00012 -0.00041 0.00164
Cl32 0.00011 0.00129 -0.00094
Cl33 0.00022 -0.00137 0.00074
Cl34 -0.00003 -0.00083 0.00118
Cl35 -0.00010 0.00047 -0.00187
Cl36 -0.00022 -0.00132 -0.00199
Mn1 0.02091 -0.00274 0.00508
Mn2 -0.00515 0.00255 -0.00414
Mn3 -0.00068 0.00054 -0.00018
Mn4 0.00048 0.00025 -0.00006
Ni1 0.00005 0.00003 -0.00045
Ni2 0.00098 -0.00014 0.00029
Ni3 0.00079 -0.00050 0.00052
Ni4 -0.00587 0.00220 -0.00372
Cu1 0.00041 -0.00002 -0.00029
Cu2 -0.00041 -0.00005 -0.00083
Cu3 0.00076 0.00040 0.00074
Cu4 -0.00057 0.00089 -0.00033
Zn1 0.00042 -0.00003 0.00034
Zn2 -0.00014 0.00018 -0.00067
Zn3 0.00015 -0.00025 -0.00047
Zn4 0.02239 -0.00358 0.00612
Zn5 -0.07051 0.00250 -0.00235
Zn6 -0.00092 -0.00052 -0.00087

Zn5 moved by -0.01500 0.00001 -0.00002
Cl1 -0.00026 -0.00114 0.00153
Cl2 -0.00887 -0.00771 0.01453
Cl3 0.00039 -0.00073 0.00182
Cl4 0.00010 -0.00096 0.00107
Cl5 -0.00012 0.00054 -0.00084
Cl6 -0.00494 0.00154 -0.01063
Cl7 -0.00003 -0.00032 0.00127
Cl8 -0.00014 0.00158 -0.00118
Cl9 -0.00001 -0.00123 0.00066
Cl10 0.00018 -0.00024 0.00124
Cl11 0.00043 0.00000 -0.00254
Cl12 0.00025 0.00088 -0.00139
Cl13 0.00007 -0.00047 0.00100
Cl14 -0.00005 0.00062 -0.00133
Cl15 0.00001 -0.00112 0.00125
Cl16 -0.00007 -0.00089 0.00160
Cl17 0.00001 0.00073 -0.00138
Cl18 0.00003 0.00047 -0.00107
Cl19 -0.00508 -0.00122 -0.00911
Cl20 0.00004 0.00047 -0.00102
Cl21 -0.00796 -0.00916 0.01661
Cl22 0.00045 -0.00187 -0.00030
Cl23 -0.00558 0.00984 -0.00622
Cl24 -0.00037 0.00015 -0.00107
Cl25 0.00027 0.00046 0.00141
Cl26 0.00016 0.00072 -0.00096
Cl27 0.00012 -0.00071 0.00117
Cl28 -0.00541 0.00805 -0.00429
Cl29 0.00018 0.00051 -0.00198
Cl30 -0.00029 0.00087 -0.00091
Cl31 0.00041 -0.00054 0.00157
Cl32 -0.00026 0.00024 -0.00220
Cl33 -0.00037 0.00031 0.00112
Cl34 -0.00016 -0.00070 0.00132
Cl35 0.00003 0.00013 -0.00102
Cl36 0.00035 0.00262 -0.00102
Mn1 -0.02123 0.00286 -0.00438
Mn2 0.00538 -0.00256 0.00501
Mn3 0.00075 -0.00063 0.00032
Mn4 -0.00044 -0.00014 -0.00040
Ni1 0.00060 0.00023 -0.00039
Ni2 -0.00111 0.00020 -0.00006
Ni3 -0.00175 0.00031 -0.00048
Ni4 0.00562 -0.00236 0.00456
Cu1 -0.00035 0.00026 -0.00032
Cu2 0.00001 -0.00072 -0.00019
Cu3 0.00017 0.00017 0.00004
Cu4 0.00100 0.00001 0.00026
Zn1 0.00001 -0.00007 -0.00023
Zn2 0.00030 0.00006 0.00047
Zn3 -0.00020 0.00048 -0.00040
Zn4 -0.02257 0.00315 -0.00557
Zn5 0.07044 -0.00293 0.00337
Zn6 -0.00012 -0.00004 -0.00032

Zn5 moved by 0.00288 0.01472 0.00009
Cl1 -0.00025 -0.00063 0.00073
Cl2 0.00473 0.01375 -0.00802
Cl3 0.00039 -0.00064 0.00115
Cl4 -0.00026 -0.00018 0.00095
Cl5 -0.00022 0.00072 -0.00117
Cl6 0.00207 0.00630 0.00810
Cl7 0.00000 -0.00034 0.00124
Cl8 -0.00031 -0.00109 -0.00247
Cl9 0.00016 -0.00363 0.00011
Cl10 -0.00002 -0.00010 0.00110
Cl11 0.00099 -0.00003 -0.00384
Cl12 0.00014 -0.00044 -0.00172
Cl13 0.00012 -0.00195 0.00246
Cl14 0.00006 0.00058 -0.00092
Cl15 0.00039 -0.00074 0.00201
Cl16 0.00001 -0.00282 0.00158
Cl17 0.00024 -0.00005 -0.00125
Cl18 -0.00016 0.00072 -0.00113
Cl19 0.00227 0.00488 0.01202
Cl20 0.00006 0.00075 -0.00165
Cl21 0.00476 0.01275 -0.00583
Cl22 0.00098 -0.00066 -0.00106
Cl23 -0.00506 0.02346 -0.01172
Cl24 -0.00025 0.00086 -0.00199
Cl25 -0.00050 -0.00353 -0.00030
Cl26 0.00025 0.00061 -0.00037
Cl27 0.00010 -0.00110 0.00125
Cl28 -0.00569 0.02289 -0.00990
Cl29 0.00003 0.00111 -0.00099
Cl30 0.00022 -0.00044 -0.00016
Cl31 0.00029 -0.00158 0.00118
Cl32 -0.00011 -0.00169 -0.00311
Cl33 -0.00022 -0.00235 -0.00014
Cl34 -0.00021 -0.00133 0.00118
Cl35 0.00001 -0.00148 -0.00123
Cl36 0.00018 -0.00220 -0.00314
Mn1 0.00086 -0.00819 0.00697
Mn2 0.00162 0.01062 0.01051
Mn3 0.00036 0.00329 0.00055
Mn4 0.00035 0.00150 -0.00125
Ni1 0.00014 -0.00011 0.00035
Ni2 -0.00008 0.00364 0.00208
Ni3 -0.00037 0.00367 0.00237
Ni4 0.00108 0.01028 0.01035
Cu1 -0.00001 -0.00063 -0.00059
Cu2 -0.00004 -0.00036 -0.00110
Cu3 0.00052 0.00152 -0.00012
Cu4 0.00060 0.00334 0.00085
Zn1 0.00023 -0.00019 0.00125
Zn2 0.00008 -0.00035 -0.00121
Zn3 -0.00027 -0.00085 -0.00037
Zn4 0.00143 -0.00928 0.00768
Zn5 -0.01092 -0.07755 -0.01129
Zn6 -0.00078 -0.00074 0.00001

Zn5 moved by -0.00288 -0.01472 -0.00009
Cl1 -0.00021 -0.00139 0.00193
Cl2 -0.00498 -0.01145 0.00522
Cl3 0.00042 -0.00079 0.00231
Cl4 0.00021 -0.00145 0.00152
Cl5 -0.00012 0.00046 -0.00043
Cl6 -0.00186 -0.00421 -0.01095
Cl7 0.00016 -0.00034 0.00134
Cl8 0.00009 0.00267 -0.00029
Cl9 -0.00020 0.00220 0.00235
Cl10 0.00011 -0.00036 0.00157
Cl11 -0.00085 0.00164 0.00066
Cl12 0.00012 0.00199 -0.00088
Cl13 -0.00047 -0.00014 0.00036
Cl14 -0.00009 0.00061 -0.00141
Cl15 0.00005 -0.00131 0.00072
Cl16 0.00002 0.00115 0.00100
Cl17 -0.00009 0.00131 -0.00154
Cl18 0.00018 0.00034 -0.00105
Cl19 -0.00211 -0.00601 -0.01027
Cl20 0.00002 0.00034 -0.00047
Cl21 -0.00448 -0.01373 0.00817
Cl22 -0.00072 -0.00014 0.00338
Cl23 0.00557 -0.02343 0.00932
Cl24 -0.00024 -0.00023 -0.00077
Cl25 0.00023 0.00207 0.00282
Cl26 -0.00019 0.00074 -0.00167
Cl27 0.00006 -0.00050 0.00121
Cl28 0.00447 -0.02243 0.01184
Cl29 0.00037 0.00000 -0.00141
Cl30 -0.00048 0.00159 -0.00139
Cl31 0.00025 0.00063 0.00203
Cl32 -0.00005 0.00323 -0.00003
Cl33 0.00006 0.00128 0.00200
Cl34 0.00002 -0.00020 0.00133
Cl35 -0.00009 0.00208 -0.00165
Cl36 -0.00005 0.00348 0.00013
Mn1 -0.00118 0.00802 -0.00635
Mn2 -0.00137 -0.01053 -0.00950
Mn3 -0.00029 -0.00337 -0.00041
Mn4 -0.00031 -0.00139 0.00079
Ni1 0.00050 0.00037 -0.00119
Ni2 -0.00005 -0.00358 -0.00184
Ni3 -0.00059 -0.00386 -0.00234
Ni4 -0.00134 -0.01057 -0.00965
Cu1 0.00007 0.00087 -0.00003
Cu2 -0.00036 -0.00041 0.00008
Cu3 0.00041 -0.00095 0.00090
Cu4 -0.00017 -0.00244 -0.00093
Zn1 0.00021 0.00009 -0.00114
Zn2 0.00007 0.00060 0.00100
Zn3 0.00021 0.00108 -0.00051
Zn4 -0.00161 0.00914 -0.00703
Zn5 0.01092 0.07706 0.01231
Zn6 -0.00025 0.00019 -0.00120

Zn5 moved by 0.00151 0.00344 0.01452
Cl1 -0.00019 -0.00136 -0.00027
Cl2 -0.00360 0.00111 0.01261
Cl3 0.00047 -0.00132 0.00033
Cl4 -0.00028 -0.00050 -0.00034
Cl5 -0.00018 0.00019 -0.00210
Cl6 0.00680 0.00143 0.02711
Cl7 -0.00004 -0.00036 0.00027
Cl8 -0.00027 -0.00180 -0.00215
Cl9 0.00009 -0.00177 0.00199
Cl10 -0.00004 -0.00064 0.00018
Cl11 0.00002 -0.00180 -0.00136
Cl12 0.00010 0.00024 -0.00176
Cl13 0.00001 -0.00071 0.00148
Cl14 -0.00011 0.00090 -0.00201
Cl15 0.00040 -0.00032 0.00017
Cl16 -0.00001 -0.00147 0.00168
Cl17 0.00018 0.00076 -0.00201
Cl18 -0.00010 0.00043 -0.00235
Cl19 0.00655 0.00092 0.02912
Cl20 0.00007 0.00001 -0.00250
Cl21 -0.00429 -0.00098 0.01495
Cl22 -0.00050 -0.00290 0.00141
Cl23 0.00107 0.00317 0.00378
Cl24 -0.00010 0.00023 -0.00279
Cl25 -0.00121 -0.00298 0.00321
Cl26 -0.00017 0.00119 -0.00149
Cl27 0.00004 -0.00081 0.00077
Cl28 0.00133 0.00082 0.00724
Cl29 -0.00002 0.00108 -0.00213
Cl30 0.00001 0.00064 -0.00059
Cl31 0.00029 -0.00107 0.00124
Cl32 0.00014 -0.00007 -0.00100
Cl33 0.00001 -0.00310 0.00041
Cl34 -0.00015 -0.00096 0.00079
Cl35 0.00005 -0.00032 -0.00103
Cl36 -0.00111 -0.00135 0.00072
Mn1 0.00647 0.00373 -0.01384
Mn2 -0.00429 0.01365 -0.00278
Mn3 -0.00018 0.00128 -0.00004
Mn4 0.00023 -0.00067 0.00028
Ni1 0.00022 0.00105 0.00217
Ni2 0.00027 0.00283 -0.00031
Ni3 -0.00036 0.00278 -0.00027
Ni4 -0.00435 0.01277 -0.00219
Cu1 0.00006 -0.00016 0.00139
Cu2 -0.00025 -0.00113 0.00016
Cu3 0.00066 -0.00001 0.00046
Cu4 -0.00025 0.00186 -0.00010
Zn1 0.00048 0.00132 0.00333
Zn2 -0.00050 -0.00100 0.00148
Zn3 -0.00002 -0.00009 0.00257
Zn4 0.00649 0.00369 -0.01493
Zn5 -0.00920 -0.02888 -0.06316
Zn6 -0.00074 0.00045 0.00221

Zn5 moved by -0.00151 -0.00344 -0.01452
Cl1 -0.00027 -0.00066 0.00293
Cl2 0.00355 0.00110 -0.01566
Cl3 0.00035 -0.00012 0.00312
Cl4 0.00023 -0.00112 0.00280
Cl5 -0.00015 0.00099 0.00050
Cl6 -0.00562 0.00154 -0.02809
Cl7 0.00020 -0.00032 0.00232
Cl8 0.00004 0.00335 -0.00060
Cl9 -0.00013 0.00034 0.00047
Cl10 0.00013 0.00017 0.00248
Cl11 0.00011 0.00339 -0.00179
Cl12 0.00016 0.00131 -0.00083
Cl13 -0.00036 -0.00137 0.00136
Cl14 0.00009 0.00029 -0.00032
Cl15 0.00004 -0.00172 0.00256
Cl16 0.00004 -0.00021 0.00091
Cl17 -0.00003 0.00051 -0.00077
Cl18 0.00012 0.00063 0.00017
Cl19 -0.00740 -0.00301 -0.02921
Cl20 0.00002 0.00108 0.00038
Cl21 0.00443 0.00011 -0.01237
Cl22 0.00078 0.00212 0.00088
Cl23 -0.00163 -0.00118 -0.00656
Cl24 -0.00039 0.00040 0.00003
Cl25 0.00094 0.00151 -0.00065
Cl26 0.00023 0.00015 -0.00056
Cl27 0.00012 -0.00079 0.00169
Cl28 -0.00150 -0.00236 -0.00484
Cl29 0.00042 0.00001 -0.00027
Cl30 -0.00027 0.00051 -0.00097
Cl31 0.00025 0.00012 0.00197
Cl32 -0.00030 0.00160 -0.00215
Cl33 -0.00017 0.00205 0.00145
Cl34 -0.00004 -0.00057 0.00171
Cl35 -0.00013 0.00092 -0.00186
Cl36 0.00124 0.00265 -0.00376
Mn1 -0.00669 -0.00383 0.01430
Mn2 0.00448 -0.01352 0.00362
Mn3 0.00025 -0.00135 0.00017
Mn4 -0.00019 0.00078 -0.00075
Ni1 0.00042 -0.00079 -0.00302
Ni2 -0.00040 -0.00275 0.00053
Ni3 -0.00060 -0.00298 0.00031
Ni4 0.00414 -0.01308 0.00305
Cu1 0.00000 0.00041 -0.00200
Cu2 -0.00014 0.00037 -0.00118
Cu3 0.00027 0.00059 0.00033
Cu4 0.00068 -0.00097 0.00003
Zn1 -0.00004 -0.00141 -0.00321
Zn2 0.00065 0.00124 -0.00169
Zn3 -0.00003 0.00031 -0.00344
Zn4 -0.00679 -0.00389 0.01573
Zn5 0.00921 0.02845 0.06411
Zn6 -0.00030 -0.00101 -0.00339

Zn6 moved by 0.01500 -0.00001 0.00002
Cl1 -0.00043 0.00014 0.00276
Cl2 -0.00006 0.00117 -0.00138
Cl3 0.00650 0.00124 0.01388
Cl4 0.00016 -0.00167 0.00106
Cl5 -0.00039 -0.00116 -0.00097
Cl6 0.00003 0.00101 -0.00170
Cl7 0.00577 -0.01254 0.00695
Cl8 -0.00028 0.00092 -0.00118
Cl9 -0.00003 -0.00066 0.00121
Cl10 0.00072 0.00444 -0.00917
Cl11 0.00013 0.00089 -0.00184
Cl12 0.00027 0.00083 -0.00128
Cl13 -0.00012 -0.00118 0.00134
Cl14 0.00008 0.00061 -0.00143
Cl15 0.00010 -0.00102 0.00154
Cl16 0.00002 -0.00084 0.00138
Cl17 -0.00004 0.00028 -0.00111
Cl18 0.00017 0.00107 -0.00041
Cl19 0.00005 -0.00056 0.00160
Cl20 0.00551 -0.00941 0.00350
Cl21 0.00014 -0.00030 0.00089
Cl22 0.00027 -0.00046 0.00109
Cl23 -0.00017 0.00091 -0.00138
Cl24 -0.00083 0.00637 -0.01029
Cl25 -0.00018 -0.00070 0.00128
Cl26 0.00002 0.00153 0.00031
Cl27 0.00011 -0.00246 0.00124
Cl28 -0.00011 -0.00063 0.00111
Cl29 0.00582 0.00273 0.01371
Cl30 -0.00001 -0.00007 -0.00102
Cl31 0.00019 -0.00035 0.00143
Cl32 -0.00010 0.00072 -0.00165
Cl33 -0.00014 -0.00061 0.00093
Cl34 -0.00003 -0.00018 0.00172
Cl35 -0.00010 0.00027 -0.00143
Cl36 0.00009 0.00051 -0.00147
Mn1 0.00005 0.00001 0.00061
Mn2 -0.00014 -0.00007 0.00046
Mn3 -0.00016 0.00009 -0.00045
Mn4 0.00044 0.00012 -0.00003
Ni1 -0.00511 0.00252 -0.00474
Ni2 0.00016 -0.00022 0.00018
Ni3 -0.00034 0.00003 0.00031
Ni4 -0.00029 0.00023 0.00021
Cu1 0.01654 -0.00231 0.00457
Cu2 -0.00453 0.00172 -0.00463
Cu3 0.00126 -0.00011 0.00089
Cu4 -0.00021 0.00070 -0.00042
Zn1 0.02043 -0.00258 0.00441
Zn2 -0.00077 0.00065 -0.00046
Zn3 0.00124 -0.00016 -0.00016
Zn4 0.00030 -0.00027 0.00033
Zn5 -0.00042 -0.00044 0.00033
Zn6 -0.05159 0.00923 -0.02264

Zn6 moved by -0.01500 0.00001 -0.00002
Cl1 -0.00004 -0.00215 -0.00010
Cl2 0.00014 0.00109 -0.00160
Cl3 -0.00574 -0.00287 -0.01080
Cl4 -0.00021 0.00003 0.00141
Cl5 0.00005 0.00235 -0.00061
Cl6 0.00002 0.00105 -0.00150
Cl7 -0.00553 0.01212 -0.00438
Cl8 0.00006 0.00065 -0.00156
Cl9 -0.00002 -0.00077 0.00126
Cl10 0.00044 -0.00452 0.01118
Cl11 0.00000 0.00071 -0.00132
Cl12 -0.00001 0.00071 -0.00131
Cl13 -0.00023 -0.00090 0.00148
Cl14 -0.00010 0.00058 -0.00090
Cl15 0.00034 -0.00103 0.00119
Cl16 0.00001 -0.00084 0.00121
Cl17 0.00018 0.00097 -0.00168
Cl18 -0.00015 -0.00001 -0.00177
Cl19 0.00031 -0.00054 0.00055
Cl20 -0.00535 0.01011 -0.00559
Cl21 -0.00016 -0.00062 0.00162
Cl22 0.00001 -0.00033 0.00121
Cl23 -0.00031 0.00085 -0.00135
Cl24 -0.00072 -0.00608 0.00820
Cl25 -0.00008 -0.00076 0.00126
Cl26 0.00004 -0.00019 -0.00236
Cl27 0.00005 0.00085 0.00121
Cl28 -0.00015 -0.00069 0.00120
Cl29 -0.00553 -0.00149 -0.01587
Cl30 -0.00025 0.00124 -0.00053
Cl31 0.00034 -0.00061 0.00178
Cl32 -0.00006 0.00082 -0.00149
Cl33 -0.00001 -0.00045 0.00093
Cl34 -0.00016 -0.00134 0.00078
Cl35 0.00003 0.00033 -0.00145
Cl36 0.00003 0.00078 -0.00155
Mn1 -0.00038 -0.00009 -0.00002
Mn2 0.00037 0.00010 0.00044
Mn3 0.00023 -0.00016 0.00058
Mn4 -0.00040 -0.00001 -0.00044
Ni1 0.00576 -0.00222 0.00392
Ni2 -0.00029 0.00028 0.00005
Ni3 -0.00062 -0.00023 -0.00027
Ni4 0.00004 -0.00044 0.00060
Cu1 -0.01648 0.00275 -0.00507
Cu2 0.00414 -0.00255 0.00357
Cu3 -0.00033 0.00069 -0.00011
Cu4 0.00063 0.00019 0.00034
Zn1 -0.02000 0.00222 -0.00444
Zn2 0.00092 -0.00039 0.00026
Zn3 -0.00130 0.00038 -0.00071
Zn4 -0.00048 0.00005 0.00035
Zn5 0.00038 -0.00006 0.00061
Zn6 0.05056 -0.00958 0.02159

Zn6 moved by 0.00288 0.01472 0.00009
Cl1 0.00063 -0.00146 -0.00091
Cl2 -0.00008 0.00119 -0.00185
Cl3 0.00393 0.00550 0.01566
Cl4 -0.00033 -0.00297 0.00003
Cl5 -0.00018 -0.00224 -0.00220
Cl6 -0.00002 0.00108 -0.00240
Cl7 -0.01282 0.03599 -0.01264
Cl8 -0.00032 0.00140 -0.00182
Cl9 -0.00013 -0.00052 0.00110
Cl10 0.00130 0.00932 -0.00281
Cl11 0.00005 0.00118 -0.00236
Cl12 0.00023 0.00091 -0.00067
Cl13 -0.00007 -0.00181 0.00147
Cl14 -0.00013 -0.00168 -0.00105
Cl15 0.00037 -0.00236 0.00085
Cl16 0.00008 -0.00091 0.00138
Cl17 0.00036 -0.00061 -0.00077
Cl18 0.00023 -0.00249 -0.00252
Cl19 0.00004 -0.00019 0.00116
Cl20 -0.00477 0.02385 -0.01132
Cl21 0.00014 0.00002 0.00050
Cl22 0.00009 -0.00068 0.00184
Cl23 -0.00033 0.00097 -0.00136
Cl24 -0.00006 0.01087 -0.00458
Cl25 -0.00015 -0.00061 0.00074
Cl26 0.00122 0.00060 -0.00163
Cl27 0.00000 -0.00252 -0.00011
Cl28 -0.00016 -0.00047 0.00047
Cl29 0.00614 0.00799 0.01825
Cl30 -0.00054 -0.00075 -0.00175
Cl31 0.00049 -0.00224 0.00183
Cl32 -0.00023 -0.00013 -0.00178
Cl33 0.00035 -0.00199 0.00121
Cl34 0.00040 -0.00344 0.00015
Cl35 0.00001 -0.00058 -0.00184
Cl36 0.00015 0.00030 -0.00143
Mn1 -0.00011 -0.00014 0.00175
Mn2 -0.00009 -0.00033 0.00166
Mn3 0.00024 -0.00025 -0.00067
Mn4 0.00025 0.00174 -0.00108
Ni1 0.00167 0.01056 0.00917
Ni2 -0.00037 -0.00083 0.00033
Ni3 -0.00027 0.00166 -0.00041
Ni4 0.00020 0.00031 -0.00013
Cu1 0.00141 -0.00638 0.00430
Cu2 0.00116 0.01044 0.01042
Cu3 0.00033 0.00276 0.00206
Cu4 0.00031 0.00373 0.00131
Zn1 0.00061 -0.00842 0.00579
Zn2 0.00047 0.00391 0.00079
Zn3 -0.00009 0.00463 0.00197
Zn4 -0.00017 -0.00087 0.00022
Zn5 -0.00034 -0.00071 0.00132
Zn6 -0.00110 -0.09233 -0.02763

Zn6 moved by -0.00288 -0.01472 -0.00009
Cl1 -0.00110 -0.00057 0.00359
Cl2 0.00016 0.00106 -0.00112
Cl3 -0.00336 -0.00697 -0.01271
Cl4 0.00028 0.00134 0.00244
Cl5 -0.00015 0.00341 0.00062
Cl6 0.00007 0.00098 -0.00080
Cl7 0.01170 -0.03409 0.01463
Cl8 0.00010 0.00017 -0.00093
Cl9 0.00008 -0.00091 0.00136
Cl10 -0.00100 -0.00980 0.00539
Cl11 0.00008 0.00043 -0.00081
Cl12 0.00003 0.00064 -0.00192
Cl13 -0.00028 -0.00027 0.00136
Cl14 0.00010 0.00287 -0.00128
Cl15 0.00007 0.00032 0.00189
Cl16 -0.00005 -0.00077 0.00121
Cl17 -0.00020 0.00187 -0.00202
Cl18 -0.00021 0.00356 0.00035
Cl19 0.00032 -0.00091 0.00101
Cl20 0.00585 -0.02456 0.00957
Cl21 -0.00015 -0.00094 0.00201
Cl22 0.00018 -0.00011 0.00046
Cl23 -0.00015 0.00079 -0.00137
Cl24 -0.00057 -0.01025 0.00190
Cl25 -0.00011 -0.00085 0.00180
Cl26 -0.00115 0.00075 -0.00045
Cl27 0.00015 0.00095 0.00256
Cl28 -0.00010 -0.00084 0.00184
Cl29 -0.00557 -0.00697 -0.02014
Cl30 0.00028 0.00193 0.00020
Cl31 0.00005 0.00130 0.00137
Cl32 0.00007 0.00167 -0.00136
Cl33 -0.00051 0.00093 0.00064
Cl34 -0.00059 0.00191 0.00235
Cl35 -0.00008 0.00118 -0.00104
Cl36 -0.00003 0.00099 -0.00159
Mn1 -0.00022 0.00006 -0.00116
Mn2 0.00032 0.00036 -0.00076
Mn3 -0.00016 0.00017 0.00081
Mn4 -0.00021 -0.00163 0.00061
Ni1 -0.00103 -0.01039 -0.01013
Ni2 0.00023 0.00089 -0.00010
Ni3 -0.00069 -0.00186 0.00045
Ni4 -0.00045 -0.00052 0.00095
Cu1 -0.00134 0.00657 -0.00490
Cu2 -0.00154 -0.01112 -0.01133
Cu3 0.00060 -0.00220 -0.00127
Cu4 0.00012 -0.00283 -0.00137
Zn1 -0.00017 0.00840 -0.00572
Zn2 -0.00031 -0.00366 -0.00100
Zn3 0.00003 -0.00441 -0.00286
Zn4 0.00000 0.00066 0.00046
Zn5 0.00030 0.00020 -0.00039
Zn6 0.00034 0.09110 0.02668

Zn6 moved by 0.00151 0.00344 0.01452
Cl1 -0.00066 -0.00346 0.00168
Cl2 -0.00003 0.00081 -0.00275
Cl3 0.00899 0.00344 0.03491
Cl4 -0.00006 -0.00374 0.00055
Cl5 -0.00128 -0.00170 0.00142
Cl6 0.00003 0.00047 -0.00316
Cl7 0.00068 0.00287 0.00560
Cl8 -0.00035 0.00118 -0.00283
Cl9 -0.00005 -0.00070 0.00013
Cl10 -0.00080 0.00112 0.01160
Cl11 0.00013 0.00056 -0.00317
Cl12 0.00019 0.00146 -0.00209
Cl13 -0.00015 -0.00123 0.00084
Cl14 -0.00017 -0.00023 -0.00080
Cl15 0.00025 -0.00180 0.00089
Cl16 -0.00004 -0.00062 0.00059
Cl17 0.00014 0.00072 -0.00121
Cl18 0.00033 -0.00066 -0.00041
Cl19 0.00003 -0.00028 0.00003
Cl20 0.00118 0.00261 0.00357
Cl21 0.00023 -0.00048 -0.00047
Cl22 0.00010 0.00001 0.00060
Cl23 -0.00030 0.00098 -0.00235
Cl24 -0.00194 0.00071 0.00861
Cl25 -0.00015 -0.00111 -0.00005
Cl26 -0.00029 -0.00107 -0.00055
Cl27 -0.00129 -0.00168 0.00246
Cl28 -0.00011 -0.00113 -0.00025
Cl29 0.01680 0.00871 0.04640
Cl30 -0.00051 -0.00187 -0.00188
Cl31 0.00021 -0.00109 0.00193
Cl32 -0.00018 0.00050 -0.00206
Cl33 0.00004 -0.00084 0.00096
Cl34 0.00024 -0.00130 0.00184
Cl35 -0.00012 -0.00010 -0.00186
Cl36 0.00003 0.00076 -0.00211
Mn1 0.00013 0.00113 0.00350
Mn2 -0.00002 0.00081 0.00342
Mn3 -0.00035 -0.00099 0.00128
Mn4 0.00030 -0.00029 0.00005
Ni1 -0.00406 0.01313 -0.00304
Ni2 -0.00017 -0.00024 0.00245
Ni3 -0.00012 -0.00020 0.00021
Ni4 -0.00041 -0.00064 0.00126
Cu1 0.00482 0.00214 -0.01045
Cu2 -0.00446 0.01373 -0.00317
Cu3 0.00069 0.00237 -0.00005
Cu4 0.00000 0.00250 -0.00017
Zn1 0.00776 0.00284 -0.01375
Zn2 -0.00019 0.00209 -0.00019
Zn3 0.00031 0.00364 -0.00078
Zn4 -0.00005 -0.00067 0.00271
Zn5 -0.00039 0.00026 0.00333
Zn6 -0.02494 -0.04343 -0.08323

Zn6 moved by -0.00151 -0.00344 -0.01452
Cl1 0.00019 0.00144 0.00096
Cl2 0.00011 0.00145 -0.00023
Cl3 -0.00954 -0.00604 -0.03404
Cl4 0.00002 0.00212 0.00191
Cl5 0.00096 0.00290 -0.00304
Cl6 0.00002 0.00159 -0.00004
Cl7 -0.00041 -0.00391 -0.00297
Cl8 0.00013 0.00039 0.00009
Cl9 0.00001 -0.00073 0.00233
Cl10 0.00092 -0.00158 -0.00891
Cl11 0.00000 0.00104 0.00001
Cl12 0.00007 0.00007 -0.00050
Cl13 -0.00020 -0.00086 0.00198
Cl14 0.00015 0.00142 -0.00154
Cl15 0.00019 -0.00024 0.00184
Cl16 0.00007 -0.00106 0.00200
Cl17 0.00001 0.00054 -0.00158
Cl18 -0.00031 0.00173 -0.00177
Cl19 0.00033 -0.00082 0.00213
Cl20 -0.00119 -0.00127 -0.00575
Cl21 -0.00025 -0.00044 0.00297
Cl22 0.00018 -0.00079 0.00171
Cl23 -0.00017 0.00079 -0.00038
Cl24 0.00137 -0.00010 -0.01142
Cl25 -0.00011 -0.00035 0.00259
Cl26 0.00036 0.00242 -0.00149
Cl27 0.00143 0.00006 0.00000
Cl28 -0.00016 -0.00018 0.00256
Cl29 -0.01483 -0.00616 -0.04523
Cl30 0.00024 0.00301 0.00032
Cl31 0.00032 0.00014 0.00128
Cl32 0.00002 0.00104 -0.00108
Cl33 -0.00020 -0.00022 0.00090
Cl34 -0.00044 -0.00020 0.00066
Cl35 0.00004 0.00071 -0.00102
Cl36 0.00009 0.00054 -0.00090
Mn1 -0.00046 -0.00122 -0.00292
Mn2 0.00026 -0.00078 -0.00252
Mn3 0.00043 0.00093 -0.00114
Mn4 -0.00026 0.00041 -0.00051
Ni1 0.00474 -0.01298 0.00224
Ni2 0.00003 0.00031 -0.00222
Ni3 -0.00083 0.00000 -0.00018
Ni4 0.00015 0.00043 -0.00045
Cu1 -0.00469 -0.00191 0.00977
Cu2 0.00403 -0.01439 0.00212
Cu3 0.00025 -0.00180 0.00082
Cu4 0.00042 -0.00159 0.00009
Zn1 -0.00744 -0.00293 0.01398
Zn2 0.00035 -0.00185 0.00000
Zn3 -0.00036 -0.00343 -0.00008
Zn4 -0.00012 0.00045 -0.00203
Zn5 0.00034 -0.00077 -0.00240
Zn6 0.02376 0.04270 0.08108
```

### The stretched cell

Its vectors, as rows in Å, are:

```
 6.2698  -0.0030   0.0048
 2.3558  12.0133   0.0035
 1.5701   3.5293  15.3796
```

It returned this stress in GPa, positive in tension:

```
0.2611  0.0001  0.0003
0.0001  0.2593  0.0031
0.0003  0.0031  0.2555
```

So its pressure is -0.2546 GPa from the relaxed cell's -0.0040, at a volume +1.20% from it. The largest force left on an atom is 1.7 meV/Å. Its displaced cells returned these forces in eV/Å, with the shifts in Å:

```
at rest
Cl1 -0.00023 -0.00095 0.00116
Cl2 0.00004 0.00103 -0.00134
Cl3 0.00039 -0.00065 0.00156
Cl4 -0.00003 -0.00076 0.00112
Cl5 -0.00015 0.00054 -0.00064
Cl6 0.00003 0.00093 -0.00145
Cl7 0.00000 -0.00033 0.00114
Cl8 -0.00010 0.00073 -0.00118
Cl9 -0.00003 -0.00066 0.00104
Cl10 0.00001 -0.00021 0.00117
Cl11 0.00009 0.00073 -0.00141
Cl12 0.00018 0.00074 -0.00118
Cl13 -0.00018 -0.00094 0.00126
Cl14 -0.00001 0.00054 -0.00104
Cl15 0.00022 -0.00092 0.00121
Cl16 -0.00002 -0.00077 0.00113
Cl17 0.00009 0.00058 -0.00126
Cl18 0.00002 0.00049 -0.00094
Cl19 0.00017 -0.00051 0.00094
Cl20 0.00007 0.00052 -0.00095
Cl21 0.00000 -0.00041 0.00113
Cl22 0.00010 -0.00036 0.00098
Cl23 -0.00021 0.00083 -0.00126
Cl24 -0.00024 0.00031 -0.00126
Cl25 -0.00017 -0.00070 0.00115
Cl26 0.00011 0.00070 -0.00086
Cl27 0.00002 -0.00084 0.00108
Cl28 -0.00014 -0.00060 0.00103
Cl29 0.00025 0.00055 -0.00107
Cl30 -0.00007 0.00061 -0.00064
Cl31 0.00017 -0.00049 0.00149
Cl32 -0.00006 0.00070 -0.00139
Cl33 -0.00012 -0.00050 0.00081
Cl34 -0.00016 -0.00079 0.00110
Cl35 0.00003 0.00028 -0.00126
Cl36 0.00007 0.00062 -0.00139
Mn1 -0.00017 -0.00005 0.00029
Mn2 0.00011 0.00003 0.00045
Mn3 0.00004 -0.00005 0.00006
Mn4 0.00002 0.00007 -0.00023
Ni1 0.00032 0.00012 -0.00043
Ni2 -0.00006 0.00004 0.00012
Ni3 -0.00046 -0.00006 0.00005
Ni4 -0.00011 -0.00012 0.00042
Cu1 0.00004 0.00011 -0.00035
Cu2 -0.00020 -0.00039 -0.00051
Cu3 0.00047 0.00029 0.00040
Cu4 0.00022 0.00047 0.00001
Zn1 0.00022 -0.00005 0.00005
Zn2 0.00008 0.00012 -0.00010
Zn3 -0.00002 0.00011 -0.00044
Zn4 -0.00009 -0.00010 0.00034
Zn5 -0.00002 -0.00025 0.00046
Zn6 -0.00051 -0.00030 -0.00063

Cl1 moved by 0.01500 -0.00001 0.00001
Cl1 -0.06429 -0.00007 -0.00430
Cl2 0.00002 0.00107 -0.00135
Cl3 0.01748 -0.00191 0.00065
Cl4 0.01684 -0.00014 0.00137
Cl5 0.01150 -0.00532 0.00970
Cl6 0.00011 0.00091 -0.00165
Cl7 -0.00009 -0.00027 0.00116
Cl8 0.00017 0.00152 -0.00168
Cl9 -0.00007 -0.00073 0.00103
Cl10 -0.00073 0.00145 0.00174
Cl11 0.00095 0.00005 -0.00002
Cl12 0.00016 0.00073 -0.00122
Cl13 -0.00027 -0.00101 0.00123
Cl14 -0.00029 0.00092 -0.00124
Cl15 -0.00056 -0.00171 0.00048
Cl16 0.00000 -0.00079 0.00111
Cl17 0.00007 0.00071 -0.00108
Cl18 -0.00133 0.00730 -0.00275
Cl19 0.00017 -0.00049 0.00093
Cl20 -0.00096 -0.00145 -0.00776
Cl21 0.00001 -0.00039 0.00112
Cl22 0.00014 -0.00030 0.00092
Cl23 -0.00021 0.00084 -0.00128
Cl24 -0.00058 0.00017 -0.00188
Cl25 -0.00008 -0.00077 0.00121
Cl26 0.00012 0.00065 -0.00086
Cl27 -0.00003 -0.00077 0.00107
Cl28 -0.00017 -0.00058 0.00107
Cl29 0.00024 0.00030 -0.00110
Cl30 -0.00009 0.00057 -0.00065
Cl31 0.00023 -0.00063 0.00161
Cl32 -0.00007 0.00072 -0.00138
Cl33 -0.00015 -0.00048 0.00086
Cl34 -0.00012 -0.00085 0.00111
Cl35 0.00006 0.00027 -0.00120
Cl36 0.00006 0.00065 -0.00136
Mn1 -0.00025 -0.00021 0.00013
Mn2 0.00029 0.00009 0.00042
Mn3 0.00009 -0.00005 0.00000
Mn4 0.00004 0.00024 -0.00030
Ni1 0.00962 0.00294 -0.00556
Ni2 -0.00021 0.00032 0.00020
Ni3 -0.00041 -0.00016 -0.00002
Ni4 -0.00017 -0.00018 0.00040
Cu1 0.00005 0.00015 -0.00044
Cu2 -0.00028 -0.00027 -0.00056
Cu3 0.00047 0.00042 0.00043
Cu4 0.00024 0.00054 -0.00009
Zn1 0.00728 0.00247 0.00939
Zn2 -0.00028 0.00032 -0.00123
Zn3 0.00609 -0.00701 0.00202
Zn4 -0.00009 -0.00013 0.00037
Zn5 0.00000 -0.00028 0.00050
Zn6 -0.00072 0.00064 -0.00127

Cl1 moved by -0.01500 0.00001 -0.00001
Cl1 0.06523 -0.00091 0.00488
Cl2 0.00005 0.00099 -0.00132
Cl3 -0.01672 0.00085 0.00264
Cl4 -0.01689 -0.00164 0.00076
Cl5 -0.01173 0.00627 -0.01077
Cl6 -0.00004 0.00096 -0.00124
Cl7 0.00009 -0.00038 0.00111
Cl8 -0.00037 -0.00006 -0.00068
Cl9 0.00000 -0.00059 0.00105
Cl10 0.00074 -0.00194 0.00058
Cl11 -0.00078 0.00144 -0.00284
Cl12 0.00020 0.00075 -0.00115
Cl13 -0.00010 -0.00088 0.00129
Cl14 0.00026 0.00017 -0.00084
Cl15 0.00103 -0.00007 0.00199
Cl16 -0.00004 -0.00075 0.00116
Cl17 0.00011 0.00045 -0.00143
Cl18 0.00149 -0.00627 0.00083
Cl19 0.00017 -0.00053 0.00095
Cl20 0.00121 0.00248 0.00581
Cl21 -0.00002 -0.00043 0.00114
Cl22 0.00006 -0.00041 0.00104
Cl23 -0.00022 0.00081 -0.00123
Cl24 0.00009 0.00046 -0.00063
Cl25 -0.00026 -0.00062 0.00108
Cl26 0.00010 0.00076 -0.00086
Cl27 0.00007 -0.00090 0.00110
Cl28 -0.00011 -0.00063 0.00098
Cl29 0.00025 0.00079 -0.00105
Cl30 -0.00006 0.00064 -0.00063
Cl31 0.00010 -0.00035 0.00135
Cl32 -0.00005 0.00068 -0.00140
Cl33 -0.00009 -0.00052 0.00077
Cl34 -0.00020 -0.00073 0.00109
Cl35 0.00000 0.00029 -0.00131
Cl36 0.00008 0.00059 -0.00141
Mn1 -0.00008 0.00011 0.00046
Mn2 -0.00007 -0.00004 0.00048
Mn3 -0.00001 -0.00005 0.00012
Mn4 0.00002 -0.00011 -0.00016
Ni1 -0.01080 -0.00330 0.00576
Ni2 0.00009 -0.00026 0.00004
Ni3 -0.00051 0.00003 0.00012
Ni4 -0.00006 -0.00006 0.00044
Cu1 0.00003 0.00006 -0.00025
Cu2 -0.00013 -0.00050 -0.00046
Cu3 0.00047 0.00016 0.00037
Cu4 0.00020 0.00040 0.00011
Zn1 -0.00676 -0.00234 -0.00876
Zn2 0.00042 -0.00004 0.00102
Zn3 -0.00605 0.00673 -0.00283
Zn4 -0.00009 -0.00007 0.00030
Zn5 -0.00005 -0.00022 0.00043
Zn6 -0.00033 -0.00123 -0.00002

Cl1 moved by 0.00289 0.01472 0.00000
Cl1 -0.01259 -0.07382 0.00458
Cl2 0.00007 0.00083 -0.00102
Cl3 0.00414 0.00014 0.00444
Cl4 0.00121 0.00086 0.00293
Cl5 -0.00344 -0.00460 -0.00628
Cl6 0.00001 0.00066 -0.00135
Cl7 -0.00010 0.00040 0.00152
Cl8 0.00083 0.00270 -0.00261
Cl9 -0.00005 -0.00034 0.00106
Cl10 -0.00045 0.01121 0.00886
Cl11 -0.00037 0.00076 -0.00230
Cl12 0.00016 0.00145 -0.00122
Cl13 -0.00013 -0.00010 0.00151
Cl14 0.00035 0.00046 -0.00099
Cl15 0.00158 0.01043 0.00833
Cl16 0.00000 0.00038 0.00140
Cl17 0.00020 0.00204 -0.00111
Cl18 0.00997 0.01651 -0.01016
Cl19 0.00017 -0.00056 0.00120
Cl20 -0.00298 -0.00306 0.00086
Cl21 0.00004 -0.00055 0.00131
Cl22 0.00010 -0.00040 0.00122
Cl23 -0.00021 0.00075 -0.00098
Cl24 -0.00040 -0.00050 -0.00158
Cl25 -0.00020 -0.00064 0.00105
Cl26 0.00026 0.00094 -0.00064
Cl27 -0.00018 0.00036 0.00135
Cl28 -0.00011 -0.00074 0.00109
Cl29 0.00005 0.00078 -0.00064
Cl30 -0.00007 0.00085 -0.00056
Cl31 0.00009 -0.00021 0.00128
Cl32 -0.00003 0.00076 -0.00135
Cl33 -0.00009 -0.00048 0.00084
Cl34 -0.00021 -0.00046 0.00100
Cl35 0.00005 0.00049 -0.00119
Cl36 0.00009 0.00063 -0.00123
Mn1 -0.00008 0.00046 0.00028
Mn2 0.00013 0.00014 0.00099
Mn3 -0.00003 -0.00190 -0.00010
Mn4 0.00093 -0.00307 -0.00019
Ni1 0.00891 0.01577 -0.00463
Ni2 -0.00041 -0.00066 0.00045
Ni3 -0.00044 -0.00008 0.00002
Ni4 -0.00007 -0.00012 0.00013
Cu1 -0.00123 -0.00057 -0.00266
Cu2 -0.00020 -0.00118 -0.00090
Cu3 0.00041 -0.00049 0.00019
Cu4 0.00012 0.00024 0.00011
Zn1 0.00289 0.00624 0.00303
Zn2 -0.00194 -0.00242 -0.00162
Zn3 -0.00731 0.02039 -0.00233
Zn4 -0.00008 -0.00004 -0.00024
Zn5 0.00010 0.00008 0.00002
Zn6 0.00058 -0.00072 -0.00319

Cl1 moved by -0.00289 -0.01472 0.00000
Cl1 0.01156 0.07396 -0.00331
Cl2 0.00001 0.00123 -0.00165
Cl3 -0.00323 -0.00146 -0.00128
Cl4 -0.00139 -0.00236 -0.00069
Cl5 0.00310 0.00576 0.00498
Cl6 0.00006 0.00120 -0.00154
Cl7 0.00010 -0.00105 0.00076
Cl8 -0.00098 -0.00121 0.00019
Cl9 -0.00002 -0.00095 0.00102
Cl10 0.00046 -0.01137 -0.00632
Cl11 0.00058 0.00070 -0.00053
Cl12 0.00020 0.00002 -0.00114
Cl13 -0.00023 -0.00178 0.00101
Cl14 -0.00039 0.00068 -0.00108
Cl15 -0.00115 -0.01255 -0.00611
Cl16 -0.00006 -0.00193 0.00088
Cl17 -0.00002 -0.00088 -0.00139
Cl18 -0.01021 -0.01597 0.00859
Cl19 0.00017 -0.00046 0.00070
Cl20 0.00318 0.00405 -0.00289
Cl21 -0.00005 -0.00028 0.00095
Cl22 0.00012 -0.00030 0.00075
Cl23 -0.00021 0.00089 -0.00154
Cl24 -0.00008 0.00109 -0.00095
Cl25 -0.00015 -0.00075 0.00124
Cl26 -0.00003 0.00046 -0.00108
Cl27 0.00023 -0.00201 0.00083
Cl28 -0.00016 -0.00047 0.00096
Cl29 0.00044 0.00030 -0.00150
Cl30 -0.00008 0.00036 -0.00072
Cl31 0.00023 -0.00074 0.00168
Cl32 -0.00009 0.00064 -0.00145
Cl33 -0.00016 -0.00051 0.00080
Cl34 -0.00011 -0.00110 0.00119
Cl35 0.00000 0.00007 -0.00135
Cl36 0.00006 0.00058 -0.00153
Mn1 -0.00025 -0.00056 0.00030
Mn2 0.00010 -0.00008 -0.00008
Mn3 0.00012 0.00178 0.00023
Mn4 -0.00090 0.00320 -0.00029
Ni1 -0.00871 -0.01563 0.00404
Ni2 0.00027 0.00074 -0.00021
Ni3 -0.00048 -0.00005 0.00008
Ni4 -0.00016 -0.00012 0.00072
Cu1 0.00128 0.00080 0.00194
Cu2 -0.00019 0.00040 -0.00012
Cu3 0.00054 0.00106 0.00060
Cu4 0.00032 0.00070 -0.00009
Zn1 -0.00224 -0.00629 -0.00250
Zn2 0.00212 0.00263 0.00142
Zn3 0.00831 -0.02186 0.00174
Zn4 -0.00010 -0.00016 0.00091
Zn5 -0.00014 -0.00058 0.00091
Zn6 -0.00160 0.00017 0.00192

Cl1 moved by 0.00149 0.00334 0.01455
Cl1 -0.01147 -0.01347 -0.08392
Cl2 0.00005 0.00123 -0.00071
Cl3 0.00306 0.00136 0.00050
Cl4 0.00071 0.00236 -0.00051
Cl5 0.00987 -0.00872 0.00381
Cl6 -0.00014 0.00102 -0.00007
Cl7 -0.00010 -0.00005 0.00114
Cl8 -0.00040 -0.00005 -0.00080
Cl9 -0.00008 -0.00073 0.00125
Cl10 -0.00067 0.00947 0.00502
Cl11 0.00140 -0.00049 0.00061
Cl12 0.00010 0.00092 -0.00152
Cl13 -0.00013 -0.00035 0.00128
Cl14 -0.00018 0.00063 -0.00212
Cl15 0.00112 0.00940 0.00505
Cl16 -0.00005 -0.00034 0.00137
Cl17 0.00035 0.00114 -0.00194
Cl18 -0.00065 -0.00296 -0.00325
Cl19 0.00016 -0.00029 0.00149
Cl20 -0.01128 0.00159 0.01671
Cl21 -0.00005 -0.00021 0.00184
Cl22 0.00003 -0.00025 0.00172
Cl23 -0.00025 0.00109 -0.00062
Cl24 -0.00077 0.00020 -0.00240
Cl25 -0.00003 -0.00080 0.00163
Cl26 0.00022 0.00083 -0.00063
Cl27 -0.00005 -0.00033 0.00128
Cl28 -0.00011 -0.00058 0.00159
Cl29 0.00014 0.00125 -0.00065
Cl30 -0.00007 0.00073 -0.00040
Cl31 0.00027 -0.00059 0.00176
Cl32 -0.00006 0.00080 -0.00105
Cl33 -0.00010 -0.00051 0.00112
Cl34 -0.00018 -0.00072 0.00115
Cl35 0.00010 0.00037 -0.00090
Cl36 0.00010 0.00078 -0.00090
Mn1 0.00001 -0.00020 -0.00102
Mn2 0.00021 0.00059 -0.00062
Mn3 -0.00019 -0.00035 0.00031
Mn4 0.00091 -0.00218 0.00085
Ni1 -0.00951 0.00042 0.01810
Ni2 0.00013 0.00048 0.00013
Ni3 -0.00046 -0.00010 -0.00077
Ni4 0.00001 -0.00043 -0.00053
Cu1 -0.00065 -0.00042 -0.00139
Cu2 -0.00009 -0.00086 -0.00069
Cu3 0.00035 0.00018 -0.00002
Cu4 0.00022 0.00050 -0.00044
Zn1 0.01442 0.01136 0.03104
Zn2 -0.00091 -0.00209 0.00228
Zn3 0.00388 -0.00644 0.00726
Zn4 -0.00018 -0.00065 -0.00103
Zn5 -0.00016 -0.00071 -0.00103
Zn6 0.00113 -0.00284 -0.00039

Cl1 moved by -0.00149 -0.00334 -0.01455
Cl1 0.00999 0.01046 0.08346
Cl2 0.00003 0.00082 -0.00196
Cl3 -0.00225 -0.00269 0.00260
Cl4 -0.00081 -0.00388 0.00281
Cl5 -0.01000 0.00960 -0.00503
Cl6 0.00022 0.00083 -0.00288
Cl7 0.00010 -0.00061 0.00113
Cl8 0.00022 0.00149 -0.00157
Cl9 0.00001 -0.00055 0.00083
Cl10 0.00066 -0.00970 -0.00262
Cl11 -0.00124 0.00201 -0.00351
Cl12 0.00026 0.00055 -0.00084
Cl13 -0.00024 -0.00154 0.00124
Cl14 0.00017 0.00046 0.00005
Cl15 -0.00067 -0.01142 -0.00265
Cl16 -0.00001 -0.00121 0.00092
Cl17 -0.00017 0.00002 -0.00056
Cl18 0.00075 0.00405 0.00129
Cl19 0.00018 -0.00073 0.00040
Cl20 0.01108 -0.00056 -0.01808
Cl21 0.00005 -0.00062 0.00041
Cl22 0.00018 -0.00046 0.00026
Cl23 -0.00017 0.00055 -0.00190
Cl24 0.00027 0.00037 -0.00017
Cl25 -0.00031 -0.00058 0.00065
Cl26 0.00000 0.00057 -0.00110
Cl27 0.00009 -0.00134 0.00089
Cl28 -0.00016 -0.00063 0.00046
Cl29 0.00035 -0.00017 -0.00149
Cl30 -0.00007 0.00048 -0.00088
Cl31 0.00006 -0.00036 0.00120
Cl32 -0.00007 0.00060 -0.00175
Cl33 -0.00015 -0.00048 0.00051
Cl34 -0.00015 -0.00085 0.00104
Cl35 -0.00005 0.00019 -0.00165
Cl36 0.00005 0.00044 -0.00186
Mn1 -0.00035 0.00010 0.00162
Mn2 0.00002 -0.00055 0.00154
Mn3 0.00028 0.00023 -0.00019
Mn4 -0.00088 0.00232 -0.00133
Ni1 0.00989 -0.00024 -0.01889
Ni2 -0.00026 -0.00042 0.00010
Ni3 -0.00046 -0.00003 0.00088
Ni4 -0.00023 0.00020 0.00138
Cu1 0.00071 0.00065 0.00070
Cu2 -0.00031 0.00008 -0.00032
Cu3 0.00059 0.00040 0.00082
Cu4 0.00022 0.00044 0.00046
Zn1 -0.01249 -0.01032 -0.02851
Zn2 0.00107 0.00232 -0.00252
Zn3 -0.00396 0.00678 -0.00825
Zn4 -0.00001 0.00045 0.00171
Zn5 0.00012 0.00022 0.00198
Zn6 -0.00214 0.00226 -0.00084

Cl2 moved by 0.01500 -0.00001 0.00001
Cl1 -0.00025 -0.00092 0.00117
Cl2 -0.06144 0.00480 -0.00232
Cl3 0.00040 -0.00064 0.00153
Cl4 0.00006 -0.00081 0.00098
Cl5 -0.00014 0.00053 -0.00066
Cl6 0.01698 0.00433 0.00079
Cl7 0.00001 -0.00031 0.00114
Cl8 -0.00008 0.00088 -0.00117
Cl9 -0.00004 -0.00051 0.00120
Cl10 -0.00001 -0.00017 0.00121
Cl11 -0.00035 0.00023 -0.00198
Cl12 0.00021 0.00079 -0.00121
Cl13 0.00020 0.00050 0.00023
Cl14 0.00011 0.00043 -0.00102
Cl15 0.00115 -0.00149 0.00282
Cl16 -0.00004 -0.00075 0.00107
Cl17 0.00003 0.00053 -0.00130
Cl18 -0.00003 0.00050 -0.00089
Cl19 -0.00154 -0.00314 -0.00804
Cl20 0.00006 0.00054 -0.00096
Cl21 0.00830 -0.00626 0.00985
Cl22 -0.00017 -0.00039 0.00043
Cl23 0.01894 -0.00211 -0.00272
Cl24 -0.00022 0.00040 -0.00137
Cl25 0.00024 -0.00111 0.00089
Cl26 0.00011 0.00065 -0.00077
Cl27 0.00003 -0.00085 0.00111
Cl28 -0.00144 0.00785 -0.00110
Cl29 0.00024 0.00059 -0.00095
Cl30 -0.00003 0.00052 -0.00063
Cl31 0.00017 -0.00053 0.00149
Cl32 -0.00010 0.00067 -0.00142
Cl33 -0.00015 -0.00070 0.00088
Cl34 -0.00017 -0.00082 0.00107
Cl35 0.00002 0.00041 -0.00132
Cl36 -0.00079 0.00226 -0.00075
Mn1 0.00671 -0.01014 0.00372
Mn2 -0.00024 -0.00056 -0.00047
Mn3 0.00015 -0.00026 0.00002
Mn4 -0.00021 0.00030 -0.00011
Ni1 0.00038 0.00012 -0.00040
Ni2 -0.00001 0.00010 0.00022
Ni3 -0.00047 -0.00008 -0.00012
Ni4 -0.00015 0.00088 -0.00014
Cu1 0.00011 -0.00002 -0.00039
Cu2 -0.00021 -0.00031 -0.00060
Cu3 0.00051 0.00038 0.00046
Cu4 0.00011 0.00059 0.00000
Zn1 0.00022 -0.00008 0.00007
Zn2 0.00028 0.00024 0.00003
Zn3 -0.00016 -0.00001 -0.00063
Zn4 0.00565 0.00035 0.00620
Zn5 0.00768 0.00297 -0.00452
Zn6 -0.00060 -0.00040 -0.00067

Cl2 moved by -0.01500 0.00001 -0.00001
Cl1 -0.00022 -0.00098 0.00116
Cl2 0.06020 -0.00361 0.00123
Cl3 0.00038 -0.00066 0.00160
Cl4 -0.00012 -0.00071 0.00127
Cl5 -0.00016 0.00054 -0.00061
Cl6 -0.01681 -0.00217 -0.00352
Cl7 -0.00001 -0.00034 0.00114
Cl8 -0.00011 0.00059 -0.00119
Cl9 -0.00002 -0.00082 0.00087
Cl10 0.00003 -0.00025 0.00114
Cl11 0.00053 0.00120 -0.00086
Cl12 0.00015 0.00069 -0.00115
Cl13 -0.00056 -0.00240 0.00229
Cl14 -0.00013 0.00065 -0.00106
Cl15 -0.00069 -0.00037 -0.00035
Cl16 0.00001 -0.00079 0.00119
Cl17 0.00015 0.00062 -0.00121
Cl18 0.00007 0.00048 -0.00100
Cl19 0.00177 0.00212 0.00991
Cl20 0.00008 0.00049 -0.00094
Cl21 -0.00840 0.00553 -0.00772
Cl22 0.00038 -0.00032 0.00153
Cl23 -0.01930 0.00347 0.00004
Cl24 -0.00027 0.00022 -0.00115
Cl25 -0.00058 -0.00029 0.00139
Cl26 0.00011 0.00076 -0.00095
Cl27 0.00002 -0.00082 0.00105
Cl28 0.00108 -0.00904 0.00315
Cl29 0.00025 0.00050 -0.00118
Cl30 -0.00011 0.00070 -0.00065
Cl31 0.00017 -0.00045 0.00148
Cl32 -0.00002 0.00072 -0.00136
Cl33 -0.00009 -0.00031 0.00075
Cl34 -0.00015 -0.00076 0.00112
Cl35 0.00005 0.00015 -0.00119
Cl36 0.00092 -0.00095 -0.00199
Mn1 -0.00709 0.01050 -0.00318
Mn2 0.00049 0.00057 0.00140
Mn3 -0.00007 0.00015 0.00010
Mn4 0.00026 -0.00015 -0.00035
Ni1 0.00027 0.00012 -0.00045
Ni2 -0.00012 -0.00003 0.00002
Ni3 -0.00046 -0.00004 0.00021
Ni4 -0.00006 -0.00112 0.00102
Cu1 -0.00003 0.00023 -0.00030
Cu2 -0.00019 -0.00047 -0.00042
Cu3 0.00044 0.00019 0.00033
Cu4 0.00033 0.00035 0.00002
Zn1 0.00021 -0.00002 0.00002
Zn2 -0.00011 0.00000 -0.00022
Zn3 0.00011 0.00022 -0.00027
Zn4 -0.00594 -0.00079 -0.00603
Zn5 -0.00621 -0.00289 0.00446
Zn6 -0.00042 -0.00020 -0.00058

Cl2 moved by 0.00289 0.01472 0.00000
Cl1 -0.00019 -0.00115 0.00141
Cl2 -0.00720 -0.07400 0.00678
Cl3 0.00040 -0.00068 0.00184
Cl4 -0.00003 -0.00103 0.00124
Cl5 -0.00011 0.00044 -0.00044
Cl6 0.00316 0.00285 0.00101
Cl7 0.00003 -0.00026 0.00122
Cl8 -0.00012 0.00157 -0.00079
Cl9 0.00005 0.00063 0.00124
Cl10 0.00002 -0.00019 0.00134
Cl11 0.00058 0.00686 0.00216
Cl12 0.00027 0.00185 -0.00090
Cl13 0.00115 0.00208 -0.00120
Cl14 -0.00005 0.00054 -0.00118
Cl15 -0.00015 -0.00109 0.00050
Cl16 -0.00010 0.00008 0.00110
Cl17 -0.00002 0.00090 -0.00127
Cl18 0.00009 0.00039 -0.00090
Cl19 -0.00278 -0.00418 0.00220
Cl20 0.00007 0.00045 -0.00071
Cl21 -0.00269 -0.00501 -0.00266
Cl22 -0.00007 -0.00082 0.00103
Cl23 0.00432 0.00187 0.00124
Cl24 -0.00024 0.00021 -0.00103
Cl25 -0.00043 0.00072 0.00137
Cl26 0.00002 0.00080 -0.00097
Cl27 0.00004 -0.00069 0.00115
Cl28 0.00651 0.01384 -0.00644
Cl29 0.00028 0.00049 -0.00104
Cl30 -0.00015 0.00093 -0.00077
Cl31 0.00024 -0.00012 0.00175
Cl32 -0.00003 0.00135 -0.00096
Cl33 -0.00037 -0.00010 0.00145
Cl34 -0.00014 -0.00057 0.00116
Cl35 0.00005 0.00149 -0.00100
Cl36 -0.00098 0.01239 0.00640
Mn1 -0.01139 0.03018 -0.00280
Mn2 -0.00112 -0.00254 -0.00147
Mn3 0.00007 -0.00194 -0.00009
Mn4 -0.00039 -0.00073 0.00016
Ni1 0.00042 0.00033 -0.00077
Ni2 0.00045 -0.00258 -0.00017
Ni3 -0.00164 -0.00130 -0.00238
Ni4 0.00120 -0.00060 -0.00231
Cu1 0.00006 0.00017 -0.00038
Cu2 -0.00024 -0.00052 -0.00045
Cu3 0.00039 -0.00019 0.00036
Cu4 0.00015 -0.00056 -0.00040
Zn1 0.00024 0.00000 -0.00049
Zn2 0.00020 0.00036 0.00049
Zn3 0.00008 0.00061 -0.00044
Zn4 0.00115 0.00531 0.00044
Zn5 0.00945 0.01141 -0.00367
Zn6 -0.00049 -0.00027 -0.00099

Cl2 moved by -0.00289 -0.01472 0.00000
Cl1 -0.00027 -0.00075 0.00091
Cl2 0.00800 0.07428 -0.00846
Cl3 0.00038 -0.00061 0.00129
Cl4 -0.00003 -0.00050 0.00101
Cl5 -0.00019 0.00063 -0.00083
Cl6 -0.00298 -0.00099 -0.00389
Cl7 -0.00003 -0.00040 0.00105
Cl8 -0.00007 -0.00012 -0.00158
Cl9 -0.00011 -0.00196 0.00083
Cl10 -0.00001 -0.00023 0.00101
Cl11 -0.00040 -0.00528 -0.00490
Cl12 0.00009 -0.00037 -0.00146
Cl13 -0.00157 -0.00407 0.00381
Cl14 0.00002 0.00055 -0.00089
Cl15 0.00059 -0.00074 0.00192
Cl16 0.00006 -0.00162 0.00116
Cl17 0.00020 0.00025 -0.00124
Cl18 -0.00005 0.00058 -0.00099
Cl19 0.00307 0.00321 -0.00017
Cl20 0.00007 0.00059 -0.00119
Cl21 0.00273 0.00411 0.00495
Cl22 0.00028 0.00012 0.00093
Cl23 -0.00489 -0.00017 -0.00377
Cl24 -0.00025 0.00041 -0.00148
Cl25 0.00010 -0.00213 0.00092
Cl26 0.00020 0.00060 -0.00075
Cl27 0.00001 -0.00099 0.00101
Cl28 -0.00663 -0.01469 0.00826
Cl29 0.00021 0.00060 -0.00109
Cl30 0.00000 0.00029 -0.00050
Cl31 0.00009 -0.00086 0.00122
Cl32 -0.00009 0.00005 -0.00181
Cl33 0.00014 -0.00089 0.00018
Cl34 -0.00018 -0.00101 0.00103
Cl35 0.00002 -0.00093 -0.00152
Cl36 0.00114 -0.01142 -0.00938
Mn1 0.00999 -0.02849 0.00312
Mn2 0.00133 0.00261 0.00236
Mn3 0.00001 0.00185 0.00022
Mn4 0.00045 0.00086 -0.00062
Ni1 0.00023 -0.00009 -0.00009
Ni2 -0.00057 0.00265 0.00042
Ni3 0.00074 0.00116 0.00250
Ni4 -0.00144 0.00032 0.00316
Cu1 0.00002 0.00005 -0.00031
Cu2 -0.00016 -0.00026 -0.00057
Cu3 0.00056 0.00076 0.00044
Cu4 0.00028 0.00150 0.00042
Zn1 0.00019 -0.00010 0.00058
Zn2 -0.00004 -0.00013 -0.00069
Zn3 -0.00012 -0.00040 -0.00045
Zn4 -0.00154 -0.00558 -0.00016
Zn5 -0.00905 -0.01194 0.00434
Zn6 -0.00053 -0.00032 -0.00027

Cl2 moved by 0.00149 0.00334 0.01455
Cl1 -0.00024 -0.00068 0.00177
Cl2 -0.00633 -0.00709 -0.07505
Cl3 0.00035 -0.00032 0.00222
Cl4 -0.00018 -0.00072 0.00236
Cl5 -0.00019 0.00080 0.00010
Cl6 0.00169 0.00436 -0.00253
Cl7 0.00005 -0.00026 0.00162
Cl8 -0.00015 0.00122 -0.00114
Cl9 0.00012 -0.00018 0.00045
Cl10 0.00006 0.00001 0.00171
Cl11 0.00032 0.00660 0.00008
Cl12 0.00016 0.00106 -0.00094
Cl13 -0.00079 -0.00252 0.00206
Cl14 0.00020 0.00031 -0.00046
Cl15 0.00177 -0.00203 0.00399
Cl16 -0.00011 -0.00056 0.00078
Cl17 0.00006 0.00041 -0.00100
Cl18 0.00001 0.00060 -0.00033
Cl19 -0.00887 0.00142 0.01888
Cl20 0.00009 0.00079 -0.00032
Cl21 0.00910 -0.00895 0.00491
Cl22 -0.00037 -0.00032 0.00019
Cl23 0.00233 0.00316 -0.00242
Cl24 -0.00035 0.00040 -0.00050
Cl25 -0.00042 -0.00003 0.00040
Cl26 0.00018 0.00064 -0.00059
Cl27 0.00006 -0.00077 0.00136
Cl28 -0.00013 -0.00413 -0.00152
Cl29 0.00028 0.00047 -0.00067
Cl30 -0.00011 0.00068 -0.00057
Cl31 0.00022 -0.00028 0.00179
Cl32 -0.00013 0.00115 -0.00129
Cl33 -0.00027 0.00020 0.00121
Cl34 -0.00013 -0.00064 0.00138
Cl35 0.00004 0.00084 -0.00098
Cl36 -0.00098 0.01067 0.00266
Mn1 0.00291 -0.00558 0.00715
Mn2 -0.00025 -0.00228 0.00245
Mn3 -0.00022 -0.00009 0.00034
Mn4 0.00022 0.00073 -0.00036
Ni1 0.00017 -0.00044 -0.00173
Ni2 0.00061 -0.00179 0.00097
Ni3 -0.00115 -0.00100 -0.00115
Ni4 0.00161 -0.00256 0.00049
Cu1 0.00002 0.00012 -0.00112
Cu2 -0.00020 -0.00029 -0.00099
Cu3 0.00036 0.00023 0.00001
Cu4 0.00038 -0.00019 -0.00035
Zn1 0.00014 -0.00075 -0.00141
Zn2 0.00024 0.00077 -0.00131
Zn3 0.00009 -0.00020 -0.00208
Zn4 0.00985 0.00852 0.02563
Zn5 -0.01171 -0.00081 0.01570
Zn6 -0.00042 -0.00069 -0.00187

Cl2 moved by -0.00149 -0.00334 -0.01455
Cl1 -0.00023 -0.00122 0.00055
Cl2 0.00722 0.01034 0.07497
Cl3 0.00043 -0.00097 0.00091
Cl4 0.00011 -0.00080 -0.00008
Cl5 -0.00012 0.00027 -0.00137
Cl6 -0.00160 -0.00249 -0.00044
Cl7 -0.00005 -0.00039 0.00066
Cl8 -0.00005 0.00023 -0.00123
Cl9 -0.00018 -0.00115 0.00161
Cl10 -0.00005 -0.00043 0.00064
Cl11 -0.00014 -0.00505 -0.00290
Cl12 0.00020 0.00042 -0.00142
Cl13 0.00042 0.00061 0.00046
Cl14 -0.00022 0.00077 -0.00161
Cl15 -0.00126 0.00015 -0.00148
Cl16 0.00007 -0.00098 0.00148
Cl17 0.00012 0.00073 -0.00151
Cl18 0.00003 0.00038 -0.00155
Cl19 0.00951 -0.00245 -0.01753
Cl20 0.00005 0.00025 -0.00157
Cl21 -0.00926 0.00829 -0.00271
Cl22 0.00060 -0.00037 0.00182
Cl23 -0.00282 -0.00148 -0.00005
Cl24 -0.00014 0.00023 -0.00202
Cl25 0.00008 -0.00137 0.00188
Cl26 0.00004 0.00077 -0.00112
Cl27 -0.00001 -0.00091 0.00081
Cl28 -0.00018 0.00282 0.00363
Cl29 0.00021 0.00062 -0.00146
Cl30 -0.00004 0.00054 -0.00070
Cl31 0.00012 -0.00070 0.00118
Cl32 0.00001 0.00026 -0.00147
Cl33 0.00004 -0.00121 0.00042
Cl34 -0.00018 -0.00093 0.00082
Cl35 0.00003 -0.00029 -0.00153
Cl36 0.00115 -0.00962 -0.00548
Mn1 -0.00317 0.00527 -0.00646
Mn2 0.00047 0.00235 -0.00151
Mn3 0.00030 0.00000 -0.00021
Mn4 -0.00017 -0.00058 -0.00010
Ni1 0.00047 0.00068 0.00087
Ni2 -0.00073 0.00186 -0.00072
Ni3 0.00024 0.00086 0.00125
Ni4 -0.00186 0.00232 0.00033
Cu1 0.00006 0.00009 0.00042
Cu2 -0.00020 -0.00049 -0.00004
Cu3 0.00058 0.00035 0.00077
Cu4 0.00006 0.00113 0.00037
Zn1 0.00029 0.00065 0.00149
Zn2 -0.00008 -0.00052 0.00110
Zn3 -0.00013 0.00041 0.00118
Zn4 -0.01138 -0.00973 -0.02722
Zn5 0.01196 0.00042 -0.01476
Zn6 -0.00061 0.00009 0.00061

Cl3 moved by 0.01500 -0.00001 0.00001
Cl1 0.01686 -0.00070 0.00199
Cl2 0.00004 0.00104 -0.00138
Cl3 -0.06093 0.00612 -0.00600
Cl4 -0.00103 -0.00069 0.00047
Cl5 -0.00118 0.01120 -0.00382
Cl6 0.00002 0.00097 -0.00147
Cl7 -0.00059 0.00180 0.00174
Cl8 0.00086 -0.00007 0.00040
Cl9 0.00004 -0.00071 0.00108
Cl10 0.01648 -0.00288 -0.00002
Cl11 0.00023 0.00068 -0.00181
Cl12 0.00037 0.00166 -0.00175
Cl13 -0.00017 -0.00093 0.00126
Cl14 -0.00004 0.00074 -0.00083
Cl15 0.00018 -0.00091 0.00111
Cl16 -0.00007 -0.00083 0.00111
Cl17 0.00007 0.00049 -0.00135
Cl18 -0.00037 -0.00069 -0.00134
Cl19 0.00022 -0.00044 0.00084
Cl20 0.00998 -0.00777 0.00974
Cl21 -0.00001 -0.00039 0.00112
Cl22 0.00006 -0.00032 0.00106
Cl23 -0.00023 0.00086 -0.00123
Cl24 -0.00035 -0.00222 -0.00993
Cl25 -0.00021 -0.00068 0.00118
Cl26 0.00001 0.00044 -0.00090
Cl27 -0.00003 -0.00085 0.00104
Cl28 -0.00012 -0.00060 0.00100
Cl29 -0.00005 0.00037 -0.00183
Cl30 -0.00006 0.00054 -0.00064
Cl31 0.00019 -0.00057 0.00146
Cl32 -0.00003 0.00070 -0.00135
Cl33 -0.00005 -0.00060 0.00092
Cl34 -0.00023 -0.00069 0.00108
Cl35 0.00000 0.00022 -0.00130
Cl36 0.00007 0.00064 -0.00137
Mn1 -0.00013 -0.00006 0.00033
Mn2 0.00001 -0.00010 0.00031
Mn3 -0.00010 0.00020 0.00016
Mn4 0.00004 0.00001 -0.00026
Ni1 0.01284 -0.00916 0.00412
Ni2 0.00008 0.00010 0.00015
Ni3 -0.00044 0.00003 -0.00006
Ni4 -0.00005 -0.00025 0.00036
Cu1 0.00001 0.00107 -0.00081
Cu2 -0.00024 -0.00030 -0.00066
Cu3 0.00039 0.00047 0.00038
Cu4 0.00021 0.00060 0.00006
Zn1 0.00238 0.00076 -0.00120
Zn2 0.00029 0.00027 0.00015
Zn3 -0.00062 -0.00013 -0.00163
Zn4 -0.00018 -0.00020 0.00032
Zn5 -0.00001 -0.00027 0.00052
Zn6 0.00561 0.00206 0.00745

Cl3 moved by -0.01500 0.00001 -0.00001
Cl1 -0.01734 -0.00150 0.00019
Cl2 0.00003 0.00102 -0.00129
Cl3 0.06263 -0.00646 0.00764
Cl4 0.00097 -0.00077 0.00181
Cl5 0.00097 -0.01016 0.00256
Cl6 0.00005 0.00090 -0.00143
Cl7 0.00059 -0.00253 0.00050
Cl8 -0.00106 0.00152 -0.00281
Cl9 -0.00012 -0.00058 0.00100
Cl10 -0.01654 0.00274 0.00253
Cl11 -0.00003 0.00079 -0.00103
Cl12 -0.00001 -0.00019 -0.00061
Cl13 -0.00019 -0.00096 0.00126
Cl14 0.00002 0.00035 -0.00125
Cl15 0.00026 -0.00094 0.00131
Cl16 0.00002 -0.00071 0.00118
Cl17 0.00011 0.00066 -0.00116
Cl18 0.00039 0.00166 -0.00055
Cl19 0.00012 -0.00058 0.00105
Cl20 -0.00976 0.00868 -0.01147
Cl21 0.00000 -0.00044 0.00115
Cl22 0.00016 -0.00039 0.00091
Cl23 -0.00019 0.00078 -0.00128
Cl24 -0.00003 0.00285 0.00745
Cl25 -0.00013 -0.00071 0.00110
Cl26 0.00022 0.00096 -0.00083
Cl27 0.00007 -0.00081 0.00114
Cl28 -0.00016 -0.00061 0.00105
Cl29 0.00054 0.00072 -0.00031
Cl30 -0.00009 0.00068 -0.00064
Cl31 0.00014 -0.00038 0.00150
Cl32 -0.00010 0.00070 -0.00145
Cl33 -0.00020 -0.00039 0.00072
Cl34 -0.00009 -0.00088 0.00111
Cl35 0.00006 0.00034 -0.00124
Cl36 0.00008 0.00058 -0.00139
Mn1 -0.00020 -0.00004 0.00025
Mn2 0.00022 0.00015 0.00060
Mn3 0.00019 -0.00031 -0.00004
Mn4 0.00000 0.00013 -0.00020
Ni1 -0.01200 0.00880 -0.00487
Ni2 -0.00022 -0.00003 0.00008
Ni3 -0.00048 -0.00017 0.00016
Ni4 -0.00017 0.00001 0.00049
Cu1 0.00005 -0.00086 0.00009
Cu2 -0.00015 -0.00048 -0.00035
Cu3 0.00056 0.00010 0.00041
Cu4 0.00023 0.00035 -0.00004
Zn1 -0.00322 -0.00129 0.00207
Zn2 -0.00012 -0.00003 -0.00035
Zn3 0.00055 0.00039 0.00073
Zn4 0.00000 0.00000 0.00035
Zn5 -0.00004 -0.00022 0.00041
Zn6 -0.00658 -0.00242 -0.00822

Cl3 moved by 0.00289 0.01472 0.00000
Cl1 0.00165 0.00022 0.00327
Cl2 0.00005 0.00099 -0.00101
Cl3 -0.00583 -0.08044 0.00476
Cl4 0.00068 0.00906 0.00662
Cl5 0.00633 0.01672 -0.00882
Cl6 0.00007 0.00075 -0.00111
Cl7 -0.00023 0.01212 0.00856
Cl8 -0.00063 0.00079 -0.00209
Cl9 -0.00006 -0.00061 0.00098
Cl10 0.00324 0.00091 0.00370
Cl11 0.00010 0.00048 -0.00129
Cl12 0.00110 0.00329 -0.00291
Cl13 -0.00011 0.00031 0.00164
Cl14 0.00005 0.00201 -0.00080
Cl15 0.00017 -0.00008 0.00159
Cl16 -0.00009 -0.00045 0.00118
Cl17 0.00004 0.00142 -0.00123
Cl18 -0.00112 0.00172 -0.00056
Cl19 0.00016 -0.00055 0.00120
Cl20 -0.00260 -0.00446 -0.00532
Cl21 0.00000 -0.00049 0.00139
Cl22 0.00012 -0.00035 0.00102
Cl23 -0.00020 0.00085 -0.00107
Cl24 -0.00284 -0.00299 -0.00055
Cl25 -0.00013 -0.00079 0.00122
Cl26 -0.00007 0.00090 -0.00051
Cl27 -0.00005 -0.00024 0.00135
Cl28 -0.00010 -0.00073 0.00125
Cl29 0.00005 -0.00039 -0.00165
Cl30 0.00007 0.00087 -0.00036
Cl31 0.00009 -0.00004 0.00134
Cl32 -0.00001 0.00091 -0.00130
Cl33 -0.00016 -0.00023 0.00076
Cl34 -0.00035 0.00033 0.00136
Cl35 0.00001 0.00054 -0.00118
Cl36 0.00008 0.00068 -0.00131
Mn1 -0.00006 0.00024 -0.00019
Mn2 0.00020 0.00049 0.00035
Mn3 -0.00027 -0.00095 0.00032
Mn4 -0.00001 -0.00183 -0.00048
Ni1 -0.00713 0.03127 -0.00472
Ni2 -0.00002 0.00015 0.00054
Ni3 -0.00055 -0.00031 0.00013
Ni4 -0.00009 -0.00016 0.00032
Cu1 0.00090 -0.00040 -0.00252
Cu2 -0.00121 -0.00076 -0.00293
Cu3 0.00049 -0.00064 0.00001
Cu4 0.00011 -0.00027 -0.00017
Zn1 0.00632 0.00961 -0.00162
Zn2 0.00070 -0.00302 -0.00053
Zn3 -0.00131 -0.00223 -0.00226
Zn4 -0.00007 -0.00007 -0.00007
Zn5 -0.00001 -0.00019 -0.00015
Zn6 0.00255 0.00605 0.00385

Cl3 moved by -0.00289 -0.01472 0.00000
Cl1 -0.00223 -0.00208 -0.00096
Cl2 0.00003 0.00107 -0.00167
Cl3 0.00567 0.08164 -0.00274
Cl4 -0.00074 -0.01082 -0.00452
Cl5 -0.00679 -0.01609 0.00781
Cl6 0.00000 0.00111 -0.00179
Cl7 0.00024 -0.01249 -0.00610
Cl8 0.00045 0.00064 -0.00026
Cl9 -0.00001 -0.00070 0.00110
Cl10 -0.00311 -0.00137 -0.00133
Cl11 0.00010 0.00099 -0.00154
Cl12 -0.00069 -0.00172 0.00048
Cl13 -0.00025 -0.00219 0.00088
Cl14 -0.00007 -0.00091 -0.00127
Cl15 0.00028 -0.00176 0.00085
Cl16 0.00004 -0.00109 0.00110
Cl17 0.00014 -0.00026 -0.00128
Cl18 0.00120 -0.00072 -0.00133
Cl19 0.00018 -0.00047 0.00069
Cl20 0.00267 0.00559 0.00335
Cl21 0.00000 -0.00034 0.00087
Cl22 0.00009 -0.00037 0.00094
Cl23 -0.00023 0.00079 -0.00144
Cl24 0.00239 0.00356 -0.00208
Cl25 -0.00021 -0.00060 0.00107
Cl26 0.00029 0.00050 -0.00121
Cl27 0.00010 -0.00143 0.00082
Cl28 -0.00018 -0.00048 0.00081
Cl29 0.00044 0.00146 -0.00050
Cl30 -0.00021 0.00035 -0.00091
Cl31 0.00024 -0.00092 0.00163
Cl32 -0.00012 0.00050 -0.00149
Cl33 -0.00009 -0.00076 0.00088
Cl34 0.00002 -0.00189 0.00083
Cl35 0.00004 0.00002 -0.00136
Cl36 0.00007 0.00055 -0.00145
Mn1 -0.00027 -0.00034 0.00078
Mn2 0.00003 -0.00044 0.00055
Mn3 0.00034 0.00085 -0.00020
Mn4 0.00006 0.00195 0.00001
Ni1 0.00896 -0.03338 0.00429
Ni2 -0.00011 -0.00007 -0.00030
Ni3 -0.00037 0.00017 -0.00003
Ni4 -0.00014 -0.00008 0.00053
Cu1 -0.00082 0.00064 0.00182
Cu2 0.00080 0.00001 0.00189
Cu3 0.00046 0.00121 0.00078
Cu4 0.00033 0.00120 0.00018
Zn1 -0.00622 -0.00967 0.00191
Zn2 -0.00055 0.00325 0.00032
Zn3 0.00127 0.00242 0.00138
Zn4 -0.00012 -0.00013 0.00075
Zn5 -0.00004 -0.00031 0.00108
Zn6 -0.00335 -0.00658 -0.00462

Cl3 moved by 0.00149 0.00334 0.01455
Cl1 0.00018 0.00235 0.00008
Cl2 0.00001 0.00130 -0.00067
Cl3 -0.01145 -0.01429 -0.08291
Cl4 -0.00012 0.00892 0.00378
Cl5 -0.00055 -0.00373 -0.00272
Cl6 0.00005 0.00117 -0.00083
Cl7 -0.00050 0.01003 0.00468
Cl8 0.00135 -0.00066 0.00116
Cl9 0.00009 -0.00078 0.00150
Cl10 0.00202 0.00166 0.00015
Cl11 -0.00027 0.00078 0.00039
Cl12 -0.00010 -0.00023 -0.00080
Cl13 -0.00016 -0.00034 0.00157
Cl14 0.00026 0.00112 -0.00173
Cl15 0.00018 -0.00031 0.00126
Cl16 -0.00006 -0.00088 0.00133
Cl17 0.00007 0.00070 -0.00162
Cl18 -0.00068 0.00121 -0.00278
Cl19 0.00009 -0.00040 0.00172
Cl20 0.01228 -0.01181 0.00553
Cl21 -0.00001 -0.00021 0.00171
Cl22 0.00013 -0.00033 0.00139
Cl23 -0.00018 0.00099 -0.00074
Cl24 -0.00982 0.00239 0.01443
Cl25 -0.00016 -0.00063 0.00169
Cl26 0.00010 0.00123 -0.00047
Cl27 -0.00007 -0.00057 0.00113
Cl28 -0.00018 -0.00038 0.00176
Cl29 -0.00026 0.00017 -0.00253
Cl30 0.00001 0.00073 -0.00039
Cl31 0.00015 -0.00034 0.00155
Cl32 0.00000 0.00082 -0.00109
Cl33 -0.00005 -0.00053 0.00110
Cl34 -0.00021 -0.00030 0.00130
Cl35 0.00005 0.00042 -0.00095
Cl36 0.00008 0.00066 -0.00096
Mn1 -0.00029 -0.00057 -0.00116
Mn2 0.00031 -0.00016 -0.00093
Mn3 0.00016 0.00043 0.00006
Mn4 -0.00024 -0.00020 0.00010
Ni1 0.00442 -0.00402 0.01149
Ni2 0.00005 0.00060 -0.00077
Ni3 -0.00042 -0.00005 -0.00047
Ni4 -0.00009 -0.00017 -0.00040
Cu1 0.00151 -0.00200 -0.00011
Cu2 -0.00080 -0.00070 -0.00158
Cu3 0.00056 -0.00034 0.00009
Cu4 0.00007 0.00031 -0.00039
Zn1 -0.01047 -0.00030 0.01357
Zn2 0.00090 -0.00226 0.00089
Zn3 -0.00051 -0.00222 0.00156
Zn4 0.00000 -0.00040 -0.00084
Zn5 -0.00010 -0.00078 -0.00090
Zn6 0.01267 0.01292 0.03174

Cl3 moved by -0.00149 -0.00334 -0.01455
Cl1 -0.00066 -0.00424 0.00231
Cl2 0.00007 0.00076 -0.00200
Cl3 0.01114 0.01177 0.08330
Cl4 0.00007 -0.01062 -0.00155
Cl5 0.00028 0.00490 0.00139
Cl6 0.00002 0.00069 -0.00207
Cl7 0.00049 -0.01050 -0.00237
Cl8 -0.00159 0.00215 -0.00359
Cl9 -0.00016 -0.00051 0.00057
Cl10 -0.00197 -0.00210 0.00217
Cl11 0.00050 0.00069 -0.00330
Cl12 0.00046 0.00172 -0.00156
Cl13 -0.00021 -0.00155 0.00095
Cl14 -0.00029 -0.00003 -0.00034
Cl15 0.00027 -0.00153 0.00117
Cl16 0.00001 -0.00066 0.00095
Cl17 0.00010 0.00046 -0.00088
Cl18 0.00073 -0.00022 0.00089
Cl19 0.00025 -0.00062 0.00017
Cl20 -0.01191 0.01260 -0.00732
Cl21 0.00000 -0.00062 0.00055
Cl22 0.00009 -0.00038 0.00058
Cl23 -0.00024 0.00065 -0.00177
Cl24 0.00904 -0.00175 -0.01651
Cl25 -0.00018 -0.00075 0.00059
Cl26 0.00012 0.00017 -0.00125
Cl27 0.00011 -0.00109 0.00104
Cl28 -0.00009 -0.00083 0.00029
Cl29 0.00073 0.00088 0.00033
Cl30 -0.00016 0.00047 -0.00089
Cl31 0.00018 -0.00062 0.00141
Cl32 -0.00012 0.00058 -0.00172
Cl33 -0.00020 -0.00046 0.00054
Cl34 -0.00011 -0.00127 0.00089
Cl35 0.00001 0.00014 -0.00160
Cl36 0.00007 0.00056 -0.00180
Mn1 -0.00004 0.00048 0.00176
Mn2 -0.00009 0.00022 0.00185
Mn3 -0.00009 -0.00055 0.00006
Mn4 0.00030 0.00033 -0.00057
Ni1 -0.00381 0.00441 -0.01247
Ni2 -0.00018 -0.00053 0.00101
Ni3 -0.00050 -0.00009 0.00058
Ni4 -0.00014 -0.00007 0.00125
Cu1 -0.00143 0.00221 -0.00056
Cu2 0.00039 -0.00006 0.00056
Cu3 0.00039 0.00092 0.00071
Cu4 0.00036 0.00063 0.00041
Zn1 0.01065 0.00013 -0.01348
Zn2 -0.00075 0.00250 -0.00110
Zn3 0.00047 0.00242 -0.00249
Zn4 -0.00018 0.00019 0.00152
Zn5 0.00005 0.00029 0.00184
Zn6 -0.01225 -0.01226 -0.03044

Cl4 moved by 0.01500 -0.00001 0.00001
Cl1 0.01661 -0.00279 0.00076
Cl2 0.00012 0.00101 -0.00149
Cl3 -0.00060 0.00024 0.00134
Cl4 -0.06267 0.00002 -0.00411
Cl5 -0.00150 -0.00239 -0.01096
Cl6 0.00083 0.00050 -0.00010
Cl7 -0.00002 -0.00024 0.00103
Cl8 -0.00012 0.00073 -0.00120
Cl9 -0.00001 -0.00066 0.00103
Cl10 -0.00003 -0.00013 0.00111
Cl11 0.00024 0.00168 -0.00191
Cl12 0.00018 0.00084 -0.00099
Cl13 -0.00083 -0.00177 0.00052
Cl14 -0.00169 0.00951 -0.00341
Cl15 0.01931 -0.00001 0.00169
Cl16 -0.00007 -0.00077 0.00116
Cl17 -0.00017 0.00095 -0.00142
Cl18 0.00901 -0.00412 0.01001
Cl19 0.00018 -0.00050 0.00092
Cl20 -0.00030 0.00143 -0.00022
Cl21 -0.00005 -0.00038 0.00118
Cl22 0.00009 -0.00034 0.00099
Cl23 -0.00023 0.00087 -0.00127
Cl24 -0.00024 0.00009 -0.00128
Cl25 -0.00020 -0.00073 0.00113
Cl26 0.00010 0.00067 -0.00090
Cl27 0.00006 -0.00090 0.00106
Cl28 -0.00004 -0.00068 0.00109
Cl29 0.00023 0.00062 -0.00106
Cl30 -0.00007 0.00058 -0.00061
Cl31 0.00015 -0.00046 0.00159
Cl32 -0.00007 0.00072 -0.00137
Cl33 -0.00009 -0.00044 0.00073
Cl34 -0.00017 -0.00085 0.00117
Cl35 0.00003 0.00028 -0.00127
Cl36 0.00008 0.00061 -0.00140
Mn1 -0.00002 -0.00001 0.00032
Mn2 -0.00002 0.00023 0.00048
Mn3 0.00001 0.00012 -0.00005
Mn4 -0.00026 0.00015 -0.00148
Ni1 0.01228 0.00068 0.00843
Ni2 0.00003 -0.00004 0.00001
Ni3 -0.00055 -0.00011 0.00002
Ni4 -0.00009 -0.00013 0.00045
Cu1 -0.00009 0.00018 -0.00034
Cu2 -0.00015 -0.00031 -0.00039
Cu3 0.00046 0.00039 0.00033
Cu4 0.00030 0.00039 -0.00002
Zn1 -0.00026 0.00109 -0.00022
Zn2 0.00563 -0.00635 0.00223
Zn3 0.00520 0.00176 -0.00337
Zn4 -0.00006 -0.00013 0.00037
Zn5 -0.00013 -0.00043 0.00029
Zn6 -0.00032 -0.00064 -0.00061

Cl4 moved by -0.01500 0.00001 -0.00001
Cl1 -0.01713 0.00118 0.00174
Cl2 -0.00005 0.00105 -0.00118
Cl3 0.00140 -0.00160 0.00175
Cl4 0.06353 -0.00069 0.00469
Cl5 0.00129 0.00346 0.00970
Cl6 -0.00077 0.00138 -0.00284
Cl7 0.00002 -0.00041 0.00125
Cl8 -0.00007 0.00071 -0.00116
Cl9 -0.00006 -0.00064 0.00105
Cl10 0.00004 -0.00028 0.00125
Cl11 -0.00005 -0.00021 -0.00092
Cl12 0.00018 0.00064 -0.00137
Cl13 0.00048 -0.00005 0.00205
Cl14 0.00178 -0.00843 0.00132
Cl15 -0.01885 -0.00213 0.00057
Cl16 0.00002 -0.00078 0.00112
Cl17 0.00034 0.00020 -0.00109
Cl18 -0.00887 0.00504 -0.01173
Cl19 0.00016 -0.00052 0.00097
Cl20 0.00043 -0.00040 -0.00166
Cl21 0.00004 -0.00045 0.00108
Cl22 0.00012 -0.00037 0.00098
Cl23 -0.00019 0.00077 -0.00125
Cl24 -0.00025 0.00053 -0.00124
Cl25 -0.00014 -0.00065 0.00116
Cl26 0.00012 0.00073 -0.00083
Cl27 -0.00002 -0.00077 0.00110
Cl28 -0.00024 -0.00053 0.00096
Cl29 0.00026 0.00047 -0.00108
Cl30 -0.00008 0.00063 -0.00067
Cl31 0.00018 -0.00050 0.00137
Cl32 -0.00005 0.00068 -0.00143
Cl33 -0.00016 -0.00055 0.00091
Cl34 -0.00016 -0.00072 0.00102
Cl35 0.00003 0.00028 -0.00126
Cl36 0.00006 0.00061 -0.00135
Mn1 -0.00032 -0.00009 0.00026
Mn2 0.00025 -0.00019 0.00043
Mn3 0.00008 -0.00023 0.00017
Mn4 0.00028 0.00003 0.00099
Ni1 -0.01139 -0.00020 -0.00870
Ni2 -0.00016 0.00011 0.00022
Ni3 -0.00037 -0.00002 0.00009
Ni4 -0.00013 -0.00011 0.00039
Cu1 0.00017 0.00003 -0.00035
Cu2 -0.00025 -0.00047 -0.00062
Cu3 0.00049 0.00019 0.00046
Cu4 0.00014 0.00056 0.00004
Zn1 0.00067 -0.00120 0.00028
Zn2 -0.00539 0.00607 -0.00237
Zn3 -0.00668 -0.00208 0.00338
Zn4 -0.00012 -0.00007 0.00031
Zn5 0.00009 -0.00007 0.00065
Zn6 -0.00069 0.00005 -0.00064

Cl4 moved by 0.00289 0.01472 0.00000
Cl1 0.00382 0.00012 0.00382
Cl2 0.00000 0.00077 -0.00126
Cl3 0.00024 0.00959 0.00924
Cl4 -0.01223 -0.07683 0.00459
Cl5 -0.00239 -0.00321 -0.00064
Cl6 -0.00032 0.00077 -0.00218
Cl7 -0.00001 0.00106 0.00137
Cl8 -0.00011 0.00143 -0.00125
Cl9 0.00005 0.00051 0.00128
Cl10 0.00004 0.00064 0.00162
Cl11 0.00098 0.00329 -0.00317
Cl12 0.00032 0.00207 -0.00097
Cl13 0.00094 0.00919 0.00775
Cl14 0.00854 0.01754 -0.01009
Cl15 0.00126 0.00079 0.00358
Cl16 -0.00002 0.00014 0.00148
Cl17 0.00042 0.00052 -0.00124
Cl18 -0.00506 -0.00361 -0.00764
Cl19 0.00021 -0.00060 0.00112
Cl20 0.00096 0.00033 0.00076
Cl21 0.00004 -0.00054 0.00113
Cl22 0.00010 -0.00042 0.00123
Cl23 -0.00017 0.00059 -0.00100
Cl24 -0.00049 0.00073 -0.00069
Cl25 -0.00021 -0.00037 0.00113
Cl26 0.00013 0.00091 -0.00081
Cl27 -0.00005 -0.00052 0.00096
Cl28 -0.00019 -0.00055 0.00091
Cl29 0.00019 0.00094 -0.00101
Cl30 -0.00006 0.00074 -0.00060
Cl31 0.00022 -0.00053 0.00149
Cl32 -0.00004 0.00071 -0.00127
Cl33 -0.00009 -0.00060 0.00099
Cl34 -0.00027 -0.00068 0.00089
Cl35 0.00006 0.00032 -0.00122
Cl36 0.00008 0.00053 -0.00114
Mn1 -0.00012 0.00006 0.00094
Mn2 -0.00020 -0.00078 0.00091
Mn3 0.00083 -0.00314 0.00002
Mn4 -0.00192 -0.00257 -0.00206
Ni1 0.00332 0.01076 0.00352
Ni2 -0.00005 -0.00162 -0.00006
Ni3 -0.00044 -0.00001 -0.00022
Ni4 -0.00006 -0.00008 0.00000
Cu1 -0.00003 -0.00087 -0.00073
Cu2 -0.00026 -0.00079 -0.00046
Cu3 0.00041 0.00016 0.00049
Cu4 0.00022 0.00056 0.00004
Zn1 0.00085 -0.00071 -0.00252
Zn2 -0.00721 0.02328 -0.00218
Zn3 0.00903 0.01188 -0.00431
Zn4 0.00000 0.00020 -0.00007
Zn5 0.00009 0.00027 0.00055
Zn6 -0.00134 -0.00233 -0.00306

Cl4 moved by -0.00289 -0.01472 0.00000
Cl1 -0.00415 -0.00205 -0.00146
Cl2 0.00007 0.00129 -0.00141
Cl3 0.00055 -0.01063 -0.00589
Cl4 0.01141 0.07722 -0.00350
Cl5 0.00212 0.00423 -0.00079
Cl6 0.00039 0.00109 -0.00071
Cl7 0.00001 -0.00171 0.00091
Cl8 -0.00007 0.00001 -0.00110
Cl9 -0.00012 -0.00181 0.00079
Cl10 -0.00003 -0.00106 0.00073
Cl11 -0.00074 -0.00173 0.00027
Cl12 0.00004 -0.00059 -0.00139
Cl13 -0.00132 -0.01132 -0.00541
Cl14 -0.00881 -0.01691 0.00831
Cl15 -0.00091 -0.00262 -0.00117
Cl16 -0.00003 -0.00167 0.00080
Cl17 -0.00026 0.00068 -0.00127
Cl18 0.00507 0.00466 0.00571
Cl19 0.00012 -0.00042 0.00077
Cl20 -0.00080 0.00066 -0.00264
Cl21 -0.00005 -0.00029 0.00113
Cl22 0.00011 -0.00030 0.00074
Cl23 -0.00025 0.00105 -0.00151
Cl24 0.00000 -0.00012 -0.00182
Cl25 -0.00013 -0.00102 0.00116
Cl26 0.00009 0.00050 -0.00091
Cl27 0.00009 -0.00114 0.00120
Cl28 -0.00009 -0.00065 0.00114
Cl29 0.00031 0.00015 -0.00113
Cl30 -0.00008 0.00048 -0.00068
Cl31 0.00011 -0.00043 0.00147
Cl32 -0.00008 0.00069 -0.00152
Cl33 -0.00015 -0.00039 0.00064
Cl34 -0.00005 -0.00088 0.00131
Cl35 -0.00001 0.00024 -0.00132
Cl36 0.00007 0.00070 -0.00163
Mn1 -0.00021 -0.00016 -0.00035
Mn2 0.00041 0.00084 0.00000
Mn3 -0.00077 0.00304 0.00008
Mn4 0.00199 0.00268 0.00161
Ni1 -0.00240 -0.01031 -0.00388
Ni2 -0.00007 0.00168 0.00029
Ni3 -0.00048 -0.00012 0.00033
Ni4 -0.00017 -0.00016 0.00085
Cu1 0.00011 0.00108 0.00004
Cu2 -0.00014 0.00002 -0.00057
Cu3 0.00053 0.00041 0.00030
Cu4 0.00021 0.00038 -0.00002
Zn1 -0.00041 0.00065 0.00260
Zn2 0.00845 -0.02484 0.00229
Zn3 -0.00948 -0.01166 0.00367
Zn4 -0.00018 -0.00040 0.00075
Zn5 -0.00014 -0.00077 0.00038
Zn6 0.00030 0.00174 0.00179

Cl4 moved by 0.00149 0.00334 0.01455
Cl1 0.00191 0.00090 -0.00036
Cl2 -0.00010 0.00111 -0.00015
Cl3 -0.00035 0.00739 0.00473
Cl4 -0.01099 -0.01402 -0.08351
Cl5 -0.00729 0.00297 0.01676
Cl6 0.00129 -0.00002 0.00072
Cl7 0.00000 0.00018 0.00132
Cl8 -0.00014 0.00096 -0.00149
Cl9 -0.00002 -0.00020 0.00131
Cl10 0.00003 0.00023 0.00118
Cl11 -0.00018 -0.00025 -0.00098
Cl12 0.00036 0.00129 -0.00175
Cl13 0.00057 0.00846 0.00476
Cl14 -0.00056 -0.00364 -0.00330
Cl15 0.00019 0.00228 0.00020
Cl16 -0.00006 -0.00021 0.00118
Cl17 0.00002 0.00078 -0.00229
Cl18 0.00878 -0.00642 0.00357
Cl19 0.00012 -0.00028 0.00163
Cl20 0.00101 0.00200 -0.00066
Cl21 0.00000 -0.00036 0.00168
Cl22 0.00010 -0.00016 0.00152
Cl23 -0.00022 0.00103 -0.00064
Cl24 -0.00030 0.00117 -0.00088
Cl25 -0.00018 -0.00076 0.00135
Cl26 0.00014 0.00085 -0.00062
Cl27 -0.00001 -0.00075 0.00112
Cl28 0.00003 -0.00079 0.00155
Cl29 0.00024 0.00090 -0.00083
Cl30 -0.00005 0.00067 -0.00039
Cl31 0.00022 -0.00057 0.00181
Cl32 -0.00004 0.00090 -0.00099
Cl33 -0.00020 -0.00044 0.00137
Cl34 -0.00011 -0.00083 0.00128
Cl35 0.00006 0.00035 -0.00088
Cl36 0.00005 0.00087 -0.00080
Mn1 -0.00004 0.00053 -0.00074
Mn2 0.00023 0.00047 0.00037
Mn3 0.00086 -0.00232 0.00100
Mn4 -0.00075 -0.00217 0.00198
Ni1 0.01263 0.01095 0.03550
Ni2 -0.00034 -0.00020 0.00034
Ni3 -0.00039 -0.00033 -0.00088
Ni4 -0.00013 -0.00065 -0.00068
Cu1 0.00016 -0.00054 -0.00058
Cu2 -0.00027 -0.00045 -0.00076
Cu3 0.00046 0.00035 -0.00002
Cu4 0.00020 0.00046 -0.00067
Zn1 0.00130 -0.00267 0.00060
Zn2 0.00319 -0.00585 0.00696
Zn3 -0.01051 -0.00020 0.01274
Zn4 -0.00023 -0.00058 -0.00115
Zn5 0.00013 -0.00044 -0.00099
Zn6 -0.00085 -0.00194 -0.00155

Cl4 moved by -0.00149 -0.00334 -0.01455
Cl1 -0.00235 -0.00284 0.00264
Cl2 0.00019 0.00095 -0.00257
Cl3 0.00112 -0.00856 -0.00156
Cl4 0.00980 0.01122 0.08276
Cl5 0.00679 -0.00187 -0.01754
Cl6 -0.00127 0.00192 -0.00368
Cl7 0.00000 -0.00083 0.00094
Cl8 -0.00005 0.00049 -0.00087
Cl9 -0.00005 -0.00110 0.00077
Cl10 -0.00002 -0.00066 0.00117
Cl11 0.00038 0.00174 -0.00186
Cl12 0.00000 0.00019 -0.00060
Cl13 -0.00093 -0.01051 -0.00226
Cl14 0.00057 0.00483 0.00117
Cl15 0.00023 -0.00412 0.00231
Cl16 0.00001 -0.00133 0.00110
Cl17 0.00016 0.00037 -0.00021
Cl18 -0.00862 0.00730 -0.00541
Cl19 0.00022 -0.00074 0.00025
Cl20 -0.00085 -0.00097 -0.00126
Cl21 -0.00001 -0.00047 0.00058
Cl22 0.00011 -0.00056 0.00045
Cl23 -0.00021 0.00061 -0.00187
Cl24 -0.00018 -0.00055 -0.00165
Cl25 -0.00017 -0.00062 0.00094
Cl26 0.00008 0.00055 -0.00110
Cl27 0.00005 -0.00092 0.00104
Cl28 -0.00031 -0.00041 0.00050
Cl29 0.00025 0.00018 -0.00131
Cl30 -0.00010 0.00054 -0.00089
Cl31 0.00011 -0.00040 0.00114
Cl32 -0.00008 0.00050 -0.00180
Cl33 -0.00005 -0.00056 0.00026
Cl34 -0.00021 -0.00074 0.00090
Cl35 0.00000 0.00020 -0.00166
Cl36 0.00009 0.00036 -0.00196
Mn1 -0.00030 -0.00064 0.00134
Mn2 -0.00002 -0.00043 0.00053
Mn3 -0.00079 0.00222 -0.00090
Mn4 0.00080 0.00229 -0.00249
Ni1 -0.01050 -0.00953 -0.03356
Ni2 0.00021 0.00026 -0.00011
Ni3 -0.00053 0.00020 0.00099
Ni4 -0.00010 0.00042 0.00153
Cu1 -0.00008 0.00075 -0.00010
Cu2 -0.00013 -0.00033 -0.00025
Cu3 0.00048 0.00023 0.00082
Cu4 0.00024 0.00049 0.00069
Zn1 -0.00087 0.00258 -0.00048
Zn2 -0.00308 0.00625 -0.00728
Zn3 0.01024 0.00034 -0.01369
Zn4 0.00006 0.00039 0.00184
Zn5 -0.00018 -0.00005 0.00193
Zn6 -0.00017 0.00136 0.00031

Cl5 moved by 0.01500 -0.00001 0.00001
Cl1 0.01135 -0.00651 0.01142
Cl2 0.00005 0.00107 -0.00138
Cl3 -0.00074 0.00621 -0.00032
Cl4 -0.00148 -0.00278 -0.00549
Cl5 -0.06624 0.00313 -0.00163
Cl6 -0.00001 0.00099 -0.00143
Cl7 -0.00001 -0.00018 0.00132
Cl8 -0.00015 0.00067 -0.00119
Cl9 -0.00005 -0.00071 0.00103
Cl10 -0.00030 0.00034 0.00095
Cl11 0.00022 0.00063 -0.00118
Cl12 0.00019 0.00078 -0.00123
Cl13 -0.00021 -0.00116 0.00125
Cl14 -0.00082 0.00175 -0.00066
Cl15 -0.00001 -0.00091 0.00083
Cl16 -0.00002 -0.00080 0.00114
Cl17 0.00000 0.00064 -0.00123
Cl18 0.01678 -0.00035 -0.00150
Cl19 0.00018 -0.00050 0.00092
Cl20 0.01725 0.00219 -0.00027
Cl21 -0.00001 -0.00039 0.00115
Cl22 0.00008 -0.00034 0.00095
Cl23 -0.00022 0.00083 -0.00126
Cl24 -0.00095 -0.00119 -0.00242
Cl25 -0.00013 -0.00072 0.00120
Cl26 0.00012 0.00058 -0.00089
Cl27 -0.00001 -0.00085 0.00103
Cl28 -0.00016 -0.00057 0.00105
Cl29 0.00015 0.00048 -0.00111
Cl30 -0.00010 0.00058 -0.00063
Cl31 0.00091 -0.00135 0.00244
Cl32 -0.00009 0.00072 -0.00137
Cl33 0.00010 -0.00048 -0.00009
Cl34 -0.00010 -0.00041 0.00099
Cl35 0.00009 0.00027 -0.00118
Cl36 0.00011 0.00063 -0.00142
Mn1 -0.00018 -0.00018 0.00022
Mn2 0.00017 0.00009 0.00029
Mn3 -0.00005 0.00006 0.00005
Mn4 0.00005 0.00002 -0.00039
Ni1 0.01224 0.00387 -0.00707
Ni2 -0.00004 0.00018 0.00015
Ni3 -0.00054 -0.00020 -0.00008
Ni4 -0.00003 -0.00008 0.00045
Cu1 0.00001 0.00021 -0.00043
Cu2 -0.00018 -0.00037 -0.00059
Cu3 0.00043 0.00059 0.00050
Cu4 0.00031 0.00043 -0.00004
Zn1 0.00720 -0.00859 0.00272
Zn2 -0.00025 0.00098 -0.00082
Zn3 0.00597 0.00143 0.00620
Zn4 -0.00010 -0.00012 0.00034
Zn5 -0.00006 -0.00029 0.00046
Zn6 -0.00072 -0.00028 -0.00175

Cl5 moved by -0.01500 0.00001 -0.00001
Cl1 -0.01189 0.00473 -0.00930
Cl2 0.00003 0.00099 -0.00129
Cl3 0.00141 -0.00755 0.00347
Cl4 0.00130 0.00126 0.00779
Cl5 0.06450 -0.00310 0.00209
Cl6 0.00008 0.00087 -0.00146
Cl7 0.00001 -0.00047 0.00095
Cl8 -0.00004 0.00079 -0.00117
Cl9 -0.00002 -0.00061 0.00105
Cl10 0.00032 -0.00076 0.00139
Cl11 -0.00003 0.00084 -0.00164
Cl12 0.00017 0.00070 -0.00114
Cl13 -0.00016 -0.00073 0.00128
Cl14 0.00078 -0.00059 -0.00138
Cl15 0.00046 -0.00093 0.00160
Cl16 -0.00002 -0.00074 0.00113
Cl17 0.00018 0.00051 -0.00128
Cl18 -0.01675 0.00110 -0.00054
Cl19 0.00015 -0.00051 0.00096
Cl20 -0.01709 -0.00090 -0.00151
Cl21 0.00001 -0.00044 0.00111
Cl22 0.00013 -0.00038 0.00101
Cl23 -0.00021 0.00082 -0.00125
Cl24 0.00046 0.00174 -0.00014
Cl25 -0.00021 -0.00067 0.00110
Cl26 0.00010 0.00082 -0.00084
Cl27 0.00006 -0.00082 0.00113
Cl28 -0.00012 -0.00063 0.00100
Cl29 0.00034 0.00062 -0.00103
Cl30 -0.00005 0.00064 -0.00064
Cl31 -0.00056 0.00034 0.00056
Cl32 -0.00003 0.00067 -0.00140
Cl33 -0.00033 -0.00052 0.00173
Cl34 -0.00022 -0.00116 0.00120
Cl35 -0.00002 0.00029 -0.00134
Cl36 0.00004 0.00062 -0.00135
Mn1 -0.00015 0.00008 0.00037
Mn2 0.00005 -0.00004 0.00062
Mn3 0.00013 -0.00017 0.00008
Mn4 -0.00001 0.00011 -0.00007
Ni1 -0.00970 -0.00302 0.00512
Ni2 -0.00009 -0.00011 0.00008
Ni3 -0.00038 0.00006 0.00017
Ni4 -0.00020 -0.00016 0.00039
Cu1 0.00005 0.00001 -0.00027
Cu2 -0.00021 -0.00041 -0.00042
Cu3 0.00051 0.00000 0.00030
Cu4 0.00013 0.00051 0.00006
Zn1 -0.00687 0.00908 -0.00271
Zn2 0.00044 -0.00074 0.00066
Zn3 -0.00611 -0.00142 -0.00755
Zn4 -0.00009 -0.00009 0.00032
Zn5 0.00002 -0.00021 0.00046
Zn6 -0.00028 -0.00034 0.00052

Cl5 moved by 0.00289 0.01472 0.00000
Cl1 -0.00365 -0.00614 -0.00459
Cl2 0.00003 0.00094 -0.00105
Cl3 0.01082 0.01524 -0.00769
Cl4 -0.00320 -0.00428 0.00338
Cl5 -0.00937 -0.07794 0.00699
Cl6 0.00005 0.00084 -0.00134
Cl7 0.00018 0.00082 0.00136
Cl8 -0.00015 0.00106 -0.00131
Cl9 -0.00006 -0.00040 0.00111
Cl10 0.00041 -0.00080 0.00132
Cl11 0.00005 0.00081 -0.00151
Cl12 0.00021 0.00193 -0.00099
Cl13 -0.00041 -0.00057 0.00201
Cl14 -0.00142 0.01270 0.00658
Cl15 0.00017 -0.00141 0.00137
Cl16 -0.00002 -0.00032 0.00140
Cl17 -0.00005 0.00145 -0.00082
Cl18 0.00450 0.00146 0.00191
Cl19 0.00015 -0.00061 0.00123
Cl20 0.00253 0.00236 0.00082
Cl21 0.00001 -0.00046 0.00132
Cl22 0.00011 -0.00052 0.00115
Cl23 -0.00020 0.00074 -0.00104
Cl24 0.00014 0.01156 0.00537
Cl25 -0.00017 -0.00059 0.00117
Cl26 0.00022 0.00167 -0.00051
Cl27 -0.00012 -0.00031 0.00101
Cl28 -0.00013 -0.00061 0.00113
Cl29 0.00026 0.00124 -0.00093
Cl30 -0.00006 0.00087 -0.00057
Cl31 -0.00040 0.00012 0.00062
Cl32 -0.00004 0.00068 -0.00138
Cl33 -0.00004 -0.00065 0.00043
Cl34 -0.00011 0.00075 0.00040
Cl35 0.00004 0.00047 -0.00128
Cl36 0.00012 0.00051 -0.00130
Mn1 -0.00011 0.00009 0.00012
Mn2 0.00007 -0.00006 0.00055
Mn3 0.00000 -0.00126 -0.00041
Mn4 -0.00101 -0.00149 -0.00278
Ni1 0.00995 0.01620 -0.00544
Ni2 -0.00019 -0.00050 0.00013
Ni3 -0.00053 0.00020 0.00018
Ni4 0.00004 0.00019 0.00025
Cu1 0.00103 -0.00218 0.00015
Cu2 -0.00016 -0.00164 -0.00072
Cu3 0.00043 -0.00074 0.00042
Cu4 0.00017 0.00026 0.00046
Zn1 -0.01035 0.02558 -0.00313
Zn2 0.00148 -0.00023 -0.00296
Zn3 0.00111 0.00581 -0.00004
Zn4 -0.00006 0.00004 -0.00018
Zn5 0.00002 -0.00015 0.00001
Zn6 -0.00230 -0.00270 -0.00241

Cl5 moved by -0.00289 -0.01472 0.00000
Cl1 0.00323 0.00416 0.00694
Cl2 0.00004 0.00112 -0.00162
Cl3 -0.00976 -0.01612 0.01052
Cl4 0.00308 0.00281 -0.00100
Cl5 0.00973 0.07694 -0.00715
Cl6 0.00002 0.00103 -0.00155
Cl7 -0.00018 -0.00148 0.00092
Cl8 -0.00004 0.00036 -0.00105
Cl9 -0.00002 -0.00089 0.00097
Cl10 -0.00039 0.00033 0.00103
Cl11 0.00016 0.00066 -0.00133
Cl12 0.00015 -0.00046 -0.00138
Cl13 0.00005 -0.00131 0.00051
Cl14 0.00143 -0.01191 -0.00887
Cl15 0.00028 -0.00042 0.00106
Cl16 -0.00004 -0.00122 0.00088
Cl17 0.00023 -0.00029 -0.00170
Cl18 -0.00460 -0.00046 -0.00383
Cl19 0.00019 -0.00041 0.00067
Cl20 -0.00226 -0.00134 -0.00272
Cl21 -0.00002 -0.00037 0.00094
Cl22 0.00010 -0.00019 0.00082
Cl23 -0.00022 0.00091 -0.00147
Cl24 -0.00063 -0.01069 -0.00770
Cl25 -0.00018 -0.00079 0.00112
Cl26 0.00000 -0.00026 -0.00122
Cl27 0.00016 -0.00135 0.00115
Cl28 -0.00015 -0.00059 0.00092
Cl29 0.00023 -0.00016 -0.00121
Cl30 -0.00008 0.00034 -0.00071
Cl31 0.00073 -0.00107 0.00234
Cl32 -0.00008 0.00072 -0.00142
Cl33 -0.00021 -0.00034 0.00121
Cl34 -0.00022 -0.00238 0.00182
Cl35 0.00001 0.00009 -0.00126
Cl36 0.00003 0.00071 -0.00145
Mn1 -0.00022 -0.00019 0.00046
Mn2 0.00015 0.00012 0.00035
Mn3 0.00008 0.00116 0.00054
Mn4 0.00108 0.00162 0.00235
Ni1 -0.00887 -0.01586 0.00433
Ni2 0.00007 0.00057 0.00010
Ni3 -0.00038 -0.00033 -0.00008
Ni4 -0.00027 -0.00043 0.00059
Cu1 -0.00094 0.00239 -0.00081
Cu2 -0.00025 0.00087 -0.00029
Cu3 0.00051 0.00131 0.00037
Cu4 0.00027 0.00068 -0.00045
Zn1 0.00960 -0.02387 0.00288
Zn2 -0.00133 0.00043 0.00279
Zn3 -0.00136 -0.00567 -0.00124
Zn4 -0.00012 -0.00024 0.00085
Zn5 -0.00007 -0.00035 0.00091
Zn6 0.00126 0.00214 0.00116

Cl5 moved by 0.00149 0.00334 0.01455
Cl1 0.00946 -0.00985 0.00554
Cl2 0.00001 0.00121 -0.00058
Cl3 -0.00046 -0.00437 -0.00057
Cl4 -0.01069 0.00036 0.01869
Cl5 -0.00727 -0.00898 -0.07789
Cl6 0.00010 0.00095 -0.00084
Cl7 0.00014 -0.00006 0.00051
Cl8 -0.00013 0.00075 -0.00103
Cl9 -0.00007 -0.00060 0.00139
Cl10 -0.00012 -0.00053 0.00013
Cl11 0.00017 0.00054 -0.00088
Cl12 0.00017 0.00124 -0.00098
Cl13 -0.00022 -0.00020 0.00183
Cl14 -0.00128 0.01053 0.00271
Cl15 -0.00026 -0.00072 0.00058
Cl16 -0.00001 -0.00054 0.00147
Cl17 0.00002 0.00106 -0.00123
Cl18 0.00325 0.00265 -0.00189
Cl19 0.00013 -0.00028 0.00153
Cl20 0.00170 0.00376 -0.00268
Cl21 0.00001 -0.00024 0.00168
Cl22 0.00010 -0.00023 0.00135
Cl23 -0.00021 0.00105 -0.00069
Cl24 -0.00019 0.00995 0.00188
Cl25 -0.00011 -0.00068 0.00155
Cl26 0.00021 0.00120 -0.00054
Cl27 -0.00019 -0.00069 0.00074
Cl28 -0.00013 -0.00055 0.00156
Cl29 0.00030 0.00108 -0.00102
Cl30 -0.00008 0.00067 -0.00051
Cl31 0.00103 -0.00165 0.00248
Cl32 -0.00005 0.00076 -0.00110
Cl33 -0.00101 -0.00083 0.00311
Cl34 -0.00012 -0.00115 0.00112
Cl35 0.00012 0.00026 -0.00089
Cl36 0.00003 0.00080 -0.00075
Mn1 -0.00015 -0.00010 -0.00093
Mn2 0.00025 0.00018 -0.00038
Mn3 0.00016 -0.00070 -0.00034
Mn4 -0.00068 -0.00115 -0.00147
Ni1 -0.00947 0.00046 0.01797
Ni2 -0.00017 0.00011 -0.00035
Ni3 -0.00006 -0.00005 -0.00072
Ni4 -0.00024 -0.00053 -0.00066
Cu1 0.00117 -0.00161 0.00094
Cu2 -0.00031 -0.00061 -0.00020
Cu3 0.00053 0.00044 0.00053
Cu4 0.00013 0.00095 -0.00046
Zn1 0.00393 -0.00668 0.00751
Zn2 0.00176 -0.00247 -0.00003
Zn3 0.01009 0.00857 0.02310
Zn4 -0.00016 -0.00062 -0.00099
Zn5 0.00002 -0.00061 -0.00083
Zn6 -0.00110 -0.00221 0.00151

Cl5 moved by -0.00149 -0.00334 -0.01455
Cl1 -0.01009 0.00813 -0.00326
Cl2 0.00006 0.00085 -0.00209
Cl3 0.00118 0.00297 0.00376
Cl4 0.01096 -0.00188 -0.01699
Cl5 0.00781 0.01113 0.07914
Cl6 -0.00003 0.00091 -0.00206
Cl7 -0.00014 -0.00060 0.00176
Cl8 -0.00005 0.00067 -0.00133
Cl9 0.00000 -0.00070 0.00070
Cl10 0.00013 0.00011 0.00220
Cl11 0.00003 0.00094 -0.00196
Cl12 0.00020 0.00023 -0.00138
Cl13 -0.00014 -0.00169 0.00070
Cl14 0.00128 -0.00963 -0.00484
Cl15 0.00073 -0.00109 0.00189
Cl16 -0.00005 -0.00101 0.00083
Cl17 0.00016 0.00010 -0.00129
Cl18 -0.00324 -0.00164 0.00002
Cl19 0.00021 -0.00073 0.00037
Cl20 -0.00151 -0.00273 0.00072
Cl21 -0.00001 -0.00058 0.00059
Cl22 0.00012 -0.00048 0.00063
Cl23 -0.00021 0.00059 -0.00182
Cl24 -0.00032 -0.00920 -0.00440
Cl25 -0.00023 -0.00070 0.00074
Cl26 0.00001 0.00019 -0.00118
Cl27 0.00023 -0.00098 0.00142
Cl28 -0.00015 -0.00065 0.00050
Cl29 0.00020 0.00001 -0.00112
Cl30 -0.00007 0.00054 -0.00077
Cl31 -0.00068 0.00066 0.00050
Cl32 -0.00008 0.00064 -0.00170
Cl33 0.00072 -0.00017 -0.00138
Cl34 -0.00020 -0.00042 0.00108
Cl35 -0.00007 0.00030 -0.00165
Cl36 0.00012 0.00042 -0.00200
Mn1 -0.00018 0.00000 0.00151
Mn2 -0.00002 -0.00013 0.00128
Mn3 -0.00008 0.00060 0.00046
Mn4 0.00074 0.00127 0.00101
Ni1 0.01040 -0.00016 -0.01889
Ni2 0.00004 -0.00003 0.00058
Ni3 -0.00084 -0.00008 0.00082
Ni4 0.00001 0.00028 0.00150
Cu1 -0.00108 0.00182 -0.00161
Cu2 -0.00009 -0.00016 -0.00081
Cu3 0.00042 0.00014 0.00027
Cu4 0.00030 0.00000 0.00047
Zn1 -0.00345 0.00645 -0.00730
Zn2 -0.00162 0.00270 -0.00018
Zn3 -0.01145 -0.00938 -0.02612
Zn4 -0.00002 0.00041 0.00165
Zn5 -0.00006 0.00011 0.00175
Zn6 0.00009 0.00164 -0.00272

Cl6 moved by 0.01500 -0.00001 0.00001
Cl1 -0.00015 -0.00098 0.00098
Cl2 0.01691 0.00073 -0.00140
Cl3 0.00037 -0.00061 0.00158
Cl4 0.00078 -0.00129 0.00250
Cl5 -0.00019 0.00056 -0.00057
Cl6 -0.06435 0.00146 0.00110
Cl7 -0.00002 -0.00028 0.00117
Cl8 -0.00055 0.00049 -0.00158
Cl9 0.00030 -0.00103 0.00081
Cl10 0.00002 -0.00019 0.00116
Cl11 0.01250 0.00185 -0.00028
Cl12 0.00017 0.00082 -0.00119
Cl13 -0.00020 -0.00093 0.00117
Cl14 -0.00007 0.00046 -0.00106
Cl15 0.00060 0.00038 0.00027
Cl16 -0.00001 -0.00068 0.00127
Cl17 0.00011 0.00065 -0.00129
Cl18 0.00014 0.00041 -0.00089
Cl19 -0.00006 -0.00060 0.00052
Cl20 0.00010 0.00054 -0.00095
Cl21 -0.00135 -0.00281 -0.00542
Cl22 0.00007 -0.00060 0.00099
Cl23 -0.00083 0.00210 -0.00072
Cl24 -0.00025 0.00034 -0.00125
Cl25 -0.00113 0.00506 0.00004
Cl26 0.00014 0.00073 -0.00077
Cl27 0.00003 -0.00081 0.00109
Cl28 0.00948 -0.00641 0.01001
Cl29 0.00025 0.00063 -0.00118
Cl30 -0.00007 0.00057 -0.00054
Cl31 0.00016 -0.00052 0.00149
Cl32 -0.00007 0.00075 -0.00140
Cl33 -0.00012 -0.00055 0.00083
Cl34 -0.00015 -0.00078 0.00114
Cl35 0.00004 0.00019 -0.00121
Cl36 -0.00003 0.00069 -0.00135
Mn1 0.01679 0.00719 -0.01038
Mn2 0.00643 -0.00927 0.00316
Mn3 0.00012 0.00002 0.00019
Mn4 0.00010 -0.00004 -0.00024
Ni1 0.00020 -0.00005 -0.00062
Ni2 -0.00037 -0.00018 -0.00076
Ni3 -0.00057 0.00006 -0.00001
Ni4 -0.00008 -0.00009 0.00025
Cu1 -0.00003 0.00003 -0.00039
Cu2 -0.00015 -0.00052 -0.00056
Cu3 0.00046 0.00033 0.00027
Cu4 0.00027 0.00054 0.00002
Zn1 0.00026 -0.00008 0.00005
Zn2 -0.00014 0.00042 0.00001
Zn3 0.00018 0.00023 -0.00042
Zn4 -0.00043 0.00094 -0.00052
Zn5 0.00493 0.00050 0.00550
Zn6 -0.00050 -0.00034 -0.00062

Cl6 moved by -0.01500 0.00001 -0.00001
Cl1 -0.00031 -0.00091 0.00134
Cl2 -0.01688 0.00110 -0.00143
Cl3 0.00041 -0.00069 0.00155
Cl4 -0.00082 -0.00025 -0.00022
Cl5 -0.00011 0.00052 -0.00070
Cl6 0.06303 -0.00050 -0.00234
Cl7 0.00002 -0.00037 0.00111
Cl8 0.00035 0.00093 -0.00080
Cl9 -0.00036 -0.00030 0.00126
Cl10 -0.00001 -0.00023 0.00119
Cl11 -0.01229 -0.00017 -0.00245
Cl12 0.00019 0.00067 -0.00117
Cl13 -0.00016 -0.00096 0.00135
Cl14 0.00005 0.00062 -0.00102
Cl15 -0.00014 -0.00223 0.00216
Cl16 -0.00002 -0.00086 0.00100
Cl17 0.00007 0.00050 -0.00122
Cl18 -0.00009 0.00057 -0.00099
Cl19 0.00040 -0.00041 0.00136
Cl20 0.00005 0.00050 -0.00095
Cl21 0.00125 0.00199 0.00770
Cl22 0.00013 -0.00012 0.00097
Cl23 0.00038 -0.00037 -0.00176
Cl24 -0.00024 0.00029 -0.00126
Cl25 0.00073 -0.00646 0.00225
Cl26 0.00008 0.00068 -0.00095
Cl27 0.00002 -0.00086 0.00108
Cl28 -0.00979 0.00529 -0.00809
Cl29 0.00024 0.00047 -0.00095
Cl30 -0.00007 0.00065 -0.00073
Cl31 0.00017 -0.00046 0.00148
Cl32 -0.00006 0.00065 -0.00136
Cl33 -0.00012 -0.00046 0.00080
Cl34 -0.00016 -0.00079 0.00105
Cl35 0.00003 0.00037 -0.00130
Cl36 0.00017 0.00055 -0.00143
Mn1 -0.01546 -0.00662 0.00989
Mn2 -0.00622 0.00970 -0.00230
Mn3 -0.00005 -0.00012 -0.00006
Mn4 -0.00005 0.00017 -0.00022
Ni1 0.00045 0.00029 -0.00024
Ni2 0.00025 0.00022 0.00101
Ni3 -0.00034 -0.00019 0.00011
Ni4 -0.00016 -0.00015 0.00059
Cu1 0.00011 0.00019 -0.00030
Cu2 -0.00025 -0.00026 -0.00046
Cu3 0.00049 0.00024 0.00052
Cu4 0.00017 0.00040 -0.00001
Zn1 0.00017 -0.00002 0.00004
Zn2 0.00030 -0.00018 -0.00020
Zn3 -0.00022 -0.00001 -0.00047
Zn4 0.00028 -0.00114 0.00123
Zn5 -0.00505 -0.00120 -0.00501
Zn6 -0.00052 -0.00025 -0.00064

Cl6 moved by 0.00289 0.01472 0.00000
Cl1 -0.00024 -0.00122 0.00129
Cl2 0.00641 0.00230 0.00149
Cl3 0.00042 -0.00083 0.00185
Cl4 -0.00031 -0.00093 0.00046
Cl5 -0.00010 0.00043 -0.00059
Cl6 -0.01092 -0.07052 0.00876
Cl7 0.00003 -0.00030 0.00132
Cl8 0.00078 0.00752 0.00289
Cl9 -0.00031 0.00078 0.00122
Cl10 0.00001 -0.00025 0.00145
Cl11 0.00074 0.00221 0.00053
Cl12 0.00023 0.00168 -0.00073
Cl13 -0.00018 -0.00007 0.00120
Cl14 -0.00014 0.00086 -0.00107
Cl15 0.00169 0.00210 -0.00129
Cl16 0.00003 0.00063 0.00134
Cl17 0.00012 0.00181 -0.00104
Cl18 0.00001 0.00046 -0.00114
Cl19 0.00009 -0.00092 0.00109
Cl20 0.00010 0.00040 -0.00077
Cl21 -0.00281 -0.00404 0.00282
Cl22 -0.00012 -0.00001 0.00164
Cl23 -0.00115 0.01134 0.00593
Cl24 -0.00024 0.00024 -0.00104
Cl25 0.00532 0.00960 -0.00387
Cl26 0.00012 0.00066 -0.00085
Cl27 0.00002 -0.00078 0.00113
Cl28 -0.00276 -0.00504 -0.00385
Cl29 0.00027 0.00043 -0.00080
Cl30 -0.00014 0.00071 -0.00074
Cl31 0.00015 -0.00022 0.00155
Cl32 0.00000 0.00169 -0.00102
Cl33 -0.00006 -0.00012 0.00108
Cl34 -0.00013 -0.00067 0.00115
Cl35 -0.00004 0.00057 -0.00141
Cl36 -0.00001 0.00145 -0.00099
Mn1 0.01351 0.01310 -0.00629
Mn2 -0.00966 0.02988 -0.00296
Mn3 0.00054 -0.00320 -0.00049
Mn4 0.00004 -0.00196 -0.00041
Ni1 0.00042 0.00062 -0.00039
Ni2 -0.00127 -0.00238 -0.00131
Ni3 -0.00053 -0.00111 -0.00037
Ni4 -0.00124 -0.00128 -0.00200
Cu1 0.00005 0.00012 -0.00061
Cu2 -0.00020 -0.00031 -0.00059
Cu3 0.00047 0.00021 0.00052
Cu4 0.00009 -0.00005 -0.00006
Zn1 0.00034 0.00022 -0.00038
Zn2 -0.00043 -0.00064 0.00045
Zn3 0.00008 0.00035 0.00021
Zn4 0.00116 -0.00058 -0.00281
Zn5 0.00026 0.00534 -0.00033
Zn6 -0.00053 -0.00026 -0.00120

Cl6 moved by -0.00289 -0.01472 0.00000
Cl1 -0.00022 -0.00068 0.00104
Cl2 -0.00648 -0.00022 -0.00420
Cl3 0.00036 -0.00046 0.00128
Cl4 0.00024 -0.00058 0.00178
Cl5 -0.00020 0.00064 -0.00069
Cl6 0.01171 0.07065 -0.01072
Cl7 -0.00003 -0.00035 0.00095
Cl8 -0.00097 -0.00592 -0.00516
Cl9 0.00025 -0.00212 0.00085
Cl10 0.00000 -0.00017 0.00090
Cl11 -0.00049 -0.00076 -0.00333
Cl12 0.00013 -0.00021 -0.00164
Cl13 -0.00019 -0.00181 0.00131
Cl14 0.00012 0.00023 -0.00101
Cl15 -0.00130 -0.00404 0.00382
Cl16 -0.00007 -0.00217 0.00092
Cl17 0.00006 -0.00066 -0.00147
Cl18 0.00003 0.00052 -0.00074
Cl19 0.00024 -0.00008 0.00079
Cl20 0.00004 0.00064 -0.00113
Cl21 0.00275 0.00326 -0.00044
Cl22 0.00033 -0.00070 0.00032
Cl23 0.00074 -0.00993 -0.00862
Cl24 -0.00024 0.00039 -0.00148
Cl25 -0.00553 -0.01076 0.00601
Cl26 0.00010 0.00075 -0.00087
Cl27 0.00002 -0.00089 0.00103
Cl28 0.00252 0.00375 0.00594
Cl29 0.00022 0.00066 -0.00133
Cl30 0.00000 0.00051 -0.00053
Cl31 0.00019 -0.00077 0.00142
Cl32 -0.00012 -0.00029 -0.00176
Cl33 -0.00018 -0.00089 0.00055
Cl34 -0.00019 -0.00091 0.00105
Cl35 0.00011 -0.00001 -0.00110
Cl36 0.00015 -0.00020 -0.00179
Mn1 -0.01339 -0.01324 0.00662
Mn2 0.00887 -0.02794 0.00357
Mn3 -0.00045 0.00310 0.00062
Mn4 0.00000 0.00210 -0.00005
Ni1 0.00023 -0.00038 -0.00046
Ni2 0.00113 0.00246 0.00153
Ni3 -0.00040 0.00098 0.00048
Ni4 0.00103 0.00103 0.00286
Cu1 0.00003 0.00010 -0.00008
Cu2 -0.00020 -0.00047 -0.00044
Cu3 0.00047 0.00037 0.00027
Cu4 0.00035 0.00100 0.00008
Zn1 0.00009 -0.00032 0.00047
Zn2 0.00061 0.00088 -0.00065
Zn3 -0.00013 -0.00014 -0.00110
Zn4 -0.00135 0.00033 0.00350
Zn5 -0.00049 -0.00592 0.00086
Zn6 -0.00050 -0.00034 -0.00006

Cl6 moved by 0.00149 0.00334 0.01455
Cl1 -0.00044 -0.00088 0.00260
Cl2 0.00449 0.00333 -0.00239
Cl3 0.00038 -0.00034 0.00217
Cl4 0.00130 -0.00184 0.00337
Cl5 -0.00013 0.00061 -0.00003
Cl6 -0.00392 -0.00518 -0.07121
Cl7 0.00007 -0.00014 0.00169
Cl8 0.00039 0.00717 0.00073
Cl9 -0.00026 -0.00003 0.00028
Cl10 0.00000 0.00014 0.00183
Cl11 0.00038 0.00353 -0.00254
Cl12 0.00019 0.00126 -0.00111
Cl13 -0.00027 -0.00079 0.00086
Cl14 -0.00006 0.00036 -0.00082
Cl15 -0.00041 -0.00246 0.00201
Cl16 0.00014 -0.00020 0.00056
Cl17 0.00000 0.00084 -0.00101
Cl18 0.00024 0.00037 -0.00038
Cl19 -0.00020 -0.00027 0.00032
Cl20 0.00001 0.00083 -0.00017
Cl21 -0.00851 0.00112 0.01586
Cl22 0.00005 0.00041 0.00150
Cl23 -0.00117 0.00978 0.00240
Cl24 -0.00030 0.00059 -0.00076
Cl25 0.00011 -0.00267 -0.00129
Cl26 0.00017 0.00071 -0.00051
Cl27 0.00002 -0.00078 0.00138
Cl28 0.00921 -0.00974 0.00598
Cl29 0.00022 0.00061 -0.00025
Cl30 -0.00001 0.00050 -0.00034
Cl31 0.00014 -0.00036 0.00177
Cl32 -0.00006 0.00123 -0.00111
Cl33 -0.00010 -0.00026 0.00107
Cl34 -0.00010 -0.00072 0.00139
Cl35 -0.00001 0.00035 -0.00113
Cl36 0.00003 0.00107 -0.00133
Mn1 -0.01424 -0.00166 0.01567
Mn2 0.00317 -0.00523 0.00746
Mn3 0.00071 -0.00207 0.00077
Mn4 -0.00025 -0.00001 0.00000
Ni1 0.00054 -0.00021 -0.00169
Ni2 -0.00066 -0.00209 0.00186
Ni3 -0.00034 -0.00074 -0.00031
Ni4 -0.00081 -0.00111 -0.00072
Cu1 0.00008 -0.00022 -0.00127
Cu2 -0.00025 -0.00036 -0.00125
Cu3 0.00050 0.00035 -0.00008
Cu4 0.00016 0.00041 -0.00041
Zn1 0.00007 -0.00077 -0.00157
Zn2 0.00032 0.00087 -0.00021
Zn3 0.00008 0.00080 -0.00162
Zn4 0.00171 -0.00292 0.00024
Zn5 0.00823 0.00784 0.02384
Zn6 -0.00061 -0.00104 -0.00210

Cl6 moved by -0.00149 -0.00334 -0.01455
Cl1 -0.00004 -0.00102 -0.00023
Cl2 -0.00448 -0.00125 -0.00025
Cl3 0.00040 -0.00095 0.00096
Cl4 -0.00131 0.00028 -0.00106
Cl5 -0.00017 0.00046 -0.00123
Cl6 0.00486 0.00814 0.07072
Cl7 -0.00008 -0.00051 0.00058
Cl8 -0.00059 -0.00560 -0.00309
Cl9 0.00019 -0.00131 0.00179
Cl10 0.00001 -0.00056 0.00052
Cl11 -0.00017 -0.00207 -0.00033
Cl12 0.00017 0.00022 -0.00126
Cl13 -0.00010 -0.00111 0.00165
Cl14 0.00004 0.00072 -0.00126
Cl15 0.00085 0.00059 0.00042
Cl16 -0.00017 -0.00134 0.00170
Cl17 0.00018 0.00031 -0.00150
Cl18 -0.00019 0.00060 -0.00150
Cl19 0.00057 -0.00071 0.00161
Cl20 0.00013 0.00020 -0.00172
Cl21 0.00878 -0.00194 -0.01404
Cl22 0.00015 -0.00113 0.00046
Cl23 0.00076 -0.00830 -0.00496
Cl24 -0.00018 0.00004 -0.00176
Cl25 -0.00049 0.00119 0.00362
Cl26 0.00005 0.00070 -0.00121
Cl27 0.00003 -0.00090 0.00079
Cl28 -0.00966 0.00872 -0.00401
Cl29 0.00027 0.00048 -0.00189
Cl30 -0.00014 0.00071 -0.00093
Cl31 0.00020 -0.00062 0.00120
Cl32 -0.00006 0.00016 -0.00166
Cl33 -0.00014 -0.00074 0.00056
Cl34 -0.00021 -0.00086 0.00081
Cl35 0.00008 0.00021 -0.00138
Cl36 0.00011 0.00019 -0.00144
Mn1 0.01412 0.00163 -0.01500
Mn2 -0.00289 0.00511 -0.00645
Mn3 -0.00062 0.00197 -0.00063
Mn4 0.00029 0.00016 -0.00045
Ni1 0.00012 0.00045 0.00083
Ni2 0.00053 0.00218 -0.00160
Ni3 -0.00058 0.00061 0.00040
Ni4 0.00058 0.00086 0.00157
Cu1 0.00000 0.00043 0.00057
Cu2 -0.00015 -0.00043 0.00023
Cu3 0.00044 0.00022 0.00087
Cu4 0.00028 0.00053 0.00043
Zn1 0.00036 0.00066 0.00165
Zn2 -0.00015 -0.00062 0.00002
Zn3 -0.00013 -0.00058 0.00072
Zn4 -0.00191 0.00272 0.00042
Zn5 -0.00950 -0.00936 -0.02512
Zn6 -0.00041 0.00044 0.00084

Cl7 moved by 0.01500 -0.00001 0.00001
Cl1 -0.00032 -0.00104 0.00108
Cl2 0.00004 0.00106 -0.00129
Cl3 -0.00019 -0.00074 0.00116
Cl4 -0.00005 -0.00077 0.00113
Cl5 -0.00016 0.00072 -0.00053
Cl6 0.00002 0.00097 -0.00138
Cl7 -0.05565 0.01222 -0.02090
Cl8 -0.00012 0.00079 -0.00115
Cl9 -0.00004 -0.00062 0.00113
Cl10 0.01748 -0.00199 0.00096
Cl11 0.00010 0.00077 -0.00138
Cl12 0.00018 0.00064 -0.00131
Cl13 -0.00013 -0.00102 0.00137
Cl14 0.00006 0.00114 -0.00133
Cl15 0.00022 -0.00099 0.00120
Cl16 -0.00001 -0.00075 0.00121
Cl17 0.00089 -0.00007 -0.00019
Cl18 -0.00003 0.00049 -0.00103
Cl19 0.00023 -0.00055 0.00104
Cl20 -0.00017 0.00092 -0.00109
Cl21 -0.00007 -0.00041 0.00128
Cl22 0.00009 -0.00037 0.00096
Cl23 -0.00019 0.00082 -0.00119
Cl24 0.00106 0.00707 -0.00362
Cl25 -0.00018 -0.00067 0.00125
Cl26 0.00183 -0.00074 -0.00734
Cl27 0.01672 -0.00321 0.00007
Cl28 -0.00010 -0.00055 0.00095
Cl29 0.00778 -0.00556 0.01197
Cl30 -0.00149 0.00078 -0.00080
Cl31 0.00012 -0.00048 0.00141
Cl32 -0.00002 0.00084 -0.00132
Cl33 -0.00018 -0.00035 0.00089
Cl34 -0.00209 0.00174 0.00034
Cl35 -0.00015 0.00009 -0.00127
Cl36 0.00005 0.00062 -0.00136
Mn1 -0.00026 -0.00011 0.00016
Mn2 0.00017 -0.00002 0.00040
Mn3 0.00013 -0.00015 -0.00015
Mn4 0.00002 0.00028 -0.00045
Ni1 0.00045 0.00008 -0.00043
Ni2 -0.00013 -0.00007 -0.00007
Ni3 -0.00053 -0.00001 0.00001
Ni4 -0.00010 -0.00018 0.00039
Cu1 -0.00358 0.00005 0.00023
Cu2 0.01244 0.00141 0.01766
Cu3 0.00063 0.00132 0.00009
Cu4 0.00029 -0.00001 -0.00023
Zn1 -0.00023 0.00037 -0.00112
Zn2 0.00011 0.00038 -0.00006
Zn3 -0.00007 0.00018 -0.00045
Zn4 -0.00011 -0.00002 0.00019
Zn5 0.00008 -0.00035 0.00035
Zn6 0.00515 -0.01393 0.00256

Cl7 moved by -0.01500 0.00001 -0.00001
Cl1 -0.00014 -0.00087 0.00124
Cl2 0.00003 0.00100 -0.00138
Cl3 0.00100 -0.00050 0.00201
Cl4 -0.00002 -0.00075 0.00112
Cl5 -0.00014 0.00035 -0.00074
Cl6 0.00005 0.00090 -0.00152
Cl7 0.05622 -0.01239 0.02215
Cl8 -0.00007 0.00067 -0.00121
Cl9 -0.00002 -0.00070 0.00094
Cl10 -0.01741 0.00127 0.00124
Cl11 0.00008 0.00069 -0.00144
Cl12 0.00018 0.00084 -0.00105
Cl13 -0.00024 -0.00087 0.00114
Cl14 -0.00009 -0.00005 -0.00074
Cl15 0.00023 -0.00085 0.00122
Cl16 -0.00003 -0.00079 0.00105
Cl17 -0.00073 0.00124 -0.00236
Cl18 0.00007 0.00049 -0.00086
Cl19 0.00011 -0.00046 0.00084
Cl20 0.00031 0.00011 -0.00080
Cl21 0.00007 -0.00041 0.00098
Cl22 0.00012 -0.00035 0.00099
Cl23 -0.00024 0.00084 -0.00132
Cl24 -0.00149 -0.00649 0.00113
Cl25 -0.00017 -0.00072 0.00104
Cl26 -0.00158 0.00217 0.00571
Cl27 -0.01678 0.00181 0.00227
Cl28 -0.00018 -0.00065 0.00111
Cl29 -0.00735 0.00662 -0.01397
Cl30 0.00133 0.00047 -0.00041
Cl31 0.00022 -0.00050 0.00156
Cl32 -0.00010 0.00056 -0.00145
Cl33 -0.00006 -0.00065 0.00074
Cl34 0.00179 -0.00342 0.00181
Cl35 0.00022 0.00048 -0.00124
Cl36 0.00010 0.00063 -0.00141
Mn1 -0.00007 0.00001 0.00043
Mn2 0.00005 0.00008 0.00051
Mn3 -0.00004 0.00004 0.00028
Mn4 0.00002 -0.00014 -0.00001
Ni1 0.00020 0.00016 -0.00043
Ni2 0.00000 0.00014 0.00030
Ni3 -0.00039 -0.00012 0.00009
Ni4 -0.00013 -0.00006 0.00045
Cu1 0.00327 0.00000 -0.00067
Cu2 -0.01290 -0.00207 -0.01825
Cu3 0.00030 -0.00076 0.00069
Cu4 0.00016 0.00094 0.00026
Zn1 0.00065 -0.00044 0.00120
Zn2 0.00006 -0.00015 -0.00014
Zn3 0.00002 0.00004 -0.00044
Zn4 -0.00008 -0.00018 0.00048
Zn5 -0.00012 -0.00015 0.00058
Zn6 -0.00628 0.01295 -0.00377

Cl7 moved by 0.00289 0.01472 0.00000
Cl1 -0.00019 -0.00025 0.00126
Cl2 0.00005 0.00110 -0.00128
Cl3 0.00238 0.01108 0.00882
Cl4 0.00005 0.00061 0.00131
Cl5 -0.00001 0.00169 -0.00061
Cl6 0.00007 0.00096 -0.00125
Cl7 0.00068 -0.08285 -0.00349
Cl8 -0.00008 0.00054 -0.00087
Cl9 -0.00001 -0.00076 0.00128
Cl10 -0.00202 0.00155 0.00287
Cl11 0.00009 0.00067 -0.00112
Cl12 0.00006 0.00047 -0.00091
Cl13 -0.00019 -0.00087 0.00117
Cl14 0.00086 0.00327 -0.00262
Cl15 0.00011 -0.00061 0.00122
Cl16 0.00000 -0.00086 0.00121
Cl17 -0.00030 0.00057 -0.00192
Cl18 -0.00006 0.00109 -0.00102
Cl19 0.00015 -0.00024 0.00081
Cl20 0.00065 -0.00039 -0.00120
Cl21 0.00006 -0.00040 0.00111
Cl22 0.00007 0.00000 0.00093
Cl23 -0.00023 0.00109 -0.00117
Cl24 0.00721 0.01060 -0.00770
Cl25 -0.00018 -0.00077 0.00148
Cl26 -0.00086 -0.00120 -0.00187
Cl27 0.00409 -0.00033 0.00336
Cl28 -0.00008 -0.00071 0.00122
Cl29 -0.00602 -0.00479 -0.01460
Cl30 -0.00004 -0.00092 -0.00021
Cl31 0.00016 -0.00008 0.00145
Cl32 0.00015 0.00128 -0.00101
Cl33 -0.00043 0.00058 0.00113
Cl34 -0.00067 0.01241 0.00943
Cl35 -0.00023 0.00034 -0.00102
Cl36 0.00003 0.00095 -0.00126
Mn1 -0.00017 0.00003 -0.00009
Mn2 0.00018 0.00011 -0.00012
Mn3 0.00013 0.00040 -0.00001
Mn4 0.00006 0.00020 0.00028
Ni1 0.00137 -0.00239 0.00016
Ni2 0.00002 0.00026 -0.00034
Ni3 -0.00048 -0.00083 -0.00024
Ni4 -0.00015 -0.00105 0.00022
Cu1 0.00167 0.00582 -0.00033
Cu2 0.00434 0.01511 0.01237
Cu3 0.00098 0.00058 -0.00080
Cu4 -0.00046 -0.00039 -0.00229
Zn1 -0.00173 -0.00238 -0.00048
Zn2 -0.00029 -0.00074 0.00026
Zn3 0.00005 -0.00171 -0.00054
Zn4 -0.00019 -0.00048 0.00037
Zn5 -0.00002 -0.00029 0.00040
Zn6 -0.01062 0.03295 -0.00378

Cl7 moved by -0.00289 -0.01472 0.00000
Cl1 -0.00027 -0.00164 0.00107
Cl2 0.00002 0.00096 -0.00140
Cl3 -0.00164 -0.01265 -0.00590
Cl4 -0.00011 -0.00213 0.00094
Cl5 -0.00029 -0.00062 -0.00066
Cl6 0.00000 0.00091 -0.00164
Cl7 -0.00188 0.08478 0.00438
Cl8 -0.00011 0.00092 -0.00149
Cl9 -0.00005 -0.00057 0.00080
Cl10 0.00195 -0.00194 -0.00054
Cl11 0.00009 0.00079 -0.00170
Cl12 0.00030 0.00101 -0.00145
Cl13 -0.00017 -0.00102 0.00135
Cl14 -0.00084 -0.00209 0.00048
Cl15 0.00034 -0.00124 0.00121
Cl16 -0.00004 -0.00067 0.00105
Cl17 0.00048 0.00057 -0.00058
Cl18 0.00010 -0.00011 -0.00086
Cl19 0.00018 -0.00077 0.00106
Cl20 -0.00053 0.00147 -0.00070
Cl21 -0.00006 -0.00043 0.00115
Cl22 0.00013 -0.00072 0.00102
Cl23 -0.00020 0.00057 -0.00134
Cl24 -0.00792 -0.01026 0.00539
Cl25 -0.00016 -0.00063 0.00082
Cl26 0.00115 0.00261 0.00007
Cl27 -0.00397 -0.00140 -0.00118
Cl28 -0.00019 -0.00049 0.00083
Cl29 0.00653 0.00597 0.01246
Cl30 -0.00007 0.00213 -0.00097
Cl31 0.00018 -0.00091 0.00151
Cl32 -0.00026 0.00013 -0.00176
Cl33 0.00019 -0.00158 0.00050
Cl34 0.00037 -0.01374 -0.00699
Cl35 0.00029 0.00022 -0.00150
Cl36 0.00011 0.00030 -0.00151
Mn1 -0.00017 -0.00013 0.00068
Mn2 0.00004 -0.00006 0.00103
Mn3 -0.00005 -0.00051 0.00014
Mn4 -0.00001 -0.00006 -0.00074
Ni1 -0.00074 0.00263 -0.00104
Ni2 -0.00015 -0.00018 0.00057
Ni3 -0.00045 0.00070 0.00034
Ni4 -0.00008 0.00081 0.00061
Cu1 -0.00175 -0.00562 -0.00027
Cu2 -0.00457 -0.01571 -0.01284
Cu3 -0.00004 0.00002 0.00161
Cu4 0.00088 0.00134 0.00230
Zn1 0.00219 0.00227 0.00057
Zn2 0.00044 0.00099 -0.00045
Zn3 -0.00008 0.00192 -0.00035
Zn4 0.00001 0.00027 0.00030
Zn5 -0.00002 -0.00021 0.00053
Zn6 0.01092 -0.03620 0.00308

Cl7 moved by 0.00149 0.00334 0.01455
Cl1 -0.00020 -0.00042 0.00110
Cl2 0.00004 0.00113 -0.00086
Cl3 0.00142 0.00909 0.00503
Cl4 -0.00012 -0.00021 0.00131
Cl5 0.00006 0.00099 -0.00131
Cl6 0.00007 0.00112 -0.00089
Cl7 -0.02459 -0.01936 -0.09501
Cl8 -0.00009 0.00089 -0.00065
Cl9 -0.00011 -0.00048 0.00180
Cl10 -0.00177 0.00255 -0.00027
Cl11 0.00006 0.00100 -0.00083
Cl12 -0.00028 0.00085 0.00143
Cl13 -0.00003 -0.00106 0.00176
Cl14 -0.00009 -0.00037 -0.00082
Cl15 0.00021 -0.00101 0.00139
Cl16 0.00003 -0.00076 0.00163
Cl17 0.00127 -0.00065 0.00028
Cl18 -0.00013 0.00065 -0.00135
Cl19 0.00024 -0.00048 0.00134
Cl20 -0.00006 0.00042 -0.00205
Cl21 -0.00002 -0.00039 0.00158
Cl22 0.00010 -0.00020 0.00112
Cl23 -0.00017 0.00093 -0.00085
Cl24 -0.00066 -0.00223 -0.00279
Cl25 -0.00014 -0.00048 0.00178
Cl26 -0.00607 0.00093 0.00713
Cl27 0.00306 0.00099 0.00033
Cl28 -0.00012 -0.00051 0.00171
Cl29 0.01098 -0.01202 0.00861
Cl30 -0.00012 0.00071 -0.00238
Cl31 0.00014 -0.00017 0.00145
Cl32 0.00008 0.00119 -0.00099
Cl33 -0.00027 0.00016 0.00115
Cl34 -0.00256 0.01354 0.00464
Cl35 -0.00005 0.00050 -0.00098
Cl36 0.00003 0.00078 -0.00105
Mn1 -0.00014 -0.00037 -0.00087
Mn2 0.00011 -0.00048 -0.00081
Mn3 0.00039 -0.00007 -0.00121
Mn4 0.00003 0.00085 -0.00123
Ni1 0.00138 -0.00183 0.00084
Ni2 -0.00037 -0.00045 -0.00125
Ni3 -0.00046 -0.00059 -0.00029
Ni4 -0.00015 -0.00051 -0.00011
Cu1 -0.00535 0.00051 0.00613
Cu2 0.02149 0.01595 0.05866
Cu3 0.00138 -0.00047 0.00072
Cu4 -0.00017 -0.00060 -0.00133
Zn1 -0.00084 -0.00203 0.00235
Zn2 0.00022 0.00062 -0.00006
Zn3 -0.00032 -0.00012 -0.00008
Zn4 -0.00006 -0.00012 -0.00043
Zn5 0.00001 -0.00034 -0.00055
Zn6 0.00274 -0.00754 0.00605

Cl7 moved by -0.00149 -0.00334 -0.01455
Cl1 -0.00026 -0.00147 0.00123
Cl2 0.00003 0.00093 -0.00182
Cl3 -0.00063 -0.01053 -0.00192
Cl4 0.00006 -0.00132 0.00094
Cl5 -0.00037 0.00009 0.00004
Cl6 0.00000 0.00075 -0.00201
Cl7 0.02269 0.01690 0.09269
Cl8 -0.00010 0.00057 -0.00171
Cl9 0.00005 -0.00085 0.00027
Cl10 0.00174 -0.00295 0.00270
Cl11 0.00013 0.00045 -0.00199
Cl12 0.00067 0.00062 -0.00391
Cl13 -0.00034 -0.00082 0.00076
Cl14 0.00007 0.00147 -0.00126
Cl15 0.00024 -0.00083 0.00104
Cl16 -0.00006 -0.00077 0.00063
Cl17 -0.00112 0.00185 -0.00283
Cl18 0.00018 0.00034 -0.00053
Cl19 0.00010 -0.00053 0.00053
Cl20 0.00021 0.00061 0.00017
Cl21 0.00001 -0.00043 0.00068
Cl22 0.00010 -0.00052 0.00083
Cl23 -0.00026 0.00073 -0.00167
Cl24 0.00021 0.00291 0.00024
Cl25 -0.00020 -0.00092 0.00051
Cl26 0.00618 0.00047 -0.00867
Cl27 -0.00301 -0.00270 0.00181
Cl28 -0.00016 -0.00070 0.00034
Cl29 -0.01032 0.01291 -0.01063
Cl30 0.00003 0.00058 0.00120
Cl31 0.00020 -0.00083 0.00151
Cl32 -0.00020 0.00021 -0.00178
Cl33 0.00003 -0.00116 0.00047
Cl34 0.00221 -0.01489 -0.00243
Cl35 0.00012 0.00006 -0.00154
Cl36 0.00011 0.00048 -0.00173
Mn1 -0.00019 0.00028 0.00146
Mn2 0.00011 0.00054 0.00172
Mn3 -0.00032 -0.00004 0.00134
Mn4 0.00002 -0.00072 0.00078
Ni1 -0.00074 0.00208 -0.00171
Ni2 0.00025 0.00053 0.00149
Ni3 -0.00046 0.00046 0.00040
Ni4 -0.00008 0.00027 0.00096
Cu1 0.00533 -0.00034 -0.00687
Cu2 -0.01989 -0.01512 -0.05518
Cu3 -0.00045 0.00107 0.00010
Cu4 0.00061 0.00154 0.00136
Zn1 0.00128 0.00191 -0.00230
Zn2 -0.00006 -0.00039 -0.00014
Zn3 0.00028 0.00032 -0.00081
Zn4 -0.00013 -0.00008 0.00111
Zn5 -0.00005 -0.00016 0.00148
Zn6 -0.00384 0.00718 -0.00744

Cl8 moved by 0.01500 -0.00001 0.00001
Cl1 0.00004 -0.00009 0.00062
Cl2 0.00005 0.00100 -0.00139
Cl3 0.00136 -0.00139 0.00317
Cl4 -0.00006 -0.00078 0.00108
Cl5 -0.00020 0.00049 -0.00067
Cl6 -0.00042 0.00193 -0.00111
Cl7 -0.00002 -0.00030 0.00114
Cl8 -0.06982 0.00205 -0.00214
Cl9 0.00801 -0.00380 0.00667
Cl10 0.00009 -0.00027 0.00079
Cl11 0.01637 -0.00285 -0.00352
Cl12 0.01637 0.00392 0.00062
Cl13 0.00015 -0.00130 0.00108
Cl14 0.00000 0.00059 -0.00104
Cl15 0.00021 -0.00084 0.00135
Cl16 -0.00166 0.00550 -0.00022
Cl17 -0.00038 -0.00015 -0.00188
Cl18 0.00007 0.00050 -0.00099
Cl19 0.00017 -0.00048 0.00095
Cl20 0.00021 0.00042 -0.00090
Cl21 -0.00002 -0.00051 0.00114
Cl22 0.00009 -0.00038 0.00096
Cl23 -0.00019 0.00090 -0.00127
Cl24 -0.00030 0.00034 -0.00121
Cl25 -0.00185 -0.00277 -0.00484
Cl26 0.00011 0.00069 -0.00086
Cl27 0.00004 -0.00085 0.00106
Cl28 0.00022 -0.00026 0.00123
Cl29 0.00027 0.00054 -0.00111
Cl30 -0.00011 0.00064 -0.00074
Cl31 0.00016 -0.00048 0.00147
Cl32 0.00000 0.00069 -0.00131
Cl33 -0.00010 -0.00052 0.00082
Cl34 -0.00016 -0.00077 0.00110
Cl35 0.00003 0.00029 -0.00129
Cl36 0.00003 0.00061 -0.00142
Mn1 -0.00039 0.00086 0.00025
Mn2 0.00702 0.00284 0.01062
Mn3 0.00721 -0.01111 0.00303
Mn4 -0.00024 -0.00035 -0.00107
Ni1 0.00012 0.00038 -0.00031
Ni2 0.01771 0.00544 -0.00961
Ni3 -0.00045 -0.00003 0.00003
Ni4 -0.00010 -0.00009 0.00048
Cu1 0.00013 0.00014 -0.00029
Cu2 -0.00019 -0.00037 -0.00048
Cu3 0.00044 0.00030 0.00043
Cu4 0.00022 0.00037 0.00002
Zn1 0.00040 -0.00003 0.00015
Zn2 0.00007 0.00032 -0.00003
Zn3 0.00010 -0.00002 -0.00047
Zn4 -0.00015 -0.00008 0.00035
Zn5 0.00000 -0.00046 0.00034
Zn6 -0.00067 -0.00045 -0.00079

Cl8 moved by -0.01500 0.00001 -0.00001
Cl1 -0.00050 -0.00182 0.00171
Cl2 0.00003 0.00105 -0.00129
Cl3 -0.00056 0.00008 0.00000
Cl4 -0.00001 -0.00075 0.00117
Cl5 -0.00010 0.00058 -0.00061
Cl6 0.00049 -0.00003 -0.00177
Cl7 0.00002 -0.00035 0.00113
Cl8 0.06772 -0.00162 0.00160
Cl9 -0.00814 0.00256 -0.00473
Cl10 -0.00007 -0.00015 0.00156
Cl11 -0.01606 0.00409 0.00054
Cl12 -0.01591 -0.00219 -0.00287
Cl13 -0.00052 -0.00060 0.00144
Cl14 -0.00002 0.00050 -0.00104
Cl15 0.00023 -0.00101 0.00107
Cl16 0.00153 -0.00708 0.00252
Cl17 0.00055 0.00127 -0.00065
Cl18 -0.00003 0.00048 -0.00090
Cl19 0.00016 -0.00054 0.00094
Cl20 -0.00006 0.00061 -0.00100
Cl21 0.00001 -0.00031 0.00113
Cl22 0.00012 -0.00034 0.00101
Cl23 -0.00024 0.00075 -0.00124
Cl24 -0.00018 0.00028 -0.00130
Cl25 0.00142 0.00138 0.00718
Cl26 0.00011 0.00072 -0.00086
Cl27 0.00001 -0.00082 0.00111
Cl28 -0.00050 -0.00094 0.00083
Cl29 0.00022 0.00055 -0.00103
Cl30 -0.00004 0.00058 -0.00053
Cl31 0.00017 -0.00050 0.00150
Cl32 -0.00012 0.00071 -0.00147
Cl33 -0.00014 -0.00048 0.00081
Cl34 -0.00015 -0.00081 0.00109
Cl35 0.00004 0.00027 -0.00124
Cl36 0.00011 0.00063 -0.00135
Mn1 0.00007 -0.00097 0.00036
Mn2 -0.00688 -0.00298 -0.01017
Mn3 -0.00720 0.01150 -0.00298
Mn4 0.00030 0.00046 0.00062
Ni1 0.00053 -0.00013 -0.00053
Ni2 -0.01579 -0.00465 0.00856
Ni3 -0.00047 -0.00010 0.00007
Ni4 -0.00013 -0.00015 0.00036
Cu1 -0.00005 0.00007 -0.00040
Cu2 -0.00021 -0.00041 -0.00054
Cu3 0.00050 0.00027 0.00036
Cu4 0.00022 0.00057 0.00000
Zn1 0.00003 -0.00007 -0.00005
Zn2 0.00009 -0.00008 -0.00016
Zn3 -0.00014 0.00023 -0.00041
Zn4 -0.00003 -0.00012 0.00032
Zn5 -0.00005 -0.00004 0.00058
Zn6 -0.00036 -0.00015 -0.00046

Cl8 moved by 0.00289 0.01472 0.00000
Cl1 0.00058 0.00099 -0.00019
Cl2 0.00018 0.00184 -0.00105
Cl3 -0.00021 -0.00056 0.00048
Cl4 -0.00003 -0.00006 0.00119
Cl5 -0.00022 0.00089 -0.00068
Cl6 -0.00027 0.00781 0.00348
Cl7 0.00005 -0.00052 0.00134
Cl8 -0.01126 -0.07284 0.00598
Cl9 -0.00160 -0.00506 -0.00261
Cl10 -0.00004 -0.00043 0.00112
Cl11 0.00204 0.00104 0.00106
Cl12 0.00358 0.00250 0.00093
Cl13 -0.00049 0.00050 0.00155
Cl14 -0.00009 0.00139 -0.00064
Cl15 0.00038 0.00037 0.00142
Cl16 0.00747 0.01229 -0.00654
Cl17 0.00053 0.00738 0.00266
Cl18 0.00009 0.00164 -0.00070
Cl19 0.00013 -0.00008 0.00106
Cl20 -0.00001 0.00064 -0.00112
Cl21 -0.00018 0.00007 0.00176
Cl22 0.00006 -0.00014 0.00097
Cl23 -0.00021 0.00200 -0.00109
Cl24 -0.00019 0.00025 -0.00128
Cl25 -0.00294 -0.00409 0.00238
Cl26 0.00012 0.00065 -0.00073
Cl27 0.00007 -0.00092 0.00127
Cl28 0.00034 -0.00019 0.00201
Cl29 0.00028 0.00045 -0.00094
Cl30 -0.00004 0.00054 -0.00049
Cl31 0.00016 -0.00047 0.00151
Cl32 -0.00013 0.00073 -0.00147
Cl33 -0.00012 -0.00042 0.00080
Cl34 -0.00015 -0.00078 0.00121
Cl35 0.00004 0.00022 -0.00123
Cl36 0.00001 0.00094 -0.00153
Mn1 0.00055 -0.00061 -0.00184
Mn2 0.00301 0.00671 0.00513
Mn3 -0.01183 0.02892 -0.00383
Mn4 -0.00115 -0.00213 -0.00193
Ni1 -0.00003 -0.00062 -0.00016
Ni2 0.01204 0.01664 -0.00629
Ni3 -0.00046 -0.00010 0.00020
Ni4 -0.00024 -0.00057 0.00053
Cu1 0.00013 0.00034 -0.00052
Cu2 -0.00021 -0.00038 -0.00083
Cu3 0.00047 0.00032 0.00018
Cu4 0.00028 0.00059 -0.00005
Zn1 0.00025 -0.00001 0.00071
Zn2 0.00060 -0.00288 -0.00051
Zn3 -0.00002 -0.00173 -0.00063
Zn4 -0.00013 -0.00124 0.00006
Zn5 -0.00079 -0.00201 -0.00168
Zn6 -0.00042 0.00020 -0.00044

Cl8 moved by -0.00289 -0.01472 0.00000
Cl1 -0.00108 -0.00295 0.00257
Cl2 -0.00011 0.00022 -0.00163
Cl3 0.00099 -0.00073 0.00266
Cl4 -0.00004 -0.00146 0.00106
Cl5 -0.00008 0.00018 -0.00059
Cl6 0.00034 -0.00609 -0.00651
Cl7 -0.00005 -0.00012 0.00094
Cl8 0.01165 0.07226 -0.00730
Cl9 0.00155 0.00373 0.00471
Cl10 0.00005 0.00001 0.00123
Cl11 -0.00191 0.00048 -0.00393
Cl12 -0.00310 -0.00104 -0.00328
Cl13 0.00013 -0.00241 0.00097
Cl14 0.00007 -0.00031 -0.00144
Cl15 0.00007 -0.00221 0.00101
Cl16 -0.00737 -0.01353 0.00860
Cl17 -0.00036 -0.00609 -0.00509
Cl18 -0.00005 -0.00066 -0.00119
Cl19 0.00020 -0.00093 0.00084
Cl20 0.00015 0.00039 -0.00078
Cl21 0.00018 -0.00090 0.00050
Cl22 0.00015 -0.00057 0.00100
Cl23 -0.00021 -0.00036 -0.00143
Cl24 -0.00030 0.00037 -0.00124
Cl25 0.00257 0.00274 0.00002
Cl26 0.00010 0.00075 -0.00100
Cl27 -0.00002 -0.00074 0.00090
Cl28 -0.00062 -0.00099 0.00006
Cl29 0.00021 0.00064 -0.00120
Cl30 -0.00011 0.00068 -0.00079
Cl31 0.00017 -0.00049 0.00145
Cl32 0.00000 0.00067 -0.00132
Cl33 -0.00013 -0.00057 0.00084
Cl34 -0.00017 -0.00079 0.00099
Cl35 0.00002 0.00034 -0.00130
Cl36 0.00014 0.00029 -0.00123
Mn1 -0.00089 0.00047 0.00244
Mn2 -0.00296 -0.00672 -0.00457
Mn3 0.01083 -0.02732 0.00365
Mn4 0.00119 0.00230 0.00147
Ni1 0.00069 0.00087 -0.00070
Ni2 -0.01165 -0.01649 0.00619
Ni3 -0.00046 -0.00003 -0.00010
Ni4 0.00002 0.00033 0.00031
Cu1 -0.00006 -0.00013 -0.00017
Cu2 -0.00018 -0.00040 -0.00019
Cu3 0.00048 0.00025 0.00061
Cu4 0.00016 0.00036 0.00006
Zn1 0.00018 -0.00009 -0.00062
Zn2 -0.00043 0.00313 0.00032
Zn3 -0.00003 0.00195 -0.00026
Zn4 -0.00005 0.00103 0.00062
Zn5 0.00076 0.00151 0.00263
Zn6 -0.00061 -0.00080 -0.00081

Cl8 moved by 0.00149 0.00334 0.01455
Cl1 -0.00051 -0.00175 0.00155
Cl2 0.00008 0.00160 -0.00132
Cl3 0.00188 -0.00190 0.00394
Cl4 -0.00005 -0.00067 0.00084
Cl5 -0.00017 0.00048 -0.00047
Cl6 -0.00043 0.00657 0.00071
Cl7 0.00004 -0.00007 0.00164
Cl8 -0.00788 -0.00817 -0.07675
Cl9 0.00550 -0.00649 0.00243
Cl10 -0.00021 -0.00004 0.00279
Cl11 0.00139 0.00256 -0.00270
Cl12 0.00247 0.00394 -0.00266
Cl13 -0.00046 -0.00039 0.00053
Cl14 -0.00016 0.00102 -0.00102
Cl15 0.00043 -0.00044 0.00063
Cl16 -0.00025 -0.00418 -0.00081
Cl17 0.00020 0.00682 0.00046
Cl18 0.00002 0.00089 -0.00074
Cl19 0.00018 -0.00018 0.00123
Cl20 0.00028 0.00037 -0.00048
Cl21 -0.00008 0.00026 0.00160
Cl22 0.00009 -0.00023 0.00127
Cl23 -0.00022 0.00134 -0.00102
Cl24 -0.00026 0.00041 -0.00086
Cl25 -0.00816 0.00014 0.01554
Cl26 0.00016 0.00092 -0.00050
Cl27 0.00000 -0.00059 0.00145
Cl28 0.00018 0.00045 0.00173
Cl29 0.00015 0.00076 -0.00054
Cl30 -0.00001 0.00074 -0.00009
Cl31 0.00015 -0.00041 0.00180
Cl32 -0.00003 0.00072 -0.00107
Cl33 -0.00012 -0.00045 0.00105
Cl34 -0.00015 -0.00062 0.00141
Cl35 0.00010 0.00034 -0.00081
Cl36 0.00006 0.00071 -0.00123
Mn1 0.00083 -0.00241 0.00056
Mn2 0.01329 0.01062 0.03005
Mn3 0.00327 -0.00526 0.00657
Mn4 -0.00045 -0.00176 0.00154
Ni1 0.00049 0.00060 -0.00034
Ni2 -0.01133 -0.00032 0.01934
Ni3 -0.00035 -0.00005 -0.00049
Ni4 -0.00017 -0.00023 0.00005
Cu1 -0.00019 -0.00046 -0.00139
Cu2 -0.00030 -0.00088 -0.00141
Cu3 0.00044 -0.00007 -0.00044
Cu4 0.00021 0.00038 -0.00074
Zn1 0.00034 0.00042 -0.00091
Zn2 0.00079 -0.00185 0.00076
Zn3 -0.00027 -0.00002 -0.00017
Zn4 -0.00001 -0.00078 -0.00004
Zn5 -0.00038 -0.00172 -0.00054
Zn6 -0.00034 -0.00065 -0.00193

Cl8 moved by -0.00149 -0.00334 -0.01455
Cl1 0.00005 -0.00016 0.00078
Cl2 -0.00001 0.00046 -0.00135
Cl3 -0.00105 0.00056 -0.00073
Cl4 -0.00002 -0.00085 0.00140
Cl5 -0.00012 0.00058 -0.00080
Cl6 0.00051 -0.00479 -0.00363
Cl7 -0.00004 -0.00058 0.00064
Cl8 0.00846 0.01069 0.07677
Cl9 -0.00566 0.00529 -0.00037
Cl10 0.00020 -0.00037 -0.00037
Cl11 -0.00122 -0.00105 -0.00010
Cl12 -0.00207 -0.00246 0.00024
Cl13 0.00010 -0.00152 0.00198
Cl14 0.00013 0.00007 -0.00107
Cl15 0.00002 -0.00140 0.00179
Cl16 0.00016 0.00255 0.00314
Cl17 -0.00003 -0.00557 -0.00297
Cl18 0.00003 0.00009 -0.00116
Cl19 0.00016 -0.00083 0.00068
Cl20 -0.00013 0.00066 -0.00141
Cl21 0.00008 -0.00108 0.00067
Cl22 0.00013 -0.00048 0.00071
Cl23 -0.00020 0.00030 -0.00149
Cl24 -0.00022 0.00021 -0.00166
Cl25 0.00804 -0.00152 -0.01368
Cl26 0.00007 0.00049 -0.00122
Cl27 0.00005 -0.00107 0.00072
Cl28 -0.00045 -0.00165 0.00035
Cl29 0.00034 0.00033 -0.00159
Cl30 -0.00014 0.00047 -0.00118
Cl31 0.00018 -0.00054 0.00116
Cl32 -0.00009 0.00069 -0.00173
Cl33 -0.00013 -0.00054 0.00059
Cl34 -0.00017 -0.00095 0.00078
Cl35 -0.00005 0.00022 -0.00173
Cl36 0.00009 0.00051 -0.00152
Mn1 -0.00118 0.00230 0.00000
Mn2 -0.01439 -0.01157 -0.03129
Mn3 -0.00312 0.00497 -0.00632
Mn4 0.00049 0.00191 -0.00196
Ni1 0.00016 -0.00035 -0.00051
Ni2 0.01155 0.00049 -0.01917
Ni3 -0.00056 -0.00009 0.00059
Ni4 -0.00005 -0.00001 0.00079
Cu1 0.00026 0.00066 0.00069
Cu2 -0.00010 0.00010 0.00039
Cu3 0.00051 0.00064 0.00122
Cu4 0.00023 0.00056 0.00075
Zn1 0.00009 -0.00051 0.00099
Zn2 -0.00061 0.00208 -0.00094
Zn3 0.00023 0.00025 -0.00071
Zn4 -0.00017 0.00058 0.00071
Zn5 0.00034 0.00122 0.00146
Zn6 -0.00068 0.00005 0.00067

Cl9 moved by 0.01500 -0.00001 0.00001
Cl1 -0.00026 -0.00096 0.00113
Cl2 0.00003 0.00112 -0.00120
Cl3 0.00047 -0.00069 0.00169
Cl4 -0.00001 -0.00068 0.00111
Cl5 -0.00017 0.00052 -0.00066
Cl6 0.00036 0.00058 -0.00163
Cl7 -0.00001 -0.00030 0.00104
Cl8 0.00801 -0.00250 0.00456
Cl9 -0.06800 0.00152 -0.00154
Cl10 -0.00002 -0.00020 0.00115
Cl11 -0.00149 0.00698 -0.00276
Cl12 -0.00145 -0.00131 -0.00715
Cl13 -0.00064 0.00005 0.00160
Cl14 -0.00003 0.00044 -0.00103
Cl15 0.00023 -0.00094 0.00117
Cl16 0.01625 -0.00424 -0.00093
Cl17 0.00046 0.00094 -0.00105
Cl18 0.00003 0.00052 -0.00094
Cl19 0.00021 -0.00049 0.00090
Cl20 0.00011 0.00050 -0.00093
Cl21 0.00001 -0.00036 0.00113
Cl22 0.00005 -0.00039 0.00095
Cl23 -0.00024 0.00082 -0.00129
Cl24 -0.00025 0.00033 -0.00127
Cl25 0.01593 0.00236 0.00285
Cl26 0.00013 0.00068 -0.00088
Cl27 0.00002 -0.00086 0.00107
Cl28 -0.00059 -0.00131 0.00042
Cl29 0.00023 0.00057 -0.00107
Cl30 -0.00012 0.00065 -0.00065
Cl31 0.00012 -0.00047 0.00150
Cl32 0.00080 0.00018 0.00000
Cl33 -0.00004 -0.00057 0.00082
Cl34 -0.00011 -0.00077 0.00108
Cl35 0.00008 0.00016 -0.00186
Cl36 0.00035 0.00150 -0.00192
Mn1 -0.00044 -0.00046 -0.00054
Mn2 0.00736 -0.01149 0.00352
Mn3 0.00711 0.00301 0.01086
Mn4 -0.00020 0.00098 -0.00029
Ni1 0.00034 0.00016 -0.00037
Ni2 0.01576 0.00474 -0.00839
Ni3 -0.00032 -0.00005 0.00014
Ni4 -0.00030 0.00008 0.00051
Cu1 0.00001 0.00012 -0.00031
Cu2 -0.00018 -0.00039 -0.00049
Cu3 0.00058 0.00035 0.00048
Cu4 0.00011 0.00026 -0.00009
Zn1 0.00024 -0.00002 0.00001
Zn2 0.00011 -0.00010 -0.00023
Zn3 -0.00008 0.00013 -0.00043
Zn4 0.00002 -0.00023 0.00030
Zn5 -0.00003 -0.00006 0.00053
Zn6 -0.00052 -0.00040 -0.00063

Cl9 moved by -0.01500 0.00001 -0.00001
Cl1 -0.00020 -0.00094 0.00120
Cl2 0.00005 0.00095 -0.00147
Cl3 0.00031 -0.00061 0.00144
Cl4 -0.00006 -0.00084 0.00113
Cl5 -0.00013 0.00055 -0.00061
Cl6 -0.00030 0.00129 -0.00126
Cl7 0.00001 -0.00035 0.00123
Cl8 -0.00814 0.00387 -0.00678
Cl9 0.06984 -0.00181 0.00178
Cl10 0.00003 -0.00022 0.00120
Cl11 0.00178 -0.00546 -0.00009
Cl12 0.00190 0.00279 0.00473
Cl13 0.00028 -0.00197 0.00091
Cl14 0.00001 0.00064 -0.00105
Cl15 0.00021 -0.00090 0.00126
Cl16 -0.01641 0.00294 0.00336
Cl17 -0.00028 0.00021 -0.00146
Cl18 0.00001 0.00046 -0.00096
Cl19 0.00012 -0.00052 0.00098
Cl20 0.00004 0.00053 -0.00097
Cl21 -0.00002 -0.00047 0.00113
Cl22 0.00016 -0.00032 0.00101
Cl23 -0.00019 0.00083 -0.00122
Cl24 -0.00023 0.00030 -0.00125
Cl25 -0.01638 -0.00401 -0.00067
Cl26 0.00009 0.00073 -0.00084
Cl27 0.00003 -0.00081 0.00109
Cl28 0.00031 0.00013 0.00166
Cl29 0.00026 0.00053 -0.00107
Cl30 -0.00003 0.00057 -0.00062
Cl31 0.00021 -0.00051 0.00146
Cl32 -0.00094 0.00123 -0.00282
Cl33 -0.00021 -0.00043 0.00081
Cl34 -0.00021 -0.00081 0.00111
Cl35 -0.00002 0.00040 -0.00066
Cl36 -0.00021 -0.00025 -0.00085
Mn1 0.00008 0.00038 0.00111
Mn2 -0.00706 0.01105 -0.00255
Mn3 -0.00694 -0.00291 -0.01028
Mn4 0.00023 -0.00084 -0.00020
Ni1 0.00031 0.00009 -0.00048
Ni2 -0.01793 -0.00540 0.00992
Ni3 -0.00061 -0.00008 -0.00004
Ni4 0.00008 -0.00032 0.00033
Cu1 0.00006 0.00009 -0.00038
Cu2 -0.00022 -0.00039 -0.00053
Cu3 0.00036 0.00023 0.00032
Cu4 0.00033 0.00069 0.00011
Zn1 0.00019 -0.00008 0.00008
Zn2 0.00006 0.00034 0.00004
Zn3 0.00003 0.00009 -0.00045
Zn4 -0.00021 0.00003 0.00036
Zn5 -0.00001 -0.00045 0.00040
Zn6 -0.00051 -0.00020 -0.00062

Cl9 moved by 0.00289 0.01472 0.00000
Cl1 -0.00030 -0.00063 0.00100
Cl2 0.00019 0.00231 -0.00113
Cl3 0.00034 -0.00060 0.00145
Cl4 -0.00004 0.00042 0.00132
Cl5 -0.00021 0.00079 -0.00065
Cl6 -0.00026 0.00240 -0.00115
Cl7 0.00004 -0.00042 0.00133
Cl8 -0.00167 -0.00367 -0.00487
Cl9 -0.01197 -0.07198 0.00689
Cl10 0.00002 -0.00028 0.00121
Cl11 0.00738 0.01352 -0.00885
Cl12 -0.00253 -0.00271 -0.00008
Cl13 -0.00049 0.00606 0.00631
Cl14 -0.00020 0.00102 -0.00040
Cl15 0.00037 -0.00011 0.00150
Cl16 0.00185 -0.00055 0.00367
Cl17 0.00057 0.00097 -0.00029
Cl18 -0.00001 0.00092 -0.00083
Cl19 0.00024 0.00061 0.00118
Cl20 0.00007 0.00062 -0.00097
Cl21 -0.00007 0.00044 0.00152
Cl22 0.00006 -0.00006 0.00095
Cl23 -0.00020 0.00152 -0.00120
Cl24 -0.00023 0.00033 -0.00124
Cl25 0.00321 0.00115 0.00324
Cl26 0.00016 0.00062 -0.00068
Cl27 0.00003 -0.00091 0.00120
Cl28 0.00031 0.00594 0.00482
Cl29 0.00026 0.00050 -0.00093
Cl30 0.00000 0.00039 -0.00049
Cl31 0.00017 -0.00052 0.00147
Cl32 -0.00059 0.00067 -0.00231
Cl33 -0.00016 -0.00041 0.00070
Cl34 -0.00015 -0.00085 0.00117
Cl35 -0.00007 0.00006 -0.00131
Cl36 0.00099 0.00262 -0.00276
Mn1 -0.00132 -0.00229 -0.00143
Mn2 -0.01066 0.02714 -0.00306
Mn3 0.00323 0.00678 0.00528
Mn4 0.00074 -0.00044 -0.00238
Ni1 0.00020 -0.00036 -0.00033
Ni2 0.01153 0.01658 -0.00602
Ni3 -0.00040 -0.00002 0.00063
Ni4 -0.00051 -0.00077 0.00073
Cu1 0.00005 0.00017 -0.00058
Cu2 -0.00021 -0.00032 -0.00080
Cu3 0.00055 0.00050 0.00026
Cu4 0.00033 0.00096 0.00013
Zn1 0.00020 -0.00012 0.00024
Zn2 -0.00071 -0.00163 -0.00227
Zn3 -0.00006 -0.00103 -0.00074
Zn4 -0.00008 -0.00193 0.00017
Zn5 0.00048 -0.00323 0.00005
Zn6 -0.00046 -0.00015 -0.00068

Cl9 moved by -0.00289 -0.01472 0.00000
Cl1 -0.00016 -0.00126 0.00133
Cl2 -0.00011 -0.00025 -0.00154
Cl3 0.00044 -0.00070 0.00168
Cl4 -0.00003 -0.00193 0.00094
Cl5 -0.00009 0.00028 -0.00063
Cl6 0.00033 -0.00051 -0.00175
Cl7 -0.00004 -0.00023 0.00094
Cl8 0.00146 0.00513 0.00248
Cl9 0.01133 0.07269 -0.00587
Cl10 -0.00001 -0.00014 0.00114
Cl11 -0.00733 -0.01236 0.00624
Cl12 0.00293 0.00414 -0.00239
Cl13 0.00013 -0.00780 -0.00366
Cl14 0.00017 0.00006 -0.00167
Cl15 0.00008 -0.00173 0.00093
Cl16 -0.00183 -0.00105 -0.00135
Cl17 -0.00039 0.00017 -0.00223
Cl18 0.00005 0.00006 -0.00106
Cl19 0.00010 -0.00162 0.00071
Cl20 0.00008 0.00042 -0.00093
Cl21 0.00006 -0.00126 0.00074
Cl22 0.00015 -0.00065 0.00102
Cl23 -0.00022 0.00013 -0.00131
Cl24 -0.00025 0.00029 -0.00129
Cl25 -0.00367 -0.00253 -0.00097
Cl26 0.00006 0.00079 -0.00105
Cl27 0.00001 -0.00076 0.00096
Cl28 -0.00058 -0.00728 -0.00284
Cl29 0.00023 0.00059 -0.00121
Cl30 -0.00014 0.00082 -0.00079
Cl31 0.00016 -0.00044 0.00149
Cl32 0.00047 0.00071 -0.00048
Cl33 -0.00009 -0.00058 0.00093
Cl34 -0.00017 -0.00072 0.00103
Cl35 0.00012 0.00050 -0.00122
Cl36 -0.00081 -0.00132 -0.00005
Mn1 0.00100 0.00216 0.00201
Mn2 0.01196 -0.02879 0.00427
Mn3 -0.00297 -0.00683 -0.00481
Mn4 -0.00069 0.00061 0.00190
Ni1 0.00044 0.00060 -0.00052
Ni2 -0.01219 -0.01660 0.00658
Ni3 -0.00051 -0.00011 -0.00052
Ni4 0.00027 0.00053 0.00012
Cu1 0.00002 0.00004 -0.00011
Cu2 -0.00019 -0.00045 -0.00022
Cu3 0.00040 0.00008 0.00054
Cu4 0.00011 -0.00001 -0.00011
Zn1 0.00023 0.00002 -0.00014
Zn2 0.00086 0.00188 0.00204
Zn3 0.00002 0.00125 -0.00015
Zn4 -0.00010 0.00171 0.00050
Zn5 -0.00054 0.00272 0.00086
Zn6 -0.00056 -0.00044 -0.00056

Cl9 moved by 0.00149 0.00334 0.01455
Cl1 -0.00026 -0.00086 0.00133
Cl2 0.00023 0.00150 -0.00191
Cl3 0.00042 -0.00071 0.00202
Cl4 -0.00005 -0.00024 0.00138
Cl5 -0.00017 0.00066 -0.00031
Cl6 -0.00023 0.00148 -0.00217
Cl7 0.00010 -0.00013 0.00188
Cl8 0.00556 -0.00521 0.00022
Cl9 -0.00845 -0.01088 -0.07757
Cl10 0.00006 -0.00011 0.00167
Cl11 -0.00009 -0.00258 -0.00339
Cl12 -0.00795 0.00155 0.01362
Cl13 -0.00066 0.00479 0.00348
Cl14 -0.00010 0.00120 -0.00054
Cl15 0.00027 -0.00035 0.00125
Cl16 0.00122 0.00102 -0.00017
Cl17 0.00041 0.00164 -0.00056
Cl18 0.00003 0.00081 -0.00066
Cl19 0.00015 -0.00011 0.00113
Cl20 0.00012 0.00056 -0.00059
Cl21 -0.00013 0.00006 0.00112
Cl22 0.00010 -0.00039 0.00111
Cl23 -0.00022 0.00093 -0.00154
Cl24 -0.00027 0.00043 -0.00088
Cl25 0.00219 0.00251 -0.00028
Cl26 0.00008 0.00097 -0.00050
Cl27 0.00007 -0.00060 0.00146
Cl28 0.00000 0.00531 0.00271
Cl29 0.00024 0.00069 -0.00069
Cl30 -0.00013 0.00084 -0.00038
Cl31 0.00017 -0.00047 0.00179
Cl32 0.00117 -0.00007 0.00056
Cl33 -0.00006 -0.00059 0.00107
Cl34 -0.00023 -0.00052 0.00156
Cl35 -0.00017 0.00048 0.00091
Cl36 -0.00023 -0.00014 -0.00101
Mn1 -0.00062 -0.00185 0.00203
Mn2 0.00327 -0.00490 0.00677
Mn3 0.01484 0.01171 0.03207
Mn4 0.00103 -0.00229 0.00001
Ni1 0.00024 0.00005 -0.00084
Ni2 -0.01182 -0.00051 0.01944
Ni3 -0.00040 0.00038 -0.00066
Ni4 0.00009 0.00020 0.00055
Cu1 0.00003 -0.00029 -0.00121
Cu2 -0.00030 -0.00092 -0.00143
Cu3 0.00016 -0.00028 -0.00063
Cu4 0.00036 0.00004 -0.00086
Zn1 0.00035 -0.00005 -0.00067
Zn2 -0.00028 -0.00135 -0.00115
Zn3 0.00006 -0.00056 -0.00086
Zn4 -0.00033 -0.00027 0.00064
Zn5 0.00065 -0.00216 0.00133
Zn6 -0.00052 -0.00041 -0.00167

Cl9 moved by -0.00149 -0.00334 -0.01455
Cl1 -0.00021 -0.00104 0.00099
Cl2 -0.00016 0.00057 -0.00075
Cl3 0.00036 -0.00059 0.00111
Cl4 -0.00002 -0.00127 0.00086
Cl5 -0.00013 0.00041 -0.00097
Cl6 0.00030 0.00041 -0.00072
Cl7 -0.00010 -0.00053 0.00039
Cl8 -0.00566 0.00655 -0.00257
Cl9 0.00759 0.00850 0.07728
Cl10 -0.00005 -0.00031 0.00068
Cl11 0.00034 0.00414 0.00050
Cl12 0.00809 -0.00009 -0.01556
Cl13 0.00029 -0.00659 -0.00092
Cl14 0.00008 -0.00012 -0.00154
Cl15 0.00018 -0.00150 0.00118
Cl16 -0.00124 -0.00261 0.00242
Cl17 -0.00024 -0.00050 -0.00198
Cl18 0.00001 0.00017 -0.00125
Cl19 0.00019 -0.00091 0.00077
Cl20 0.00002 0.00046 -0.00132
Cl21 0.00013 -0.00089 0.00115
Cl22 0.00011 -0.00031 0.00087
Cl23 -0.00020 0.00071 -0.00096
Cl24 -0.00021 0.00018 -0.00164
Cl25 -0.00258 -0.00390 0.00263
Cl26 0.00014 0.00043 -0.00123
Cl27 -0.00003 -0.00107 0.00071
Cl28 -0.00026 -0.00661 -0.00066
Cl29 0.00025 0.00039 -0.00145
Cl30 -0.00001 0.00036 -0.00090
Cl31 0.00015 -0.00048 0.00117
Cl32 -0.00134 0.00151 -0.00342
Cl33 -0.00020 -0.00040 0.00056
Cl34 -0.00010 -0.00105 0.00063
Cl35 0.00025 0.00008 -0.00354
Cl36 0.00038 0.00137 -0.00175
Mn1 0.00028 0.00174 -0.00149
Mn2 -0.00311 0.00514 -0.00598
Mn3 -0.01342 -0.01080 -0.02979
Mn4 -0.00098 0.00244 -0.00045
Ni1 0.00041 0.00019 0.00000
Ni2 0.01135 0.00049 -0.01914
Ni3 -0.00052 -0.00052 0.00078
Ni4 -0.00032 -0.00045 0.00029
Cu1 0.00004 0.00051 0.00053
Cu2 -0.00010 0.00014 0.00041
Cu3 0.00079 0.00086 0.00143
Cu4 0.00008 0.00091 0.00088
Zn1 0.00009 -0.00005 0.00077
Zn2 0.00044 0.00159 0.00096
Zn3 -0.00010 0.00077 -0.00002
Zn4 0.00015 0.00005 0.00002
Zn5 -0.00070 0.00166 -0.00043
Zn6 -0.00050 -0.00018 0.00043

Cl10 moved by 0.01500 -0.00001 0.00001
Cl1 -0.00095 -0.00124 0.00065
Cl2 0.00002 0.00105 -0.00128
Cl3 0.01690 -0.00078 0.00186
Cl4 -0.00007 -0.00072 0.00115
Cl5 -0.00046 0.00101 -0.00084
Cl6 0.00005 0.00094 -0.00145
Cl7 0.01734 -0.00561 -0.00113
Cl8 -0.00002 0.00067 -0.00138
Cl9 -0.00005 -0.00065 0.00110
Cl10 -0.05893 0.00753 -0.01432
Cl11 0.00007 0.00077 -0.00139
Cl12 0.00090 0.00028 -0.00010
Cl13 -0.00020 -0.00097 0.00125
Cl14 -0.00007 0.00062 -0.00110
Cl15 0.00022 -0.00086 0.00123
Cl16 0.00003 -0.00083 0.00118
Cl17 0.00019 0.00130 -0.00161
Cl18 0.00002 0.00069 -0.00076
Cl19 0.00012 -0.00050 0.00103
Cl20 -0.00015 0.00917 -0.00344
Cl21 0.00007 -0.00036 0.00102
Cl22 0.00018 -0.00041 0.00109
Cl23 -0.00021 0.00086 -0.00124
Cl24 0.00993 -0.00648 0.01223
Cl25 -0.00016 -0.00067 0.00118
Cl26 -0.00122 0.00068 -0.00158
Cl27 -0.00211 0.00277 0.00047
Cl28 -0.00016 -0.00060 0.00112
Cl29 0.00168 -0.00147 -0.00884
Cl30 -0.00028 0.00037 -0.00069
Cl31 0.00007 -0.00021 0.00157
Cl32 -0.00012 0.00066 -0.00141
Cl33 -0.00010 -0.00052 0.00076
Cl34 -0.00018 -0.00082 0.00103
Cl35 0.00008 0.00048 -0.00118
Cl36 0.00011 0.00062 -0.00134
Mn1 -0.00011 -0.00006 0.00028
Mn2 0.00010 -0.00002 0.00035
Mn3 0.00013 0.00005 0.00000
Mn4 -0.00003 0.00024 -0.00019
Ni1 -0.00002 0.00023 -0.00171
Ni2 -0.00007 -0.00010 -0.00005
Ni3 -0.00046 -0.00015 0.00006
Ni4 -0.00012 -0.00003 0.00035
Cu1 0.01310 0.00120 0.01545
Cu2 0.00010 0.00094 -0.00051
Cu3 0.00044 -0.00032 -0.00008
Cu4 0.00017 0.00054 0.00002
Zn1 0.00600 -0.00916 0.00216
Zn2 0.00009 0.00000 -0.00015
Zn3 0.00004 0.00002 -0.00051
Zn4 -0.00001 -0.00021 0.00027
Zn5 -0.00015 -0.00029 0.00039
Zn6 -0.00174 0.00039 -0.00097

Cl10 moved by -0.01500 0.00001 -0.00001
Cl1 0.00052 -0.00060 0.00172
Cl2 0.00006 0.00101 -0.00139
Cl3 -0.01612 -0.00078 0.00112
Cl4 0.00001 -0.00081 0.00110
Cl5 0.00016 0.00007 -0.00043
Cl6 0.00002 0.00093 -0.00144
Cl7 -0.01754 0.00528 0.00356
Cl8 -0.00018 0.00079 -0.00097
Cl9 -0.00001 -0.00068 0.00098
Cl10 0.05985 -0.00732 0.01515
Cl11 0.00012 0.00069 -0.00142
Cl12 -0.00056 0.00122 -0.00231
Cl13 -0.00016 -0.00091 0.00127
Cl14 0.00004 0.00047 -0.00097
Cl15 0.00022 -0.00098 0.00119
Cl16 -0.00007 -0.00071 0.00108
Cl17 -0.00002 -0.00015 -0.00090
Cl18 0.00002 0.00029 -0.00112
Cl19 0.00022 -0.00052 0.00084
Cl20 0.00039 -0.00818 0.00155
Cl21 -0.00008 -0.00047 0.00124
Cl22 0.00002 -0.00031 0.00086
Cl23 -0.00021 0.00080 -0.00127
Cl24 -0.01039 0.00705 -0.01454
Cl25 -0.00018 -0.00072 0.00111
Cl26 0.00143 0.00077 -0.00005
Cl27 0.00217 -0.00455 0.00165
Cl28 -0.00012 -0.00060 0.00093
Cl29 -0.00113 0.00257 0.00676
Cl30 0.00014 0.00085 -0.00058
Cl31 0.00026 -0.00078 0.00140
Cl32 0.00000 0.00074 -0.00136
Cl33 -0.00013 -0.00049 0.00086
Cl34 -0.00013 -0.00075 0.00117
Cl35 -0.00001 0.00008 -0.00133
Cl36 0.00003 0.00063 -0.00144
Mn1 -0.00023 -0.00004 0.00030
Mn2 0.00012 0.00007 0.00055
Mn3 -0.00005 -0.00015 0.00013
Mn4 0.00009 -0.00011 -0.00027
Ni1 0.00066 0.00004 0.00084
Ni2 -0.00006 0.00017 0.00028
Ni3 -0.00046 0.00002 0.00005
Ni4 -0.00011 -0.00021 0.00050
Cu1 -0.01289 -0.00081 -0.01558
Cu2 -0.00052 -0.00172 -0.00053
Cu3 0.00051 0.00089 0.00089
Cu4 0.00026 0.00039 0.00000
Zn1 -0.00558 0.00861 -0.00203
Zn2 0.00006 0.00025 -0.00005
Zn3 -0.00008 0.00019 -0.00038
Zn4 -0.00017 0.00001 0.00040
Zn5 0.00010 -0.00021 0.00054
Zn6 -0.00028 -0.00134 0.00031

Cl10 moved by 0.00289 0.01472 0.00000
Cl1 0.00128 0.00982 0.00798
Cl2 0.00007 0.00104 -0.00111
Cl3 0.00076 0.00104 0.00342
Cl4 0.00004 0.00008 0.00138
Cl5 0.00032 -0.00002 -0.00089
Cl6 0.00006 0.00089 -0.00109
Cl7 0.00179 0.00065 0.00316
Cl8 -0.00014 0.00052 -0.00100
Cl9 -0.00002 -0.00074 0.00117
Cl10 -0.00461 -0.07799 -0.00127
Cl11 0.00012 0.00055 -0.00107
Cl12 -0.00008 0.00060 -0.00161
Cl13 -0.00026 -0.00061 0.00126
Cl14 -0.00002 0.00121 -0.00113
Cl15 0.00031 0.00044 0.00155
Cl16 -0.00001 -0.00072 0.00112
Cl17 0.00083 0.00302 -0.00272
Cl18 0.00016 0.00176 -0.00082
Cl19 0.00019 -0.00051 0.00097
Cl20 0.00811 0.01505 -0.00883
Cl21 0.00004 -0.00053 0.00137
Cl22 0.00009 -0.00012 0.00085
Cl23 -0.00020 0.00089 -0.00118
Cl24 -0.00590 -0.00603 -0.01197
Cl25 -0.00013 -0.00077 0.00140
Cl26 0.00015 -0.00078 -0.00095
Cl27 -0.00051 0.01283 0.00867
Cl28 -0.00015 -0.00071 0.00141
Cl29 -0.00085 -0.00229 -0.00173
Cl30 -0.00027 0.00077 -0.00043
Cl31 -0.00012 0.00081 0.00169
Cl32 -0.00008 0.00099 -0.00127
Cl33 -0.00016 -0.00008 0.00077
Cl34 -0.00013 -0.00026 0.00127
Cl35 0.00021 0.00088 -0.00084
Cl36 0.00006 0.00088 -0.00131
Mn1 -0.00010 0.00002 -0.00033
Mn2 0.00020 0.00027 -0.00015
Mn3 0.00012 0.00005 0.00046
Mn4 -0.00025 -0.00069 0.00010
Ni1 -0.00152 -0.00214 -0.00163
Ni2 0.00001 0.00040 -0.00003
Ni3 -0.00049 -0.00102 -0.00006
Ni4 -0.00024 -0.00041 0.00043
Cu1 0.00403 0.01382 0.01030
Cu2 0.00025 -0.00050 -0.00216
Cu3 -0.00019 -0.00100 -0.00194
Cu4 0.00019 -0.00040 -0.00035
Zn1 -0.00717 0.02543 -0.00107
Zn2 0.00003 -0.00180 -0.00025
Zn3 0.00096 -0.00300 -0.00019
Zn4 -0.00005 -0.00010 0.00025
Zn5 -0.00004 -0.00015 0.00001
Zn6 0.00334 0.00867 -0.00163

Cl10 moved by -0.00289 -0.01472 0.00000
Cl1 -0.00177 -0.01198 -0.00585
Cl2 0.00000 0.00102 -0.00156
Cl3 -0.00007 -0.00232 -0.00032
Cl4 -0.00010 -0.00161 0.00087
Cl5 -0.00064 0.00114 -0.00037
Cl6 0.00001 0.00097 -0.00181
Cl7 -0.00173 -0.00137 -0.00088
Cl8 -0.00005 0.00095 -0.00136
Cl9 -0.00004 -0.00059 0.00091
Cl10 0.00373 0.07962 0.00235
Cl11 0.00006 0.00091 -0.00174
Cl12 0.00045 0.00087 -0.00074
Cl13 -0.00011 -0.00127 0.00126
Cl14 0.00000 -0.00012 -0.00094
Cl15 0.00014 -0.00229 0.00087
Cl16 -0.00002 -0.00081 0.00114
Cl17 -0.00061 -0.00179 0.00015
Cl18 -0.00012 -0.00078 -0.00107
Cl19 0.00014 -0.00050 0.00090
Cl20 -0.00821 -0.01441 0.00719
Cl21 -0.00004 -0.00029 0.00089
Cl22 0.00011 -0.00060 0.00110
Cl23 -0.00023 0.00077 -0.00133
Cl24 0.00540 0.00674 0.00942
Cl25 -0.00021 -0.00062 0.00089
Cl26 0.00011 0.00219 -0.00067
Cl27 0.00059 -0.01425 -0.00627
Cl28 -0.00013 -0.00050 0.00065
Cl29 0.00141 0.00337 -0.00053
Cl30 0.00012 0.00044 -0.00085
Cl31 0.00045 -0.00179 0.00128
Cl32 -0.00004 0.00041 -0.00149
Cl33 -0.00007 -0.00093 0.00086
Cl34 -0.00018 -0.00132 0.00092
Cl35 -0.00013 -0.00032 -0.00167
Cl36 0.00008 0.00038 -0.00147
Mn1 -0.00024 -0.00012 0.00092
Mn2 0.00003 -0.00022 0.00105
Mn3 -0.00004 -0.00015 -0.00033
Mn4 0.00029 0.00083 -0.00057
Ni1 0.00219 0.00238 0.00079
Ni2 -0.00014 -0.00033 0.00026
Ni3 -0.00043 0.00088 0.00015
Ni4 0.00001 0.00017 0.00041
Cu1 -0.00371 -0.01335 -0.01043
Cu2 -0.00066 -0.00025 0.00116
Cu3 0.00113 0.00157 0.00273
Cu4 0.00025 0.00135 0.00037
Zn1 0.00872 -0.02757 0.00150
Zn2 0.00015 0.00203 0.00005
Zn3 -0.00103 0.00322 -0.00072
Zn4 -0.00013 -0.00011 0.00043
Zn5 -0.00001 -0.00035 0.00092
Zn6 -0.00467 -0.00929 0.00055

Cl10 moved by 0.00149 0.00334 0.01455
Cl1 0.00064 0.00881 0.00476
Cl2 0.00008 0.00119 -0.00079
Cl3 0.00015 0.00246 0.00053
Cl4 -0.00008 -0.00011 0.00110
Cl5 -0.00027 0.00062 -0.00175
Cl6 0.00003 0.00119 -0.00078
Cl7 0.00122 0.00129 -0.00041
Cl8 -0.00047 0.00070 0.00043
Cl9 -0.00005 -0.00065 0.00156
Cl10 -0.01934 -0.01748 -0.08844
Cl11 0.00008 0.00090 -0.00084
Cl12 0.00130 -0.00022 0.00055
Cl13 -0.00016 -0.00097 0.00145
Cl14 -0.00003 0.00078 -0.00143
Cl15 0.00020 -0.00018 0.00154
Cl16 0.00008 -0.00091 0.00154
Cl17 -0.00006 -0.00027 -0.00102
Cl18 0.00025 0.00115 -0.00158
Cl19 0.00017 -0.00048 0.00134
Cl20 -0.00037 -0.00238 -0.00307
Cl21 -0.00005 -0.00038 0.00188
Cl22 0.00017 -0.00033 0.00131
Cl23 -0.00022 0.00089 -0.00082
Cl24 0.01159 -0.01141 0.00611
Cl25 -0.00020 -0.00048 0.00188
Cl26 0.00029 0.00063 -0.00319
Cl27 -0.00210 0.01279 0.00390
Cl28 -0.00015 -0.00043 0.00167
Cl29 -0.00671 0.00156 0.00996
Cl30 -0.00014 0.00102 -0.00040
Cl31 0.00006 0.00022 0.00173
Cl32 -0.00007 0.00088 -0.00110
Cl33 -0.00011 -0.00030 0.00091
Cl34 -0.00022 -0.00046 0.00114
Cl35 0.00015 0.00076 -0.00082
Cl36 0.00011 0.00074 -0.00103
Mn1 -0.00019 -0.00056 -0.00102
Mn2 -0.00002 -0.00042 -0.00105
Mn3 0.00012 0.00063 -0.00090
Mn4 0.00018 0.00042 -0.00016
Ni1 -0.00057 -0.00212 0.00145
Ni2 0.00023 -0.00006 -0.00102
Ni3 -0.00054 -0.00046 -0.00039
Ni4 -0.00007 -0.00017 -0.00013
Cu1 0.01885 0.01453 0.04952
Cu2 0.00099 -0.00174 -0.00009
Cu3 0.00006 -0.00085 -0.00097
Cu4 0.00023 -0.00018 -0.00027
Zn1 0.00333 -0.00655 0.00689
Zn2 -0.00027 -0.00030 0.00022
Zn3 0.00100 -0.00247 0.00069
Zn4 -0.00010 -0.00012 -0.00063
Zn5 0.00005 -0.00049 -0.00073
Zn6 -0.00908 -0.00020 0.01078

Cl10 moved by -0.00149 -0.00334 -0.01455
Cl1 -0.00110 -0.01087 -0.00245
Cl2 0.00000 0.00087 -0.00189
Cl3 0.00060 -0.00376 0.00266
Cl4 0.00002 -0.00141 0.00116
Cl5 -0.00003 0.00045 0.00050
Cl6 0.00004 0.00067 -0.00212
Cl7 -0.00124 -0.00199 0.00266
Cl8 0.00030 0.00076 -0.00285
Cl9 -0.00001 -0.00068 0.00052
Cl10 0.01764 0.01543 0.08700
Cl11 0.00011 0.00055 -0.00197
Cl12 -0.00098 0.00174 -0.00297
Cl13 -0.00021 -0.00091 0.00107
Cl14 0.00001 0.00032 -0.00064
Cl15 0.00025 -0.00167 0.00088
Cl16 -0.00012 -0.00062 0.00071
Cl17 0.00024 0.00144 -0.00149
Cl18 -0.00021 -0.00017 -0.00029
Cl19 0.00017 -0.00053 0.00053
Cl20 0.00055 0.00351 0.00112
Cl21 0.00004 -0.00045 0.00037
Cl22 0.00003 -0.00039 0.00064
Cl23 -0.00021 0.00077 -0.00169
Cl24 -0.01190 0.01185 -0.00854
Cl25 -0.00014 -0.00092 0.00041
Cl26 0.00000 0.00086 0.00158
Cl27 0.00212 -0.01426 -0.00173
Cl28 -0.00012 -0.00078 0.00038
Cl29 0.00707 -0.00046 -0.01185
Cl30 0.00000 0.00020 -0.00088
Cl31 0.00027 -0.00120 0.00124
Cl32 -0.00005 0.00052 -0.00166
Cl33 -0.00012 -0.00070 0.00071
Cl34 -0.00009 -0.00112 0.00104
Cl35 -0.00008 -0.00019 -0.00168
Cl36 0.00003 0.00052 -0.00175
Mn1 -0.00015 0.00047 0.00161
Mn2 0.00025 0.00048 0.00196
Mn3 -0.00003 -0.00075 0.00104
Mn4 -0.00014 -0.00029 -0.00030
Ni1 0.00121 0.00235 -0.00234
Ni2 -0.00037 0.00014 0.00127
Ni3 -0.00038 0.00033 0.00049
Ni4 -0.00017 -0.00007 0.00098
Cu1 -0.01690 -0.01284 -0.04659
Cu2 -0.00141 0.00098 -0.00090
Cu3 0.00089 0.00141 0.00178
Cu4 0.00020 0.00112 0.00030
Zn1 -0.00296 0.00664 -0.00692
Zn2 0.00044 0.00053 -0.00043
Zn3 -0.00106 0.00269 -0.00159
Zn4 -0.00008 -0.00009 0.00131
Zn5 -0.00010 -0.00001 0.00166
Zn6 0.00789 -0.00045 -0.01209

Cl11 moved by 0.01500 -0.00001 0.00001
Cl1 0.00064 -0.00161 0.00261
Cl2 -0.00041 0.00163 -0.00118
Cl3 0.00052 -0.00068 0.00116
Cl4 0.00012 0.00009 0.00063
Cl5 -0.00003 0.00046 -0.00056
Cl6 0.01244 -0.00096 -0.00209
Cl7 0.00001 -0.00033 0.00110
Cl8 0.01609 -0.00032 -0.00116
Cl9 -0.00171 0.00715 -0.00080
Cl10 -0.00002 -0.00017 0.00116
Cl11 -0.06896 0.00065 0.00011
Cl12 -0.00061 0.00060 -0.00186
Cl13 -0.00018 -0.00090 0.00140
Cl14 0.00001 0.00054 -0.00108
Cl15 0.00020 -0.00100 0.00114
Cl16 -0.00044 -0.00182 0.00090
Cl17 0.00008 0.00053 -0.00130
Cl18 -0.00004 0.00041 -0.00098
Cl19 0.00016 -0.00069 0.00093
Cl20 0.00001 0.00055 -0.00090
Cl21 0.00043 -0.00006 0.00133
Cl22 0.00011 -0.00034 0.00101
Cl23 -0.00026 0.00084 -0.00129
Cl24 -0.00022 0.00031 -0.00131
Cl25 0.00837 -0.00576 0.00911
Cl26 0.00008 0.00074 -0.00097
Cl27 0.00001 -0.00080 0.00110
Cl28 -0.00114 -0.00282 -0.00425
Cl29 0.00025 0.00056 -0.00107
Cl30 -0.00004 0.00062 -0.00059
Cl31 0.00018 -0.00050 0.00150
Cl32 -0.00009 0.00065 -0.00141
Cl33 -0.00014 -0.00052 0.00080
Cl34 -0.00016 -0.00078 0.00109
Cl35 0.00005 0.00027 -0.00117
Cl36 0.00011 0.00064 -0.00140
Mn1 0.00581 0.00271 0.00912
Mn2 0.01873 0.00592 -0.01206
Mn3 -0.00053 -0.00020 -0.00093
Mn4 0.00012 0.00036 -0.00001
Ni1 0.00049 0.00015 -0.00040
Ni2 0.01081 -0.00693 0.00325
Ni3 -0.00041 -0.00003 0.00010
Ni4 -0.00021 -0.00005 0.00041
Cu1 0.00006 0.00012 -0.00030
Cu2 -0.00025 -0.00041 -0.00051
Cu3 0.00051 0.00019 0.00037
Cu4 0.00021 0.00054 -0.00005
Zn1 0.00006 -0.00024 -0.00014
Zn2 0.00015 0.00012 -0.00013
Zn3 -0.00018 0.00041 -0.00038
Zn4 0.00002 -0.00025 0.00027
Zn5 -0.00038 0.00076 0.00023
Zn6 -0.00046 -0.00032 -0.00057

Cl11 moved by -0.01500 0.00001 -0.00001
Cl1 -0.00109 -0.00030 -0.00024
Cl2 0.00047 0.00046 -0.00147
Cl3 0.00026 -0.00062 0.00197
Cl4 -0.00018 -0.00161 0.00162
Cl5 -0.00027 0.00061 -0.00071
Cl6 -0.01235 0.00264 -0.00094
Cl7 -0.00001 -0.00033 0.00117
Cl8 -0.01634 0.00202 -0.00107
Cl9 0.00156 -0.00845 0.00288
Cl10 0.00003 -0.00024 0.00119
Cl11 0.06787 -0.00024 -0.00126
Cl12 0.00096 0.00082 -0.00054
Cl13 -0.00019 -0.00099 0.00112
Cl14 -0.00004 0.00055 -0.00100
Cl15 0.00025 -0.00084 0.00129
Cl16 0.00039 0.00028 0.00138
Cl17 0.00010 0.00063 -0.00121
Cl18 0.00009 0.00057 -0.00092
Cl19 0.00017 -0.00033 0.00097
Cl20 0.00013 0.00048 -0.00100
Cl21 -0.00043 -0.00076 0.00094
Cl22 0.00010 -0.00037 0.00097
Cl23 -0.00017 0.00080 -0.00123
Cl24 -0.00027 0.00031 -0.00121
Cl25 -0.00874 0.00444 -0.00695
Cl26 0.00014 0.00066 -0.00075
Cl27 0.00003 -0.00086 0.00107
Cl28 0.00080 0.00162 0.00631
Cl29 0.00025 0.00053 -0.00107
Cl30 -0.00010 0.00060 -0.00069
Cl31 0.00015 -0.00046 0.00146
Cl32 -0.00003 0.00075 -0.00139
Cl33 -0.00011 -0.00048 0.00083
Cl34 -0.00016 -0.00079 0.00111
Cl35 0.00000 0.00029 -0.00136
Cl36 0.00004 0.00059 -0.00136
Mn1 -0.00617 -0.00298 -0.00889
Mn2 -0.01682 -0.00529 0.01178
Mn3 0.00063 0.00007 0.00106
Mn4 -0.00008 -0.00021 -0.00045
Ni1 0.00016 0.00010 -0.00045
Ni2 -0.01112 0.00756 -0.00311
Ni3 -0.00051 -0.00011 0.00001
Ni4 -0.00002 -0.00019 0.00044
Cu1 0.00002 0.00009 -0.00039
Cu2 -0.00015 -0.00036 -0.00051
Cu3 0.00044 0.00039 0.00042
Cu4 0.00022 0.00040 0.00007
Zn1 0.00037 0.00014 0.00023
Zn2 0.00002 0.00012 -0.00007
Zn3 0.00012 -0.00019 -0.00051
Zn4 -0.00021 0.00004 0.00040
Zn5 0.00035 -0.00126 0.00073
Zn6 -0.00057 -0.00027 -0.00068

Cl11 moved by 0.00289 0.01472 0.00000
Cl1 -0.00075 -0.00090 0.00021
Cl2 -0.00052 0.00724 0.00317
Cl3 0.00036 -0.00090 0.00160
Cl4 0.00090 0.00169 -0.00057
Cl5 -0.00023 0.00062 -0.00083
Cl6 0.00336 0.00189 0.00086
Cl7 0.00004 -0.00040 0.00142
Cl8 -0.00034 0.00142 0.00077
Cl9 0.00583 0.01275 -0.00615
Cl10 0.00004 -0.00039 0.00139
Cl11 -0.01223 -0.07230 0.00538
Cl12 0.00078 0.01057 0.00454
Cl13 -0.00010 0.00045 0.00153
Cl14 0.00005 0.00176 -0.00081
Cl15 0.00024 -0.00009 0.00121
Cl16 -0.00115 0.00063 0.00144
Cl17 0.00006 0.00149 -0.00081
Cl18 -0.00008 0.00082 -0.00099
Cl19 -0.00001 -0.00004 0.00156
Cl20 0.00013 0.00041 -0.00098
Cl21 0.00055 0.00006 0.00210
Cl22 0.00008 0.00006 0.00112
Cl23 -0.00023 0.00174 -0.00092
Cl24 -0.00021 0.00022 -0.00113
Cl25 -0.00262 -0.00473 -0.00338
Cl26 0.00015 0.00063 -0.00069
Cl27 0.00003 -0.00084 0.00119
Cl28 -0.00238 -0.00340 0.00246
Cl29 0.00027 0.00043 -0.00085
Cl30 -0.00005 0.00052 -0.00063
Cl31 0.00016 -0.00037 0.00147
Cl32 -0.00013 0.00091 -0.00151
Cl33 -0.00015 -0.00025 0.00085
Cl34 -0.00016 -0.00074 0.00114
Cl35 -0.00005 0.00032 -0.00144
Cl36 0.00007 0.00174 -0.00121
Mn1 0.00264 0.00706 0.00577
Mn2 0.01345 0.01148 -0.00627
Mn3 -0.00107 -0.00239 -0.00165
Mn4 0.00051 -0.00315 -0.00085
Ni1 0.00036 0.00023 0.00016
Ni2 -0.00691 0.02992 -0.00411
Ni3 -0.00057 -0.00056 0.00015
Ni4 -0.00020 -0.00112 0.00011
Cu1 0.00003 0.00012 -0.00072
Cu2 -0.00021 -0.00034 -0.00076
Cu3 0.00051 0.00040 0.00039
Cu4 0.00024 0.00045 0.00014
Zn1 0.00035 0.00048 0.00019
Zn2 0.00010 -0.00184 -0.00030
Zn3 -0.00041 -0.00081 -0.00002
Zn4 -0.00080 -0.00192 -0.00174
Zn5 0.00068 -0.00104 -0.00206
Zn6 -0.00042 0.00003 -0.00096

Cl11 moved by -0.00289 -0.01472 0.00000
Cl1 0.00028 -0.00098 0.00212
Cl2 0.00060 -0.00531 -0.00595
Cl3 0.00042 -0.00040 0.00153
Cl4 -0.00101 -0.00330 0.00289
Cl5 -0.00007 0.00045 -0.00044
Cl6 -0.00339 0.00000 -0.00379
Cl7 -0.00004 -0.00025 0.00085
Cl8 0.00024 -0.00003 -0.00312
Cl9 -0.00577 -0.01372 0.00800
Cl10 -0.00003 -0.00003 0.00096
Cl11 0.01327 0.07147 -0.00720
Cl12 -0.00043 -0.00886 -0.00676
Cl13 -0.00027 -0.00234 0.00099
Cl14 -0.00007 -0.00068 -0.00127
Cl15 0.00020 -0.00176 0.00121
Cl16 0.00107 -0.00220 0.00083
Cl17 0.00012 -0.00035 -0.00171
Cl18 0.00013 0.00016 -0.00090
Cl19 0.00035 -0.00097 0.00032
Cl20 0.00001 0.00062 -0.00092
Cl21 -0.00056 -0.00088 0.00016
Cl22 0.00013 -0.00078 0.00085
Cl23 -0.00020 -0.00009 -0.00160
Cl24 -0.00027 0.00041 -0.00139
Cl25 0.00232 0.00327 0.00572
Cl26 0.00007 0.00077 -0.00103
Cl27 0.00002 -0.00083 0.00098
Cl28 0.00208 0.00224 -0.00033
Cl29 0.00022 0.00066 -0.00129
Cl30 -0.00010 0.00069 -0.00065
Cl31 0.00018 -0.00060 0.00149
Cl32 0.00001 0.00048 -0.00127
Cl33 -0.00009 -0.00075 0.00078
Cl34 -0.00016 -0.00083 0.00105
Cl35 0.00011 0.00024 -0.00109
Cl36 0.00007 -0.00052 -0.00157
Mn1 -0.00314 -0.00723 -0.00557
Mn2 -0.01289 -0.01153 0.00696
Mn3 0.00115 0.00232 0.00178
Mn4 -0.00045 0.00330 0.00040
Ni1 0.00029 0.00001 -0.00102
Ni2 0.00569 -0.02766 0.00394
Ni3 -0.00035 0.00043 -0.00004
Ni4 -0.00003 0.00088 0.00074
Cu1 0.00004 0.00009 0.00003
Cu2 -0.00019 -0.00044 -0.00026
Cu3 0.00043 0.00017 0.00040
Cu4 0.00019 0.00049 -0.00012
Zn1 0.00008 -0.00059 -0.00010
Zn2 0.00005 0.00210 0.00011
Zn3 0.00038 0.00103 -0.00087
Zn4 0.00063 0.00172 0.00244
Zn5 -0.00074 0.00052 0.00301
Zn6 -0.00060 -0.00063 -0.00029

Cl11 moved by 0.00149 0.00334 0.01455
Cl1 0.00108 -0.00214 0.00323
Cl2 -0.00065 0.00604 0.00042
Cl3 0.00000 -0.00051 0.00343
Cl4 -0.00029 -0.00176 0.00156
Cl5 0.00006 0.00041 -0.00012
Cl6 0.00253 0.00276 -0.00254
Cl7 0.00004 -0.00006 0.00171
Cl8 -0.00121 0.00366 -0.00253
Cl9 -0.00013 -0.00445 -0.00081
Cl10 0.00003 0.00008 0.00171
Cl11 -0.00541 -0.00894 -0.07861
Cl12 0.00010 0.01005 0.00161
Cl13 -0.00003 -0.00044 0.00071
Cl14 -0.00008 0.00088 -0.00081
Cl15 0.00017 -0.00075 0.00087
Cl16 -0.00053 -0.00016 -0.00054
Cl17 0.00001 0.00112 -0.00118
Cl18 0.00000 0.00039 -0.00079
Cl19 0.00015 0.00025 0.00141
Cl20 0.00011 0.00060 -0.00045
Cl21 0.00036 0.00067 0.00174
Cl22 0.00011 -0.00002 0.00125
Cl23 -0.00020 0.00137 -0.00123
Cl24 -0.00040 0.00060 -0.00065
Cl25 0.00792 -0.00913 0.00559
Cl26 0.00018 0.00084 -0.00032
Cl27 0.00002 -0.00069 0.00138
Cl28 -0.00596 0.00111 0.01127
Cl29 0.00023 0.00071 -0.00063
Cl30 -0.00002 0.00059 -0.00032
Cl31 0.00019 -0.00046 0.00175
Cl32 -0.00011 0.00082 -0.00129
Cl33 -0.00017 -0.00036 0.00103
Cl34 -0.00016 -0.00070 0.00138
Cl35 0.00009 0.00024 -0.00091
Cl36 0.00006 0.00113 -0.00119
Mn1 0.01136 0.01203 0.03102
Mn2 -0.01436 -0.00120 0.01605
Mn3 -0.00046 -0.00209 0.00184
Mn4 0.00072 -0.00202 0.00046
Ni1 0.00040 0.00063 -0.00125
Ni2 0.00403 -0.00471 0.01188
Ni3 -0.00050 -0.00018 -0.00031
Ni4 -0.00004 -0.00077 0.00014
Cu1 -0.00003 -0.00042 -0.00129
Cu2 -0.00024 -0.00064 -0.00129
Cu3 0.00044 0.00021 -0.00028
Cu4 0.00030 0.00051 -0.00047
Zn1 0.00046 -0.00038 -0.00131
Zn2 -0.00017 -0.00001 0.00015
Zn3 0.00010 0.00067 -0.00045
Zn4 -0.00043 -0.00165 -0.00055
Zn5 0.00105 -0.00279 0.00058
Zn6 -0.00071 -0.00092 -0.00206

Cl11 moved by -0.00149 -0.00334 -0.01455
Cl1 -0.00151 0.00020 -0.00085
Cl2 0.00073 -0.00405 -0.00312
Cl3 0.00076 -0.00079 -0.00022
Cl4 0.00022 0.00022 0.00069
Cl5 -0.00036 0.00065 -0.00114
Cl6 -0.00249 -0.00087 -0.00033
Cl7 -0.00004 -0.00059 0.00057
Cl8 0.00106 -0.00224 0.00010
Cl9 0.00002 0.00308 0.00293
Cl10 -0.00002 -0.00050 0.00064
Cl11 0.00655 0.01143 0.07800
Cl12 0.00026 -0.00842 -0.00394
Cl13 -0.00034 -0.00145 0.00180
Cl14 0.00006 0.00020 -0.00127
Cl15 0.00028 -0.00109 0.00155
Cl16 0.00048 -0.00140 0.00283
Cl17 0.00017 0.00003 -0.00134
Cl18 0.00004 0.00059 -0.00111
Cl19 0.00019 -0.00127 0.00049
Cl20 0.00003 0.00043 -0.00145
Cl21 -0.00035 -0.00148 0.00054
Cl22 0.00010 -0.00069 0.00073
Cl23 -0.00022 0.00027 -0.00128
Cl24 -0.00008 0.00002 -0.00187
Cl25 -0.00842 0.00790 -0.00338
Cl26 0.00004 0.00057 -0.00140
Cl27 0.00002 -0.00097 0.00079
Cl28 0.00584 -0.00233 -0.00949
Cl29 0.00026 0.00038 -0.00151
Cl30 -0.00013 0.00062 -0.00096
Cl31 0.00014 -0.00049 0.00121
Cl32 -0.00001 0.00059 -0.00151
Cl33 -0.00008 -0.00063 0.00061
Cl34 -0.00016 -0.00087 0.00082
Cl35 -0.00003 0.00032 -0.00162
Cl36 0.00009 0.00008 -0.00156
Mn1 -0.01291 -0.01327 -0.03269
Mn2 0.01487 0.00133 -0.01509
Mn3 0.00054 0.00200 -0.00168
Mn4 -0.00066 0.00216 -0.00090
Ni1 0.00025 -0.00038 0.00039
Ni2 -0.00414 0.00469 -0.01152
Ni3 -0.00042 0.00004 0.00041
Ni4 -0.00019 0.00053 0.00070
Cu1 0.00011 0.00063 0.00060
Cu2 -0.00016 -0.00014 0.00027
Cu3 0.00051 0.00036 0.00107
Cu4 0.00014 0.00043 0.00049
Zn1 -0.00002 0.00028 0.00140
Zn2 0.00033 0.00027 -0.00034
Zn3 -0.00015 -0.00044 -0.00043
Zn4 0.00025 0.00145 0.00122
Zn5 -0.00111 0.00229 0.00034
Zn6 -0.00032 0.00031 0.00080

Cl12 moved by 0.01500 -0.00001 0.00001
Cl1 -0.00025 -0.00097 0.00109
Cl2 0.00006 0.00111 -0.00138
Cl3 0.00058 0.00022 0.00106
Cl4 -0.00004 -0.00062 0.00128
Cl5 -0.00014 0.00056 -0.00066
Cl6 0.00003 0.00099 -0.00145
Cl7 0.00001 -0.00045 0.00067
Cl8 0.01602 0.00083 -0.00064
Cl9 -0.00175 -0.00309 -0.00647
Cl10 0.00074 -0.00063 0.00239
Cl11 -0.00069 0.00153 -0.00158
Cl12 -0.06818 0.00008 0.00057
Cl13 -0.00115 0.00474 0.00038
Cl14 -0.00044 0.00015 -0.00145
Cl15 0.00063 -0.00128 0.00100
Cl16 0.00849 -0.00493 0.00960
Cl17 0.01242 0.00174 -0.00014
Cl18 -0.00002 0.00052 -0.00101
Cl19 0.00016 -0.00053 0.00094
Cl20 0.00003 0.00046 -0.00097
Cl21 0.00000 -0.00035 0.00117
Cl22 0.00014 -0.00035 0.00104
Cl23 -0.00024 0.00078 -0.00125
Cl24 -0.00015 0.00023 -0.00121
Cl25 -0.00050 0.00008 0.00190
Cl26 0.00014 0.00074 -0.00085
Cl27 -0.00003 -0.00078 0.00108
Cl28 -0.00015 -0.00070 0.00106
Cl29 0.00021 0.00057 -0.00103
Cl30 -0.00007 0.00060 -0.00061
Cl31 0.00015 -0.00044 0.00150
Cl32 -0.00009 0.00072 -0.00139
Cl33 -0.00014 -0.00047 0.00083
Cl34 -0.00015 -0.00079 0.00109
Cl35 0.00002 0.00031 -0.00133
Cl36 0.00017 0.00057 -0.00124
Mn1 -0.00004 -0.00043 0.00019
Mn2 -0.00041 0.00095 0.00012
Mn3 0.01851 0.00747 -0.01138
Mn4 0.00609 -0.00943 0.00208
Ni1 0.00039 0.00005 -0.00047
Ni2 0.01041 0.00055 0.00685
Ni3 -0.00045 -0.00019 0.00001
Ni4 -0.00010 -0.00010 0.00032
Cu1 -0.00004 -0.00013 -0.00051
Cu2 -0.00013 -0.00037 -0.00050
Cu3 0.00050 0.00026 0.00038
Cu4 0.00019 0.00047 -0.00001
Zn1 0.00008 0.00020 0.00013
Zn2 -0.00030 -0.00019 -0.00108
Zn3 0.00006 0.00023 -0.00035
Zn4 -0.00005 -0.00006 0.00035
Zn5 -0.00013 -0.00022 0.00044
Zn6 -0.00038 -0.00023 -0.00060

Cl12 moved by -0.01500 0.00001 -0.00001
Cl1 -0.00021 -0.00093 0.00124
Cl2 0.00001 0.00095 -0.00129
Cl3 0.00020 -0.00152 0.00208
Cl4 -0.00003 -0.00090 0.00097
Cl5 -0.00016 0.00050 -0.00061
Cl6 0.00004 0.00087 -0.00145
Cl7 0.00000 -0.00020 0.00159
Cl8 -0.01626 0.00035 -0.00189
Cl9 0.00161 0.00181 0.00857
Cl10 -0.00071 0.00020 0.00000
Cl11 0.00089 0.00000 -0.00122
Cl12 0.06723 0.00051 -0.00114
Cl13 0.00072 -0.00662 0.00215
Cl14 0.00040 0.00090 -0.00065
Cl15 -0.00018 -0.00057 0.00142
Cl16 -0.00858 0.00344 -0.00745
Cl17 -0.01223 -0.00038 -0.00229
Cl18 0.00007 0.00047 -0.00089
Cl19 0.00018 -0.00049 0.00096
Cl20 0.00011 0.00057 -0.00093
Cl21 0.00000 -0.00047 0.00109
Cl22 0.00008 -0.00036 0.00093
Cl23 -0.00018 0.00086 -0.00126
Cl24 -0.00033 0.00038 -0.00131
Cl25 0.00018 -0.00146 0.00038
Cl26 0.00008 0.00067 -0.00088
Cl27 0.00008 -0.00089 0.00109
Cl28 -0.00013 -0.00050 0.00100
Cl29 0.00028 0.00052 -0.00111
Cl30 -0.00007 0.00061 -0.00067
Cl31 0.00017 -0.00051 0.00146
Cl32 -0.00004 0.00068 -0.00141
Cl33 -0.00011 -0.00052 0.00081
Cl34 -0.00018 -0.00078 0.00110
Cl35 0.00003 0.00025 -0.00121
Cl36 -0.00002 0.00065 -0.00152
Mn1 -0.00030 0.00032 0.00039
Mn2 0.00065 -0.00090 0.00081
Mn3 -0.01675 -0.00688 0.01040
Mn4 -0.00605 0.00996 -0.00258
Ni1 0.00026 0.00019 -0.00038
Ni2 -0.01074 -0.00069 -0.00714
Ni3 -0.00047 0.00005 0.00009
Ni4 -0.00013 -0.00014 0.00053
Cu1 0.00011 0.00034 -0.00018
Cu2 -0.00026 -0.00041 -0.00052
Cu3 0.00045 0.00032 0.00041
Cu4 0.00025 0.00048 0.00002
Zn1 0.00035 -0.00030 -0.00004
Zn2 0.00048 0.00039 0.00090
Zn3 -0.00011 -0.00001 -0.00053
Zn4 -0.00014 -0.00015 0.00031
Zn5 0.00009 -0.00028 0.00049
Zn6 -0.00065 -0.00037 -0.00065

Cl12 moved by 0.00289 0.01472 0.00000
Cl1 -0.00024 -0.00023 0.00117
Cl2 0.00009 0.00215 -0.00128
Cl3 0.00132 0.00180 -0.00011
Cl4 0.00006 0.00058 0.00140
Cl5 -0.00011 0.00173 -0.00041
Cl6 0.00011 0.00187 -0.00114
Cl7 -0.00009 -0.00060 0.00123
Cl8 0.00595 0.00195 0.00158
Cl9 -0.00240 -0.00413 0.00139
Cl10 -0.00032 -0.00033 0.00047
Cl11 -0.00016 0.01050 0.00556
Cl12 -0.01268 -0.07436 0.00714
Cl13 0.00537 0.00933 -0.00358
Cl14 0.00071 0.00662 0.00258
Cl15 -0.00009 0.00050 0.00154
Cl16 -0.00335 -0.00462 -0.00460
Cl17 0.00078 0.00199 0.00074
Cl18 -0.00001 0.00135 -0.00060
Cl19 0.00013 -0.00027 0.00094
Cl20 -0.00003 0.00086 -0.00096
Cl21 0.00000 0.00012 0.00136
Cl22 0.00010 -0.00027 0.00097
Cl23 -0.00026 0.00115 -0.00140
Cl24 -0.00026 0.00039 -0.00140
Cl25 0.00051 -0.00082 0.00273
Cl26 0.00012 0.00066 -0.00076
Cl27 0.00009 -0.00101 0.00126
Cl28 -0.00028 -0.00006 0.00166
Cl29 0.00028 0.00052 -0.00101
Cl30 -0.00006 0.00054 -0.00047
Cl31 0.00016 -0.00052 0.00161
Cl32 -0.00006 0.00066 -0.00134
Cl33 -0.00013 -0.00049 0.00084
Cl34 -0.00012 -0.00085 0.00131
Cl35 0.00007 0.00022 -0.00103
Cl36 0.00003 0.00069 -0.00146
Mn1 -0.00089 -0.00207 -0.00186
Mn2 0.00074 -0.00063 -0.00193
Mn3 0.01461 0.01310 -0.00719
Mn4 -0.01029 0.03098 -0.00366
Ni1 0.00037 -0.00148 -0.00068
Ni2 0.00165 0.00999 0.00175
Ni3 -0.00040 0.00006 -0.00004
Ni4 -0.00013 -0.00015 0.00057
Cu1 0.00014 0.00056 -0.00024
Cu2 -0.00014 -0.00024 -0.00072
Cu3 0.00045 0.00030 0.00004
Cu4 0.00024 0.00052 -0.00029
Zn1 -0.00017 -0.00087 0.00047
Zn2 -0.00118 -0.00247 -0.00186
Zn3 0.00051 -0.00286 -0.00094
Zn4 -0.00017 -0.00070 0.00048
Zn5 -0.00014 -0.00145 0.00018
Zn6 -0.00044 -0.00022 0.00000

Cl12 moved by -0.00289 -0.01472 0.00000
Cl1 -0.00022 -0.00166 0.00115
Cl2 -0.00002 -0.00009 -0.00140
Cl3 -0.00058 -0.00319 0.00331
Cl4 -0.00013 -0.00210 0.00085
Cl5 -0.00019 -0.00066 -0.00086
Cl6 -0.00004 -0.00001 -0.00175
Cl7 0.00010 -0.00005 0.00104
Cl8 -0.00627 -0.00050 -0.00399
Cl9 0.00229 0.00287 0.00082
Cl10 0.00033 -0.00008 0.00188
Cl11 0.00036 -0.00928 -0.00861
Cl12 0.01385 0.07414 -0.00841
Cl13 -0.00560 -0.01098 0.00595
Cl14 -0.00072 -0.00541 -0.00458
Cl15 0.00054 -0.00236 0.00088
Cl16 0.00333 0.00301 0.00693
Cl17 -0.00054 -0.00085 -0.00324
Cl18 0.00005 -0.00037 -0.00130
Cl19 0.00021 -0.00074 0.00095
Cl20 0.00018 0.00017 -0.00094
Cl21 0.00000 -0.00095 0.00091
Cl22 0.00011 -0.00044 0.00100
Cl23 -0.00017 0.00049 -0.00111
Cl24 -0.00022 0.00023 -0.00112
Cl25 -0.00086 -0.00052 -0.00046
Cl26 0.00010 0.00075 -0.00096
Cl27 -0.00005 -0.00065 0.00091
Cl28 0.00001 -0.00113 0.00039
Cl29 0.00022 0.00057 -0.00113
Cl30 -0.00009 0.00067 -0.00081
Cl31 0.00017 -0.00044 0.00135
Cl32 -0.00007 0.00074 -0.00145
Cl33 -0.00012 -0.00050 0.00079
Cl34 -0.00021 -0.00072 0.00089
Cl35 -0.00001 0.00034 -0.00150
Cl36 0.00012 0.00053 -0.00129
Mn1 0.00057 0.00195 0.00247
Mn2 -0.00052 0.00064 0.00285
Mn3 -0.01407 -0.01323 0.00705
Mn4 0.00930 -0.02892 0.00292
Ni1 0.00028 0.00173 -0.00017
Ni2 -0.00204 -0.01013 -0.00198
Ni3 -0.00051 -0.00020 0.00014
Ni4 -0.00010 -0.00009 0.00028
Cu1 -0.00006 -0.00036 -0.00045
Cu2 -0.00026 -0.00054 -0.00030
Cu3 0.00049 0.00027 0.00075
Cu4 0.00019 0.00042 0.00031
Zn1 0.00061 0.00077 -0.00038
Zn2 0.00133 0.00272 0.00166
Zn3 -0.00055 0.00307 0.00007
Zn4 -0.00001 0.00050 0.00019
Zn5 0.00009 0.00095 0.00075
Zn6 -0.00059 -0.00038 -0.00125

Cl12 moved by 0.00149 0.00334 0.01455
Cl1 -0.00027 -0.00082 0.00083
Cl2 0.00002 0.00157 -0.00114
Cl3 0.00006 -0.00161 0.00194
Cl4 0.00017 -0.00028 0.00056
Cl5 -0.00018 0.00101 -0.00043
Cl6 0.00004 0.00160 -0.00141
Cl7 -0.00016 -0.00010 0.00380
Cl8 0.00386 0.00278 -0.00251
Cl9 -0.00634 0.00068 0.01513
Cl10 0.00106 -0.00092 0.00290
Cl11 -0.00064 0.00866 0.00170
Cl12 -0.00517 -0.00796 -0.07511
Cl13 -0.00007 -0.00303 -0.00114
Cl14 0.00027 0.00621 0.00049
Cl15 -0.00007 -0.00035 0.00050
Cl16 0.00740 -0.00783 0.00537
Cl17 0.00043 0.00337 -0.00227
Cl18 0.00003 0.00104 -0.00092
Cl19 0.00014 -0.00038 0.00127
Cl20 0.00004 0.00047 -0.00082
Cl21 -0.00002 -0.00003 0.00151
Cl22 0.00015 -0.00029 0.00134
Cl23 -0.00024 0.00090 -0.00107
Cl24 -0.00012 0.00022 -0.00088
Cl25 0.00070 0.00074 0.00180
Cl26 0.00003 0.00098 -0.00038
Cl27 -0.00002 -0.00059 0.00139
Cl28 -0.00018 0.00016 0.00157
Cl29 0.00029 0.00052 -0.00069
Cl30 -0.00002 0.00086 -0.00021
Cl31 0.00016 -0.00032 0.00186
Cl32 0.00000 0.00084 -0.00096
Cl33 -0.00017 -0.00038 0.00114
Cl34 -0.00020 -0.00048 0.00149
Cl35 0.00012 0.00048 -0.00053
Cl36 0.00013 0.00054 -0.00092
Mn1 -0.00047 -0.00183 -0.00083
Mn2 0.00099 -0.00245 0.00055
Mn3 -0.01345 -0.00173 0.01421
Mn4 0.00254 -0.00434 0.00584
Ni1 0.00007 -0.00008 -0.00015
Ni2 0.00919 0.00849 0.02995
Ni3 -0.00044 -0.00019 -0.00085
Ni4 0.00001 -0.00011 -0.00018
Cu1 0.00022 -0.00031 -0.00127
Cu2 -0.00056 -0.00104 -0.00164
Cu3 0.00037 -0.00028 -0.00058
Cu4 0.00021 0.00003 -0.00092
Zn1 0.00040 0.00036 0.00011
Zn2 -0.00037 -0.00203 0.00176
Zn3 0.00064 -0.00188 0.00040
Zn4 -0.00016 -0.00021 -0.00018
Zn5 0.00003 -0.00098 0.00003
Zn6 -0.00046 0.00031 -0.00144

Cl12 moved by -0.00149 -0.00334 -0.01455
Cl1 -0.00019 -0.00108 0.00149
Cl2 0.00005 0.00049 -0.00152
Cl3 0.00072 0.00030 0.00119
Cl4 -0.00024 -0.00125 0.00168
Cl5 -0.00012 0.00006 -0.00084
Cl6 0.00003 0.00027 -0.00148
Cl7 0.00014 -0.00055 -0.00142
Cl8 -0.00408 -0.00130 0.00019
Cl9 0.00645 -0.00200 -0.01346
Cl10 -0.00101 0.00047 -0.00050
Cl11 0.00084 -0.00732 -0.00456
Cl12 0.00661 0.01070 0.07550
Cl13 -0.00032 0.00107 0.00368
Cl14 -0.00030 -0.00503 -0.00257
Cl15 0.00051 -0.00151 0.00191
Cl16 -0.00756 0.00640 -0.00315
Cl17 -0.00022 -0.00221 -0.00030
Cl18 0.00002 -0.00007 -0.00097
Cl19 0.00020 -0.00063 0.00062
Cl20 0.00010 0.00056 -0.00108
Cl21 0.00001 -0.00080 0.00076
Cl22 0.00006 -0.00043 0.00063
Cl23 -0.00019 0.00074 -0.00143
Cl24 -0.00036 0.00040 -0.00163
Cl25 -0.00105 -0.00213 0.00051
Cl26 0.00019 0.00043 -0.00134
Cl27 0.00006 -0.00108 0.00078
Cl28 -0.00010 -0.00136 0.00049
Cl29 0.00020 0.00057 -0.00145
Cl30 -0.00012 0.00036 -0.00106
Cl31 0.00017 -0.00065 0.00111
Cl32 -0.00012 0.00057 -0.00182
Cl33 -0.00007 -0.00062 0.00049
Cl34 -0.00012 -0.00109 0.00070
Cl35 -0.00006 0.00009 -0.00199
Cl36 0.00002 0.00070 -0.00184
Mn1 0.00014 0.00173 0.00141
Mn2 -0.00076 0.00249 0.00032
Mn3 0.01370 0.00170 -0.01397
Mn4 -0.00242 0.00427 -0.00619
Ni1 0.00058 0.00034 -0.00069
Ni2 -0.01069 -0.00952 -0.03238
Ni3 -0.00048 0.00005 0.00095
Ni4 -0.00024 -0.00013 0.00102
Cu1 -0.00013 0.00051 0.00057
Cu2 0.00015 0.00025 0.00061
Cu3 0.00058 0.00085 0.00136
Cu4 0.00023 0.00091 0.00094
Zn1 0.00003 -0.00045 -0.00001
Zn2 0.00053 0.00229 -0.00191
Zn3 -0.00067 0.00209 -0.00127
Zn4 -0.00003 0.00000 0.00084
Zn5 -0.00008 0.00048 0.00089
Zn6 -0.00056 -0.00090 0.00019

Cl13 moved by 0.01500 -0.00001 0.00001
Cl1 -0.00032 -0.00088 0.00122
Cl2 0.00041 0.00234 -0.00230
Cl3 0.00040 -0.00058 0.00157
Cl4 -0.00068 0.00048 0.00165
Cl5 -0.00018 0.00031 -0.00063
Cl6 0.00002 0.00094 -0.00154
Cl7 0.00005 -0.00035 0.00130
Cl8 0.00024 0.00035 -0.00142
Cl9 -0.00048 -0.00087 0.00066
Cl10 -0.00002 -0.00028 0.00122
Cl11 0.00010 0.00082 -0.00127
Cl12 -0.00072 0.00651 -0.00228
Cl13 -0.06320 0.00093 0.00198
Cl14 -0.00125 -0.00182 -0.00754
Cl15 0.01731 -0.00110 0.00124
Cl16 0.01230 0.00012 0.00217
Cl17 0.00972 -0.00542 0.00788
Cl18 -0.00020 0.00041 -0.00136
Cl19 0.00028 -0.00059 0.00099
Cl20 0.00007 0.00049 -0.00091
Cl21 -0.00007 -0.00049 0.00111
Cl22 0.00006 -0.00034 0.00104
Cl23 0.00060 0.00031 0.00013
Cl24 -0.00025 0.00027 -0.00126
Cl25 -0.00018 -0.00063 0.00113
Cl26 0.00011 0.00072 -0.00086
Cl27 0.00006 -0.00081 0.00117
Cl28 -0.00012 -0.00053 0.00099
Cl29 0.00027 0.00053 -0.00101
Cl30 -0.00009 0.00065 -0.00060
Cl31 0.00016 -0.00047 0.00149
Cl32 -0.00008 0.00073 -0.00137
Cl33 -0.00009 -0.00049 0.00081
Cl34 -0.00019 -0.00073 0.00101
Cl35 0.00005 0.00030 -0.00126
Cl36 0.00014 0.00059 -0.00157
Mn1 -0.00009 -0.00015 0.00028
Mn2 0.00020 0.00010 0.00058
Mn3 0.00646 -0.01001 0.00280
Mn4 0.01511 0.00664 -0.00978
Ni1 0.00036 0.00012 -0.00062
Ni2 -0.00039 -0.00014 -0.00078
Ni3 -0.00042 -0.00009 0.00005
Ni4 -0.00023 -0.00030 0.00024
Cu1 0.00003 0.00017 -0.00047
Cu2 -0.00016 -0.00054 -0.00059
Cu3 0.00041 0.00021 0.00035
Cu4 0.00023 0.00045 0.00002
Zn1 0.00011 0.00009 -0.00002
Zn2 0.00511 0.00103 0.00538
Zn3 -0.00037 0.00114 -0.00134
Zn4 0.00011 0.00001 0.00037
Zn5 -0.00024 0.00005 0.00058
Zn6 -0.00046 -0.00020 -0.00063

Cl13 moved by -0.01500 0.00001 -0.00001
Cl1 -0.00014 -0.00101 0.00111
Cl2 -0.00035 -0.00027 -0.00038
Cl3 0.00038 -0.00072 0.00155
Cl4 0.00063 -0.00207 0.00056
Cl5 -0.00012 0.00076 -0.00065
Cl6 0.00005 0.00092 -0.00136
Cl7 -0.00005 -0.00030 0.00097
Cl8 -0.00043 0.00111 -0.00094
Cl9 0.00043 -0.00042 0.00144
Cl10 0.00003 -0.00014 0.00113
Cl11 0.00009 0.00064 -0.00154
Cl12 0.00115 -0.00503 -0.00008
Cl13 0.06422 -0.00192 -0.00111
Cl14 0.00132 0.00291 0.00544
Cl15 -0.01682 -0.00050 0.00134
Cl16 -0.01236 -0.00187 0.00000
Cl17 -0.00951 0.00648 -0.01026
Cl18 0.00024 0.00057 -0.00053
Cl19 0.00005 -0.00042 0.00089
Cl20 0.00007 0.00054 -0.00099
Cl21 0.00006 -0.00033 0.00115
Cl22 0.00014 -0.00038 0.00092
Cl23 -0.00105 0.00136 -0.00268
Cl24 -0.00024 0.00035 -0.00125
Cl25 -0.00016 -0.00077 0.00116
Cl26 0.00011 0.00069 -0.00086
Cl27 -0.00001 -0.00087 0.00099
Cl28 -0.00016 -0.00068 0.00106
Cl29 0.00022 0.00057 -0.00113
Cl30 -0.00006 0.00056 -0.00067
Cl31 0.00017 -0.00052 0.00148
Cl32 -0.00004 0.00067 -0.00140
Cl33 -0.00014 -0.00052 0.00082
Cl34 -0.00013 -0.00085 0.00118
Cl35 0.00002 0.00026 -0.00125
Cl36 0.00000 0.00066 -0.00120
Mn1 -0.00025 0.00005 0.00030
Mn2 0.00003 -0.00005 0.00032
Mn3 -0.00637 0.00952 -0.00263
Mn4 -0.01671 -0.00717 0.01039
Ni1 0.00029 0.00013 -0.00023
Ni2 0.00025 0.00024 0.00099
Ni3 -0.00050 -0.00004 0.00005
Ni4 0.00000 0.00006 0.00060
Cu1 0.00005 0.00005 -0.00022
Cu2 -0.00024 -0.00024 -0.00042
Cu3 0.00053 0.00036 0.00044
Cu4 0.00021 0.00050 0.00001
Zn1 0.00032 -0.00018 0.00011
Zn2 -0.00487 -0.00059 -0.00513
Zn3 0.00030 -0.00092 0.00041
Zn4 -0.00030 -0.00022 0.00030
Zn5 0.00020 -0.00055 0.00035
Zn6 -0.00056 -0.00039 -0.00061

Cl13 moved by 0.00289 0.01472 0.00000
Cl1 -0.00031 -0.00008 0.00158
Cl2 0.00157 0.00413 -0.00394
Cl3 0.00041 0.00061 0.00189
Cl4 -0.00101 0.01003 0.00861
Cl5 -0.00037 0.00090 0.00005
Cl6 0.00004 0.00180 -0.00150
Cl7 -0.00007 -0.00024 0.00103
Cl8 -0.00038 0.00219 -0.00097
Cl9 0.00087 0.00596 0.00503
Cl10 -0.00003 0.00011 0.00108
Cl11 0.00014 0.00213 -0.00120
Cl12 0.00552 0.01079 -0.00604
Cl13 -0.01143 -0.07127 0.01062
Cl14 -0.00272 -0.00309 0.00052
Cl15 0.00666 0.00027 0.00406
Cl16 0.00056 0.00071 0.00306
Cl17 -0.00261 -0.00382 -0.00619
Cl18 -0.00004 0.00004 -0.00080
Cl19 0.00015 -0.00053 0.00073
Cl20 0.00014 0.00098 -0.00064
Cl21 -0.00014 -0.00009 0.00110
Cl22 0.00015 -0.00045 0.00102
Cl23 -0.00050 0.00065 -0.00192
Cl24 -0.00031 0.00061 -0.00122
Cl25 -0.00011 0.00025 0.00160
Cl26 0.00012 0.00076 -0.00081
Cl27 0.00004 -0.00089 0.00110
Cl28 -0.00011 0.00062 0.00124
Cl29 0.00023 0.00071 -0.00106
Cl30 -0.00007 0.00062 -0.00053
Cl31 0.00018 -0.00059 0.00168
Cl32 -0.00002 0.00060 -0.00119
Cl33 -0.00012 -0.00061 0.00092
Cl34 -0.00011 -0.00086 0.00129
Cl35 0.00007 0.00025 -0.00098
Cl36 0.00007 0.00036 -0.00128
Mn1 -0.00014 -0.00208 0.00012
Mn2 0.00060 -0.00312 -0.00012
Mn3 -0.00897 0.02845 -0.00302
Mn4 0.01322 0.01331 -0.00658
Ni1 -0.00084 -0.00104 -0.00288
Ni2 -0.00125 -0.00239 -0.00130
Ni3 -0.00036 0.00016 -0.00028
Ni4 0.00000 0.00034 0.00048
Cu1 0.00005 0.00003 -0.00025
Cu2 -0.00017 -0.00029 -0.00054
Cu3 0.00046 0.00031 0.00013
Cu4 0.00019 0.00047 -0.00039
Zn1 0.00016 -0.00131 -0.00044
Zn2 0.00051 0.00579 -0.00061
Zn3 0.00127 -0.00028 -0.00362
Zn4 0.00002 0.00014 0.00100
Zn5 -0.00055 -0.00100 0.00102
Zn6 -0.00064 -0.00104 -0.00067

Cl13 moved by -0.00289 -0.01472 0.00000
Cl1 -0.00015 -0.00182 0.00074
Cl2 -0.00143 -0.00197 0.00117
Cl3 0.00037 -0.00190 0.00124
Cl4 0.00093 -0.01131 -0.00618
Cl5 0.00006 0.00016 -0.00131
Cl6 0.00003 0.00006 -0.00139
Cl7 0.00006 -0.00040 0.00124
Cl8 0.00018 -0.00071 -0.00139
Cl9 -0.00094 -0.00743 -0.00304
Cl10 0.00004 -0.00053 0.00127
Cl11 0.00005 -0.00067 -0.00162
Cl12 -0.00529 -0.00955 0.00383
Cl13 0.01033 0.07116 -0.00903
Cl14 0.00275 0.00414 -0.00271
Cl15 -0.00607 -0.00213 -0.00160
Cl16 -0.00066 -0.00224 -0.00081
Cl17 0.00275 0.00506 0.00364
Cl18 0.00008 0.00092 -0.00109
Cl19 0.00018 -0.00048 0.00115
Cl20 0.00001 0.00005 -0.00126
Cl21 0.00013 -0.00073 0.00116
Cl22 0.00005 -0.00027 0.00094
Cl23 0.00008 0.00099 -0.00058
Cl24 -0.00018 0.00001 -0.00130
Cl25 -0.00023 -0.00164 0.00069
Cl26 0.00010 0.00065 -0.00092
Cl27 0.00001 -0.00078 0.00107
Cl28 -0.00016 -0.00182 0.00081
Cl29 0.00026 0.00038 -0.00108
Cl30 -0.00008 0.00060 -0.00075
Cl31 0.00015 -0.00040 0.00129
Cl32 -0.00010 0.00080 -0.00158
Cl33 -0.00011 -0.00040 0.00071
Cl34 -0.00020 -0.00072 0.00089
Cl35 0.00000 0.00031 -0.00153
Cl36 0.00007 0.00088 -0.00150
Mn1 -0.00019 0.00197 0.00046
Mn2 -0.00039 0.00318 0.00101
Mn3 0.01009 -0.03047 0.00343
Mn4 -0.01363 -0.01314 0.00638
Ni1 0.00148 0.00130 0.00201
Ni2 0.00113 0.00246 0.00154
Ni3 -0.00056 -0.00028 0.00038
Ni4 -0.00023 -0.00058 0.00037
Cu1 0.00002 0.00017 -0.00044
Cu2 -0.00023 -0.00049 -0.00047
Cu3 0.00048 0.00027 0.00067
Cu4 0.00024 0.00048 0.00041
Zn1 0.00027 0.00121 0.00052
Zn2 -0.00016 -0.00547 0.00081
Zn3 -0.00131 0.00054 0.00271
Zn4 -0.00020 -0.00034 -0.00032
Zn5 0.00049 0.00051 -0.00008
Zn6 -0.00039 0.00044 -0.00059

Cl13 moved by 0.00149 0.00334 0.01455
Cl1 -0.00029 -0.00050 0.00123
Cl2 -0.00060 -0.00048 -0.00054
Cl3 0.00039 0.00002 0.00186
Cl4 -0.00104 0.00847 0.00492
Cl5 -0.00021 0.00135 -0.00009
Cl6 -0.00005 0.00110 -0.00184
Cl7 0.00010 -0.00042 0.00163
Cl8 -0.00031 0.00137 -0.00192
Cl9 0.00049 0.00565 0.00298
Cl10 -0.00002 -0.00013 0.00134
Cl11 0.00024 0.00130 -0.00196
Cl12 0.00051 -0.00113 -0.00366
Cl13 -0.00508 -0.00815 -0.07057
Cl14 -0.00871 0.00204 0.01414
Cl15 0.00467 0.00136 0.00012
Cl16 0.00023 0.00202 0.00008
Cl17 0.00960 -0.00887 0.00377
Cl18 -0.00039 0.00069 -0.00160
Cl19 0.00037 -0.00060 0.00150
Cl20 0.00010 0.00082 -0.00058
Cl21 -0.00005 -0.00058 0.00133
Cl22 0.00010 -0.00025 0.00152
Cl23 0.00111 -0.00019 0.00100
Cl24 -0.00030 0.00049 -0.00096
Cl25 -0.00016 -0.00018 0.00122
Cl26 0.00011 0.00081 -0.00055
Cl27 0.00008 -0.00083 0.00143
Cl28 -0.00023 -0.00034 0.00127
Cl29 0.00029 0.00059 -0.00071
Cl30 -0.00007 0.00077 -0.00030
Cl31 0.00017 -0.00028 0.00194
Cl32 -0.00003 0.00103 -0.00091
Cl33 -0.00025 -0.00019 0.00136
Cl34 -0.00007 -0.00064 0.00176
Cl35 0.00005 0.00057 -0.00069
Cl36 -0.00012 0.00068 -0.00008
Mn1 -0.00043 -0.00015 0.00053
Mn2 0.00077 -0.00198 0.00113
Mn3 0.00297 -0.00502 0.00683
Mn4 -0.01418 -0.00164 0.01500
Ni1 -0.00040 -0.00088 -0.00163
Ni2 -0.00065 -0.00210 0.00182
Ni3 -0.00063 -0.00068 -0.00121
Ni4 0.00012 -0.00057 -0.00083
Cu1 0.00014 0.00017 -0.00088
Cu2 -0.00024 -0.00049 -0.00131
Cu3 0.00044 -0.00005 -0.00047
Cu4 0.00011 -0.00015 -0.00105
Zn1 0.00036 -0.00087 -0.00040
Zn2 0.00956 0.00913 0.02525
Zn3 0.00182 -0.00266 -0.00055
Zn4 0.00001 0.00054 -0.00083
Zn5 0.00021 0.00047 0.00036
Zn6 -0.00061 -0.00043 -0.00121

Cl13 moved by -0.00149 -0.00334 -0.01455
Cl1 -0.00018 -0.00141 0.00110
Cl2 0.00068 0.00256 -0.00213
Cl3 0.00039 -0.00132 0.00126
Cl4 0.00095 -0.00981 -0.00262
Cl5 -0.00009 -0.00028 -0.00119
Cl6 0.00012 0.00078 -0.00105
Cl7 -0.00010 -0.00024 0.00063
Cl8 0.00012 0.00010 -0.00043
Cl9 -0.00054 -0.00708 -0.00091
Cl10 0.00003 -0.00029 0.00101
Cl11 -0.00005 0.00017 -0.00084
Cl12 -0.00012 0.00269 0.00126
Cl13 0.00385 0.00517 0.07071
Cl14 0.00842 -0.00096 -0.01578
Cl15 -0.00416 -0.00322 0.00227
Cl16 -0.00029 -0.00356 0.00224
Cl17 -0.00924 0.00984 -0.00620
Cl18 0.00040 0.00026 -0.00033
Cl19 -0.00004 -0.00041 0.00037
Cl20 0.00004 0.00020 -0.00132
Cl21 0.00004 -0.00024 0.00093
Cl22 0.00010 -0.00047 0.00043
Cl23 -0.00159 0.00189 -0.00357
Cl24 -0.00018 0.00013 -0.00156
Cl25 -0.00018 -0.00121 0.00108
Cl26 0.00011 0.00060 -0.00117
Cl27 -0.00004 -0.00085 0.00073
Cl28 -0.00005 -0.00086 0.00079
Cl29 0.00020 0.00051 -0.00143
Cl30 -0.00007 0.00045 -0.00098
Cl31 0.00017 -0.00070 0.00103
Cl32 -0.00009 0.00037 -0.00186
Cl33 0.00002 -0.00082 0.00026
Cl34 -0.00024 -0.00094 0.00043
Cl35 0.00001 -0.00001 -0.00183
Cl36 0.00027 0.00056 -0.00274
Mn1 0.00010 0.00003 0.00005
Mn2 -0.00055 0.00203 -0.00025
Mn3 -0.00295 0.00510 -0.00681
Mn4 0.01402 0.00170 -0.01553
Ni1 0.00104 0.00114 0.00078
Ni2 0.00053 0.00216 -0.00162
Ni3 -0.00029 0.00056 0.00132
Ni4 -0.00036 0.00034 0.00168
Cu1 -0.00006 0.00004 0.00019
Cu2 -0.00016 -0.00029 0.00029
Cu3 0.00050 0.00063 0.00127
Cu4 0.00032 0.00110 0.00107
Zn1 0.00007 0.00077 0.00050
Zn2 -0.00817 -0.00789 -0.02326
Zn3 -0.00184 0.00288 -0.00032
Zn4 -0.00019 -0.00075 0.00151
Zn5 -0.00026 -0.00099 0.00057
Zn6 -0.00042 -0.00016 -0.00004

Cl14 moved by 0.01500 -0.00001 0.00001
Cl1 -0.00051 -0.00052 0.00091
Cl2 0.00016 0.00097 -0.00112
Cl3 0.00036 -0.00058 0.00183
Cl4 -0.00183 0.00841 -0.00138
Cl5 -0.00095 -0.00079 -0.00160
Cl6 -0.00003 0.00081 -0.00146
Cl7 0.00008 0.00052 0.00085
Cl8 -0.00008 0.00064 -0.00132
Cl9 -0.00006 -0.00084 0.00099
Cl10 -0.00005 -0.00021 0.00116
Cl11 0.00012 0.00079 -0.00150
Cl12 -0.00024 0.00157 -0.00102
Cl13 -0.00151 -0.00348 -0.00685
Cl14 -0.06157 -0.00008 -0.00413
Cl15 0.00839 -0.00522 0.01060
Cl16 0.00042 -0.00029 0.00134
Cl17 0.01726 -0.00359 -0.00334
Cl18 0.01943 0.00269 0.00046
Cl19 0.00014 -0.00049 0.00095
Cl20 0.00003 0.00052 -0.00092
Cl21 0.00005 -0.00044 0.00117
Cl22 0.00009 -0.00035 0.00099
Cl23 -0.00026 0.00088 -0.00126
Cl24 -0.00021 0.00023 -0.00125
Cl25 -0.00017 -0.00070 0.00113
Cl26 0.00014 0.00071 -0.00083
Cl27 0.00068 -0.00144 0.00200
Cl28 -0.00015 -0.00066 0.00100
Cl29 0.00019 0.00055 -0.00109
Cl30 -0.00011 0.00067 -0.00062
Cl31 0.00010 -0.00045 0.00141
Cl32 -0.00008 0.00067 -0.00140
Cl33 -0.00007 -0.00054 0.00079
Cl34 -0.00016 -0.00089 0.00000
Cl35 0.00009 0.00031 -0.00127
Cl36 0.00009 0.00067 -0.00145
Mn1 -0.00012 0.00010 0.00039
Mn2 0.00002 0.00019 0.00055
Mn3 -0.00026 0.00100 0.00013
Mn4 0.00682 0.00213 0.00983
Ni1 0.00022 0.00021 -0.00161
Ni2 0.00002 -0.00015 0.00013
Ni3 -0.00045 -0.00007 0.00008
Ni4 -0.00017 -0.00012 0.00045
Cu1 0.00000 0.00027 -0.00032
Cu2 -0.00013 -0.00045 -0.00053
Cu3 0.00044 0.00011 0.00031
Cu4 0.00033 0.00057 0.00010
Zn1 0.00015 0.00024 -0.00007
Zn2 0.00783 0.00274 -0.00554
Zn3 0.00604 -0.00595 0.00244
Zn4 -0.00011 -0.00024 0.00028
Zn5 0.00002 -0.00019 0.00035
Zn6 -0.00044 -0.00041 -0.00076

Cl14 moved by -0.01500 0.00001 -0.00001
Cl1 0.00005 -0.00138 0.00141
Cl2 -0.00008 0.00109 -0.00155
Cl3 0.00042 -0.00072 0.00129
Cl4 0.00165 -0.00993 0.00364
Cl5 0.00064 0.00180 0.00028
Cl6 0.00010 0.00106 -0.00143
Cl7 -0.00007 -0.00117 0.00141
Cl8 -0.00011 0.00081 -0.00105
Cl9 -0.00001 -0.00048 0.00109
Cl10 0.00006 -0.00021 0.00119
Cl11 0.00007 0.00068 -0.00132
Cl12 0.00060 -0.00005 -0.00133
Cl13 0.00106 0.00158 0.00936
Cl14 0.06024 0.00025 0.00366
Cl15 -0.00803 0.00344 -0.00832
Cl16 -0.00045 -0.00124 0.00093
Cl17 -0.01695 0.00445 0.00067
Cl18 -0.01933 -0.00142 -0.00218
Cl19 0.00019 -0.00052 0.00093
Cl20 0.00011 0.00052 -0.00098
Cl21 -0.00006 -0.00038 0.00109
Cl22 0.00011 -0.00037 0.00097
Cl23 -0.00017 0.00078 -0.00125
Cl24 -0.00028 0.00039 -0.00127
Cl25 -0.00017 -0.00069 0.00116
Cl26 0.00008 0.00069 -0.00089
Cl27 -0.00062 -0.00025 0.00019
Cl28 -0.00013 -0.00054 0.00106
Cl29 0.00030 0.00054 -0.00105
Cl30 -0.00004 0.00054 -0.00066
Cl31 0.00023 -0.00053 0.00156
Cl32 -0.00004 0.00073 -0.00137
Cl33 -0.00017 -0.00046 0.00084
Cl34 -0.00015 -0.00068 0.00219
Cl35 -0.00002 0.00025 -0.00124
Cl36 0.00005 0.00058 -0.00132
Mn1 -0.00022 -0.00020 0.00019
Mn2 0.00021 -0.00014 0.00035
Mn3 0.00036 -0.00110 0.00003
Mn4 -0.00684 -0.00220 -0.01071
Ni1 0.00045 0.00001 0.00078
Ni2 -0.00016 0.00022 0.00010
Ni3 -0.00047 -0.00006 0.00001
Ni4 -0.00006 -0.00012 0.00039
Cu1 0.00007 -0.00005 -0.00037
Cu2 -0.00027 -0.00033 -0.00049
Cu3 0.00050 0.00046 0.00048
Cu4 0.00011 0.00037 -0.00008
Zn1 0.00027 -0.00033 0.00017
Zn2 -0.00614 -0.00195 0.00433
Zn3 -0.00619 0.00674 -0.00339
Zn4 -0.00008 0.00003 0.00039
Zn5 -0.00006 -0.00031 0.00058
Zn6 -0.00058 -0.00018 -0.00049

Cl14 moved by 0.00289 0.01472 0.00000
Cl1 0.00009 -0.00107 0.00120
Cl2 -0.00005 0.00103 -0.00152
Cl3 0.00057 0.00079 0.00185
Cl4 0.00857 0.01672 -0.00825
Cl5 0.00085 0.01251 0.00659
Cl6 -0.00005 0.00124 -0.00170
Cl7 0.00059 0.00236 -0.00047
Cl8 -0.00005 0.00156 -0.00092
Cl9 -0.00013 -0.00019 0.00159
Cl10 0.00007 0.00044 0.00124
Cl11 0.00010 0.00196 -0.00136
Cl12 -0.00027 0.00691 0.00312
Cl13 -0.00277 -0.00457 0.00224
Cl14 -0.01159 -0.07254 0.00422
Cl15 -0.00381 -0.00521 -0.00413
Cl16 0.00040 -0.00028 0.00213
Cl17 0.00284 0.00135 0.00108
Cl18 0.00240 0.00260 0.00146
Cl19 0.00020 -0.00052 0.00098
Cl20 0.00015 0.00145 -0.00057
Cl21 -0.00002 -0.00032 0.00110
Cl22 0.00012 -0.00040 0.00115
Cl23 -0.00020 0.00070 -0.00118
Cl24 -0.00025 0.00178 -0.00094
Cl25 -0.00011 -0.00017 0.00140
Cl26 0.00015 0.00082 -0.00090
Cl27 -0.00040 -0.00058 0.00033
Cl28 -0.00019 -0.00033 0.00103
Cl29 0.00013 0.00098 -0.00115
Cl30 -0.00008 0.00060 -0.00062
Cl31 0.00024 -0.00080 0.00169
Cl32 -0.00007 0.00063 -0.00124
Cl33 -0.00010 -0.00069 0.00101
Cl34 -0.00024 -0.00114 0.00073
Cl35 0.00009 0.00018 -0.00118
Cl36 0.00009 0.00049 -0.00119
Mn1 -0.00025 -0.00071 0.00054
Mn2 -0.00001 -0.00117 0.00021
Mn3 0.00064 -0.00083 -0.00237
Mn4 0.00303 0.00698 0.00478
Ni1 -0.00161 -0.00223 -0.00209
Ni2 -0.00073 -0.00150 -0.00175
Ni3 -0.00041 0.00008 -0.00033
Ni4 -0.00007 -0.00002 0.00011
Cu1 -0.00012 -0.00075 -0.00010
Cu2 -0.00014 -0.00033 0.00014
Cu3 0.00043 0.00072 0.00055
Cu4 0.00033 0.00083 -0.00008
Zn1 0.00123 -0.00356 0.00001
Zn2 0.01002 0.01226 -0.00501
Zn3 -0.00901 0.02471 -0.00347
Zn4 -0.00004 0.00007 0.00025
Zn5 -0.00004 -0.00026 0.00071
Zn6 -0.00053 -0.00256 -0.00097

Cl14 moved by -0.00289 -0.01472 0.00000
Cl1 -0.00053 -0.00087 0.00112
Cl2 0.00012 0.00103 -0.00115
Cl3 0.00021 -0.00209 0.00127
Cl4 -0.00840 -0.01780 0.01020
Cl5 -0.00114 -0.01116 -0.00766
Cl6 0.00012 0.00063 -0.00119
Cl7 -0.00062 -0.00310 0.00280
Cl8 -0.00014 -0.00009 -0.00144
Cl9 0.00007 -0.00112 0.00048
Cl10 -0.00006 -0.00087 0.00110
Cl11 0.00009 -0.00050 -0.00146
Cl12 0.00063 -0.00556 -0.00560
Cl13 0.00237 0.00273 0.00040
Cl14 0.01222 0.07147 -0.00529
Cl15 0.00428 0.00331 0.00658
Cl16 -0.00044 -0.00125 0.00014
Cl17 -0.00278 -0.00013 -0.00362
Cl18 -0.00225 -0.00164 -0.00333
Cl19 0.00014 -0.00049 0.00090
Cl20 -0.00001 -0.00042 -0.00134
Cl21 0.00001 -0.00050 0.00116
Cl22 0.00008 -0.00032 0.00081
Cl23 -0.00023 0.00095 -0.00133
Cl24 -0.00024 -0.00115 -0.00158
Cl25 -0.00023 -0.00122 0.00090
Cl26 0.00007 0.00059 -0.00082
Cl27 0.00045 -0.00109 0.00184
Cl28 -0.00008 -0.00088 0.00103
Cl29 0.00036 0.00012 -0.00099
Cl30 -0.00007 0.00062 -0.00065
Cl31 0.00009 -0.00018 0.00128
Cl32 -0.00005 0.00078 -0.00153
Cl33 -0.00014 -0.00032 0.00062
Cl34 -0.00007 -0.00043 0.00145
Cl35 -0.00002 0.00038 -0.00133
Cl36 0.00005 0.00076 -0.00158
Mn1 -0.00008 0.00062 0.00005
Mn2 0.00023 0.00122 0.00069
Mn3 -0.00057 0.00069 0.00251
Mn4 -0.00316 -0.00691 -0.00561
Ni1 0.00224 0.00250 0.00123
Ni2 0.00062 0.00156 0.00200
Ni3 -0.00051 -0.00021 0.00043
Ni4 -0.00016 -0.00022 0.00073
Cu1 0.00021 0.00096 -0.00059
Cu2 -0.00026 -0.00045 -0.00117
Cu3 0.00051 -0.00015 0.00024
Cu4 0.00010 0.00010 0.00009
Zn1 -0.00078 0.00347 0.00010
Zn2 -0.00944 -0.01206 0.00454
Zn3 0.00785 -0.02273 0.00222
Zn4 -0.00014 -0.00028 0.00041
Zn5 -0.00001 -0.00023 0.00022
Zn6 -0.00051 0.00198 -0.00028

Cl14 moved by 0.00149 0.00334 0.01455
Cl1 -0.00037 -0.00087 0.00007
Cl2 0.00004 0.00088 -0.00075
Cl3 0.00064 -0.00013 0.00087
Cl4 -0.00053 -0.00504 -0.00109
Cl5 0.00037 0.01080 0.00294
Cl6 -0.00001 0.00097 -0.00127
Cl7 -0.00015 -0.00114 0.00133
Cl8 -0.00008 0.00131 -0.00120
Cl9 -0.00005 0.00006 0.00152
Cl10 -0.00005 -0.00015 0.00082
Cl11 0.00006 0.00125 -0.00122
Cl12 -0.00033 0.00577 0.00054
Cl13 -0.00705 0.00091 0.01577
Cl14 -0.00935 -0.00984 -0.07964
Cl15 0.00815 -0.00747 0.00470
Cl16 0.00029 0.00031 0.00179
Cl17 0.00164 0.00255 -0.00263
Cl18 0.00078 0.00370 -0.00213
Cl19 0.00018 -0.00040 0.00146
Cl20 0.00001 0.00109 -0.00101
Cl21 0.00004 -0.00042 0.00155
Cl22 0.00011 -0.00016 0.00148
Cl23 -0.00017 0.00083 -0.00066
Cl24 -0.00029 0.00105 -0.00101
Cl25 -0.00012 -0.00036 0.00154
Cl26 0.00014 0.00072 -0.00059
Cl27 0.00075 -0.00172 0.00206
Cl28 -0.00017 -0.00055 0.00141
Cl29 0.00027 0.00061 -0.00091
Cl30 -0.00004 0.00056 -0.00042
Cl31 0.00012 -0.00041 0.00176
Cl32 0.00000 0.00100 -0.00093
Cl33 -0.00026 -0.00021 0.00125
Cl34 -0.00077 -0.00087 0.00464
Cl35 -0.00003 0.00047 -0.00066
Cl36 0.00007 0.00078 -0.00070
Mn1 -0.00022 -0.00009 -0.00026
Mn2 0.00017 -0.00063 0.00004
Mn3 0.00111 -0.00283 0.00039
Mn4 0.01296 0.01212 0.03086
Ni1 -0.00043 -0.00187 0.00167
Ni2 -0.00041 -0.00126 -0.00071
Ni3 -0.00048 -0.00058 -0.00102
Ni4 -0.00005 -0.00058 -0.00068
Cu1 0.00028 0.00032 -0.00013
Cu2 -0.00026 0.00006 -0.00094
Cu3 0.00068 0.00024 -0.00026
Cu4 -0.00008 -0.00006 -0.00104
Zn1 0.00125 -0.00247 0.00122
Zn2 -0.01134 -0.00045 0.01439
Zn3 0.00369 -0.00685 0.00743
Zn4 -0.00011 -0.00017 -0.00092
Zn5 0.00012 -0.00008 -0.00038
Zn6 -0.00074 -0.00069 -0.00036

Cl14 moved by -0.00149 -0.00334 -0.01455
Cl1 -0.00010 -0.00103 0.00224
Cl2 0.00003 0.00118 -0.00191
Cl3 0.00015 -0.00117 0.00224
Cl4 0.00041 0.00339 0.00341
Cl5 -0.00069 -0.00956 -0.00419
Cl6 0.00008 0.00089 -0.00161
Cl7 0.00015 0.00048 0.00094
Cl8 -0.00011 0.00015 -0.00116
Cl9 -0.00002 -0.00138 0.00056
Cl10 0.00006 -0.00028 0.00153
Cl11 0.00013 0.00021 -0.00159
Cl12 0.00069 -0.00436 -0.00293
Cl13 0.00688 -0.00281 -0.01365
Cl14 0.01027 0.01196 0.07984
Cl15 -0.00781 0.00574 -0.00231
Cl16 -0.00032 -0.00183 0.00049
Cl17 -0.00149 -0.00136 0.00015
Cl18 -0.00070 -0.00273 0.00017
Cl19 0.00015 -0.00061 0.00042
Cl20 0.00013 -0.00006 -0.00090
Cl21 -0.00004 -0.00040 0.00072
Cl22 0.00009 -0.00055 0.00048
Cl23 -0.00027 0.00083 -0.00184
Cl24 -0.00019 -0.00043 -0.00151
Cl25 -0.00022 -0.00103 0.00076
Cl26 0.00007 0.00069 -0.00112
Cl27 -0.00068 0.00002 0.00013
Cl28 -0.00010 -0.00065 0.00065
Cl29 0.00022 0.00048 -0.00123
Cl30 -0.00011 0.00065 -0.00085
Cl31 0.00022 -0.00057 0.00120
Cl32 -0.00012 0.00040 -0.00184
Cl33 0.00002 -0.00079 0.00038
Cl34 0.00041 -0.00071 -0.00231
Cl35 0.00010 0.00010 -0.00185
Cl36 0.00008 0.00047 -0.00207
Mn1 -0.00011 -0.00001 0.00083
Mn2 0.00005 0.00068 0.00086
Mn3 -0.00104 0.00273 -0.00029
Mn4 -0.01421 -0.01309 -0.03352
Ni1 0.00108 0.00214 -0.00248
Ni2 0.00028 0.00134 0.00094
Ni3 -0.00044 0.00045 0.00112
Ni4 -0.00018 0.00033 0.00151
Cu1 -0.00020 -0.00010 -0.00055
Cu2 -0.00014 -0.00084 -0.00009
Cu3 0.00027 0.00033 0.00105
Cu4 0.00050 0.00099 0.00106
Zn1 -0.00081 0.00238 -0.00110
Zn2 0.01182 0.00078 -0.01457
Zn3 -0.00370 0.00696 -0.00819
Zn4 -0.00008 -0.00004 0.00158
Zn5 -0.00017 -0.00042 0.00130
Zn6 -0.00028 0.00011 -0.00088

Cl15 moved by 0.01500 -0.00001 0.00001
Cl1 -0.00102 0.00056 0.00179
Cl2 0.00095 0.00048 0.00024
Cl3 0.00035 -0.00069 0.00153
Cl4 0.01901 -0.00325 -0.00016
Cl5 -0.00039 0.00053 -0.00112
Cl6 0.00040 0.00239 -0.00247
Cl7 -0.00001 -0.00044 0.00115
Cl8 -0.00010 0.00089 -0.00101
Cl9 -0.00002 -0.00052 0.00105
Cl10 0.00000 -0.00013 0.00113
Cl11 0.00007 0.00075 -0.00147
Cl12 0.00058 0.00034 -0.00143
Cl13 0.01683 0.00205 0.00327
Cl14 0.00825 -0.00524 0.00774
Cl15 -0.05975 0.00406 -0.00106
Cl16 -0.00045 -0.00122 0.00059
Cl17 -0.00106 0.00897 -0.00337
Cl18 -0.00173 -0.00216 -0.00994
Cl19 0.00012 -0.00050 0.00100
Cl20 0.00003 0.00030 -0.00089
Cl21 0.00012 -0.00052 0.00115
Cl22 0.00011 -0.00036 0.00095
Cl23 -0.00012 0.00078 -0.00141
Cl24 -0.00025 0.00026 -0.00126
Cl25 -0.00014 -0.00065 0.00112
Cl26 0.00012 0.00071 -0.00082
Cl27 0.00002 -0.00089 0.00117
Cl28 -0.00020 -0.00064 0.00098
Cl29 0.00024 0.00050 -0.00109
Cl30 -0.00007 0.00062 -0.00064
Cl31 0.00018 -0.00041 0.00134
Cl32 -0.00004 0.00071 -0.00141
Cl33 -0.00013 -0.00048 0.00081
Cl34 -0.00012 -0.00075 0.00118
Cl35 0.00002 0.00031 -0.00123
Cl36 0.00005 0.00065 -0.00138
Mn1 -0.00040 0.00017 0.00041
Mn2 0.00022 -0.00018 0.00041
Mn3 -0.00034 -0.00058 -0.00089
Mn4 0.00698 -0.01067 0.00333
Ni1 0.00023 0.00109 -0.00105
Ni2 0.00000 0.00009 0.00022
Ni3 -0.00045 -0.00008 0.00008
Ni4 -0.00006 -0.00013 0.00044
Cu1 0.00009 0.00021 -0.00029
Cu2 -0.00021 -0.00033 -0.00062
Cu3 0.00053 0.00015 0.00036
Cu4 0.00014 0.00039 -0.00002
Zn1 0.00019 -0.00010 -0.00019
Zn2 0.00618 0.00274 -0.00401
Zn3 0.00576 0.00068 0.00568
Zn4 -0.00022 -0.00022 0.00015
Zn5 0.00017 -0.00013 0.00058
Zn6 -0.00062 -0.00012 -0.00063

Cl15 moved by -0.01500 0.00001 -0.00001
Cl1 0.00057 -0.00253 0.00050
Cl2 -0.00089 0.00159 -0.00296
Cl3 0.00043 -0.00060 0.00160
Cl4 -0.01915 0.00202 0.00257
Cl5 0.00008 0.00054 -0.00015
Cl6 -0.00034 -0.00051 -0.00043
Cl7 0.00001 -0.00021 0.00112
Cl8 -0.00009 0.00057 -0.00135
Cl9 -0.00004 -0.00081 0.00103
Cl10 0.00001 -0.00030 0.00122
Cl11 0.00012 0.00071 -0.00135
Cl12 -0.00023 0.00114 -0.00093
Cl13 -0.01730 -0.00423 -0.00091
Cl14 -0.00818 0.00624 -0.00968
Cl15 0.06149 -0.00504 0.00191
Cl16 0.00042 -0.00029 0.00170
Cl17 0.00133 -0.00783 0.00087
Cl18 0.00189 0.00314 0.00805
Cl19 0.00022 -0.00052 0.00088
Cl20 0.00012 0.00073 -0.00101
Cl21 -0.00013 -0.00030 0.00111
Cl22 0.00009 -0.00036 0.00101
Cl23 -0.00031 0.00088 -0.00110
Cl24 -0.00024 0.00037 -0.00125
Cl25 -0.00020 -0.00075 0.00117
Cl26 0.00010 0.00070 -0.00090
Cl27 0.00002 -0.00078 0.00099
Cl28 -0.00008 -0.00056 0.00107
Cl29 0.00025 0.00059 -0.00105
Cl30 -0.00008 0.00059 -0.00063
Cl31 0.00016 -0.00058 0.00163
Cl32 -0.00008 0.00069 -0.00137
Cl33 -0.00011 -0.00053 0.00082
Cl34 -0.00019 -0.00083 0.00101
Cl35 0.00005 0.00025 -0.00128
Cl36 0.00009 0.00059 -0.00139
Mn1 0.00007 -0.00028 0.00018
Mn2 0.00000 0.00023 0.00049
Mn3 0.00040 0.00051 0.00099
Mn4 -0.00689 0.01035 -0.00374
Ni1 0.00040 -0.00084 0.00016
Ni2 -0.00012 -0.00003 0.00002
Ni3 -0.00047 -0.00005 0.00003
Ni4 -0.00018 -0.00011 0.00040
Cu1 -0.00001 0.00001 -0.00040
Cu2 -0.00018 -0.00045 -0.00040
Cu3 0.00041 0.00042 0.00044
Cu4 0.00030 0.00055 0.00004
Zn1 0.00024 0.00000 0.00029
Zn2 -0.00753 -0.00308 0.00481
Zn3 -0.00569 -0.00023 -0.00606
Zn4 0.00004 0.00002 0.00052
Zn5 -0.00022 -0.00037 0.00034
Zn6 -0.00040 -0.00047 -0.00062

Cl15 moved by 0.00289 0.01472 0.00000
Cl1 -0.00120 0.01114 0.00933
Cl2 -0.00033 0.00085 -0.00205
Cl3 0.00040 0.00018 0.00198
Cl4 0.00475 0.00021 0.00366
Cl5 -0.00019 0.00003 -0.00043
Cl6 0.00141 0.00408 -0.00401
Cl7 -0.00007 -0.00002 0.00098
Cl8 -0.00001 0.00203 -0.00096
Cl9 -0.00005 0.00018 0.00144
Cl10 0.00006 0.00117 0.00161
Cl11 0.00001 0.00158 -0.00143
Cl12 -0.00009 0.00217 -0.00095
Cl13 0.00275 0.00093 0.00371
Cl14 -0.00270 -0.00395 -0.00484
Cl15 -0.00737 -0.07414 0.00858
Cl16 0.00047 0.00530 0.00468
Cl17 0.00661 0.01451 -0.00840
Cl18 -0.00294 -0.00335 0.00021
Cl19 0.00023 -0.00060 0.00098
Cl20 -0.00019 0.00092 -0.00015
Cl21 -0.00004 -0.00042 0.00098
Cl22 0.00013 -0.00043 0.00116
Cl23 -0.00022 0.00056 -0.00114
Cl24 -0.00031 0.00069 -0.00115
Cl25 -0.00008 0.00043 0.00142
Cl26 0.00014 0.00080 -0.00081
Cl27 -0.00006 -0.00074 0.00097
Cl28 -0.00025 -0.00028 0.00100
Cl29 0.00019 0.00084 -0.00105
Cl30 -0.00007 0.00064 -0.00059
Cl31 0.00021 -0.00060 0.00172
Cl32 -0.00005 0.00069 -0.00118
Cl33 -0.00013 -0.00057 0.00098
Cl34 -0.00013 -0.00085 0.00111
Cl35 0.00006 0.00029 -0.00110
Cl36 0.00011 0.00042 -0.00116
Mn1 -0.00060 -0.00085 0.00070
Mn2 0.00015 -0.00188 0.00030
Mn3 -0.00119 -0.00262 -0.00187
Mn4 -0.01026 0.02889 -0.00323
Ni1 0.00160 -0.00024 -0.00312
Ni2 0.00045 -0.00259 -0.00018
Ni3 -0.00046 -0.00005 -0.00038
Ni4 0.00000 0.00007 0.00009
Cu1 -0.00011 -0.00034 -0.00038
Cu2 -0.00021 -0.00041 -0.00036
Cu3 0.00050 0.00038 0.00034
Cu4 0.00022 0.00049 -0.00024
Zn1 -0.00103 -0.00177 -0.00287
Zn2 0.00902 0.01186 -0.00391
Zn3 0.00129 0.00558 -0.00026
Zn4 0.00000 0.00039 0.00034
Zn5 0.00010 0.00000 0.00108
Zn6 -0.00052 -0.00161 -0.00112

Cl15 moved by -0.00289 -0.01472 0.00000
Cl1 0.00072 -0.01276 -0.00680
Cl2 0.00041 0.00120 -0.00061
Cl3 0.00039 -0.00148 0.00114
Cl4 -0.00467 -0.00178 -0.00139
Cl5 -0.00011 0.00102 -0.00085
Cl6 -0.00129 -0.00212 0.00102
Cl7 0.00007 -0.00063 0.00129
Cl8 -0.00018 -0.00057 -0.00140
Cl9 -0.00001 -0.00150 0.00064
Cl10 -0.00005 -0.00158 0.00075
Cl11 0.00018 -0.00012 -0.00138
Cl12 0.00044 -0.00067 -0.00141
Cl13 -0.00323 -0.00281 -0.00120
Cl14 0.00263 0.00511 0.00273
Cl15 0.00708 0.07410 -0.00713
Cl16 -0.00051 -0.00696 -0.00249
Cl17 -0.00659 -0.01370 0.00612
Cl18 0.00303 0.00428 -0.00225
Cl19 0.00010 -0.00042 0.00090
Cl20 0.00033 0.00011 -0.00175
Cl21 0.00003 -0.00041 0.00128
Cl22 0.00007 -0.00029 0.00080
Cl23 -0.00021 0.00109 -0.00137
Cl24 -0.00018 -0.00007 -0.00137
Cl25 -0.00026 -0.00182 0.00087
Cl26 0.00008 0.00061 -0.00091
Cl27 0.00011 -0.00092 0.00120
Cl28 -0.00003 -0.00093 0.00105
Cl29 0.00030 0.00025 -0.00108
Cl30 -0.00008 0.00057 -0.00068
Cl31 0.00012 -0.00039 0.00124
Cl32 -0.00007 0.00071 -0.00159
Cl33 -0.00011 -0.00044 0.00065
Cl34 -0.00018 -0.00072 0.00108
Cl35 0.00001 0.00027 -0.00141
Cl36 0.00003 0.00082 -0.00162
Mn1 0.00025 0.00075 -0.00011
Mn2 0.00009 0.00192 0.00061
Mn3 0.00128 0.00250 0.00200
Mn4 0.01138 -0.03057 0.00305
Ni1 -0.00094 0.00053 0.00226
Ni2 -0.00058 0.00267 0.00040
Ni3 -0.00046 -0.00008 0.00048
Ni4 -0.00023 -0.00030 0.00075
Cu1 0.00018 0.00055 -0.00031
Cu2 -0.00019 -0.00038 -0.00066
Cu3 0.00045 0.00019 0.00046
Cu4 0.00022 0.00045 0.00026
Zn1 0.00144 0.00169 0.00294
Zn2 -0.00929 -0.01159 0.00397
Zn3 -0.00113 -0.00530 -0.00024
Zn4 -0.00019 -0.00059 0.00033
Zn5 -0.00014 -0.00049 -0.00014
Zn6 -0.00050 0.00102 -0.00013

Cl15 moved by 0.00149 0.00334 0.01455
Cl1 -0.00124 0.00922 0.00531
Cl2 0.00151 -0.00002 0.00135
Cl3 0.00029 -0.00008 0.00162
Cl4 0.00266 0.00155 -0.00003
Cl5 -0.00056 0.00064 -0.00130
Cl6 -0.00056 -0.00061 -0.00065
Cl7 -0.00003 -0.00026 0.00127
Cl8 0.00006 0.00121 -0.00175
Cl9 -0.00008 -0.00017 0.00111
Cl10 0.00004 0.00044 0.00152
Cl11 0.00000 0.00094 -0.00175
Cl12 -0.00006 0.00141 -0.00191
Cl13 0.00138 0.00246 0.00025
Cl14 0.00908 -0.00797 0.00282
Cl15 -0.00657 -0.01002 -0.07517
Cl16 0.00021 0.00505 0.00266
Cl17 0.00014 -0.00280 -0.00381
Cl18 -0.00944 0.00239 0.01791
Cl19 0.00016 -0.00038 0.00155
Cl20 -0.00004 0.00129 -0.00044
Cl21 0.00021 -0.00063 0.00168
Cl22 0.00005 -0.00009 0.00166
Cl23 -0.00037 0.00089 -0.00002
Cl24 -0.00026 0.00059 -0.00103
Cl25 -0.00019 -0.00037 0.00139
Cl26 0.00017 0.00078 -0.00059
Cl27 0.00009 -0.00092 0.00134
Cl28 -0.00017 -0.00076 0.00128
Cl29 0.00021 0.00072 -0.00076
Cl30 -0.00008 0.00066 -0.00034
Cl31 0.00016 -0.00045 0.00228
Cl32 -0.00008 0.00102 -0.00087
Cl33 -0.00016 -0.00025 0.00125
Cl34 -0.00010 -0.00080 0.00144
Cl35 0.00009 0.00047 -0.00077
Cl36 0.00008 0.00090 -0.00081
Mn1 0.00002 0.00059 0.00018
Mn2 -0.00015 -0.00002 0.00071
Mn3 -0.00033 -0.00238 0.00198
Mn4 0.00304 -0.00530 0.00646
Ni1 0.00207 -0.00232 -0.00031
Ni2 0.00061 -0.00179 0.00095
Ni3 -0.00057 -0.00069 -0.00112
Ni4 -0.00024 -0.00075 -0.00086
Cu1 -0.00006 0.00007 -0.00075
Cu2 -0.00016 -0.00031 -0.00095
Cu3 0.00041 0.00032 -0.00034
Cu4 0.00028 0.00014 -0.00089
Zn1 -0.00055 -0.00137 -0.00139
Zn2 -0.01188 -0.00050 0.01517
Zn3 0.01109 0.00952 0.02658
Zn4 0.00002 -0.00044 -0.00128
Zn5 0.00013 0.00038 -0.00073
Zn6 -0.00035 -0.00116 -0.00110

Cl15 moved by -0.00149 -0.00334 -0.01455
Cl1 0.00075 -0.01092 -0.00293
Cl2 -0.00150 0.00213 -0.00411
Cl3 0.00049 -0.00122 0.00150
Cl4 -0.00267 -0.00310 0.00223
Cl5 0.00023 0.00040 -0.00001
Cl6 0.00063 0.00251 -0.00225
Cl7 0.00003 -0.00039 0.00100
Cl8 -0.00025 0.00025 -0.00060
Cl9 0.00002 -0.00115 0.00098
Cl10 -0.00003 -0.00086 0.00082
Cl11 0.00019 0.00052 -0.00106
Cl12 0.00042 0.00008 -0.00045
Cl13 -0.00177 -0.00435 0.00234
Cl14 -0.00896 0.00890 -0.00483
Cl15 0.00622 0.00701 0.07503
Cl16 -0.00023 -0.00668 -0.00039
Cl17 0.00008 0.00406 0.00125
Cl18 0.00917 -0.00140 -0.01925
Cl19 0.00018 -0.00063 0.00033
Cl20 0.00018 -0.00026 -0.00147
Cl21 -0.00022 -0.00019 0.00057
Cl22 0.00016 -0.00064 0.00029
Cl23 -0.00005 0.00076 -0.00253
Cl24 -0.00022 0.00003 -0.00149
Cl25 -0.00015 -0.00102 0.00090
Cl26 0.00005 0.00063 -0.00113
Cl27 -0.00004 -0.00076 0.00082
Cl28 -0.00011 -0.00044 0.00077
Cl29 0.00028 0.00037 -0.00138
Cl30 -0.00006 0.00056 -0.00094
Cl31 0.00017 -0.00054 0.00069
Cl32 -0.00005 0.00038 -0.00191
Cl33 -0.00008 -0.00076 0.00038
Cl34 -0.00022 -0.00078 0.00075
Cl35 -0.00002 0.00009 -0.00174
Cl36 0.00006 0.00035 -0.00196
Mn1 -0.00036 -0.00071 0.00041
Mn2 0.00038 0.00006 0.00019
Mn3 0.00042 0.00226 -0.00189
Mn4 -0.00307 0.00564 -0.00704
Ni1 -0.00140 0.00257 -0.00052
Ni2 -0.00075 0.00187 -0.00073
Ni3 -0.00036 0.00056 0.00123
Ni4 0.00001 0.00052 0.00172
Cu1 0.00014 0.00014 0.00006
Cu2 -0.00023 -0.00047 -0.00007
Cu3 0.00053 0.00026 0.00114
Cu4 0.00016 0.00080 0.00092
Zn1 0.00097 0.00129 0.00148
Zn2 0.01174 0.00063 -0.01538
Zn3 -0.00980 -0.00831 -0.02524
Zn4 -0.00021 0.00024 0.00197
Zn5 -0.00018 -0.00089 0.00167
Zn6 -0.00067 0.00056 -0.00015

Cl16 moved by 0.01500 -0.00001 0.00001
Cl1 -0.00021 -0.00092 0.00113
Cl2 0.00001 0.00095 -0.00141
Cl3 0.00034 -0.00070 0.00155
Cl4 -0.00008 -0.00074 0.00109
Cl5 -0.00015 0.00054 -0.00062
Cl6 0.00004 0.00098 -0.00130
Cl7 0.00001 -0.00031 0.00118
Cl8 -0.00165 0.00858 -0.00303
Cl9 0.01633 -0.00211 0.00088
Cl10 0.00005 -0.00021 0.00127
Cl11 -0.00031 -0.00032 -0.00165
Cl12 0.00873 -0.00438 0.00690
Cl13 0.01214 -0.00264 0.00074
Cl14 0.00042 0.00088 -0.00085
Cl15 -0.00021 -0.00035 0.00134
Cl16 -0.06803 0.00023 0.00140
Cl17 -0.00082 -0.00163 -0.00656
Cl18 0.00001 0.00031 -0.00097
Cl19 0.00010 -0.00059 0.00091
Cl20 0.00006 0.00049 -0.00097
Cl21 0.00002 -0.00041 0.00109
Cl22 0.00021 -0.00041 0.00105
Cl23 -0.00007 0.00173 -0.00178
Cl24 -0.00022 0.00029 -0.00123
Cl25 -0.00095 -0.00077 0.00051
Cl26 0.00010 0.00073 -0.00085
Cl27 -0.00001 -0.00079 0.00097
Cl28 -0.00015 -0.00066 0.00098
Cl29 0.00024 0.00055 -0.00108
Cl30 -0.00006 0.00061 -0.00067
Cl31 0.00019 -0.00046 0.00147
Cl32 0.00003 0.00067 -0.00169
Cl33 -0.00016 -0.00047 0.00086
Cl34 -0.00016 -0.00078 0.00109
Cl35 0.00000 0.00031 -0.00130
Cl36 0.00092 -0.00003 0.00001
Mn1 -0.00006 0.00023 0.00051
Mn2 -0.00048 -0.00009 -0.00057
Mn3 0.01727 0.00531 -0.01135
Mn4 0.00594 0.00287 0.00872
Ni1 0.00022 0.00020 -0.00044
Ni2 0.01098 -0.00745 0.00331
Ni3 -0.00058 -0.00027 -0.00010
Ni4 0.00005 -0.00009 0.00044
Cu1 0.00006 -0.00001 -0.00036
Cu2 -0.00025 -0.00040 -0.00050
Cu3 0.00050 0.00029 0.00044
Cu4 0.00027 0.00046 0.00004
Zn1 0.00026 0.00001 0.00009
Zn2 -0.00029 0.00115 -0.00035
Zn3 0.00010 -0.00003 -0.00050
Zn4 -0.00024 0.00020 0.00039
Zn5 0.00005 -0.00026 0.00043
Zn6 -0.00051 -0.00023 -0.00069

Cl16 moved by -0.01500 0.00001 -0.00001
Cl1 -0.00025 -0.00097 0.00119
Cl2 0.00006 0.00111 -0.00126
Cl3 0.00044 -0.00059 0.00158
Cl4 0.00001 -0.00077 0.00116
Cl5 -0.00015 0.00052 -0.00065
Cl6 0.00003 0.00088 -0.00159
Cl7 -0.00001 -0.00035 0.00110
Cl8 0.00154 -0.00714 0.00067
Cl9 -0.01633 0.00055 0.00107
Cl10 -0.00004 -0.00020 0.00108
Cl11 0.00051 0.00179 -0.00118
Cl12 -0.00834 0.00578 -0.00914
Cl13 -0.01252 0.00094 0.00191
Cl14 -0.00045 0.00020 -0.00123
Cl15 0.00067 -0.00152 0.00107
Cl16 0.06929 -0.00070 -0.00081
Cl17 0.00106 0.00278 0.00405
Cl18 0.00003 0.00067 -0.00092
Cl19 0.00024 -0.00043 0.00098
Cl20 0.00009 0.00054 -0.00093
Cl21 -0.00003 -0.00041 0.00117
Cl22 0.00001 -0.00030 0.00092
Cl23 -0.00037 -0.00008 -0.00073
Cl24 -0.00027 0.00033 -0.00129
Cl25 0.00062 -0.00056 0.00181
Cl26 0.00012 0.00068 -0.00088
Cl27 0.00006 -0.00088 0.00119
Cl28 -0.00013 -0.00055 0.00107
Cl29 0.00025 0.00054 -0.00106
Cl30 -0.00008 0.00060 -0.00061
Cl31 0.00014 -0.00049 0.00149
Cl32 -0.00016 0.00073 -0.00110
Cl33 -0.00008 -0.00052 0.00078
Cl34 -0.00016 -0.00079 0.00110
Cl35 0.00006 0.00025 -0.00124
Cl36 -0.00079 0.00127 -0.00280
Mn1 -0.00026 -0.00034 0.00008
Mn2 0.00069 0.00016 0.00146
Mn3 -0.01890 -0.00599 0.01266
Mn4 -0.00587 -0.00257 -0.00882
Ni1 0.00042 0.00004 -0.00041
Ni2 -0.01092 0.00697 -0.00299
Ni3 -0.00033 0.00014 0.00020
Ni4 -0.00028 -0.00015 0.00040
Cu1 0.00002 0.00022 -0.00033
Cu2 -0.00015 -0.00037 -0.00051
Cu3 0.00045 0.00028 0.00036
Cu4 0.00017 0.00049 -0.00002
Zn1 0.00017 -0.00011 0.00000
Zn2 0.00044 -0.00091 0.00012
Zn3 -0.00014 0.00025 -0.00038
Zn4 0.00007 -0.00041 0.00028
Zn5 -0.00010 -0.00024 0.00050
Zn6 -0.00051 -0.00036 -0.00055

Cl16 moved by 0.00289 0.01472 0.00000
Cl1 -0.00025 0.00022 0.00134
Cl2 0.00006 0.00186 -0.00133
Cl3 0.00032 -0.00033 0.00138
Cl4 -0.00004 0.00015 0.00147
Cl5 -0.00018 0.00099 -0.00050
Cl6 0.00013 0.00233 -0.00117
Cl7 0.00002 -0.00042 0.00117
Cl8 0.00572 0.01376 -0.00814
Cl9 -0.00046 0.00006 0.00299
Cl10 -0.00005 -0.00016 0.00104
Cl11 -0.00099 0.00216 -0.00109
Cl12 -0.00230 -0.00321 -0.00575
Cl13 0.00322 -0.00002 0.00359
Cl14 0.00054 0.00100 -0.00006
Cl15 -0.00032 0.00548 0.00585
Cl16 -0.01323 -0.07153 0.00730
Cl17 -0.00211 -0.00229 0.00006
Cl18 -0.00017 0.00094 -0.00033
Cl19 0.00006 -0.00019 0.00088
Cl20 0.00001 0.00080 -0.00092
Cl21 0.00006 0.00082 0.00135
Cl22 0.00006 -0.00031 0.00077
Cl23 0.00080 0.00346 -0.00309
Cl24 -0.00025 0.00042 -0.00129
Cl25 0.00044 0.00890 0.00671
Cl26 0.00012 0.00072 -0.00075
Cl27 0.00006 -0.00091 0.00125
Cl28 -0.00017 0.00031 0.00149
Cl29 0.00025 0.00059 -0.00102
Cl30 -0.00003 0.00053 -0.00042
Cl31 0.00018 -0.00061 0.00158
Cl32 -0.00010 0.00055 -0.00137
Cl33 -0.00009 -0.00059 0.00077
Cl34 -0.00014 -0.00085 0.00125
Cl35 0.00009 0.00012 -0.00101
Cl36 -0.00043 0.00066 -0.00231
Mn1 0.00031 -0.00327 -0.00034
Mn2 -0.00101 -0.00234 -0.00128
Mn3 0.01319 0.01149 -0.00647
Mn4 0.00286 0.00712 0.00535
Ni1 0.00026 -0.00091 -0.00074
Ni2 -0.00580 0.02777 -0.00374
Ni3 -0.00034 0.00045 0.00019
Ni4 -0.00008 -0.00001 0.00105
Cu1 0.00009 0.00024 -0.00038
Cu2 -0.00020 -0.00037 -0.00075
Cu3 0.00044 0.00030 0.00003
Cu4 0.00031 0.00071 -0.00022
Zn1 0.00008 -0.00067 0.00018
Zn2 0.00080 -0.00062 -0.00264
Zn3 -0.00075 -0.00170 -0.00255
Zn4 -0.00049 -0.00101 0.00079
Zn5 0.00001 -0.00223 0.00026
Zn6 -0.00051 -0.00038 -0.00043

Cl16 moved by -0.00289 -0.01472 0.00000
Cl1 -0.00022 -0.00211 0.00100
Cl2 0.00002 0.00020 -0.00134
Cl3 0.00046 -0.00096 0.00175
Cl4 -0.00003 -0.00167 0.00077
Cl5 -0.00012 0.00008 -0.00077
Cl6 -0.00006 -0.00046 -0.00172
Cl7 -0.00002 -0.00023 0.00110
Cl8 -0.00604 -0.01266 0.00601
Cl9 0.00030 -0.00131 -0.00092
Cl10 0.00006 -0.00026 0.00131
Cl11 0.00122 -0.00067 -0.00173
Cl12 0.00262 0.00475 0.00334
Cl13 -0.00348 -0.00190 -0.00104
Cl14 -0.00056 0.00008 -0.00202
Cl15 0.00076 -0.00719 -0.00331
Cl16 0.01234 0.07228 -0.00602
Cl17 0.00231 0.00340 -0.00265
Cl18 0.00021 0.00003 -0.00156
Cl19 0.00027 -0.00083 0.00100
Cl20 0.00013 0.00023 -0.00098
Cl21 -0.00007 -0.00164 0.00091
Cl22 0.00015 -0.00041 0.00119
Cl23 -0.00118 -0.00173 0.00051
Cl24 -0.00024 0.00020 -0.00123
Cl25 -0.00077 -0.01053 -0.00457
Cl26 0.00010 0.00069 -0.00098
Cl27 -0.00002 -0.00076 0.00092
Cl28 -0.00011 -0.00150 0.00057
Cl29 0.00024 0.00050 -0.00113
Cl30 -0.00011 0.00068 -0.00086
Cl31 0.00016 -0.00036 0.00138
Cl32 -0.00002 0.00085 -0.00141
Cl33 -0.00015 -0.00041 0.00086
Cl34 -0.00018 -0.00073 0.00094
Cl35 -0.00003 0.00044 -0.00151
Cl36 0.00057 0.00056 -0.00045
Mn1 -0.00065 0.00316 0.00092
Mn2 0.00123 0.00235 0.00219
Mn3 -0.01344 -0.01149 0.00681
Mn4 -0.00265 -0.00691 -0.00543
Ni1 0.00040 0.00115 -0.00012
Ni2 0.00676 -0.02989 0.00437
Ni3 -0.00058 -0.00057 -0.00008
Ni4 -0.00015 -0.00023 -0.00020
Cu1 -0.00002 -0.00003 -0.00030
Cu2 -0.00020 -0.00041 -0.00026
Cu3 0.00050 0.00028 0.00076
Cu4 0.00013 0.00024 0.00024
Zn1 0.00035 0.00057 -0.00009
Zn2 -0.00063 0.00089 0.00243
Zn3 0.00069 0.00192 0.00164
Zn4 0.00030 0.00081 -0.00011
Zn5 -0.00005 0.00171 0.00066
Zn6 -0.00051 -0.00022 -0.00081

Cl16 moved by 0.00149 0.00334 0.01455
Cl1 -0.00025 -0.00042 0.00136
Cl2 -0.00002 0.00120 -0.00168
Cl3 0.00034 -0.00053 0.00170
Cl4 -0.00002 -0.00022 0.00116
Cl5 -0.00015 0.00089 -0.00034
Cl6 0.00019 0.00144 -0.00200
Cl7 0.00008 -0.00028 0.00162
Cl8 -0.00016 -0.00303 -0.00309
Cl9 -0.00131 0.00232 -0.00023
Cl10 0.00005 -0.00022 0.00156
Cl11 -0.00040 0.00135 -0.00310
Cl12 0.00843 -0.00785 0.00337
Cl13 0.00233 0.00087 0.00016
Cl14 0.00033 0.00161 -0.00040
Cl15 -0.00046 0.00423 0.00302
Cl16 -0.00607 -0.01118 -0.07745
Cl17 -0.00590 0.00227 0.00926
Cl18 0.00000 0.00125 -0.00049
Cl19 0.00015 -0.00059 0.00111
Cl20 0.00004 0.00066 -0.00064
Cl21 -0.00008 -0.00006 0.00135
Cl22 0.00029 -0.00039 0.00145
Cl23 -0.00048 -0.00021 -0.00079
Cl24 -0.00022 0.00037 -0.00098
Cl25 -0.00025 0.00846 0.00388
Cl26 0.00012 0.00088 -0.00055
Cl27 0.00008 -0.00069 0.00162
Cl28 -0.00022 -0.00006 0.00111
Cl29 0.00024 0.00062 -0.00070
Cl30 -0.00010 0.00084 -0.00026
Cl31 0.00008 -0.00026 0.00197
Cl32 -0.00024 0.00091 -0.00003
Cl33 -0.00018 -0.00040 0.00113
Cl34 -0.00012 -0.00058 0.00147
Cl35 0.00006 0.00052 -0.00081
Cl36 0.00136 -0.00053 0.00059
Mn1 0.00052 -0.00214 0.00098
Mn2 -0.00039 -0.00202 0.00220
Mn3 -0.01473 -0.00135 0.01553
Mn4 0.01246 0.01293 0.03222
Ni1 0.00040 -0.00052 -0.00073
Ni2 0.00399 -0.00457 0.01175
Ni3 -0.00027 -0.00043 -0.00097
Ni4 0.00002 0.00029 -0.00039
Cu1 0.00003 0.00002 -0.00106
Cu2 -0.00023 -0.00074 -0.00134
Cu3 0.00037 -0.00022 -0.00051
Cu4 0.00001 -0.00007 -0.00101
Zn1 0.00018 -0.00022 -0.00042
Zn2 0.00117 -0.00243 -0.00001
Zn3 -0.00037 -0.00143 -0.00136
Zn4 0.00003 0.00042 0.00031
Zn5 -0.00028 -0.00040 0.00072
Zn6 -0.00043 -0.00028 -0.00129

Cl16 moved by -0.00149 -0.00334 -0.01455
Cl1 -0.00021 -0.00147 0.00096
Cl2 0.00009 0.00086 -0.00099
Cl3 0.00044 -0.00076 0.00142
Cl4 -0.00005 -0.00130 0.00109
Cl5 -0.00015 0.00017 -0.00093
Cl6 -0.00012 0.00043 -0.00089
Cl7 -0.00008 -0.00037 0.00065
Cl8 0.00001 0.00454 0.00069
Cl9 0.00120 -0.00361 0.00238
Cl10 -0.00004 -0.00020 0.00079
Cl11 0.00060 0.00013 0.00025
Cl12 -0.00791 0.00916 -0.00565
Cl13 -0.00266 -0.00277 0.00234
Cl14 -0.00036 -0.00053 -0.00170
Cl15 0.00090 -0.00600 -0.00057
Cl16 0.00510 0.00863 0.07751
Cl17 0.00593 -0.00110 -0.01150
Cl18 0.00004 -0.00026 -0.00141
Cl19 0.00019 -0.00042 0.00078
Cl20 0.00010 0.00037 -0.00126
Cl21 0.00007 -0.00076 0.00091
Cl22 -0.00008 -0.00032 0.00052
Cl23 0.00007 0.00186 -0.00172
Cl24 -0.00026 0.00025 -0.00155
Cl25 -0.00009 -0.01000 -0.00162
Cl26 0.00010 0.00052 -0.00117
Cl27 -0.00003 -0.00097 0.00054
Cl28 -0.00005 -0.00114 0.00096
Cl29 0.00025 0.00047 -0.00144
Cl30 -0.00005 0.00037 -0.00102
Cl31 0.00025 -0.00070 0.00099
Cl32 0.00014 0.00049 -0.00283
Cl33 -0.00007 -0.00059 0.00050
Cl34 -0.00021 -0.00099 0.00072
Cl35 -0.00001 0.00004 -0.00173
Cl36 -0.00126 0.00179 -0.00340
Mn1 -0.00086 0.00203 -0.00042
Mn2 0.00062 0.00205 -0.00133
Mn3 0.01453 0.00116 -0.01547
Mn4 -0.01120 -0.01168 -0.03044
Ni1 0.00025 0.00076 -0.00011
Ni2 -0.00413 0.00474 -0.01165
Ni3 -0.00065 0.00030 0.00108
Ni4 -0.00024 -0.00053 0.00125
Cu1 0.00004 0.00020 0.00038
Cu2 -0.00017 -0.00003 0.00033
Cu3 0.00058 0.00079 0.00131
Cu4 0.00043 0.00102 0.00103
Zn1 0.00025 0.00012 0.00052
Zn2 -0.00100 0.00267 -0.00017
Zn3 0.00032 0.00165 0.00047
Zn4 -0.00022 -0.00063 0.00036
Zn5 0.00023 -0.00011 0.00020
Zn6 -0.00059 -0.00031 0.00006

Cl17 moved by 0.01500 -0.00001 0.00001
Cl1 -0.00025 -0.00083 0.00140
Cl2 -0.00002 0.00093 -0.00134
Cl3 0.00037 -0.00070 0.00156
Cl4 -0.00029 -0.00036 0.00098
Cl5 -0.00024 0.00041 -0.00067
Cl6 0.00005 0.00096 -0.00154
Cl7 0.00082 -0.00089 0.00243
Cl8 -0.00057 0.00129 -0.00113
Cl9 0.00034 -0.00024 0.00124
Cl10 0.00011 0.00050 0.00085
Cl11 0.00009 0.00070 -0.00149
Cl12 0.01252 -0.00110 -0.00177
Cl13 0.00941 -0.00553 0.01099
Cl14 0.01706 0.00018 -0.00100
Cl15 -0.00102 0.00602 -0.00022
Cl16 -0.00099 -0.00283 -0.00439
Cl17 -0.06482 -0.00115 -0.00018
Cl18 -0.00063 -0.00055 -0.00167
Cl19 0.00021 -0.00052 0.00099
Cl20 0.00008 0.00045 -0.00096
Cl21 -0.00001 -0.00047 0.00111
Cl22 0.00008 -0.00035 0.00099
Cl23 -0.00011 0.00076 -0.00108
Cl24 -0.00030 0.00026 -0.00127
Cl25 -0.00018 -0.00084 0.00114
Cl26 0.00007 0.00075 -0.00083
Cl27 0.00005 -0.00093 0.00013
Cl28 -0.00014 -0.00061 0.00102
Cl29 0.00033 0.00048 -0.00097
Cl30 -0.00004 0.00067 -0.00063
Cl31 0.00019 -0.00050 0.00147
Cl32 -0.00005 0.00073 -0.00143
Cl33 -0.00013 -0.00048 0.00083
Cl34 -0.00023 -0.00071 0.00105
Cl35 0.00002 0.00028 -0.00127
Cl36 0.00003 0.00065 -0.00137
Mn1 -0.00026 0.00008 0.00035
Mn2 0.00022 -0.00016 0.00046
Mn3 0.00632 0.00231 0.00904
Mn4 0.01733 0.00545 -0.01222
Ni1 0.00034 0.00032 -0.00055
Ni2 -0.00035 0.00089 -0.00013
Ni3 -0.00051 -0.00008 0.00005
Ni4 -0.00011 -0.00023 0.00036
Cu1 0.00014 0.00010 -0.00037
Cu2 -0.00025 -0.00069 -0.00070
Cu3 0.00056 0.00033 0.00045
Cu4 0.00024 0.00044 0.00002
Zn1 0.00026 -0.00005 -0.00008
Zn2 0.00529 -0.00537 0.00203
Zn3 -0.00042 0.00040 -0.00183
Zn4 -0.00006 -0.00003 0.00021
Zn5 0.00004 -0.00010 0.00052
Zn6 -0.00061 -0.00002 -0.00063

Cl17 moved by -0.01500 0.00001 -0.00001
Cl1 -0.00021 -0.00107 0.00092
Cl2 0.00010 0.00113 -0.00134
Cl3 0.00041 -0.00060 0.00156
Cl4 0.00023 -0.00116 0.00126
Cl5 -0.00006 0.00067 -0.00060
Cl6 0.00001 0.00091 -0.00135
Cl7 -0.00080 0.00022 -0.00013
Cl8 0.00036 0.00021 -0.00121
Cl9 -0.00040 -0.00108 0.00084
Cl10 -0.00010 -0.00092 0.00150
Cl11 0.00010 0.00076 -0.00133
Cl12 -0.01213 0.00239 -0.00073
Cl13 -0.00981 0.00371 -0.00861
Cl14 -0.01715 0.00116 -0.00096
Cl15 0.00137 -0.00788 0.00266
Cl16 0.00090 0.00129 0.00665
Cl17 0.06358 0.00135 -0.00067
Cl18 0.00065 0.00147 -0.00026
Cl19 0.00012 -0.00049 0.00089
Cl20 0.00006 0.00057 -0.00095
Cl21 0.00000 -0.00036 0.00115
Cl22 0.00012 -0.00037 0.00097
Cl23 -0.00032 0.00089 -0.00143
Cl24 -0.00019 0.00036 -0.00124
Cl25 -0.00017 -0.00055 0.00115
Cl26 0.00015 0.00066 -0.00089
Cl27 0.00000 -0.00074 0.00203
Cl28 -0.00014 -0.00059 0.00103
Cl29 0.00016 0.00061 -0.00117
Cl30 -0.00011 0.00055 -0.00065
Cl31 0.00014 -0.00049 0.00150
Cl32 -0.00007 0.00067 -0.00134
Cl33 -0.00011 -0.00053 0.00079
Cl34 -0.00009 -0.00086 0.00114
Cl35 0.00005 0.00029 -0.00124
Cl36 0.00011 0.00059 -0.00141
Mn1 -0.00007 -0.00018 0.00024
Mn2 0.00000 0.00021 0.00044
Mn3 -0.00627 -0.00259 -0.00927
Mn4 -0.01560 -0.00474 0.01060
Ni1 0.00030 -0.00007 -0.00030
Ni2 0.00024 -0.00081 0.00040
Ni3 -0.00042 -0.00005 0.00005
Ni4 -0.00012 -0.00001 0.00047
Cu1 -0.00006 0.00011 -0.00032
Cu2 -0.00015 -0.00009 -0.00032
Cu3 0.00038 0.00024 0.00035
Cu4 0.00020 0.00050 -0.00001
Zn1 0.00018 -0.00005 0.00017
Zn2 -0.00518 0.00609 -0.00229
Zn3 0.00040 -0.00022 0.00097
Zn4 -0.00012 -0.00018 0.00046
Zn5 -0.00008 -0.00040 0.00041
Zn6 -0.00041 -0.00057 -0.00062

Cl17 moved by 0.00289 0.01472 0.00000
Cl1 -0.00011 0.00050 0.00143
Cl2 -0.00002 0.00134 -0.00157
Cl3 0.00030 0.00020 0.00149
Cl4 0.00030 -0.00086 0.00130
Cl5 -0.00010 0.00137 -0.00037
Cl6 0.00011 0.00215 -0.00148
Cl7 -0.00049 -0.00030 0.00015
Cl8 -0.00088 0.00763 0.00353
Cl9 0.00039 -0.00025 0.00205
Cl10 0.00072 0.00215 -0.00032
Cl11 0.00004 0.00166 -0.00108
Cl12 0.00354 0.00163 0.00114
Cl13 -0.00416 -0.00516 -0.00495
Cl14 -0.00063 0.00195 0.00100
Cl15 0.00836 0.01308 -0.00637
Cl16 -0.00238 -0.00356 0.00260
Cl17 -0.01318 -0.06746 0.00559
Cl18 0.00116 0.01136 0.00546
Cl19 0.00016 -0.00043 0.00089
Cl20 0.00011 0.00193 -0.00064
Cl21 -0.00006 -0.00013 0.00112
Cl22 0.00013 -0.00037 0.00102
Cl23 -0.00027 0.00088 -0.00142
Cl24 -0.00036 0.00072 -0.00131
Cl25 -0.00027 -0.00016 0.00181
Cl26 0.00013 0.00069 -0.00085
Cl27 -0.00008 -0.00117 0.00087
Cl28 -0.00015 -0.00003 0.00125
Cl29 0.00020 0.00076 -0.00121
Cl30 -0.00006 0.00048 -0.00059
Cl31 0.00020 -0.00069 0.00176
Cl32 -0.00005 0.00064 -0.00121
Cl33 -0.00013 -0.00056 0.00091
Cl34 -0.00007 -0.00104 0.00127
Cl35 0.00004 0.00019 -0.00107
Cl36 0.00010 0.00050 -0.00133
Mn1 -0.00030 -0.00138 -0.00002
Mn2 -0.00055 -0.00199 -0.00155
Mn3 0.00241 0.00709 0.00467
Mn4 0.01372 0.01232 -0.00729
Ni1 0.00132 -0.00271 -0.00031
Ni2 0.00075 -0.00063 -0.00232
Ni3 -0.00042 0.00005 -0.00027
Ni4 -0.00005 0.00005 0.00038
Cu1 0.00011 0.00014 0.00029
Cu2 -0.00018 0.00016 -0.00022
Cu3 0.00056 0.00064 0.00028
Cu4 0.00024 0.00058 -0.00035
Zn1 0.00015 -0.00219 -0.00024
Zn2 -0.00714 0.02341 -0.00277
Zn3 -0.00213 -0.00272 -0.00220
Zn4 -0.00012 -0.00014 0.00060
Zn5 -0.00011 -0.00089 0.00071
Zn6 -0.00081 -0.00144 -0.00026

Cl17 moved by -0.00289 -0.01472 0.00000
Cl1 -0.00035 -0.00241 0.00089
Cl2 0.00009 0.00071 -0.00110
Cl3 0.00048 -0.00150 0.00163
Cl4 -0.00034 -0.00071 0.00094
Cl5 -0.00020 -0.00030 -0.00091
Cl6 -0.00004 -0.00029 -0.00142
Cl7 0.00048 -0.00034 0.00212
Cl8 0.00070 -0.00632 -0.00601
Cl9 -0.00046 -0.00106 0.00003
Cl10 -0.00075 -0.00265 0.00273
Cl11 0.00015 -0.00019 -0.00173
Cl12 -0.00328 -0.00013 -0.00353
Cl13 0.00381 0.00321 0.00749
Cl14 0.00068 -0.00089 -0.00307
Cl15 -0.00769 -0.01458 0.00855
Cl16 0.00232 0.00207 -0.00025
Cl17 0.01403 0.06665 -0.00711
Cl18 -0.00110 -0.01014 -0.00717
Cl19 0.00018 -0.00059 0.00099
Cl20 0.00002 -0.00090 -0.00125
Cl21 0.00005 -0.00070 0.00114
Cl22 0.00008 -0.00035 0.00094
Cl23 -0.00016 0.00077 -0.00108
Cl24 -0.00012 -0.00010 -0.00121
Cl25 -0.00007 -0.00123 0.00048
Cl26 0.00009 0.00072 -0.00087
Cl27 0.00013 -0.00050 0.00128
Cl28 -0.00013 -0.00118 0.00080
Cl29 0.00029 0.00034 -0.00093
Cl30 -0.00009 0.00073 -0.00068
Cl31 0.00013 -0.00029 0.00121
Cl32 -0.00007 0.00076 -0.00156
Cl33 -0.00011 -0.00045 0.00072
Cl34 -0.00025 -0.00053 0.00092
Cl35 0.00002 0.00037 -0.00145
Cl36 0.00004 0.00074 -0.00144
Mn1 -0.00004 0.00128 0.00061
Mn2 0.00079 0.00204 0.00248
Mn3 -0.00250 -0.00727 -0.00493
Mn4 -0.01332 -0.01227 0.00661
Ni1 -0.00065 0.00296 -0.00052
Ni2 -0.00089 0.00067 0.00257
Ni3 -0.00050 -0.00018 0.00037
Ni4 -0.00018 -0.00028 0.00046
Cu1 -0.00004 0.00006 -0.00099
Cu2 -0.00022 -0.00094 -0.00080
Cu3 0.00038 -0.00007 0.00051
Cu4 0.00020 0.00036 0.00037
Zn1 0.00028 0.00210 0.00033
Zn2 0.00626 -0.02135 0.00223
Zn3 0.00206 0.00296 0.00131
Zn4 -0.00006 -0.00006 0.00007
Zn5 0.00006 0.00039 0.00022
Zn6 -0.00020 0.00084 -0.00099

Cl17 moved by 0.00149 0.00334 0.01455
Cl1 -0.00003 -0.00051 0.00050
Cl2 -0.00002 0.00109 -0.00112
Cl3 0.00028 -0.00041 0.00117
Cl4 -0.00014 -0.00071 0.00011
Cl5 -0.00012 0.00115 -0.00065
Cl6 0.00002 0.00142 -0.00126
Cl7 0.00100 -0.00124 0.00264
Cl8 -0.00089 0.00625 0.00076
Cl9 0.00029 0.00038 0.00177
Cl10 -0.00017 -0.00098 0.00139
Cl11 0.00004 0.00139 -0.00136
Cl12 0.00266 0.00261 -0.00216
Cl13 0.00816 -0.00866 0.00596
Cl14 -0.00113 0.00354 -0.00243
Cl15 -0.00011 -0.00422 -0.00130
Cl16 -0.00568 0.00082 0.01138
Cl17 -0.00580 -0.00795 -0.07743
Cl18 0.00064 0.00972 0.00208
Cl19 0.00021 -0.00045 0.00135
Cl20 0.00000 0.00113 -0.00076
Cl21 -0.00004 -0.00034 0.00150
Cl22 0.00011 -0.00023 0.00145
Cl23 -0.00016 0.00073 -0.00073
Cl24 -0.00023 0.00034 -0.00116
Cl25 -0.00017 0.00003 0.00169
Cl26 0.00014 0.00072 -0.00063
Cl27 -0.00045 -0.00082 0.00469
Cl28 -0.00015 -0.00026 0.00145
Cl29 0.00034 0.00048 -0.00064
Cl30 -0.00018 0.00082 -0.00016
Cl31 0.00009 -0.00023 0.00192
Cl32 -0.00003 0.00095 -0.00081
Cl33 -0.00016 -0.00029 0.00118
Cl34 -0.00018 -0.00061 0.00138
Cl35 0.00014 0.00056 -0.00069
Cl36 0.00012 0.00066 -0.00086
Mn1 -0.00011 -0.00077 -0.00021
Mn2 -0.00020 -0.00160 -0.00057
Mn3 0.01146 0.01156 0.03065
Mn4 -0.01428 -0.00101 0.01536
Ni1 0.00132 -0.00186 0.00073
Ni2 0.00091 -0.00223 0.00005
Ni3 -0.00045 -0.00053 -0.00100
Ni4 -0.00007 -0.00031 -0.00055
Cu1 0.00004 0.00063 -0.00087
Cu2 0.00001 -0.00068 -0.00132
Cu3 0.00009 -0.00027 -0.00063
Cu4 0.00017 -0.00007 -0.00096
Zn1 -0.00002 -0.00041 0.00039
Zn2 0.00393 -0.00679 0.00787
Zn3 -0.00082 -0.00217 0.00199
Zn4 0.00000 -0.00001 -0.00051
Zn5 -0.00005 -0.00029 -0.00012
Zn6 -0.00033 -0.00002 -0.00055

Cl17 moved by -0.00149 -0.00334 -0.01455
Cl1 -0.00043 -0.00140 0.00181
Cl2 0.00010 0.00097 -0.00154
Cl3 0.00050 -0.00089 0.00195
Cl4 0.00006 -0.00081 0.00212
Cl5 -0.00018 -0.00008 -0.00063
Cl6 0.00005 0.00044 -0.00163
Cl7 -0.00097 0.00055 -0.00034
Cl8 0.00071 -0.00487 -0.00315
Cl9 -0.00034 -0.00169 0.00033
Cl10 0.00018 0.00055 0.00096
Cl11 0.00015 0.00007 -0.00146
Cl12 -0.00234 -0.00112 -0.00018
Cl13 -0.00866 0.00691 -0.00349
Cl14 0.00115 -0.00246 0.00028
Cl15 0.00050 0.00228 0.00378
Cl16 0.00580 -0.00237 -0.00939
Cl17 0.00693 0.01015 0.07712
Cl18 -0.00061 -0.00860 -0.00396
Cl19 0.00012 -0.00056 0.00053
Cl20 0.00015 -0.00010 -0.00114
Cl21 0.00004 -0.00049 0.00076
Cl22 0.00009 -0.00049 0.00051
Cl23 -0.00027 0.00093 -0.00178
Cl24 -0.00025 0.00028 -0.00136
Cl25 -0.00017 -0.00143 0.00061
Cl26 0.00008 0.00069 -0.00109
Cl27 0.00046 -0.00086 -0.00238
Cl28 -0.00013 -0.00095 0.00061
Cl29 0.00015 0.00061 -0.00149
Cl30 0.00003 0.00040 -0.00111
Cl31 0.00025 -0.00075 0.00105
Cl32 -0.00009 0.00046 -0.00196
Cl33 -0.00007 -0.00071 0.00045
Cl34 -0.00014 -0.00096 0.00081
Cl35 -0.00007 0.00001 -0.00182
Cl36 0.00002 0.00059 -0.00191
Mn1 -0.00022 0.00068 0.00079
Mn2 0.00043 0.00165 0.00147
Mn3 -0.01259 -0.01278 -0.03278
Mn4 0.01459 0.00122 -0.01576
Ni1 -0.00066 0.00211 -0.00156
Ni2 -0.00105 0.00231 0.00017
Ni3 -0.00047 0.00039 0.00110
Ni4 -0.00016 0.00007 0.00139
Cu1 0.00003 -0.00041 0.00017
Cu2 -0.00041 -0.00011 0.00029
Cu3 0.00084 0.00084 0.00142
Cu4 0.00027 0.00101 0.00098
Zn1 0.00044 0.00032 -0.00029
Zn2 -0.00375 0.00695 -0.00796
Zn3 0.00078 0.00241 -0.00283
Zn4 -0.00018 -0.00020 0.00117
Zn5 0.00001 -0.00021 0.00104
Zn6 -0.00069 -0.00056 -0.00070

Cl18 moved by 0.01500 -0.00001 0.00001
Cl1 -0.00169 0.00960 -0.00184
Cl2 -0.00001 0.00111 -0.00136
Cl3 0.00003 -0.00175 0.00112
Cl4 0.00885 -0.00762 0.01070
Cl5 0.01664 0.00204 0.00076
Cl6 0.00015 0.00090 -0.00123
Cl7 -0.00005 -0.00040 0.00100
Cl8 -0.00004 0.00078 -0.00120
Cl9 -0.00003 -0.00068 0.00106
Cl10 0.00001 -0.00007 0.00138
Cl11 0.00004 0.00064 -0.00141
Cl12 0.00014 0.00071 -0.00117
Cl13 -0.00040 -0.00096 0.00088
Cl14 0.01937 -0.00103 -0.00201
Cl15 -0.00165 -0.00360 -0.00757
Cl16 -0.00004 -0.00096 0.00117
Cl17 -0.00056 0.00189 -0.00083
Cl18 -0.06484 0.00321 -0.00086
Cl19 0.00016 -0.00049 0.00095
Cl20 -0.00095 0.00019 -0.00186
Cl21 -0.00003 -0.00037 0.00114
Cl22 0.00013 -0.00037 0.00095
Cl23 -0.00020 0.00087 -0.00132
Cl24 -0.00028 0.00031 -0.00135
Cl25 -0.00018 -0.00074 0.00113
Cl26 0.00010 0.00068 -0.00087
Cl27 0.00004 -0.00043 0.00098
Cl28 -0.00009 -0.00062 0.00108
Cl29 0.00026 0.00049 -0.00107
Cl30 -0.00005 0.00060 -0.00062
Cl31 0.00026 -0.00056 0.00012
Cl32 -0.00001 0.00072 -0.00143
Cl33 -0.00019 -0.00047 0.00077
Cl34 0.00041 -0.00134 0.00187
Cl35 -0.00001 0.00030 -0.00128
Cl36 0.00006 0.00060 -0.00139
Mn1 -0.00013 -0.00002 0.00012
Mn2 0.00014 0.00013 0.00049
Mn3 0.00004 -0.00009 -0.00014
Mn4 -0.00019 0.00108 -0.00086
Ni1 0.01219 -0.00737 0.00378
Ni2 -0.00018 0.00016 0.00009
Ni3 -0.00034 0.00003 0.00014
Ni4 -0.00011 -0.00013 0.00045
Cu1 0.00003 0.00008 -0.00040
Cu2 -0.00019 -0.00021 -0.00040
Cu3 0.00054 0.00024 0.00038
Cu4 0.00019 0.00035 -0.00006
Zn1 -0.00025 -0.00048 -0.00110
Zn2 0.00538 0.00099 0.00577
Zn3 0.00811 0.00271 -0.00509
Zn4 -0.00013 -0.00014 0.00037
Zn5 -0.00004 -0.00041 0.00040
Zn6 -0.00035 -0.00010 -0.00035

Cl18 moved by -0.01500 0.00001 -0.00001
Cl1 0.00114 -0.01148 0.00415
Cl2 0.00009 0.00095 -0.00132
Cl3 0.00078 0.00047 0.00200
Cl4 -0.00902 0.00622 -0.00860
Cl5 -0.01689 -0.00067 -0.00188
Cl6 -0.00008 0.00097 -0.00167
Cl7 0.00005 -0.00025 0.00128
Cl8 -0.00014 0.00065 -0.00115
Cl9 -0.00004 -0.00061 0.00102
Cl10 0.00000 -0.00035 0.00097
Cl11 0.00017 0.00083 -0.00143
Cl12 0.00023 0.00076 -0.00120
Cl13 0.00004 -0.00092 0.00164
Cl14 -0.01939 0.00182 -0.00023
Cl15 0.00197 0.00175 0.00999
Cl16 -0.00002 -0.00058 0.00112
Cl17 0.00072 -0.00066 -0.00166
Cl18 0.06386 -0.00325 0.00063
Cl19 0.00018 -0.00053 0.00095
Cl20 0.00108 0.00077 -0.00008
Cl21 0.00002 -0.00045 0.00112
Cl22 0.00009 -0.00034 0.00102
Cl23 -0.00022 0.00077 -0.00119
Cl24 -0.00020 0.00031 -0.00116
Cl25 -0.00016 -0.00065 0.00116
Cl26 0.00012 0.00072 -0.00085
Cl27 0.00001 -0.00123 0.00118
Cl28 -0.00018 -0.00058 0.00098
Cl29 0.00024 0.00059 -0.00107
Cl30 -0.00009 0.00061 -0.00066
Cl31 0.00008 -0.00040 0.00284
Cl32 -0.00011 0.00069 -0.00137
Cl33 -0.00006 -0.00052 0.00087
Cl34 -0.00071 -0.00024 0.00036
Cl35 0.00007 0.00026 -0.00126
Cl36 0.00008 0.00062 -0.00137
Mn1 -0.00021 -0.00008 0.00046
Mn2 0.00008 -0.00008 0.00042
Mn3 0.00003 -0.00001 0.00025
Mn4 0.00026 -0.00094 0.00044
Ni1 -0.01178 0.00823 -0.00473
Ni2 0.00006 -0.00009 0.00014
Ni3 -0.00058 -0.00017 -0.00003
Ni4 -0.00012 -0.00012 0.00039
Cu1 0.00005 0.00013 -0.00029
Cu2 -0.00021 -0.00056 -0.00062
Cu3 0.00041 0.00033 0.00041
Cu4 0.00024 0.00059 0.00008
Zn1 0.00070 0.00034 0.00121
Zn2 -0.00531 -0.00098 -0.00644
Zn3 -0.00661 -0.00197 0.00322
Zn4 -0.00005 -0.00007 0.00030
Zn5 0.00000 -0.00009 0.00053
Zn6 -0.00068 -0.00049 -0.00089

Cl18 moved by 0.00289 0.01472 0.00000
Cl1 0.00625 0.01624 -0.00720
Cl2 0.00003 0.00095 -0.00121
Cl3 -0.00084 0.00057 0.00199
Cl4 -0.00277 -0.00539 -0.00273
Cl5 0.00243 0.00188 0.00161
Cl6 -0.00002 0.00091 -0.00151
Cl7 -0.00001 0.00026 0.00113
Cl8 -0.00007 0.00187 -0.00105
Cl9 0.00000 -0.00023 0.00127
Cl10 0.00020 0.00105 0.00158
Cl11 0.00001 0.00106 -0.00158
Cl12 0.00019 0.00159 -0.00082
Cl13 -0.00031 -0.00136 0.00151
Cl14 0.00565 0.00201 0.00143
Cl15 -0.00275 -0.00471 0.00253
Cl16 -0.00021 -0.00031 0.00181
Cl17 -0.00102 0.01163 0.00559
Cl18 -0.00880 -0.07939 0.00571
Cl19 0.00018 -0.00052 0.00114
Cl20 0.00048 0.01040 0.00461
Cl21 0.00001 -0.00042 0.00122
Cl22 0.00010 -0.00044 0.00124
Cl23 -0.00020 0.00074 -0.00102
Cl24 -0.00031 0.00112 -0.00096
Cl25 -0.00020 -0.00046 0.00120
Cl26 0.00013 0.00090 -0.00082
Cl27 0.00013 0.00090 0.00026
Cl28 -0.00015 -0.00053 0.00106
Cl29 0.00023 0.00163 -0.00081
Cl30 -0.00006 0.00075 -0.00063
Cl31 0.00019 -0.00081 0.00097
Cl32 -0.00002 0.00065 -0.00132
Cl33 -0.00008 -0.00070 0.00096
Cl34 -0.00056 -0.00057 0.00042
Cl35 0.00004 0.00028 -0.00122
Cl36 0.00008 0.00054 -0.00118
Mn1 -0.00016 -0.00009 0.00038
Mn2 -0.00002 -0.00051 0.00058
Mn3 -0.00091 -0.00166 -0.00237
Mn4 0.00126 -0.00050 -0.00301
Ni1 -0.00744 0.03196 -0.00492
Ni2 -0.00015 -0.00095 -0.00021
Ni3 -0.00032 0.00021 -0.00012
Ni4 -0.00006 -0.00005 0.00003
Cu1 0.00004 -0.00130 -0.00065
Cu2 -0.00027 -0.00095 -0.00027
Cu3 0.00047 0.00018 0.00077
Cu4 0.00015 0.00077 0.00013
Zn1 -0.00107 -0.00246 -0.00202
Zn2 0.00157 0.00591 0.00139
Zn3 0.00893 0.01093 -0.00398
Zn4 -0.00008 -0.00004 -0.00011
Zn5 0.00003 -0.00012 0.00027
Zn6 0.00007 -0.00338 -0.00110

Cl18 moved by -0.00289 -0.01472 0.00000
Cl1 -0.00655 -0.01768 0.00925
Cl2 0.00004 0.00111 -0.00146
Cl3 0.00159 -0.00189 0.00114
Cl4 0.00277 0.00378 0.00503
Cl5 -0.00261 -0.00085 -0.00287
Cl6 0.00009 0.00095 -0.00138
Cl7 0.00001 -0.00091 0.00114
Cl8 -0.00011 -0.00044 -0.00132
Cl9 -0.00007 -0.00107 0.00081
Cl10 -0.00019 -0.00147 0.00077
Cl11 0.00019 0.00041 -0.00125
Cl12 0.00017 -0.00011 -0.00155
Cl13 -0.00006 -0.00050 0.00101
Cl14 -0.00585 -0.00088 -0.00354
Cl15 0.00316 0.00292 0.00003
Cl16 0.00016 -0.00123 0.00046
Cl17 0.00122 -0.01075 -0.00829
Cl18 0.00968 0.07802 -0.00655
Cl19 0.00015 -0.00050 0.00075
Cl20 -0.00035 -0.00914 -0.00636
Cl21 -0.00002 -0.00041 0.00104
Cl22 0.00011 -0.00027 0.00073
Cl23 -0.00022 0.00091 -0.00149
Cl24 -0.00017 -0.00051 -0.00156
Cl25 -0.00015 -0.00093 0.00109
Cl26 0.00009 0.00050 -0.00091
Cl27 -0.00009 -0.00263 0.00195
Cl28 -0.00013 -0.00068 0.00100
Cl29 0.00026 -0.00054 -0.00132
Cl30 -0.00009 0.00046 -0.00064
Cl31 0.00015 -0.00015 0.00198
Cl32 -0.00010 0.00076 -0.00147
Cl33 -0.00016 -0.00029 0.00068
Cl34 0.00024 -0.00099 0.00178
Cl35 0.00001 0.00029 -0.00131
Cl36 0.00007 0.00069 -0.00157
Mn1 -0.00018 -0.00001 0.00020
Mn2 0.00025 0.00057 0.00032
Mn3 0.00101 0.00155 0.00252
Mn4 -0.00123 0.00060 0.00258
Ni1 0.00696 -0.02952 0.00368
Ni2 0.00002 0.00102 0.00044
Ni3 -0.00060 -0.00035 0.00022
Ni4 -0.00016 -0.00020 0.00081
Cu1 0.00003 0.00152 -0.00004
Cu2 -0.00012 0.00017 -0.00075
Cu3 0.00047 0.00039 0.00002
Cu4 0.00029 0.00017 -0.00011
Zn1 0.00150 0.00239 0.00211
Zn2 -0.00160 -0.00574 -0.00197
Zn3 -0.00860 -0.01078 0.00288
Zn4 -0.00010 -0.00017 0.00078
Zn5 -0.00008 -0.00037 0.00065
Zn6 -0.00108 0.00279 -0.00014

Cl18 moved by 0.00149 0.00334 0.01455
Cl1 -0.00061 -0.00549 -0.00089
Cl2 0.00009 0.00105 -0.00071
Cl3 -0.00029 0.00002 -0.00027
Cl4 0.01027 -0.01076 0.00614
Cl5 0.00089 0.00384 -0.00167
Cl6 0.00008 0.00072 -0.00084
Cl7 -0.00009 -0.00027 0.00073
Cl8 -0.00013 0.00123 -0.00099
Cl9 -0.00002 -0.00044 0.00136
Cl10 0.00023 0.00017 0.00059
Cl11 0.00005 0.00077 -0.00128
Cl12 0.00012 0.00129 -0.00115
Cl13 -0.00061 -0.00081 0.00067
Cl14 0.00362 0.00292 -0.00227
Cl15 -0.00913 0.00098 0.01954
Cl16 -0.00009 -0.00007 0.00162
Cl17 -0.00088 0.00948 0.00195
Cl18 -0.00583 -0.01046 -0.08194
Cl19 0.00017 -0.00031 0.00147
Cl20 -0.00022 0.01007 0.00164
Cl21 0.00001 -0.00036 0.00165
Cl22 0.00007 -0.00011 0.00152
Cl23 -0.00023 0.00099 -0.00054
Cl24 -0.00023 0.00092 -0.00123
Cl25 -0.00019 -0.00064 0.00149
Cl26 0.00014 0.00074 -0.00075
Cl27 0.00003 -0.00128 0.00111
Cl28 -0.00009 -0.00064 0.00145
Cl29 0.00021 0.00122 -0.00079
Cl30 -0.00006 0.00053 -0.00041
Cl31 -0.00089 -0.00088 0.00551
Cl32 -0.00014 0.00094 -0.00083
Cl33 -0.00021 -0.00035 0.00105
Cl34 0.00043 -0.00156 0.00192
Cl35 0.00011 0.00028 -0.00091
Cl36 0.00009 0.00086 -0.00086
Mn1 0.00000 0.00014 -0.00050
Mn2 0.00000 0.00011 -0.00006
Mn3 -0.00057 -0.00126 -0.00113
Mn4 0.00172 -0.00272 -0.00007
Ni1 0.00438 -0.00416 0.01137
Ni2 0.00004 -0.00049 -0.00021
Ni3 -0.00073 -0.00056 -0.00106
Ni4 -0.00015 -0.00067 -0.00064
Cu1 -0.00009 -0.00015 -0.00009
Cu2 -0.00007 -0.00011 -0.00019
Cu3 0.00036 0.00087 -0.00004
Cu4 0.00056 0.00043 -0.00071
Zn1 -0.00020 -0.00226 0.00201
Zn2 0.00985 0.00988 0.02550
Zn3 -0.01199 -0.00026 0.01422
Zn4 -0.00007 -0.00052 -0.00095
Zn5 -0.00002 -0.00029 -0.00080
Zn6 0.00031 -0.00256 0.00027

Cl18 moved by -0.00149 -0.00334 -0.01455
Cl1 0.00011 0.00349 0.00327
Cl2 -0.00001 0.00101 -0.00196
Cl3 0.00107 -0.00132 0.00338
Cl4 -0.01052 0.00943 -0.00398
Cl5 -0.00117 -0.00278 0.00033
Cl6 -0.00001 0.00115 -0.00205
Cl7 0.00009 -0.00039 0.00153
Cl8 -0.00006 0.00020 -0.00136
Cl9 -0.00005 -0.00085 0.00072
Cl10 -0.00021 -0.00060 0.00175
Cl11 0.00016 0.00071 -0.00155
Cl12 0.00024 0.00019 -0.00121
Cl13 0.00027 -0.00105 0.00189
Cl14 -0.00369 -0.00181 0.00023
Cl15 0.00989 -0.00284 -0.01766
Cl16 0.00004 -0.00148 0.00066
Cl17 0.00107 -0.00848 -0.00450
Cl18 0.00685 0.01248 0.08253
Cl19 0.00016 -0.00071 0.00043
Cl20 0.00034 -0.00887 -0.00352
Cl21 -0.00002 -0.00046 0.00062
Cl22 0.00015 -0.00060 0.00046
Cl23 -0.00019 0.00065 -0.00197
Cl24 -0.00025 -0.00031 -0.00129
Cl25 -0.00016 -0.00074 0.00081
Cl26 0.00008 0.00066 -0.00098
Cl27 0.00001 -0.00040 0.00105
Cl28 -0.00019 -0.00056 0.00061
Cl29 0.00029 -0.00013 -0.00134
Cl30 -0.00008 0.00068 -0.00087
Cl31 0.00116 -0.00009 -0.00239
Cl32 0.00001 0.00046 -0.00196
Cl33 -0.00005 -0.00064 0.00058
Cl34 -0.00074 -0.00003 0.00030
Cl35 -0.00005 0.00028 -0.00163
Cl36 0.00006 0.00037 -0.00189
Mn1 -0.00033 -0.00024 0.00108
Mn2 0.00023 -0.00006 0.00095
Mn3 0.00065 0.00114 0.00125
Mn4 -0.00169 0.00286 -0.00041
Ni1 -0.00371 0.00427 -0.01209
Ni2 -0.00017 0.00056 0.00044
Ni3 -0.00019 0.00042 0.00116
Ni4 -0.00008 0.00043 0.00148
Cu1 0.00016 0.00037 -0.00059
Cu2 -0.00033 -0.00066 -0.00082
Cu3 0.00058 -0.00029 0.00083
Cu4 -0.00011 0.00051 0.00072
Zn1 0.00063 0.00218 -0.00188
Zn2 -0.01102 -0.01072 -0.02794
Zn3 0.01223 0.00056 -0.01509
Zn4 -0.00011 0.00031 0.00161
Zn5 -0.00003 -0.00021 0.00172
Zn6 -0.00132 0.00197 -0.00149

Cl19 moved by 0.01500 -0.00001 0.00001
Cl1 -0.00023 -0.00095 0.00116
Cl2 -0.00156 -0.00162 -0.01002
Cl3 0.00044 -0.00067 0.00149
Cl4 -0.00003 -0.00072 0.00106
Cl5 -0.00013 0.00051 -0.00067
Cl6 -0.00020 0.00090 -0.00181
Cl7 0.00006 -0.00035 0.00121
Cl8 -0.00009 0.00068 -0.00117
Cl9 0.00001 -0.00059 0.00100
Cl10 -0.00004 -0.00017 0.00117
Cl11 0.00010 0.00055 -0.00140
Cl12 0.00017 0.00069 -0.00120
Cl13 -0.00007 -0.00098 0.00147
Cl14 -0.00004 0.00058 -0.00103
Cl15 0.00017 -0.00084 0.00119
Cl16 -0.00010 -0.00086 0.00115
Cl17 0.00013 0.00056 -0.00121
Cl18 0.00001 0.00051 -0.00095
Cl19 -0.06301 0.00419 -0.00178
Cl20 0.00004 0.00051 -0.00099
Cl21 0.01903 -0.00122 0.00061
Cl22 0.01699 0.00102 0.00234
Cl23 0.00856 -0.00605 0.00832
Cl24 -0.00003 0.00032 -0.00250
Cl25 -0.00022 -0.00070 0.00117
Cl26 0.00017 0.00104 -0.00096
Cl27 0.00001 -0.00084 0.00109
Cl28 -0.00073 0.00051 0.00140
Cl29 0.00094 -0.00027 -0.00023
Cl30 -0.00010 0.00051 -0.00076
Cl31 0.00014 -0.00044 0.00145
Cl32 -0.00055 -0.00036 -0.00174
Cl33 -0.00110 -0.00086 -0.00016
Cl34 -0.00017 -0.00086 0.00107
Cl35 0.00002 0.00037 -0.00108
Cl36 -0.00116 0.01093 -0.00457
Mn1 -0.00045 0.00094 -0.00045
Mn2 0.00012 -0.00001 0.00027
Mn3 0.00008 0.00005 0.00011
Mn4 0.00006 0.00010 -0.00039
Ni1 0.00032 0.00014 -0.00040
Ni2 -0.00019 0.00016 0.00009
Ni3 -0.00080 -0.00031 -0.00093
Ni4 0.01237 -0.00909 0.00486
Cu1 0.00011 0.00004 -0.00036
Cu2 -0.00022 -0.00012 -0.00035
Cu3 0.00047 0.00025 0.00034
Cu4 0.00037 0.00060 0.00022
Zn1 0.00033 0.00004 0.00015
Zn2 0.00006 -0.00003 -0.00016
Zn3 -0.00006 0.00008 -0.00040
Zn4 0.00532 0.00163 -0.00274
Zn5 0.00528 0.00090 0.00671
Zn6 -0.00062 -0.00038 -0.00072

Cl19 moved by -0.01500 0.00001 -0.00001
Cl1 -0.00023 -0.00094 0.00117
Cl2 0.00175 0.00368 0.00735
Cl3 0.00034 -0.00063 0.00165
Cl4 -0.00004 -0.00080 0.00119
Cl5 -0.00016 0.00056 -0.00060
Cl6 0.00026 0.00096 -0.00108
Cl7 -0.00006 -0.00030 0.00106
Cl8 -0.00010 0.00075 -0.00119
Cl9 -0.00008 -0.00070 0.00107
Cl10 0.00006 -0.00024 0.00118
Cl11 0.00011 0.00092 -0.00144
Cl12 0.00019 0.00078 -0.00116
Cl13 -0.00030 -0.00091 0.00105
Cl14 0.00002 0.00051 -0.00105
Cl15 0.00027 -0.00100 0.00124
Cl16 0.00004 -0.00068 0.00114
Cl17 0.00005 0.00060 -0.00130
Cl18 0.00003 0.00047 -0.00095
Cl19 0.06432 -0.00420 0.00208
Cl20 0.00011 0.00052 -0.00091
Cl21 -0.01902 0.00069 0.00181
Cl22 -0.01684 -0.00203 -0.00051
Cl23 -0.00889 0.00758 -0.01069
Cl24 -0.00047 0.00029 -0.00002
Cl25 -0.00013 -0.00068 0.00112
Cl26 0.00005 0.00036 -0.00077
Cl27 0.00004 -0.00082 0.00108
Cl28 0.00047 -0.00178 0.00063
Cl29 -0.00047 0.00138 -0.00194
Cl30 -0.00005 0.00070 -0.00052
Cl31 0.00019 -0.00051 0.00150
Cl32 0.00041 0.00175 -0.00106
Cl33 0.00085 -0.00006 0.00183
Cl34 -0.00015 -0.00070 0.00113
Cl35 0.00003 0.00019 -0.00146
Cl36 0.00140 -0.00974 0.00183
Mn1 0.00009 -0.00104 0.00099
Mn2 0.00011 0.00006 0.00064
Mn3 0.00001 -0.00015 0.00002
Mn4 -0.00002 0.00004 -0.00007
Ni1 0.00033 0.00010 -0.00045
Ni2 0.00006 -0.00008 0.00014
Ni3 -0.00013 0.00021 0.00102
Ni4 -0.01237 0.00822 -0.00391
Cu1 -0.00004 0.00017 -0.00033
Cu2 -0.00018 -0.00067 -0.00067
Cu3 0.00047 0.00033 0.00045
Cu4 0.00008 0.00034 -0.00020
Zn1 0.00010 -0.00014 -0.00005
Zn2 0.00010 0.00027 -0.00004
Zn3 0.00002 0.00014 -0.00048
Zn4 -0.00697 -0.00233 0.00434
Zn5 -0.00525 -0.00118 -0.00533
Zn6 -0.00040 -0.00021 -0.00052

Cl19 moved by 0.00289 0.01472 0.00000
Cl1 -0.00021 -0.00100 0.00140
Cl2 -0.00285 -0.00269 -0.00012
Cl3 0.00047 -0.00071 0.00167
Cl4 -0.00002 -0.00084 0.00136
Cl5 -0.00014 0.00043 -0.00039
Cl6 -0.00010 0.00052 -0.00119
Cl7 -0.00003 -0.00006 0.00111
Cl8 -0.00006 0.00113 -0.00095
Cl9 -0.00001 0.00048 0.00118
Cl10 0.00000 -0.00021 0.00120
Cl11 -0.00008 0.00120 -0.00074
Cl12 0.00016 0.00097 -0.00111
Cl13 -0.00024 -0.00096 0.00122
Cl14 0.00000 0.00054 -0.00093
Cl15 0.00022 -0.00100 0.00135
Cl16 -0.00012 -0.00045 0.00099
Cl17 0.00008 0.00066 -0.00121
Cl18 0.00004 0.00048 -0.00075
Cl19 -0.00844 -0.07876 0.00719
Cl20 0.00007 0.00031 -0.00076
Cl21 0.00617 0.00117 0.00370
Cl22 0.00266 0.00114 0.00315
Cl23 -0.00289 -0.00370 -0.00515
Cl24 -0.00017 0.00006 -0.00179
Cl25 -0.00016 0.00016 0.00151
Cl26 0.00016 0.00228 -0.00155
Cl27 0.00003 -0.00053 0.00118
Cl28 -0.00132 0.01064 0.00802
Cl29 -0.00030 0.00112 -0.00191
Cl30 -0.00021 0.00129 -0.00062
Cl31 0.00016 0.00023 0.00184
Cl32 -0.00112 0.00157 -0.00107
Cl33 0.00003 0.00882 0.00562
Cl34 -0.00004 0.00009 0.00147
Cl35 0.00010 0.00133 -0.00096
Cl36 0.00638 0.01679 -0.00947
Mn1 0.00107 -0.00064 -0.00253
Mn2 -0.00085 -0.00158 -0.00198
Mn3 -0.00009 -0.00060 0.00016
Mn4 0.00003 0.00002 -0.00017
Ni1 0.00035 0.00019 -0.00083
Ni2 -0.00014 -0.00094 -0.00022
Ni3 -0.00153 -0.00213 -0.00164
Ni4 -0.00766 0.03104 -0.00416
Cu1 0.00000 -0.00009 0.00007
Cu2 -0.00029 -0.00142 -0.00059
Cu3 0.00055 -0.00105 0.00008
Cu4 0.00091 -0.00195 -0.00018
Zn1 0.00037 0.00027 -0.00016
Zn2 0.00014 0.00024 -0.00031
Zn3 0.00000 0.00018 -0.00089
Zn4 0.00799 0.01058 -0.00278
Zn5 0.00149 0.00545 0.00213
Zn6 -0.00055 -0.00001 -0.00048

Cl19 moved by -0.00289 -0.01472 0.00000
Cl1 -0.00025 -0.00090 0.00093
Cl2 0.00296 0.00470 -0.00268
Cl3 0.00031 -0.00059 0.00146
Cl4 -0.00005 -0.00068 0.00088
Cl5 -0.00016 0.00064 -0.00088
Cl6 0.00017 0.00133 -0.00171
Cl7 0.00003 -0.00059 0.00116
Cl8 -0.00012 0.00031 -0.00141
Cl9 -0.00006 -0.00177 0.00090
Cl10 0.00001 -0.00021 0.00115
Cl11 0.00028 0.00027 -0.00209
Cl12 0.00020 0.00051 -0.00125
Cl13 -0.00012 -0.00093 0.00130
Cl14 -0.00002 0.00055 -0.00116
Cl15 0.00022 -0.00084 0.00107
Cl16 0.00007 -0.00109 0.00129
Cl17 0.00010 0.00050 -0.00131
Cl18 0.00001 0.00050 -0.00115
Cl19 0.00789 0.08015 -0.00639
Cl20 0.00007 0.00072 -0.00114
Cl21 -0.00600 -0.00203 -0.00140
Cl22 -0.00257 -0.00182 -0.00119
Cl23 0.00240 0.00543 0.00259
Cl24 -0.00032 0.00055 -0.00073
Cl25 -0.00018 -0.00154 0.00078
Cl26 0.00007 -0.00082 -0.00021
Cl27 0.00001 -0.00113 0.00099
Cl28 0.00101 -0.01156 -0.00578
Cl29 0.00079 -0.00004 -0.00024
Cl30 0.00007 -0.00008 -0.00066
Cl31 0.00017 -0.00118 0.00112
Cl32 0.00102 -0.00014 -0.00172
Cl33 -0.00026 -0.01004 -0.00412
Cl34 -0.00028 -0.00166 0.00072
Cl35 -0.00005 -0.00076 -0.00157
Cl36 -0.00639 -0.01600 0.00698
Mn1 -0.00139 0.00058 0.00309
Mn2 0.00106 0.00164 0.00286
Mn3 0.00017 0.00049 -0.00004
Mn4 0.00001 0.00011 -0.00028
Ni1 0.00030 0.00006 -0.00001
Ni2 0.00002 0.00101 0.00045
Ni3 0.00061 0.00196 0.00174
Ni4 0.00861 -0.03354 0.00543
Cu1 0.00008 0.00030 -0.00075
Cu2 -0.00011 0.00065 -0.00043
Cu3 0.00040 0.00162 0.00072
Cu4 -0.00048 0.00288 0.00019
Zn1 0.00006 -0.00036 0.00026
Zn2 0.00002 0.00000 0.00013
Zn3 -0.00005 0.00004 0.00001
Zn4 -0.00854 -0.01073 0.00366
Zn5 -0.00135 -0.00587 -0.00082
Zn6 -0.00048 -0.00058 -0.00076

Cl19 moved by 0.00149 0.00334 0.01455
Cl1 -0.00024 -0.00071 0.00171
Cl2 -0.00958 0.00292 0.01717
Cl3 0.00031 -0.00040 0.00230
Cl4 -0.00006 -0.00060 0.00183
Cl5 -0.00017 0.00079 -0.00007
Cl6 -0.00043 0.00105 -0.00209
Cl7 0.00010 -0.00041 0.00156
Cl8 -0.00008 0.00092 -0.00088
Cl9 -0.00007 -0.00015 0.00120
Cl10 0.00009 -0.00019 0.00157
Cl11 0.00004 0.00145 -0.00095
Cl12 0.00017 0.00078 -0.00084
Cl13 -0.00014 -0.00117 0.00187
Cl14 0.00000 0.00058 -0.00050
Cl15 0.00028 -0.00091 0.00184
Cl16 -0.00008 -0.00075 0.00129
Cl17 0.00014 0.00054 -0.00083
Cl18 0.00003 0.00068 -0.00043
Cl19 -0.00751 -0.01175 -0.08027
Cl20 0.00004 0.00065 -0.00051
Cl21 0.00396 0.00204 -0.00006
Cl22 0.00132 0.00285 -0.00004
Cl23 0.01023 -0.00951 0.00394
Cl24 -0.00134 -0.00013 0.00190
Cl25 -0.00024 -0.00014 0.00117
Cl26 0.00012 0.00036 -0.00084
Cl27 0.00002 -0.00079 0.00121
Cl28 -0.00118 0.00846 0.00430
Cl29 0.00101 -0.00057 -0.00015
Cl30 -0.00028 0.00078 -0.00094
Cl31 0.00011 -0.00004 0.00152
Cl32 -0.00065 0.00115 -0.00314
Cl33 -0.00069 0.00823 0.00288
Cl34 -0.00007 -0.00034 0.00142
Cl35 0.00009 0.00064 -0.00181
Cl36 -0.00020 -0.00378 -0.00320
Mn1 0.00154 -0.00288 0.00043
Mn2 -0.00051 -0.00118 -0.00072
Mn3 -0.00007 0.00004 -0.00043
Mn4 0.00019 0.00027 -0.00104
Ni1 0.00026 -0.00039 -0.00151
Ni2 0.00003 -0.00048 -0.00019
Ni3 -0.00071 -0.00200 0.00157
Ni4 0.00374 -0.00425 0.01224
Cu1 -0.00005 0.00067 -0.00081
Cu2 -0.00018 -0.00015 -0.00041
Cu3 0.00038 0.00008 0.00064
Cu4 0.00127 -0.00126 0.00082
Zn1 0.00005 -0.00056 -0.00135
Zn2 0.00009 0.00009 -0.00137
Zn3 0.00000 -0.00027 -0.00172
Zn4 -0.01157 -0.00032 0.01461
Zn5 0.01060 0.01035 0.02779
Zn6 -0.00009 -0.00027 -0.00168

Cl19 moved by -0.00149 -0.00334 -0.01455
Cl1 -0.00022 -0.00118 0.00062
Cl2 0.00935 -0.00085 -0.01932
Cl3 0.00047 -0.00090 0.00082
Cl4 -0.00001 -0.00092 0.00042
Cl5 -0.00013 0.00027 -0.00121
Cl6 0.00047 0.00078 -0.00085
Cl7 -0.00009 -0.00024 0.00071
Cl8 -0.00010 0.00051 -0.00148
Cl9 -0.00001 -0.00114 0.00088
Cl10 -0.00009 -0.00023 0.00078
Cl11 0.00016 0.00002 -0.00189
Cl12 0.00019 0.00069 -0.00153
Cl13 -0.00022 -0.00072 0.00065
Cl14 -0.00002 0.00050 -0.00158
Cl15 0.00017 -0.00093 0.00058
Cl16 0.00003 -0.00079 0.00100
Cl17 0.00004 0.00062 -0.00169
Cl18 0.00002 0.00030 -0.00147
Cl19 0.00690 0.00966 0.07964
Cl20 0.00010 0.00038 -0.00139
Cl21 -0.00392 -0.00289 0.00229
Cl22 -0.00113 -0.00355 0.00209
Cl23 -0.01046 0.01095 -0.00635
Cl24 0.00092 0.00077 -0.00454
Cl25 -0.00011 -0.00125 0.00112
Cl26 0.00010 0.00105 -0.00088
Cl27 0.00003 -0.00088 0.00096
Cl28 0.00088 -0.00951 -0.00220
Cl29 -0.00053 0.00169 -0.00200
Cl30 0.00013 0.00043 -0.00033
Cl31 0.00022 -0.00090 0.00144
Cl32 0.00052 0.00026 0.00034
Cl33 0.00046 -0.00936 -0.00126
Cl34 -0.00025 -0.00122 0.00077
Cl35 -0.00004 -0.00008 -0.00073
Cl36 0.00038 0.00510 0.00039
Mn1 -0.00185 0.00278 0.00018
Mn2 0.00073 0.00124 0.00162
Mn3 0.00015 -0.00014 0.00056
Mn4 -0.00014 -0.00013 0.00059
Ni1 0.00039 0.00064 0.00066
Ni2 -0.00016 0.00056 0.00043
Ni3 -0.00021 0.00185 -0.00150
Ni4 -0.00399 0.00414 -0.01152
Cu1 0.00013 -0.00047 0.00013
Cu2 -0.00022 -0.00064 -0.00061
Cu3 0.00057 0.00048 0.00015
Cu4 -0.00085 0.00221 -0.00083
Zn1 0.00039 0.00047 0.00146
Zn2 0.00007 0.00016 0.00118
Zn3 -0.00004 0.00049 0.00084
Zn4 0.01110 0.00002 -0.01396
Zn5 -0.00934 -0.00977 -0.02462
Zn6 -0.00094 -0.00032 0.00044

Cl20 moved by 0.01500 -0.00001 0.00001
Cl1 -0.00136 -0.00387 -0.00958
Cl2 0.00003 0.00104 -0.00132
Cl3 0.01022 -0.00524 0.01401
Cl4 -0.00039 0.00021 0.00190
Cl5 0.01704 -0.00054 -0.00062
Cl6 0.00006 0.00096 -0.00152
Cl7 -0.00024 0.00032 0.00087
Cl8 0.00004 0.00061 -0.00096
Cl9 0.00000 -0.00066 0.00109
Cl10 -0.00031 0.00816 -0.00119
Cl11 0.00004 0.00081 -0.00139
Cl12 0.00014 0.00064 -0.00119
Cl13 -0.00019 -0.00088 0.00128
Cl14 -0.00005 0.00063 -0.00112
Cl15 0.00018 -0.00118 0.00117
Cl16 -0.00004 -0.00083 0.00113
Cl17 0.00010 0.00062 -0.00134
Cl18 -0.00100 0.00114 -0.00126
Cl19 0.00013 -0.00050 0.00092
Cl20 -0.06235 0.00073 -0.00808
Cl21 0.00002 -0.00043 0.00110
Cl22 0.00034 -0.00033 -0.00006
Cl23 -0.00016 0.00082 -0.00132
Cl24 0.01635 0.00352 0.00074
Cl25 -0.00019 -0.00067 0.00117
Cl26 0.00006 0.00077 -0.00087
Cl27 -0.00010 -0.00068 0.00128
Cl28 -0.00015 -0.00058 0.00106
Cl29 -0.00033 -0.00132 -0.00274
Cl30 -0.00008 0.00050 -0.00066
Cl31 0.00019 -0.00015 0.00143
Cl32 -0.00001 0.00071 -0.00134
Cl33 0.00057 -0.00127 0.00172
Cl34 -0.00017 -0.00078 0.00108
Cl35 0.00002 0.00028 -0.00123
Cl36 0.00003 0.00066 -0.00135
Mn1 -0.00021 -0.00009 0.00027
Mn2 0.00011 -0.00012 0.00039
Mn3 0.00009 0.00007 0.00016
Mn4 -0.00013 0.00020 -0.00018
Ni1 0.01253 0.00080 0.00911
Ni2 -0.00003 0.00009 -0.00002
Ni3 -0.00034 -0.00016 0.00000
Ni4 -0.00026 -0.00026 0.00029
Cu1 0.00009 -0.00011 -0.00133
Cu2 -0.00031 -0.00027 -0.00067
Cu3 0.00051 0.00020 0.00028
Cu4 0.00013 0.00071 0.00007
Zn1 0.00470 0.00127 -0.00261
Zn2 0.00033 -0.00023 -0.00007
Zn3 -0.00059 0.00123 -0.00084
Zn4 0.00002 -0.00006 0.00040
Zn5 -0.00002 -0.00024 0.00047
Zn6 0.00494 -0.00626 0.00148

Cl20 moved by -0.01500 0.00001 -0.00001
Cl1 0.00081 0.00197 0.01188
Cl2 0.00004 0.00102 -0.00135
Cl3 -0.00952 0.00402 -0.01107
Cl4 0.00034 -0.00173 0.00034
Cl5 -0.01731 0.00132 -0.00084
Cl6 0.00001 0.00090 -0.00138
Cl7 0.00025 -0.00097 0.00140
Cl8 -0.00023 0.00082 -0.00140
Cl9 -0.00007 -0.00063 0.00099
Cl10 0.00023 -0.00855 0.00354
Cl11 0.00017 0.00067 -0.00145
Cl12 0.00022 0.00083 -0.00118
Cl13 -0.00018 -0.00101 0.00125
Cl14 0.00003 0.00045 -0.00096
Cl15 0.00027 -0.00066 0.00126
Cl16 -0.00002 -0.00072 0.00116
Cl17 0.00008 0.00053 -0.00117
Cl18 0.00103 -0.00010 -0.00060
Cl19 0.00020 -0.00052 0.00098
Cl20 0.06151 -0.00047 0.00783
Cl21 -0.00003 -0.00040 0.00116
Cl22 -0.00012 -0.00038 0.00204
Cl23 -0.00026 0.00082 -0.00119
Cl24 -0.01674 -0.00261 -0.00311
Cl25 -0.00015 -0.00071 0.00112
Cl26 0.00017 0.00064 -0.00085
Cl27 0.00014 -0.00099 0.00089
Cl28 -0.00013 -0.00062 0.00100
Cl29 0.00082 0.00233 0.00056
Cl30 -0.00007 0.00071 -0.00062
Cl31 0.00013 -0.00080 0.00153
Cl32 -0.00011 0.00069 -0.00146
Cl33 -0.00080 0.00025 -0.00006
Cl34 -0.00015 -0.00079 0.00112
Cl35 0.00004 0.00028 -0.00130
Cl36 0.00012 0.00056 -0.00141
Mn1 -0.00012 -0.00001 0.00031
Mn2 0.00011 0.00017 0.00052
Mn3 -0.00001 -0.00018 -0.00004
Mn4 0.00018 -0.00006 -0.00027
Ni1 -0.01208 -0.00079 -0.01052
Ni2 -0.00010 -0.00002 0.00025
Ni3 -0.00057 0.00003 0.00011
Ni4 0.00003 0.00002 0.00055
Cu1 0.00000 0.00029 0.00066
Cu2 -0.00010 -0.00050 -0.00035
Cu3 0.00043 0.00037 0.00052
Cu4 0.00031 0.00024 -0.00005
Zn1 -0.00294 -0.00092 0.00187
Zn2 -0.00017 0.00047 -0.00013
Zn3 0.00057 -0.00101 -0.00001
Zn4 -0.00020 -0.00014 0.00027
Zn5 -0.00002 -0.00026 0.00045
Zn6 -0.00604 0.00618 -0.00279

Cl20 moved by 0.00289 0.01472 0.00000
Cl1 -0.00240 -0.00466 0.00120
Cl2 0.00006 0.00096 -0.00105
Cl3 -0.00576 -0.00502 -0.00674
Cl4 0.00079 -0.00090 0.00275
Cl5 0.00460 0.00192 0.00213
Cl6 0.00006 0.00081 -0.00112
Cl7 0.00035 -0.00124 0.00117
Cl8 -0.00016 0.00083 -0.00131
Cl9 -0.00004 -0.00055 0.00108
Cl10 0.00860 0.01465 -0.00625
Cl11 0.00013 0.00063 -0.00130
Cl12 0.00012 0.00107 -0.00130
Cl13 -0.00021 -0.00046 0.00147
Cl14 -0.00002 0.00150 -0.00069
Cl15 0.00001 -0.00052 0.00190
Cl16 -0.00006 -0.00050 0.00122
Cl17 0.00003 0.00201 -0.00098
Cl18 -0.00046 0.01031 0.00624
Cl19 0.00016 -0.00071 0.00113
Cl20 -0.01088 -0.07612 0.00064
Cl21 -0.00004 -0.00060 0.00146
Cl22 0.00017 -0.00051 0.00050
Cl23 -0.00015 0.00070 -0.00118
Cl24 0.00319 0.00262 0.00098
Cl25 -0.00015 -0.00070 0.00125
Cl26 0.00015 0.00130 -0.00071
Cl27 0.00007 0.00016 0.00129
Cl28 -0.00012 -0.00066 0.00127
Cl29 0.00042 0.01210 0.00651
Cl30 0.00001 0.00162 -0.00032
Cl31 0.00021 0.00120 0.00087
Cl32 -0.00004 0.00092 -0.00139
Cl33 -0.00069 0.00016 0.00003
Cl34 -0.00028 -0.00021 0.00102
Cl35 0.00004 0.00063 -0.00118
Cl36 0.00008 0.00061 -0.00138
Mn1 -0.00012 0.00008 -0.00021
Mn2 0.00016 0.00018 0.00026
Mn3 -0.00005 -0.00077 0.00008
Mn4 -0.00001 -0.00116 -0.00067
Ni1 0.00359 0.01123 0.00443
Ni2 -0.00012 -0.00004 0.00019
Ni3 -0.00054 -0.00044 0.00054
Ni4 -0.00016 0.00015 0.00054
Cu1 -0.00144 -0.00189 -0.00190
Cu2 0.00069 -0.00258 0.00021
Cu3 0.00056 -0.00128 0.00005
Cu4 0.00016 -0.00070 0.00006
Zn1 0.00877 0.01081 -0.00393
Zn2 -0.00074 -0.00181 -0.00246
Zn3 0.00065 -0.00051 -0.00300
Zn4 0.00006 0.00031 0.00010
Zn5 0.00005 -0.00007 -0.00013
Zn6 -0.00928 0.02514 -0.00341

Cl20 moved by -0.00289 -0.01472 0.00000
Cl1 0.00190 0.00281 0.00128
Cl2 0.00001 0.00110 -0.00163
Cl3 0.00656 0.00365 0.00990
Cl4 -0.00087 -0.00058 -0.00053
Cl5 -0.00504 -0.00082 -0.00345
Cl6 0.00001 0.00105 -0.00178
Cl7 -0.00034 0.00053 0.00109
Cl8 -0.00003 0.00060 -0.00105
Cl9 -0.00003 -0.00075 0.00100
Cl10 -0.00835 -0.01468 0.00836
Cl11 0.00008 0.00084 -0.00153
Cl12 0.00024 0.00040 -0.00106
Cl13 -0.00015 -0.00143 0.00105
Cl14 -0.00001 -0.00041 -0.00139
Cl15 0.00044 -0.00131 0.00052
Cl16 0.00001 -0.00105 0.00106
Cl17 0.00015 -0.00086 -0.00154
Cl18 0.00050 -0.00958 -0.00835
Cl19 0.00018 -0.00031 0.00077
Cl20 0.01182 0.07522 -0.00138
Cl21 0.00003 -0.00022 0.00081
Cl22 0.00005 -0.00019 0.00147
Cl23 -0.00028 0.00094 -0.00133
Cl24 -0.00356 -0.00200 -0.00348
Cl25 -0.00019 -0.00069 0.00104
Cl26 0.00008 0.00010 -0.00102
Cl27 -0.00002 -0.00183 0.00087
Cl28 -0.00016 -0.00055 0.00079
Cl29 0.00007 -0.01076 -0.00845
Cl30 -0.00016 -0.00041 -0.00095
Cl31 0.00011 -0.00222 0.00212
Cl32 -0.00008 0.00049 -0.00140
Cl33 0.00044 -0.00114 0.00161
Cl34 -0.00005 -0.00136 0.00117
Cl35 0.00002 -0.00007 -0.00135
Cl36 0.00007 0.00061 -0.00138
Mn1 -0.00021 -0.00018 0.00079
Mn2 0.00007 -0.00013 0.00063
Mn3 0.00014 0.00068 0.00004
Mn4 0.00006 0.00129 0.00021
Ni1 -0.00322 -0.01120 -0.00582
Ni2 -0.00001 0.00012 0.00004
Ni3 -0.00038 0.00030 -0.00044
Ni4 -0.00006 -0.00039 0.00030
Cu1 0.00151 0.00212 0.00120
Cu2 -0.00107 0.00181 -0.00120
Cu3 0.00037 0.00186 0.00075
Cu4 0.00029 0.00164 -0.00004
Zn1 -0.00796 -0.01092 0.00380
Zn2 0.00092 0.00204 0.00228
Zn3 -0.00070 0.00069 0.00213
Zn4 -0.00025 -0.00051 0.00056
Zn5 -0.00009 -0.00043 0.00105
Zn6 0.00717 -0.02388 0.00183

Cl20 moved by 0.00149 0.00334 0.01455
Cl1 -0.00727 0.00117 0.01766
Cl2 0.00004 0.00125 -0.00070
Cl3 0.00975 -0.00813 0.00716
Cl4 0.00082 0.00080 0.00142
Cl5 0.00249 0.00245 -0.00210
Cl6 0.00004 0.00108 -0.00064
Cl7 -0.00008 -0.00071 0.00008
Cl8 -0.00006 0.00057 -0.00069
Cl9 -0.00001 -0.00066 0.00142
Cl10 -0.00053 -0.00390 -0.00073
Cl11 0.00015 0.00068 -0.00089
Cl12 0.00015 0.00080 -0.00108
Cl13 -0.00015 -0.00053 0.00161
Cl14 0.00001 0.00114 -0.00110
Cl15 0.00023 -0.00006 0.00170
Cl16 -0.00005 -0.00068 0.00147
Cl17 0.00007 0.00121 -0.00108
Cl18 -0.00100 0.00831 0.00207
Cl19 0.00013 -0.00036 0.00139
Cl20 -0.01296 -0.01343 -0.08517
Cl21 -0.00005 -0.00018 0.00178
Cl22 -0.00095 -0.00064 0.00369
Cl23 -0.00029 0.00103 -0.00052
Cl24 0.00196 0.00375 -0.00220
Cl25 -0.00016 -0.00063 0.00164
Cl26 0.00014 0.00106 -0.00083
Cl27 0.00016 -0.00062 0.00069
Cl28 -0.00012 -0.00045 0.00160
Cl29 0.00003 0.01051 0.00272
Cl30 0.00001 0.00116 -0.00035
Cl31 0.00024 -0.00075 0.00147
Cl32 0.00005 0.00068 -0.00109
Cl33 0.00072 -0.00158 0.00180
Cl34 -0.00038 -0.00057 0.00074
Cl35 0.00002 0.00028 -0.00109
Cl36 0.00010 0.00061 -0.00099
Mn1 -0.00012 -0.00038 -0.00099
Mn2 0.00013 0.00004 -0.00072
Mn3 -0.00003 -0.00015 -0.00042
Mn4 0.00012 -0.00073 -0.00057
Ni1 0.01236 0.01070 0.03507
Ni2 0.00005 0.00020 -0.00052
Ni3 -0.00051 0.00047 -0.00048
Ni4 0.00034 -0.00010 -0.00040
Cu1 -0.00031 -0.00163 0.00125
Cu2 0.00075 -0.00210 0.00096
Cu3 0.00035 -0.00001 0.00057
Cu4 0.00016 0.00056 0.00022
Zn1 -0.00926 0.00011 0.01219
Zn2 -0.00032 -0.00161 -0.00099
Zn3 0.00106 -0.00249 0.00006
Zn4 -0.00028 -0.00053 -0.00113
Zn5 -0.00004 -0.00078 -0.00095
Zn6 0.00231 -0.00623 0.00598

Cl20 moved by -0.00149 -0.00334 -0.01455
Cl1 0.00700 -0.00309 -0.01581
Cl2 0.00004 0.00081 -0.00197
Cl3 -0.00910 0.00695 -0.00409
Cl4 -0.00090 -0.00232 0.00085
Cl5 -0.00280 -0.00135 0.00088
Cl6 0.00003 0.00078 -0.00225
Cl7 0.00007 0.00006 0.00218
Cl8 -0.00013 0.00088 -0.00166
Cl9 -0.00005 -0.00065 0.00066
Cl10 0.00050 0.00339 0.00313
Cl11 0.00005 0.00079 -0.00194
Cl12 0.00021 0.00067 -0.00128
Cl13 -0.00021 -0.00136 0.00092
Cl14 -0.00003 -0.00005 -0.00097
Cl15 0.00021 -0.00178 0.00073
Cl16 0.00001 -0.00086 0.00081
Cl17 0.00011 -0.00005 -0.00143
Cl18 0.00106 -0.00745 -0.00398
Cl19 0.00021 -0.00065 0.00050
Cl20 0.01438 0.01581 0.08647
Cl21 0.00005 -0.00064 0.00049
Cl22 0.00111 -0.00009 -0.00162
Cl23 -0.00014 0.00062 -0.00198
Cl24 -0.00241 -0.00313 -0.00039
Cl25 -0.00019 -0.00076 0.00065
Cl26 0.00008 0.00034 -0.00090
Cl27 -0.00011 -0.00106 0.00147
Cl28 -0.00016 -0.00076 0.00046
Cl29 0.00044 -0.00927 -0.00485
Cl30 -0.00015 0.00005 -0.00092
Cl31 0.00009 -0.00023 0.00149
Cl32 -0.00017 0.00072 -0.00170
Cl33 -0.00095 0.00055 -0.00014
Cl34 0.00006 -0.00100 0.00145
Cl35 0.00004 0.00027 -0.00144
Cl36 0.00004 0.00062 -0.00177
Mn1 -0.00022 0.00027 0.00156
Mn2 0.00010 0.00001 0.00161
Mn3 0.00012 0.00005 0.00053
Mn4 -0.00007 0.00087 0.00010
Ni1 -0.01326 -0.01174 -0.03890
Ni2 -0.00018 -0.00013 0.00074
Ni3 -0.00041 -0.00059 0.00058
Ni4 -0.00056 -0.00014 0.00124
Cu1 0.00039 0.00186 -0.00191
Cu2 -0.00113 0.00132 -0.00195
Cu3 0.00059 0.00060 0.00023
Cu4 0.00028 0.00039 -0.00020
Zn1 0.00990 -0.00014 -0.01203
Zn2 0.00048 0.00184 0.00078
Zn3 -0.00110 0.00270 -0.00097
Zn4 0.00009 0.00031 0.00178
Zn5 0.00000 0.00027 0.00187
Zn6 -0.00328 0.00549 -0.00711

Cl21 moved by 0.01500 -0.00001 0.00001
Cl1 -0.00022 -0.00091 0.00110
Cl2 0.00843 -0.00340 0.00837
Cl3 0.00039 -0.00065 0.00156
Cl4 -0.00008 -0.00071 0.00112
Cl5 -0.00016 0.00055 -0.00063
Cl6 -0.00122 -0.00164 -0.00962
Cl7 -0.00007 -0.00025 0.00111
Cl8 -0.00011 0.00055 -0.00122
Cl9 -0.00002 -0.00073 0.00092
Cl10 0.00008 -0.00018 0.00112
Cl11 0.00052 0.00121 -0.00120
Cl12 0.00018 0.00074 -0.00120
Cl13 -0.00025 -0.00107 0.00125
Cl14 0.00004 0.00051 -0.00100
Cl15 0.00034 -0.00098 0.00144
Cl16 0.00001 -0.00071 0.00104
Cl17 0.00008 0.00052 -0.00129
Cl18 -0.00001 0.00051 -0.00093
Cl19 0.01915 0.00182 0.00241
Cl20 0.00010 0.00048 -0.00099
Cl21 -0.06081 -0.00074 -0.00315
Cl22 -0.00073 -0.00172 -0.00004
Cl23 -0.00184 0.00995 -0.00377
Cl24 -0.00031 0.00034 -0.00133
Cl25 -0.00059 0.00010 0.00129
Cl26 0.00074 0.00012 0.00001
Cl27 0.00005 -0.00082 0.00111
Cl28 0.01710 -0.00437 -0.00079
Cl29 0.00040 0.00055 -0.00278
Cl30 -0.00005 0.00107 -0.00073
Cl31 0.00019 -0.00059 0.00149
Cl32 -0.00008 0.00075 -0.00115
Cl33 -0.00016 -0.00049 0.00083
Cl34 -0.00018 -0.00079 0.00111
Cl35 0.00000 0.00027 -0.00127
Cl36 -0.00021 0.00108 -0.00165
Mn1 0.00674 0.00231 0.01095
Mn2 -0.00022 0.00106 0.00045
Mn3 -0.00006 0.00011 0.00016
Mn4 0.00007 0.00021 -0.00014
Ni1 0.00028 0.00010 -0.00041
Ni2 0.00003 -0.00016 0.00012
Ni3 -0.00052 0.00013 -0.00005
Ni4 -0.00019 -0.00012 -0.00077
Cu1 -0.00003 -0.00008 -0.00042
Cu2 -0.00011 -0.00053 -0.00056
Cu3 0.00044 0.00044 0.00042
Cu4 0.00025 0.00041 -0.00010
Zn1 0.00022 -0.00004 0.00010
Zn2 0.00012 0.00018 -0.00022
Zn3 -0.00004 -0.00003 -0.00051
Zn4 0.00590 -0.00616 0.00315
Zn5 0.00677 0.00200 -0.00427
Zn6 -0.00038 -0.00020 -0.00044

Cl21 moved by -0.01500 0.00001 -0.00001
Cl1 -0.00025 -0.00099 0.00123
Cl2 -0.00826 0.00540 -0.01089
Cl3 0.00039 -0.00065 0.00157
Cl4 0.00001 -0.00082 0.00112
Cl5 -0.00014 0.00052 -0.00064
Cl6 0.00138 0.00351 0.00674
Cl7 0.00007 -0.00040 0.00116
Cl8 -0.00008 0.00091 -0.00114
Cl9 -0.00004 -0.00059 0.00116
Cl10 -0.00007 -0.00024 0.00123
Cl11 -0.00034 0.00025 -0.00162
Cl12 0.00018 0.00074 -0.00117
Cl13 -0.00012 -0.00082 0.00127
Cl14 -0.00007 0.00057 -0.00108
Cl15 0.00010 -0.00086 0.00099
Cl16 -0.00004 -0.00083 0.00122
Cl17 0.00010 0.00063 -0.00123
Cl18 0.00005 0.00047 -0.00096
Cl19 -0.01889 -0.00312 -0.00070
Cl20 0.00004 0.00056 -0.00091
Cl21 0.06215 0.00083 0.00379
Cl22 0.00094 0.00106 0.00204
Cl23 0.00152 -0.00830 0.00125
Cl24 -0.00018 0.00028 -0.00119
Cl25 0.00025 -0.00153 0.00099
Cl26 -0.00054 0.00131 -0.00176
Cl27 -0.00001 -0.00085 0.00106
Cl28 -0.01750 0.00346 0.00301
Cl29 0.00007 0.00054 0.00064
Cl30 -0.00010 0.00014 -0.00054
Cl31 0.00014 -0.00039 0.00148
Cl32 -0.00004 0.00066 -0.00162
Cl33 -0.00007 -0.00052 0.00080
Cl34 -0.00013 -0.00079 0.00108
Cl35 0.00007 0.00029 -0.00124
Cl36 0.00034 0.00016 -0.00111
Mn1 -0.00701 -0.00221 -0.00995
Mn2 0.00042 -0.00101 0.00041
Mn3 0.00014 -0.00022 -0.00003
Mn4 -0.00003 -0.00008 -0.00032
Ni1 0.00037 0.00014 -0.00044
Ni2 -0.00015 0.00023 0.00011
Ni3 -0.00040 -0.00026 0.00016
Ni4 -0.00007 -0.00009 0.00159
Cu1 0.00011 0.00029 -0.00027
Cu2 -0.00029 -0.00025 -0.00046
Cu3 0.00050 0.00013 0.00038
Cu4 0.00018 0.00054 0.00012
Zn1 0.00021 -0.00005 0.00000
Zn2 0.00004 0.00006 0.00003
Zn3 -0.00001 0.00025 -0.00037
Zn4 -0.00597 0.00539 -0.00242
Zn5 -0.00838 -0.00306 0.00624
Zn6 -0.00064 -0.00040 -0.00081

Cl21 moved by 0.00289 0.01472 0.00000
Cl1 -0.00021 -0.00108 0.00139
Cl2 -0.00415 -0.00321 -0.00684
Cl3 0.00041 -0.00073 0.00179
Cl4 -0.00001 -0.00088 0.00120
Cl5 -0.00013 0.00049 -0.00046
Cl6 -0.00256 -0.00277 -0.00056
Cl7 -0.00001 -0.00029 0.00115
Cl8 -0.00020 0.00120 -0.00061
Cl9 0.00002 0.00016 0.00130
Cl10 0.00007 -0.00034 0.00123
Cl11 0.00052 0.00122 -0.00041
Cl12 0.00024 0.00127 -0.00092
Cl13 -0.00027 -0.00063 0.00102
Cl14 -0.00003 0.00064 -0.00106
Cl15 0.00014 -0.00091 0.00104
Cl16 -0.00001 0.00047 0.00119
Cl17 0.00003 0.00086 -0.00125
Cl18 0.00006 0.00048 -0.00089
Cl19 0.00284 0.00176 0.00341
Cl20 0.00006 0.00032 -0.00069
Cl21 -0.01293 -0.06973 0.00482
Cl22 0.00108 0.01114 0.00793
Cl23 0.00797 0.01780 -0.01018
Cl24 -0.00020 -0.00001 -0.00110
Cl25 -0.00062 0.00563 0.00558
Cl26 -0.00035 0.00103 -0.00163
Cl27 0.00004 -0.00064 0.00109
Cl28 0.00292 0.00016 0.00340
Cl29 0.00030 0.00015 -0.00183
Cl30 0.00005 0.00264 -0.00164
Cl31 0.00017 0.00071 0.00176
Cl32 0.00022 0.00185 -0.00100
Cl33 -0.00010 0.00033 0.00114
Cl34 -0.00014 -0.00052 0.00114
Cl35 -0.00003 0.00094 -0.00131
Cl36 0.00045 0.00044 -0.00128
Mn1 0.00311 0.00706 0.00595
Mn2 0.00074 -0.00073 -0.00201
Mn3 -0.00007 -0.00126 -0.00020
Mn4 -0.00006 -0.00061 -0.00001
Ni1 0.00035 0.00021 -0.00076
Ni2 -0.00075 -0.00149 -0.00179
Ni3 0.00048 -0.00286 0.00018
Ni4 -0.00203 -0.00263 -0.00129
Cu1 -0.00007 0.00049 -0.00015
Cu2 -0.00019 -0.00059 -0.00005
Cu3 0.00039 -0.00057 0.00058
Cu4 0.00022 -0.00125 -0.00036
Zn1 0.00028 0.00016 -0.00042
Zn2 0.00007 0.00009 0.00013
Zn3 0.00003 0.00028 -0.00053
Zn4 -0.00746 0.02168 -0.00212
Zn5 0.00969 0.01195 -0.00433
Zn6 -0.00034 0.00015 -0.00074

Cl21 moved by -0.00289 -0.01472 0.00000
Cl1 -0.00025 -0.00082 0.00094
Cl2 0.00420 0.00533 0.00415
Cl3 0.00037 -0.00056 0.00134
Cl4 -0.00005 -0.00064 0.00104
Cl5 -0.00017 0.00058 -0.00082
Cl6 0.00266 0.00459 -0.00246
Cl7 0.00001 -0.00036 0.00112
Cl8 0.00001 0.00026 -0.00174
Cl9 -0.00008 -0.00149 0.00078
Cl10 -0.00006 -0.00009 0.00112
Cl11 -0.00033 0.00023 -0.00241
Cl12 0.00012 0.00021 -0.00144
Cl13 -0.00009 -0.00125 0.00150
Cl14 0.00001 0.00045 -0.00102
Cl15 0.00031 -0.00093 0.00138
Cl16 -0.00003 -0.00200 0.00108
Cl17 0.00015 0.00029 -0.00127
Cl18 -0.00001 0.00050 -0.00100
Cl19 -0.00261 -0.00276 -0.00155
Cl20 0.00008 0.00071 -0.00122
Cl21 0.01232 0.07103 -0.00357
Cl22 -0.00089 -0.01213 -0.00617
Cl23 -0.00864 -0.01658 0.00796
Cl24 -0.00029 0.00063 -0.00142
Cl25 0.00028 -0.00690 -0.00318
Cl26 0.00057 0.00037 -0.00010
Cl27 0.00001 -0.00104 0.00108
Cl28 -0.00308 -0.00142 -0.00132
Cl29 0.00018 0.00093 -0.00030
Cl30 -0.00018 -0.00135 0.00033
Cl31 0.00017 -0.00170 0.00121
Cl32 -0.00035 -0.00045 -0.00176
Cl33 -0.00014 -0.00133 0.00049
Cl34 -0.00018 -0.00106 0.00105
Cl35 0.00010 -0.00038 -0.00120
Cl36 -0.00032 0.00085 -0.00149
Mn1 -0.00327 -0.00710 -0.00498
Mn2 -0.00051 0.00082 0.00290
Mn3 0.00016 0.00116 0.00032
Mn4 0.00011 0.00074 -0.00045
Ni1 0.00030 0.00003 -0.00009
Ni2 0.00061 0.00157 0.00200
Ni3 -0.00141 0.00273 -0.00010
Ni4 0.00182 0.00236 0.00213
Cu1 0.00015 -0.00027 -0.00054
Cu2 -0.00021 -0.00019 -0.00096
Cu3 0.00055 0.00115 0.00022
Cu4 0.00022 0.00219 0.00038
Zn1 0.00015 -0.00025 0.00051
Zn2 0.00009 0.00014 -0.00032
Zn3 -0.00008 -0.00007 -0.00035
Zn4 0.00837 -0.02361 0.00314
Zn5 -0.01016 -0.01241 0.00554
Zn6 -0.00068 -0.00073 -0.00051

Cl21 moved by 0.00149 0.00334 0.01455
Cl1 -0.00024 -0.00080 0.00188
Cl2 0.00812 -0.00567 0.00216
Cl3 0.00038 -0.00040 0.00213
Cl4 0.00002 -0.00079 0.00169
Cl5 -0.00013 0.00071 -0.00009
Cl6 -0.00710 0.00282 0.01346
Cl7 0.00013 -0.00036 0.00158
Cl8 -0.00012 0.00145 -0.00074
Cl9 -0.00002 -0.00009 0.00099
Cl10 -0.00008 0.00002 0.00189
Cl11 0.00040 0.00178 -0.00080
Cl12 0.00023 0.00107 -0.00081
Cl13 -0.00023 -0.00091 0.00141
Cl14 0.00003 0.00052 -0.00062
Cl15 0.00023 -0.00108 0.00177
Cl16 -0.00005 -0.00025 0.00131
Cl17 0.00005 0.00063 -0.00089
Cl18 0.00004 0.00057 -0.00044
Cl19 0.00124 0.00278 -0.00010
Cl20 0.00004 0.00080 -0.00032
Cl21 -0.01009 -0.01214 -0.08104
Cl22 0.00067 0.00944 0.00447
Cl23 -0.00063 -0.00325 -0.00349
Cl24 -0.00034 0.00045 -0.00094
Cl25 -0.00068 0.00439 0.00287
Cl26 0.00079 -0.00013 0.00007
Cl27 0.00004 -0.00090 0.00133
Cl28 0.00153 0.00130 -0.00046
Cl29 -0.00095 0.00009 0.00325
Cl30 -0.00009 0.00015 -0.00058
Cl31 0.00010 0.00009 0.00168
Cl32 0.00013 0.00110 -0.00187
Cl33 -0.00013 -0.00001 0.00078
Cl34 -0.00013 -0.00074 0.00122
Cl35 -0.00014 0.00052 -0.00165
Cl36 0.00002 0.00067 -0.00235
Mn1 0.01431 0.01343 0.03420
Mn2 0.00120 -0.00272 0.00088
Mn3 0.00011 -0.00071 -0.00031
Mn4 -0.00004 0.00004 -0.00076
Ni1 0.00036 -0.00022 -0.00150
Ni2 -0.00042 -0.00125 -0.00068
Ni3 0.00056 -0.00201 0.00111
Ni4 -0.00091 -0.00217 0.00242
Cu1 0.00037 0.00010 -0.00107
Cu2 -0.00032 0.00022 -0.00092
Cu3 0.00059 0.00045 0.00063
Cu4 0.00012 0.00016 0.00017
Zn1 0.00021 -0.00066 -0.00131
Zn2 0.00023 0.00031 -0.00091
Zn3 -0.00004 0.00009 -0.00166
Zn4 0.00355 -0.00699 0.00803
Zn5 -0.01214 -0.00106 0.01502
Zn6 -0.00077 -0.00083 -0.00212

Cl21 moved by -0.00149 -0.00334 -0.01455
Cl1 -0.00023 -0.00111 0.00044
Cl2 -0.00794 0.00762 -0.00479
Cl3 0.00040 -0.00089 0.00099
Cl4 -0.00008 -0.00073 0.00055
Cl5 -0.00017 0.00036 -0.00118
Cl6 0.00697 -0.00093 -0.01595
Cl7 -0.00014 -0.00029 0.00069
Cl8 -0.00008 0.00001 -0.00163
Cl9 -0.00004 -0.00123 0.00109
Cl10 0.00010 -0.00045 0.00045
Cl11 -0.00022 -0.00033 -0.00203
Cl12 0.00013 0.00041 -0.00156
Cl13 -0.00014 -0.00098 0.00110
Cl14 -0.00005 0.00056 -0.00146
Cl15 0.00021 -0.00077 0.00065
Cl16 0.00002 -0.00128 0.00095
Cl17 0.00013 0.00052 -0.00163
Cl18 0.00000 0.00040 -0.00145
Cl19 -0.00094 -0.00379 0.00205
Cl20 0.00010 0.00023 -0.00158
Cl21 0.00910 0.01026 0.08102
Cl22 -0.00045 -0.01032 -0.00253
Cl23 0.00025 0.00502 0.00091
Cl24 -0.00014 0.00017 -0.00158
Cl25 0.00034 -0.00571 -0.00055
Cl26 -0.00059 0.00156 -0.00182
Cl27 0.00001 -0.00077 0.00084
Cl28 -0.00177 -0.00253 0.00248
Cl29 0.00150 0.00103 -0.00556
Cl30 -0.00006 0.00108 -0.00069
Cl31 0.00024 -0.00108 0.00129
Cl32 -0.00025 0.00030 -0.00089
Cl33 -0.00010 -0.00099 0.00086
Cl34 -0.00019 -0.00083 0.00097
Cl35 0.00021 0.00005 -0.00086
Cl36 0.00012 0.00058 -0.00041
Mn1 -0.01333 -0.01242 -0.03139
Mn2 -0.00096 0.00277 0.00004
Mn3 -0.00003 0.00060 0.00044
Mn4 0.00008 0.00010 0.00031
Ni1 0.00029 0.00047 0.00066
Ni2 0.00029 0.00132 0.00091
Ni3 -0.00150 0.00188 -0.00102
Ni4 0.00068 0.00191 -0.00162
Cu1 -0.00030 0.00011 0.00039
Cu2 -0.00007 -0.00101 -0.00009
Cu3 0.00035 0.00011 0.00016
Cu4 0.00032 0.00077 -0.00016
Zn1 0.00022 0.00057 0.00141
Zn2 -0.00007 -0.00007 0.00073
Zn3 -0.00001 0.00013 0.00078
Zn4 -0.00377 0.00689 -0.00748
Zn5 0.01179 0.00047 -0.01413
Zn6 -0.00024 0.00025 0.00088

Cl22 moved by 0.01500 -0.00001 0.00001
Cl1 -0.00019 -0.00096 0.00109
Cl2 -0.00024 0.00090 -0.00178
Cl3 0.00034 -0.00062 0.00159
Cl4 -0.00005 -0.00077 0.00112
Cl5 -0.00017 0.00054 -0.00065
Cl6 0.00001 0.00071 -0.00145
Cl7 -0.00001 -0.00035 0.00114
Cl8 -0.00011 0.00068 -0.00119
Cl9 -0.00009 -0.00068 0.00105
Cl10 0.00008 -0.00023 0.00125
Cl11 0.00010 0.00070 -0.00141
Cl12 0.00021 0.00073 -0.00114
Cl13 -0.00022 -0.00088 0.00125
Cl14 -0.00002 0.00057 -0.00103
Cl15 0.00023 -0.00089 0.00115
Cl16 0.00007 -0.00084 0.00133
Cl17 0.00007 0.00061 -0.00125
Cl18 0.00004 0.00048 -0.00099
Cl19 0.01710 -0.00104 0.00071
Cl20 0.00030 0.00053 -0.00204
Cl21 -0.00083 0.00072 0.00151
Cl22 -0.06487 0.00319 -0.00335
Cl23 -0.00142 -0.00127 -0.00789
Cl24 0.00045 -0.00052 -0.00041
Cl25 -0.00015 -0.00065 0.00113
Cl26 0.00008 0.00060 -0.00099
Cl27 0.00001 -0.00093 0.00103
Cl28 -0.00024 -0.00057 0.00109
Cl29 0.00028 0.00081 -0.00114
Cl30 -0.00017 0.00077 -0.00052
Cl31 -0.00061 -0.00123 0.00006
Cl32 -0.00053 0.00893 -0.00377
Cl33 0.01389 0.00110 0.00184
Cl34 -0.00019 -0.00076 0.00103
Cl35 -0.00061 -0.00054 -0.00160
Cl36 0.01103 -0.00609 0.00780
Mn1 -0.00014 -0.00005 0.00007
Mn2 0.00002 0.00013 0.00039
Mn3 0.00009 -0.00003 -0.00008
Mn4 0.00001 -0.00006 -0.00027
Ni1 0.00046 0.00019 -0.00037
Ni2 -0.00003 0.00013 0.00013
Ni3 0.01121 -0.00928 0.00420
Ni4 0.00914 0.00269 -0.00435
Cu1 -0.00003 0.00041 -0.00017
Cu2 -0.00018 -0.00044 -0.00056
Cu3 0.00052 0.00047 0.00060
Cu4 0.00001 0.00011 -0.00084
Zn1 0.00007 -0.00015 -0.00008
Zn2 0.00005 0.00009 -0.00006
Zn3 -0.00004 0.00011 -0.00043
Zn4 0.00600 0.00260 0.00828
Zn5 -0.00034 0.00070 -0.00039
Zn6 -0.00039 -0.00035 -0.00066

Cl22 moved by -0.01500 0.00001 -0.00001
Cl1 -0.00027 -0.00093 0.00124
Cl2 0.00031 0.00115 -0.00089
Cl3 0.00044 -0.00068 0.00154
Cl4 -0.00002 -0.00076 0.00113
Cl5 -0.00013 0.00052 -0.00063
Cl6 0.00006 0.00116 -0.00145
Cl7 0.00002 -0.00030 0.00113
Cl8 -0.00008 0.00076 -0.00117
Cl9 0.00001 -0.00061 0.00103
Cl10 -0.00008 -0.00019 0.00111
Cl11 0.00010 0.00077 -0.00143
Cl12 0.00015 0.00074 -0.00122
Cl13 -0.00014 -0.00101 0.00127
Cl14 0.00000 0.00052 -0.00105
Cl15 0.00021 -0.00095 0.00128
Cl16 -0.00013 -0.00071 0.00095
Cl17 0.00011 0.00055 -0.00127
Cl18 0.00000 0.00050 -0.00091
Cl19 -0.01673 0.00026 0.00134
Cl20 -0.00016 0.00050 0.00013
Cl21 0.00084 -0.00162 0.00073
Cl22 0.06641 -0.00286 0.00358
Cl23 0.00112 0.00291 0.00532
Cl24 -0.00095 0.00117 -0.00213
Cl25 -0.00019 -0.00074 0.00116
Cl26 0.00014 0.00080 -0.00073
Cl27 0.00003 -0.00073 0.00114
Cl28 -0.00004 -0.00063 0.00097
Cl29 0.00021 0.00028 -0.00100
Cl30 0.00003 0.00044 -0.00076
Cl31 0.00092 0.00035 0.00293
Cl32 0.00050 -0.00748 0.00095
Cl33 -0.01420 -0.00235 -0.00030
Cl34 -0.00013 -0.00081 0.00116
Cl35 0.00063 0.00109 -0.00094
Cl36 -0.01081 0.00718 -0.01037
Mn1 -0.00018 -0.00005 0.00052
Mn2 0.00020 -0.00008 0.00052
Mn3 -0.00001 -0.00008 0.00020
Mn4 0.00004 0.00019 -0.00019
Ni1 0.00019 0.00006 -0.00048
Ni2 -0.00009 -0.00006 0.00010
Ni3 -0.01188 0.00852 -0.00398
Ni4 -0.01119 -0.00349 0.00625
Cu1 0.00011 -0.00021 -0.00052
Cu2 -0.00022 -0.00034 -0.00046
Cu3 0.00043 0.00010 0.00020
Cu4 0.00042 0.00085 0.00084
Zn1 0.00037 0.00006 0.00018
Zn2 0.00011 0.00015 -0.00013
Zn3 0.00000 0.00011 -0.00046
Zn4 -0.00611 -0.00259 -0.00713
Zn5 0.00028 -0.00120 0.00128
Zn6 -0.00064 -0.00024 -0.00059

Cl22 moved by 0.00289 0.01472 0.00000
Cl1 -0.00017 -0.00101 0.00127
Cl2 -0.00005 0.00053 -0.00129
Cl3 0.00041 -0.00064 0.00159
Cl4 -0.00003 -0.00082 0.00134
Cl5 -0.00013 0.00036 -0.00047
Cl6 -0.00021 0.00128 -0.00073
Cl7 -0.00001 0.00003 0.00122
Cl8 -0.00011 0.00092 -0.00110
Cl9 -0.00008 -0.00034 0.00093
Cl10 -0.00003 0.00004 0.00117
Cl11 0.00012 0.00115 -0.00118
Cl12 0.00020 0.00082 -0.00112
Cl13 -0.00017 -0.00102 0.00139
Cl14 -0.00001 0.00051 -0.00083
Cl15 0.00022 -0.00099 0.00150
Cl16 -0.00007 -0.00073 0.00114
Cl17 0.00010 0.00057 -0.00113
Cl18 0.00001 0.00040 -0.00069
Cl19 0.00498 0.00054 0.00373
Cl20 0.00014 0.00035 -0.00140
Cl21 -0.00155 0.01187 0.00872
Cl22 -0.00994 -0.08050 0.00450
Cl23 -0.00311 -0.00258 0.00059
Cl24 -0.00082 0.00095 -0.00208
Cl25 -0.00016 0.00038 0.00136
Cl26 -0.00001 0.00139 -0.00081
Cl27 0.00012 0.00006 0.00143
Cl28 -0.00028 0.00025 0.00141
Cl29 0.00027 0.00199 -0.00161
Cl30 -0.00013 0.00149 -0.00044
Cl31 -0.00012 0.00892 0.00680
Cl32 0.00820 0.01599 -0.00927
Cl33 0.00256 0.00098 0.00219
Cl34 -0.00018 -0.00030 0.00131
Cl35 -0.00126 0.00133 -0.00110
Cl36 -0.00197 -0.00438 -0.00556
Mn1 -0.00123 -0.00151 -0.00218
Mn2 0.00010 -0.00109 0.00004
Mn3 0.00004 -0.00012 0.00009
Mn4 0.00006 0.00017 -0.00047
Ni1 0.00048 0.00037 -0.00060
Ni2 -0.00020 -0.00041 0.00008
Ni3 -0.00752 0.02857 -0.00427
Ni4 0.00760 0.01437 -0.00318
Cu1 -0.00007 -0.00090 -0.00041
Cu2 -0.00010 -0.00176 -0.00084
Cu3 0.00104 -0.00190 0.00046
Cu4 -0.00061 -0.00118 -0.00144
Zn1 0.00018 0.00019 0.00016
Zn2 0.00012 0.00020 -0.00056
Zn3 0.00000 0.00022 -0.00095
Zn4 0.00252 0.00617 0.00375
Zn5 0.00139 -0.00056 -0.00228
Zn6 -0.00055 -0.00062 -0.00018

Cl22 moved by -0.00289 -0.01472 0.00000
Cl1 -0.00029 -0.00088 0.00106
Cl2 0.00012 0.00151 -0.00139
Cl3 0.00037 -0.00066 0.00154
Cl4 -0.00004 -0.00069 0.00091
Cl5 -0.00017 0.00070 -0.00080
Cl6 0.00027 0.00058 -0.00216
Cl7 0.00001 -0.00068 0.00106
Cl8 -0.00007 0.00050 -0.00126
Cl9 0.00000 -0.00093 0.00114
Cl10 0.00004 -0.00045 0.00119
Cl11 0.00009 0.00033 -0.00167
Cl12 0.00017 0.00065 -0.00124
Cl13 -0.00019 -0.00087 0.00113
Cl14 -0.00002 0.00058 -0.00125
Cl15 0.00022 -0.00086 0.00093
Cl16 0.00000 -0.00082 0.00116
Cl17 0.00008 0.00058 -0.00139
Cl18 0.00003 0.00058 -0.00122
Cl19 -0.00449 -0.00157 -0.00179
Cl20 0.00000 0.00067 -0.00050
Cl21 0.00151 -0.01239 -0.00625
Cl22 0.00941 0.08218 -0.00368
Cl23 0.00274 0.00417 -0.00322
Cl24 0.00033 -0.00034 -0.00045
Cl25 -0.00018 -0.00175 0.00094
Cl26 0.00024 0.00001 -0.00091
Cl27 -0.00008 -0.00172 0.00074
Cl28 0.00000 -0.00145 0.00065
Cl29 0.00023 -0.00085 -0.00055
Cl30 -0.00002 -0.00027 -0.00084
Cl31 0.00047 -0.01007 -0.00399
Cl32 -0.00854 -0.01502 0.00674
Cl33 -0.00294 -0.00194 -0.00056
Cl34 -0.00015 -0.00126 0.00089
Cl35 0.00133 -0.00076 -0.00145
Cl36 0.00206 0.00568 0.00276
Mn1 0.00088 0.00141 0.00273
Mn2 0.00013 0.00113 0.00086
Mn3 0.00004 0.00001 0.00004
Mn4 -0.00001 -0.00004 0.00001
Ni1 0.00018 -0.00013 -0.00025
Ni2 0.00007 0.00047 0.00014
Ni3 0.00772 -0.03085 0.00476
Ni4 -0.00821 -0.01471 0.00425
Cu1 0.00013 0.00110 -0.00027
Cu2 -0.00029 0.00097 -0.00018
Cu3 -0.00011 0.00247 0.00032
Cu4 0.00104 0.00209 0.00146
Zn1 0.00025 -0.00028 -0.00006
Zn2 0.00004 0.00005 0.00037
Zn3 -0.00005 0.00000 0.00007
Zn4 -0.00249 -0.00631 -0.00265
Zn5 -0.00142 0.00009 0.00318
Zn6 -0.00047 0.00002 -0.00106

Cl22 moved by 0.00149 0.00334 0.01455
Cl1 -0.00027 -0.00072 0.00186
Cl2 -0.00055 0.00105 -0.00217
Cl3 0.00046 -0.00062 0.00196
Cl4 -0.00003 -0.00054 0.00165
Cl5 -0.00018 0.00067 -0.00028
Cl6 -0.00002 0.00165 -0.00091
Cl7 -0.00002 -0.00029 0.00131
Cl8 -0.00013 0.00075 -0.00088
Cl9 -0.00008 -0.00061 0.00114
Cl10 0.00011 -0.00030 0.00153
Cl11 0.00012 0.00095 -0.00114
Cl12 0.00024 0.00073 -0.00081
Cl13 -0.00013 -0.00093 0.00182
Cl14 0.00000 0.00071 -0.00053
Cl15 0.00020 -0.00075 0.00192
Cl16 0.00004 -0.00098 0.00166
Cl17 0.00010 0.00062 -0.00077
Cl18 -0.00001 0.00073 -0.00042
Cl19 0.00358 0.00156 -0.00010
Cl20 -0.00090 0.00020 0.00166
Cl21 -0.00141 0.00965 0.00483
Cl22 -0.00954 -0.01450 -0.08337
Cl23 -0.01123 0.00184 0.01645
Cl24 0.00053 -0.00081 -0.00029
Cl25 -0.00019 -0.00021 0.00132
Cl26 -0.00011 0.00095 -0.00116
Cl27 0.00010 -0.00035 0.00136
Cl28 -0.00022 -0.00013 0.00105
Cl29 0.00030 0.00025 -0.00111
Cl30 0.00002 0.00079 -0.00100
Cl31 -0.00082 0.00856 0.00390
Cl32 -0.00055 -0.00310 -0.00289
Cl33 0.00204 0.00260 -0.00062
Cl34 -0.00016 -0.00050 0.00117
Cl35 -0.00051 0.00051 -0.00320
Cl36 0.01043 -0.01000 0.00348
Mn1 -0.00090 -0.00119 -0.00093
Mn2 0.00023 -0.00061 0.00012
Mn3 0.00019 0.00012 -0.00068
Mn4 0.00003 0.00004 -0.00136
Ni1 0.00012 -0.00030 -0.00149
Ni2 -0.00018 0.00013 -0.00029
Ni3 0.00345 -0.00368 0.01131
Ni4 -0.00972 0.00034 0.01811
Cu1 0.00000 0.00031 -0.00020
Cu2 -0.00032 -0.00061 -0.00037
Cu3 0.00127 -0.00141 0.00149
Cu4 0.00005 -0.00101 0.00122
Zn1 0.00063 -0.00001 -0.00097
Zn2 0.00012 -0.00023 -0.00130
Zn3 -0.00009 -0.00040 -0.00166
Zn4 0.01275 0.01154 0.02921
Zn5 0.00170 -0.00274 0.00054
Zn6 -0.00056 0.00029 -0.00124

Cl22 moved by -0.00149 -0.00334 -0.01455
Cl1 -0.00019 -0.00117 0.00045
Cl2 0.00059 0.00098 -0.00055
Cl3 0.00032 -0.00068 0.00117
Cl4 -0.00004 -0.00098 0.00059
Cl5 -0.00012 0.00040 -0.00100
Cl6 0.00008 0.00021 -0.00199
Cl7 0.00002 -0.00036 0.00096
Cl8 -0.00006 0.00067 -0.00149
Cl9 0.00000 -0.00067 0.00093
Cl10 -0.00010 -0.00011 0.00082
Cl11 0.00009 0.00052 -0.00171
Cl12 0.00012 0.00074 -0.00155
Cl13 -0.00024 -0.00096 0.00070
Cl14 -0.00002 0.00038 -0.00155
Cl15 0.00025 -0.00109 0.00050
Cl16 -0.00010 -0.00057 0.00063
Cl17 0.00008 0.00054 -0.00175
Cl18 0.00005 0.00025 -0.00148
Cl19 -0.00321 -0.00260 0.00197
Cl20 0.00109 0.00084 -0.00366
Cl21 0.00138 -0.01030 -0.00253
Cl22 0.00875 0.01266 0.08264
Cl23 0.01047 -0.00021 -0.01843
Cl24 -0.00103 0.00146 -0.00225
Cl25 -0.00016 -0.00117 0.00097
Cl26 0.00034 0.00045 -0.00057
Cl27 -0.00006 -0.00131 0.00080
Cl28 -0.00006 -0.00108 0.00101
Cl29 0.00019 0.00084 -0.00103
Cl30 -0.00017 0.00042 -0.00028
Cl31 0.00118 -0.00967 -0.00096
Cl32 0.00047 0.00460 0.00002
Cl33 -0.00233 -0.00360 0.00231
Cl34 -0.00016 -0.00106 0.00103
Cl35 0.00056 0.00006 0.00067
Cl36 -0.01009 0.01102 -0.00615
Mn1 0.00056 0.00110 0.00152
Mn2 -0.00001 0.00066 0.00079
Mn3 -0.00010 -0.00022 0.00081
Mn4 0.00001 0.00010 0.00091
Ni1 0.00053 0.00055 0.00065
Ni2 0.00005 -0.00005 0.00053
Ni3 -0.00439 0.00366 -0.01133
Ni4 0.00922 -0.00064 -0.01720
Cu1 0.00008 -0.00011 -0.00049
Cu2 -0.00007 -0.00018 -0.00065
Cu3 -0.00034 0.00198 -0.00073
Cu4 0.00039 0.00194 -0.00123
Zn1 -0.00021 -0.00009 0.00107
Zn2 0.00004 0.00047 0.00111
Zn3 0.00004 0.00063 0.00079
Zn4 -0.01151 -0.01060 -0.02621
Zn5 -0.00173 0.00224 0.00040
Zn6 -0.00047 -0.00089 0.00000

Cl23 moved by 0.01500 -0.00001 0.00001
Cl1 -0.00022 -0.00095 0.00112
Cl2 0.01915 0.00212 -0.00077
Cl3 0.00037 -0.00063 0.00160
Cl4 -0.00005 -0.00072 0.00111
Cl5 -0.00016 0.00054 -0.00064
Cl6 -0.00058 0.00006 -0.00221
Cl7 0.00003 -0.00035 0.00119
Cl8 -0.00007 0.00071 -0.00119
Cl9 -0.00006 -0.00064 0.00102
Cl10 0.00001 -0.00020 0.00117
Cl11 0.00006 0.00073 -0.00141
Cl12 0.00015 0.00070 -0.00119
Cl13 0.00065 -0.00141 0.00269
Cl14 -0.00006 0.00057 -0.00099
Cl15 0.00032 -0.00094 0.00105
Cl16 0.00013 0.00021 0.00062
Cl17 0.00019 0.00050 -0.00119
Cl18 0.00003 0.00050 -0.00098
Cl19 0.00885 -0.00489 0.01166
Cl20 0.00013 0.00057 -0.00104
Cl21 -0.00174 0.00836 -0.00116
Cl22 -0.00120 -0.00308 -0.00943
Cl23 -0.06322 0.00048 -0.00645
Cl24 -0.00027 0.00033 -0.00117
Cl25 -0.00017 -0.00060 0.00133
Cl26 0.00015 0.00064 -0.00089
Cl27 0.00001 -0.00086 0.00106
Cl28 -0.00040 -0.00023 0.00086
Cl29 0.00029 0.00043 -0.00097
Cl30 -0.00013 0.00069 -0.00071
Cl31 0.00017 -0.00067 0.00150
Cl32 -0.00102 0.00174 -0.00157
Cl33 -0.00063 0.00034 0.00153
Cl34 -0.00015 -0.00072 0.00112
Cl35 0.00001 0.00028 -0.00133
Cl36 0.01689 -0.00146 -0.00193
Mn1 -0.00042 0.00003 -0.00091
Mn2 0.00007 0.00020 0.00034
Mn3 -0.00010 0.00016 0.00009
Mn4 0.00018 0.00011 -0.00021
Ni1 0.00035 0.00012 -0.00039
Ni2 0.00004 -0.00004 0.00001
Ni3 -0.00079 0.00087 -0.00024
Ni4 0.01221 0.00071 0.00990
Cu1 0.00003 0.00019 -0.00042
Cu2 -0.00017 -0.00031 -0.00041
Cu3 0.00037 0.00038 0.00040
Cu4 0.00039 0.00021 0.00003
Zn1 0.00013 -0.00010 0.00003
Zn2 -0.00003 -0.00006 -0.00028
Zn3 0.00001 0.00008 -0.00041
Zn4 0.00546 0.00170 -0.00300
Zn5 0.00530 -0.00600 0.00272
Zn6 -0.00044 -0.00039 -0.00068

Cl23 moved by -0.01500 0.00001 -0.00001
Cl1 -0.00024 -0.00094 0.00120
Cl2 -0.01909 0.00023 -0.00173
Cl3 0.00041 -0.00067 0.00154
Cl4 -0.00002 -0.00080 0.00114
Cl5 -0.00014 0.00052 -0.00064
Cl6 0.00063 0.00175 -0.00073
Cl7 -0.00003 -0.00030 0.00109
Cl8 -0.00012 0.00072 -0.00117
Cl9 -0.00001 -0.00066 0.00105
Cl10 0.00001 -0.00022 0.00118
Cl11 0.00015 0.00075 -0.00144
Cl12 0.00021 0.00077 -0.00117
Cl13 -0.00100 -0.00050 -0.00013
Cl14 0.00004 0.00052 -0.00109
Cl15 0.00013 -0.00090 0.00138
Cl16 -0.00017 -0.00176 0.00167
Cl17 -0.00001 0.00065 -0.00132
Cl18 0.00001 0.00048 -0.00092
Cl19 -0.00860 0.00394 -0.00993
Cl20 0.00002 0.00046 -0.00086
Cl21 0.00162 -0.00918 0.00343
Cl22 0.00133 0.00237 0.01138
Cl23 0.06192 0.00036 0.00558
Cl24 -0.00021 0.00029 -0.00135
Cl25 -0.00017 -0.00079 0.00096
Cl26 0.00007 0.00077 -0.00084
Cl27 0.00004 -0.00081 0.00111
Cl28 0.00013 -0.00098 0.00119
Cl29 0.00020 0.00066 -0.00116
Cl30 -0.00001 0.00052 -0.00057
Cl31 0.00016 -0.00028 0.00146
Cl32 0.00089 -0.00028 -0.00120
Cl33 0.00039 -0.00133 0.00009
Cl34 -0.00017 -0.00085 0.00107
Cl35 0.00004 0.00027 -0.00122
Cl36 -0.01667 0.00240 -0.00099
Mn1 0.00011 -0.00017 0.00152
Mn2 0.00014 -0.00015 0.00057
Mn3 0.00018 -0.00025 0.00003
Mn4 -0.00012 0.00003 -0.00025
Ni1 0.00030 0.00012 -0.00046
Ni2 -0.00016 0.00011 0.00022
Ni3 -0.00011 -0.00100 0.00038
Ni4 -0.01266 -0.00119 -0.00965
Cu1 0.00004 0.00002 -0.00027
Cu2 -0.00023 -0.00046 -0.00061
Cu3 0.00057 0.00020 0.00039
Cu4 0.00004 0.00073 -0.00001
Zn1 0.00030 0.00000 0.00007
Zn2 0.00018 0.00029 0.00007
Zn3 -0.00005 0.00013 -0.00048
Zn4 -0.00428 -0.00140 0.00282
Zn5 -0.00542 0.00601 -0.00186
Zn6 -0.00058 -0.00020 -0.00058

Cl23 moved by 0.00289 0.01472 0.00000
Cl1 -0.00022 -0.00102 0.00144
Cl2 0.00103 0.00276 0.00103
Cl3 0.00043 -0.00062 0.00173
Cl4 0.00001 -0.00099 0.00139
Cl5 -0.00015 0.00045 -0.00039
Cl6 0.00114 0.01128 0.00514
Cl7 -0.00001 -0.00007 0.00119
Cl8 -0.00001 0.00188 -0.00093
Cl9 -0.00005 0.00005 0.00098
Cl10 0.00003 -0.00015 0.00122
Cl11 0.00012 0.00165 -0.00107
Cl12 0.00014 0.00106 -0.00117
Cl13 -0.00054 -0.00110 0.00054
Cl14 0.00003 0.00042 -0.00100
Cl15 0.00019 -0.00118 0.00131
Cl16 0.00087 0.00179 -0.00062
Cl17 0.00004 0.00063 -0.00135
Cl18 0.00007 0.00040 -0.00076
Cl19 -0.00481 -0.00464 -0.00587
Cl20 0.00008 0.00040 -0.00073
Cl21 0.00876 0.01693 -0.00810
Cl22 -0.00221 -0.00383 0.00100
Cl23 -0.01183 -0.07553 0.00214
Cl24 -0.00020 0.00027 -0.00126
Cl25 -0.00004 0.00063 0.00137
Cl26 0.00006 0.00103 -0.00098
Cl27 0.00003 -0.00056 0.00116
Cl28 0.00021 -0.00067 0.00103
Cl29 0.00017 0.00079 -0.00136
Cl30 -0.00027 0.00180 -0.00051
Cl31 0.00009 -0.00012 0.00193
Cl32 0.00004 0.00953 0.00558
Cl33 0.00056 -0.00082 0.00229
Cl34 -0.00002 -0.00040 0.00136
Cl35 0.00004 0.00097 -0.00099
Cl36 0.00393 0.00165 0.00119
Mn1 -0.00214 -0.00270 -0.00154
Mn2 0.00093 -0.00307 0.00044
Mn3 -0.00028 -0.00087 0.00047
Mn4 0.00008 0.00018 0.00036
Ni1 0.00037 0.00017 -0.00086
Ni2 -0.00004 -0.00162 -0.00009
Ni3 0.00003 -0.00076 -0.00214
Ni4 0.00342 0.01080 0.00521
Cu1 -0.00008 -0.00009 -0.00021
Cu2 -0.00022 -0.00122 -0.00061
Cu3 0.00043 -0.00061 0.00006
Cu4 -0.00081 -0.00088 -0.00197
Zn1 0.00024 0.00003 -0.00030
Zn2 0.00020 0.00063 -0.00006
Zn3 0.00007 0.00042 -0.00088
Zn4 0.00855 0.01134 -0.00340
Zn5 -0.00800 0.02387 -0.00183
Zn6 -0.00047 -0.00026 -0.00059

Cl23 moved by -0.00289 -0.01472 0.00000
Cl1 -0.00024 -0.00087 0.00088
Cl2 -0.00085 -0.00072 -0.00370
Cl3 0.00035 -0.00067 0.00140
Cl4 -0.00008 -0.00053 0.00086
Cl5 -0.00015 0.00062 -0.00088
Cl6 -0.00105 -0.00918 -0.00786
Cl7 0.00001 -0.00058 0.00108
Cl8 -0.00018 -0.00045 -0.00143
Cl9 -0.00003 -0.00135 0.00109
Cl10 -0.00002 -0.00027 0.00114
Cl11 0.00009 -0.00018 -0.00177
Cl12 0.00023 0.00041 -0.00119
Cl13 0.00017 -0.00078 0.00197
Cl14 -0.00005 0.00067 -0.00107
Cl15 0.00026 -0.00066 0.00111
Cl16 -0.00097 -0.00343 0.00297
Cl17 0.00013 0.00053 -0.00116
Cl18 -0.00003 0.00059 -0.00114
Cl19 0.00518 0.00357 0.00781
Cl20 0.00006 0.00062 -0.00117
Cl21 -0.00853 -0.01731 0.01006
Cl22 0.00239 0.00316 0.00113
Cl23 0.01218 0.07523 -0.00348
Cl24 -0.00028 0.00035 -0.00126
Cl25 -0.00030 -0.00202 0.00091
Cl26 0.00017 0.00037 -0.00074
Cl27 0.00001 -0.00111 0.00101
Cl28 -0.00047 -0.00058 0.00102
Cl29 0.00032 0.00030 -0.00078
Cl30 0.00012 -0.00059 -0.00077
Cl31 0.00024 -0.00083 0.00103
Cl32 -0.00018 -0.00834 -0.00858
Cl33 -0.00082 -0.00012 -0.00067
Cl34 -0.00031 -0.00117 0.00084
Cl35 0.00001 -0.00041 -0.00154
Cl36 -0.00391 -0.00039 -0.00398
Mn1 0.00178 0.00262 0.00212
Mn2 -0.00069 0.00312 0.00049
Mn3 0.00037 0.00077 -0.00036
Mn4 -0.00003 -0.00005 -0.00083
Ni1 0.00028 0.00008 0.00001
Ni2 -0.00009 0.00170 0.00033
Ni3 -0.00095 0.00059 0.00225
Ni4 -0.00393 -0.01124 -0.00489
Cu1 0.00015 0.00030 -0.00048
Cu2 -0.00017 0.00045 -0.00040
Cu3 0.00051 0.00118 0.00074
Cu4 0.00127 0.00180 0.00201
Zn1 0.00019 -0.00012 0.00038
Zn2 -0.00004 -0.00040 -0.00013
Zn3 -0.00011 -0.00021 0.00000
Zn4 -0.00835 -0.01155 0.00383
Zn5 0.00689 -0.02259 0.00245
Zn6 -0.00055 -0.00032 -0.00066

Cl23 moved by 0.00149 0.00334 0.01455
Cl1 -0.00025 -0.00068 0.00180
Cl2 -0.00002 0.00421 -0.00249
Cl3 0.00042 -0.00046 0.00208
Cl4 -0.00003 -0.00056 0.00174
Cl5 -0.00015 0.00073 -0.00006
Cl6 0.00075 0.01038 0.00200
Cl7 0.00007 -0.00020 0.00154
Cl8 -0.00009 0.00116 -0.00092
Cl9 -0.00008 -0.00044 0.00072
Cl10 0.00003 -0.00012 0.00161
Cl11 0.00007 0.00128 -0.00139
Cl12 0.00018 0.00066 -0.00097
Cl13 0.00116 -0.00196 0.00357
Cl14 -0.00001 0.00059 -0.00045
Cl15 0.00006 -0.00083 0.00249
Cl16 -0.00032 -0.00181 0.00161
Cl17 0.00026 0.00038 -0.00071
Cl18 -0.00003 0.00071 -0.00024
Cl19 0.00867 -0.00727 0.00546
Cl20 0.00002 0.00058 -0.00019
Cl21 -0.00060 -0.00458 -0.00103
Cl22 -0.00680 0.00181 0.01752
Cl23 -0.01159 -0.01168 -0.08507
Cl24 -0.00023 0.00027 -0.00091
Cl25 0.00000 -0.00017 0.00057
Cl26 0.00008 0.00082 -0.00081
Cl27 0.00003 -0.00066 0.00133
Cl28 -0.00022 -0.00038 -0.00004
Cl29 0.00032 0.00047 -0.00083
Cl30 -0.00015 0.00109 -0.00051
Cl31 0.00014 0.00022 0.00179
Cl32 -0.00068 0.00800 0.00180
Cl33 0.00069 0.00073 0.00101
Cl34 -0.00006 -0.00046 0.00141
Cl35 -0.00005 0.00078 -0.00133
Cl36 0.00229 0.00248 -0.00272
Mn1 -0.00096 -0.00228 0.00253
Mn2 0.00094 -0.00221 0.00144
Mn3 0.00018 0.00042 -0.00002
Mn4 0.00015 0.00065 -0.00131
Ni1 0.00028 -0.00037 -0.00156
Ni2 -0.00035 -0.00016 0.00034
Ni3 0.00051 -0.00224 0.00042
Ni4 0.01208 0.01052 0.03624
Cu1 0.00003 0.00014 -0.00078
Cu2 -0.00027 -0.00063 -0.00089
Cu3 0.00054 -0.00034 0.00019
Cu4 -0.00013 -0.00068 -0.00084
Zn1 0.00032 -0.00035 -0.00114
Zn2 0.00024 -0.00008 -0.00160
Zn3 -0.00017 -0.00036 -0.00196
Zn4 -0.01000 -0.00025 0.01340
Zn5 0.00324 -0.00655 0.00773
Zn6 -0.00051 -0.00032 -0.00159

Cl23 moved by -0.00149 -0.00334 -0.01455
Cl1 -0.00021 -0.00121 0.00053
Cl2 0.00011 -0.00215 -0.00026
Cl3 0.00036 -0.00083 0.00105
Cl4 -0.00003 -0.00096 0.00051
Cl5 -0.00015 0.00034 -0.00121
Cl6 -0.00069 -0.00835 -0.00487
Cl7 -0.00006 -0.00045 0.00074
Cl8 -0.00010 0.00028 -0.00144
Cl9 0.00001 -0.00087 0.00135
Cl10 -0.00002 -0.00029 0.00075
Cl11 0.00013 0.00018 -0.00145
Cl12 0.00019 0.00081 -0.00139
Cl13 -0.00148 0.00003 -0.00098
Cl14 -0.00001 0.00050 -0.00162
Cl15 0.00037 -0.00100 -0.00002
Cl16 0.00026 0.00025 0.00068
Cl17 -0.00008 0.00077 -0.00179
Cl18 0.00007 0.00027 -0.00165
Cl19 -0.00845 0.00635 -0.00362
Cl20 0.00013 0.00045 -0.00171
Cl21 0.00055 0.00365 0.00335
Cl22 0.00722 -0.00255 -0.01603
Cl23 0.01238 0.01467 0.08571
Cl24 -0.00026 0.00035 -0.00161
Cl25 -0.00035 -0.00123 0.00171
Cl26 0.00014 0.00058 -0.00091
Cl27 0.00001 -0.00100 0.00084
Cl28 -0.00006 -0.00083 0.00208
Cl29 0.00017 0.00062 -0.00130
Cl30 0.00000 0.00013 -0.00077
Cl31 0.00019 -0.00118 0.00118
Cl32 0.00058 -0.00672 -0.00463
Cl33 -0.00095 -0.00173 0.00065
Cl34 -0.00027 -0.00111 0.00079
Cl35 0.00010 -0.00021 -0.00120
Cl36 -0.00217 -0.00122 0.00001
Mn1 0.00062 0.00219 -0.00190
Mn2 -0.00070 0.00226 -0.00051
Mn3 -0.00009 -0.00050 0.00015
Mn4 -0.00010 -0.00051 0.00083
Ni1 0.00037 0.00061 0.00070
Ni2 0.00022 0.00025 -0.00010
Ni3 -0.00143 0.00209 -0.00033
Ni4 -0.01388 -0.01201 -0.03835
Cu1 0.00005 0.00007 0.00008
Cu2 -0.00013 -0.00015 -0.00014
Cu3 0.00040 0.00091 0.00060
Cu4 0.00057 0.00161 0.00085
Zn1 0.00011 0.00025 0.00123
Zn2 -0.00008 0.00032 0.00139
Zn3 0.00012 0.00057 0.00106
Zn4 0.01004 0.00011 -0.01267
Zn5 -0.00323 0.00589 -0.00667
Zn6 -0.00051 -0.00028 0.00033

Cl24 moved by 0.01500 -0.00001 0.00001
Cl1 -0.00057 -0.00104 0.00068
Cl2 0.00006 0.00103 -0.00145
Cl3 0.00018 -0.00328 -0.00755
Cl4 -0.00003 -0.00101 0.00112
Cl5 -0.00087 0.00110 -0.00061
Cl6 0.00003 0.00093 -0.00151
Cl7 0.00125 0.00715 -0.00117
Cl8 -0.00016 0.00080 -0.00121
Cl9 -0.00004 -0.00065 0.00101
Cl10 0.01015 -0.00790 0.01396
Cl11 0.00012 0.00076 -0.00158
Cl12 0.00027 0.00070 -0.00106
Cl13 -0.00019 -0.00101 0.00121
Cl14 0.00002 0.00053 -0.00109
Cl15 0.00022 -0.00099 0.00121
Cl16 0.00001 -0.00078 0.00115
Cl17 0.00003 0.00047 -0.00122
Cl18 -0.00002 0.00042 -0.00092
Cl19 0.00039 -0.00047 -0.00025
Cl20 0.01660 0.00058 -0.00051
Cl21 -0.00007 -0.00035 0.00102
Cl22 0.00081 -0.00110 0.00190
Cl23 -0.00025 0.00087 -0.00125
Cl24 -0.06059 0.00722 -0.01527
Cl25 -0.00019 -0.00069 0.00111
Cl26 -0.00205 -0.00090 -0.00444
Cl27 -0.00133 0.00007 0.00078
Cl28 -0.00010 -0.00059 0.00086
Cl29 0.01834 0.00598 0.00271
Cl30 -0.00012 0.00068 -0.00060
Cl31 0.00020 -0.00069 0.00134
Cl32 -0.00004 0.00068 -0.00137
Cl33 -0.00010 -0.00044 0.00084
Cl34 -0.00038 -0.00065 0.00129
Cl35 -0.00004 0.00001 -0.00134
Cl36 0.00013 0.00057 -0.00133
Mn1 -0.00019 -0.00002 0.00045
Mn2 0.00007 0.00002 0.00060
Mn3 0.00005 -0.00001 -0.00006
Mn4 0.00010 0.00017 -0.00014
Ni1 -0.00011 0.00118 -0.00135
Ni2 -0.00005 -0.00009 0.00015
Ni3 -0.00049 0.00029 0.00016
Ni4 -0.00003 -0.00014 0.00034
Cu1 0.01276 -0.01300 0.00688
Cu2 0.00020 -0.00108 -0.00165
Cu3 0.00036 0.00101 0.00054
Cu4 0.00021 0.00050 -0.00008
Zn1 0.00647 0.00332 0.00953
Zn2 -0.00008 0.00036 -0.00010
Zn3 0.00014 0.00019 -0.00047
Zn4 -0.00019 -0.00025 0.00022
Zn5 0.00008 -0.00028 0.00059
Zn6 -0.00100 -0.00016 -0.00210

Cl24 moved by -0.01500 0.00001 -0.00001
Cl1 0.00011 -0.00085 0.00164
Cl2 0.00001 0.00103 -0.00122
Cl3 0.00050 0.00197 0.01063
Cl4 -0.00004 -0.00051 0.00113
Cl5 0.00055 0.00004 -0.00064
Cl6 0.00004 0.00093 -0.00139
Cl7 -0.00131 -0.00775 0.00342
Cl8 -0.00004 0.00066 -0.00115
Cl9 -0.00002 -0.00068 0.00107
Cl10 -0.01017 0.00762 -0.01177
Cl11 0.00007 0.00071 -0.00124
Cl12 0.00009 0.00078 -0.00131
Cl13 -0.00018 -0.00088 0.00131
Cl14 -0.00005 0.00056 -0.00099
Cl15 0.00023 -0.00085 0.00122
Cl16 -0.00004 -0.00076 0.00111
Cl17 0.00015 0.00069 -0.00130
Cl18 0.00006 0.00055 -0.00098
Cl19 -0.00005 -0.00054 0.00213
Cl20 -0.01648 0.00019 -0.00155
Cl21 0.00006 -0.00047 0.00124
Cl22 -0.00059 0.00035 0.00009
Cl23 -0.00018 0.00078 -0.00126
Cl24 0.05922 -0.00754 0.01409
Cl25 -0.00016 -0.00070 0.00118
Cl26 0.00226 0.00221 0.00266
Cl27 0.00138 -0.00166 0.00138
Cl28 -0.00017 -0.00061 0.00119
Cl29 -0.01763 -0.00458 -0.00465
Cl30 -0.00003 0.00054 -0.00067
Cl31 0.00013 -0.00030 0.00163
Cl32 -0.00008 0.00071 -0.00139
Cl33 -0.00013 -0.00056 0.00079
Cl34 0.00007 -0.00093 0.00091
Cl35 0.00010 0.00055 -0.00117
Cl36 0.00002 0.00068 -0.00144
Mn1 -0.00014 -0.00008 0.00013
Mn2 0.00015 0.00003 0.00030
Mn3 0.00003 -0.00009 0.00019
Mn4 -0.00005 -0.00004 -0.00032
Ni1 0.00077 -0.00093 0.00054
Ni2 -0.00008 0.00016 0.00008
Ni3 -0.00044 -0.00041 -0.00006
Ni4 -0.00019 -0.00010 0.00050
Cu1 -0.01284 0.01379 -0.00771
Cu2 -0.00058 0.00029 0.00064
Cu3 0.00057 -0.00042 0.00024
Cu4 0.00023 0.00044 0.00009
Zn1 -0.00602 -0.00363 -0.00986
Zn2 0.00025 -0.00012 -0.00009
Zn3 -0.00019 0.00003 -0.00042
Zn4 0.00000 0.00004 0.00044
Zn5 -0.00012 -0.00022 0.00033
Zn6 0.00096 -0.00013 0.00024

Cl24 moved by 0.00289 0.01472 0.00000
Cl1 -0.00044 -0.00172 0.00118
Cl2 0.00013 0.00092 -0.00125
Cl3 -0.00215 -0.00392 0.00286
Cl4 -0.00025 -0.00034 0.00191
Cl5 -0.00171 0.01190 0.00649
Cl6 0.00006 0.00085 -0.00117
Cl7 0.00696 0.01035 -0.00476
Cl8 -0.00008 0.00068 -0.00107
Cl9 -0.00002 -0.00065 0.00116
Cl10 -0.00465 -0.00686 -0.00625
Cl11 0.00010 0.00064 -0.00112
Cl12 0.00013 0.00082 -0.00126
Cl13 -0.00022 -0.00065 0.00136
Cl14 -0.00008 0.00202 -0.00064
Cl15 0.00017 -0.00054 0.00141
Cl16 -0.00003 -0.00066 0.00117
Cl17 0.00003 0.00098 -0.00131
Cl18 0.00001 0.00129 -0.00051
Cl19 0.00023 -0.00075 0.00031
Cl20 0.00618 0.00228 0.00191
Cl21 0.00001 -0.00073 0.00133
Cl22 -0.00059 0.00031 -0.00009
Cl23 -0.00020 0.00079 -0.00129
Cl24 -0.00394 -0.08254 -0.00172
Cl25 -0.00015 -0.00072 0.00137
Cl26 0.00116 0.01342 0.00934
Cl27 -0.00046 -0.00268 0.00147
Cl28 -0.00015 -0.00078 0.00138
Cl29 0.00484 0.00293 0.00196
Cl30 -0.00006 0.00120 -0.00042
Cl31 -0.00003 0.00052 0.00155
Cl32 -0.00003 0.00109 -0.00127
Cl33 -0.00008 0.00051 0.00054
Cl34 -0.00011 0.00000 0.00126
Cl35 0.00019 0.00130 -0.00083
Cl36 -0.00003 0.00092 -0.00145
Mn1 -0.00011 0.00012 -0.00025
Mn2 0.00014 0.00010 -0.00004
Mn3 0.00001 -0.00023 0.00008
Mn4 -0.00012 -0.00060 -0.00030
Ni1 0.00162 -0.00035 -0.00327
Ni2 -0.00003 0.00013 -0.00006
Ni3 -0.00060 -0.00132 0.00002
Ni4 -0.00024 -0.00052 0.00088
Cu1 -0.01248 0.04134 -0.00734
Cu2 -0.00121 -0.00194 -0.00167
Cu3 0.00113 -0.00239 0.00056
Cu4 0.00028 -0.00099 -0.00027
Zn1 0.00261 0.00738 0.00420
Zn2 0.00012 -0.00110 -0.00062
Zn3 -0.00119 -0.00145 -0.00317
Zn4 -0.00009 0.00030 0.00059
Zn5 0.00015 0.00021 0.00025
Zn6 0.00524 0.00912 -0.00316

Cl24 moved by -0.00289 -0.01472 0.00000
Cl1 -0.00002 -0.00016 0.00115
Cl2 -0.00006 0.00115 -0.00142
Cl3 0.00289 0.00267 0.00038
Cl4 0.00019 -0.00118 0.00033
Cl5 0.00144 -0.01111 -0.00795
Cl6 0.00001 0.00101 -0.00173
Cl7 -0.00685 -0.01077 0.00688
Cl8 -0.00012 0.00079 -0.00129
Cl9 -0.00004 -0.00069 0.00092
Cl10 0.00470 0.00630 0.00864
Cl11 0.00009 0.00082 -0.00169
Cl12 0.00024 0.00065 -0.00110
Cl13 -0.00014 -0.00124 0.00116
Cl14 0.00006 -0.00094 -0.00145
Cl15 0.00028 -0.00130 0.00102
Cl16 0.00000 -0.00088 0.00109
Cl17 0.00015 0.00017 -0.00120
Cl18 0.00003 -0.00032 -0.00138
Cl19 0.00011 -0.00026 0.00156
Cl20 -0.00621 -0.00123 -0.00385
Cl21 -0.00002 -0.00009 0.00093
Cl22 0.00080 -0.00103 0.00206
Cl23 -0.00023 0.00087 -0.00122
Cl24 0.00468 0.08034 0.00030
Cl25 -0.00020 -0.00068 0.00093
Cl26 -0.00096 -0.01173 -0.01083
Cl27 0.00042 0.00110 0.00068
Cl28 -0.00013 -0.00042 0.00068
Cl29 -0.00417 -0.00184 -0.00409
Cl30 -0.00009 0.00001 -0.00085
Cl31 0.00036 -0.00150 0.00143
Cl32 -0.00009 0.00030 -0.00149
Cl33 -0.00016 -0.00155 0.00110
Cl34 -0.00021 -0.00158 0.00093
Cl35 -0.00012 -0.00074 -0.00168
Cl36 0.00017 0.00034 -0.00132
Mn1 -0.00023 -0.00022 0.00083
Mn2 0.00008 -0.00005 0.00094
Mn3 0.00007 0.00013 0.00004
Mn4 0.00017 0.00074 -0.00016
Ni1 -0.00098 0.00056 0.00245
Ni2 -0.00010 -0.00005 0.00029
Ni3 -0.00032 0.00119 0.00007
Ni4 0.00000 0.00028 -0.00005
Cu1 0.01116 -0.03845 0.00616
Cu2 0.00083 0.00120 0.00064
Cu3 -0.00019 0.00297 0.00023
Cu4 0.00015 0.00194 0.00029
Zn1 -0.00240 -0.00754 -0.00460
Zn2 0.00004 0.00135 0.00044
Zn3 0.00116 0.00166 0.00231
Zn4 -0.00009 -0.00052 0.00007
Zn5 -0.00019 -0.00072 0.00067
Zn6 -0.00598 -0.00976 0.00174

Cl24 moved by 0.00149 0.00334 0.01455
Cl1 -0.00088 -0.00131 0.00016
Cl2 -0.00005 0.00125 -0.00060
Cl3 -0.00849 0.00086 0.01690
Cl4 -0.00010 -0.00012 0.00156
Cl5 -0.00164 0.00977 0.00271
Cl6 0.00005 0.00113 -0.00094
Cl7 -0.00069 -0.00357 -0.00019
Cl8 -0.00005 0.00070 -0.00075
Cl9 -0.00004 -0.00063 0.00144
Cl10 0.01235 -0.01511 0.00913
Cl11 0.00005 0.00085 -0.00077
Cl12 0.00022 0.00061 -0.00079
Cl13 -0.00020 -0.00084 0.00158
Cl14 -0.00002 0.00119 -0.00077
Cl15 0.00021 -0.00072 0.00147
Cl16 0.00001 -0.00078 0.00143
Cl17 0.00006 0.00062 -0.00115
Cl18 -0.00007 0.00099 -0.00087
Cl19 -0.00104 -0.00086 0.00420
Cl20 0.00424 0.00276 -0.00177
Cl21 -0.00008 -0.00030 0.00146
Cl22 0.00083 -0.00123 0.00191
Cl23 -0.00013 0.00081 -0.00092
Cl24 -0.01816 -0.01534 -0.08546
Cl25 -0.00014 -0.00055 0.00159
Cl26 -0.00079 0.01145 0.00275
Cl27 -0.00029 -0.00091 -0.00077
Cl28 -0.00016 -0.00037 0.00155
Cl29 0.00374 0.00432 -0.00129
Cl30 -0.00013 0.00090 -0.00055
Cl31 -0.00002 -0.00005 0.00132
Cl32 -0.00009 0.00071 -0.00128
Cl33 -0.00007 -0.00056 0.00080
Cl34 -0.00006 -0.00061 0.00080
Cl35 0.00018 0.00075 -0.00089
Cl36 0.00014 0.00048 -0.00110
Mn1 -0.00019 -0.00054 -0.00080
Mn2 0.00016 -0.00027 -0.00059
Mn3 0.00016 0.00009 -0.00056
Mn4 -0.00010 0.00004 -0.00067
Ni1 0.00189 -0.00196 -0.00055
Ni2 -0.00006 0.00005 -0.00074
Ni3 -0.00049 -0.00003 0.00006
Ni4 -0.00018 0.00039 -0.00005
Cu1 0.00550 -0.00306 0.01272
Cu2 -0.00015 -0.00194 0.00076
Cu3 0.00115 -0.00161 0.00120
Cu4 0.00011 0.00017 0.00020
Zn1 0.01147 0.01401 0.03075
Zn2 0.00023 -0.00056 -0.00048
Zn3 -0.00075 -0.00094 -0.00170
Zn4 0.00038 0.00001 -0.00058
Zn5 -0.00024 -0.00067 -0.00080
Zn6 -0.00759 0.00055 0.00991

Cl24 moved by -0.00149 -0.00334 -0.01455
Cl1 0.00046 -0.00055 0.00222
Cl2 0.00012 0.00081 -0.00206
Cl3 0.00955 -0.00217 -0.01421
Cl4 0.00004 -0.00140 0.00069
Cl5 0.00137 -0.00886 -0.00402
Cl6 0.00002 0.00074 -0.00195
Cl7 0.00065 0.00284 0.00250
Cl8 -0.00014 0.00077 -0.00161
Cl9 -0.00002 -0.00069 0.00064
Cl10 -0.01259 0.01497 -0.00693
Cl11 0.00014 0.00061 -0.00204
Cl12 0.00014 0.00087 -0.00157
Cl13 -0.00017 -0.00105 0.00095
Cl14 0.00000 -0.00011 -0.00131
Cl15 0.00024 -0.00111 0.00096
Cl16 -0.00004 -0.00075 0.00083
Cl17 0.00012 0.00054 -0.00136
Cl18 0.00012 0.00000 -0.00101
Cl19 0.00132 -0.00017 -0.00220
Cl20 -0.00414 -0.00173 -0.00010
Cl21 0.00007 -0.00052 0.00080
Cl22 -0.00060 0.00048 0.00006
Cl23 -0.00030 0.00085 -0.00159
Cl24 0.01883 0.01719 0.08587
Cl25 -0.00020 -0.00084 0.00070
Cl26 0.00096 -0.00986 -0.00448
Cl27 0.00032 -0.00072 0.00291
Cl28 -0.00012 -0.00083 0.00051
Cl29 -0.00320 -0.00322 -0.00093
Cl30 -0.00003 0.00031 -0.00072
Cl31 0.00035 -0.00093 0.00165
Cl32 -0.00004 0.00069 -0.00149
Cl33 -0.00017 -0.00045 0.00083
Cl34 -0.00026 -0.00098 0.00139
Cl35 -0.00011 -0.00019 -0.00161
Cl36 0.00000 0.00077 -0.00167
Mn1 -0.00015 0.00044 0.00138
Mn2 0.00006 0.00032 0.00149
Mn3 -0.00008 -0.00020 0.00068
Mn4 0.00015 0.00009 0.00021
Ni1 -0.00126 0.00220 -0.00032
Ni2 -0.00007 0.00002 0.00096
Ni3 -0.00043 -0.00010 0.00004
Ni4 -0.00005 -0.00062 0.00088
Cu1 -0.00536 0.00308 -0.01323
Cu2 -0.00024 0.00118 -0.00176
Cu3 -0.00020 0.00218 -0.00039
Cu4 0.00032 0.00078 -0.00017
Zn1 -0.01245 -0.01546 -0.03332
Zn2 -0.00007 0.00080 0.00028
Zn3 0.00072 0.00113 0.00082
Zn4 -0.00055 -0.00021 0.00124
Zn5 0.00019 0.00016 0.00172
Zn6 0.00679 -0.00107 -0.01116

Cl25 moved by 0.01500 -0.00001 0.00001
Cl1 -0.00014 -0.00099 0.00131
Cl2 0.00044 0.00068 -0.00155
Cl3 0.00035 -0.00060 0.00157
Cl4 -0.00007 -0.00079 0.00113
Cl5 -0.00011 0.00053 -0.00058
Cl6 -0.00087 0.00664 -0.00235
Cl7 0.00000 -0.00033 0.00117
Cl8 -0.00170 -0.00177 -0.00879
Cl9 0.01616 -0.00019 0.00185
Cl10 0.00001 -0.00017 0.00114
Cl11 0.00867 -0.00349 0.00717
Cl12 -0.00017 0.00150 -0.00041
Cl13 -0.00019 -0.00088 0.00126
Cl14 -0.00001 0.00060 -0.00100
Cl15 0.00025 -0.00084 0.00117
Cl16 -0.00081 -0.00004 0.00095
Cl17 0.00008 0.00047 -0.00123
Cl18 0.00001 0.00047 -0.00096
Cl19 0.00012 -0.00050 0.00088
Cl20 0.00006 0.00054 -0.00094
Cl21 -0.00042 -0.00078 0.00074
Cl22 0.00013 -0.00035 0.00097
Cl23 -0.00021 0.00096 -0.00111
Cl24 -0.00026 0.00034 -0.00124
Cl25 -0.06770 -0.00088 0.00134
Cl26 0.00005 0.00076 -0.00086
Cl27 0.00005 -0.00079 0.00111
Cl28 0.01207 0.00033 0.00206
Cl29 0.00027 0.00054 -0.00107
Cl30 -0.00008 0.00048 -0.00120
Cl31 0.00022 -0.00056 0.00152
Cl32 0.00013 0.00148 -0.00186
Cl33 -0.00015 -0.00053 0.00081
Cl34 -0.00020 -0.00076 0.00113
Cl35 0.00076 -0.00016 -0.00009
Cl36 0.00004 0.00061 -0.00145
Mn1 0.00585 -0.00964 0.00262
Mn2 0.01741 0.00700 -0.01010
Mn3 -0.00051 0.00088 -0.00032
Mn4 0.00016 -0.00031 -0.00033
Ni1 0.00034 0.00014 -0.00052
Ni2 0.01067 0.00080 0.00743
Ni3 -0.00056 0.00016 0.00013
Ni4 -0.00007 -0.00018 0.00037
Cu1 0.00006 0.00007 -0.00037
Cu2 -0.00014 -0.00035 -0.00050
Cu3 0.00044 0.00008 0.00023
Cu4 0.00032 0.00052 0.00003
Zn1 0.00022 -0.00016 0.00000
Zn2 -0.00003 0.00015 -0.00012
Zn3 0.00002 0.00015 -0.00041
Zn4 0.00000 0.00001 0.00043
Zn5 -0.00043 -0.00053 -0.00054
Zn6 -0.00055 -0.00031 -0.00064

Cl25 moved by -0.01500 0.00001 -0.00001
Cl1 -0.00032 -0.00091 0.00102
Cl2 -0.00038 0.00139 -0.00112
Cl3 0.00043 -0.00070 0.00156
Cl4 0.00000 -0.00073 0.00112
Cl5 -0.00019 0.00054 -0.00069
Cl6 0.00100 -0.00477 -0.00054
Cl7 0.00001 -0.00032 0.00111
Cl8 0.00158 0.00319 0.00641
Cl9 -0.01616 -0.00086 0.00040
Cl10 0.00000 -0.00025 0.00121
Cl11 -0.00844 0.00490 -0.00988
Cl12 0.00051 -0.00003 -0.00194
Cl13 -0.00017 -0.00100 0.00126
Cl14 -0.00001 0.00048 -0.00108
Cl15 0.00020 -0.00101 0.00126
Cl16 0.00076 -0.00157 0.00131
Cl17 0.00010 0.00068 -0.00128
Cl18 0.00003 0.00051 -0.00094
Cl19 0.00021 -0.00053 0.00101
Cl20 0.00009 0.00049 -0.00096
Cl21 0.00042 -0.00002 0.00154
Cl22 0.00009 -0.00036 0.00101
Cl23 -0.00021 0.00069 -0.00140
Cl24 -0.00023 0.00028 -0.00128
Cl25 0.06870 0.00037 -0.00086
Cl26 0.00017 0.00065 -0.00086
Cl27 -0.00001 -0.00087 0.00105
Cl28 -0.01236 -0.00174 -0.00009
Cl29 0.00023 0.00055 -0.00107
Cl30 -0.00007 0.00073 -0.00007
Cl31 0.00010 -0.00040 0.00144
Cl32 -0.00026 -0.00007 -0.00094
Cl33 -0.00010 -0.00046 0.00083
Cl34 -0.00013 -0.00081 0.00107
Cl35 -0.00073 0.00073 -0.00249
Cl36 0.00010 0.00062 -0.00130
Mn1 -0.00617 0.00916 -0.00200
Mn2 -0.01890 -0.00766 0.01212
Mn3 0.00058 -0.00099 0.00041
Mn4 -0.00010 0.00045 -0.00013
Ni1 0.00031 0.00010 -0.00033
Ni2 -0.01060 -0.00052 -0.00668
Ni3 -0.00036 -0.00030 -0.00003
Ni4 -0.00016 -0.00006 0.00047
Cu1 0.00002 0.00014 -0.00032
Cu2 -0.00026 -0.00042 -0.00052
Cu3 0.00051 0.00050 0.00057
Cu4 0.00011 0.00043 -0.00002
Zn1 0.00022 0.00007 0.00010
Zn2 0.00020 0.00009 -0.00008
Zn3 -0.00007 0.00007 -0.00047
Zn4 -0.00018 -0.00022 0.00024
Zn5 0.00037 0.00006 0.00145
Zn6 -0.00047 -0.00028 -0.00061

Cl25 moved by 0.00289 0.01472 0.00000
Cl1 -0.00029 -0.00088 0.00107
Cl2 -0.00029 0.00247 -0.00101
Cl3 0.00040 -0.00074 0.00165
Cl4 -0.00008 -0.00043 0.00098
Cl5 -0.00016 0.00064 -0.00064
Cl6 0.00545 0.01098 -0.00616
Cl7 0.00002 -0.00040 0.00138
Cl8 -0.00243 -0.00280 -0.00096
Cl9 0.00627 0.00064 0.00384
Cl10 0.00003 -0.00028 0.00141
Cl11 -0.00327 -0.00307 -0.00721
Cl12 0.00087 0.00057 0.00042
Cl13 -0.00011 0.00000 0.00156
Cl14 -0.00001 0.00108 -0.00081
Cl15 0.00028 0.00021 0.00128
Cl16 -0.00027 0.00924 0.00833
Cl17 -0.00006 0.00111 -0.00063
Cl18 -0.00002 0.00073 -0.00095
Cl19 0.00015 0.00035 0.00131
Cl20 0.00009 0.00051 -0.00089
Cl21 0.00071 0.00556 0.00464
Cl22 0.00016 0.00071 0.00123
Cl23 -0.00012 0.00215 -0.00100
Cl24 -0.00024 0.00029 -0.00110
Cl25 -0.01432 -0.07341 0.00827
Cl26 0.00018 0.00053 -0.00069
Cl27 0.00003 -0.00091 0.00116
Cl28 0.00047 0.00084 0.00301
Cl29 0.00028 0.00040 -0.00079
Cl30 -0.00017 0.00033 -0.00060
Cl31 0.00014 -0.00038 0.00140
Cl32 0.00078 0.00284 -0.00290
Cl33 -0.00016 -0.00021 0.00084
Cl34 -0.00015 -0.00079 0.00114
Cl35 -0.00034 0.00018 -0.00200
Cl36 0.00006 0.00129 -0.00135
Mn1 -0.00916 0.02842 -0.00284
Mn2 0.01447 0.01325 -0.00659
Mn3 0.00069 -0.00068 -0.00233
Mn4 -0.00071 -0.00194 -0.00240
Ni1 0.00030 0.00010 -0.00030
Ni2 0.00192 0.01021 0.00231
Ni3 -0.00080 -0.00068 0.00034
Ni4 -0.00013 -0.00166 0.00017
Cu1 0.00005 0.00015 -0.00072
Cu2 -0.00015 -0.00014 -0.00069
Cu3 0.00051 0.00069 0.00054
Cu4 0.00032 0.00055 0.00052
Zn1 0.00027 0.00008 -0.00008
Zn2 -0.00003 -0.00108 -0.00038
Zn3 -0.00011 -0.00049 -0.00031
Zn4 0.00044 -0.00306 -0.00016
Zn5 -0.00128 -0.00285 -0.00128
Zn6 -0.00049 -0.00019 -0.00105

Cl25 moved by -0.00289 -0.01472 0.00000
Cl1 -0.00018 -0.00101 0.00125
Cl2 0.00036 -0.00040 -0.00167
Cl3 0.00038 -0.00056 0.00148
Cl4 0.00001 -0.00108 0.00127
Cl5 -0.00014 0.00043 -0.00063
Cl6 -0.00552 -0.00936 0.00341
Cl7 -0.00002 -0.00025 0.00090
Cl8 0.00228 0.00419 -0.00153
Cl9 -0.00620 -0.00194 -0.00171
Cl10 -0.00002 -0.00014 0.00094
Cl11 0.00344 0.00460 0.00432
Cl12 -0.00050 0.00087 -0.00276
Cl13 -0.00025 -0.00189 0.00096
Cl14 -0.00001 0.00001 -0.00127
Cl15 0.00017 -0.00205 0.00116
Cl16 0.00023 -0.01054 -0.00583
Cl17 0.00023 0.00003 -0.00189
Cl18 0.00007 0.00026 -0.00095
Cl19 0.00019 -0.00136 0.00059
Cl20 0.00005 0.00052 -0.00102
Cl21 -0.00072 -0.00651 -0.00246
Cl22 0.00006 -0.00141 0.00074
Cl23 -0.00030 -0.00051 -0.00151
Cl24 -0.00024 0.00033 -0.00142
Cl25 0.01320 0.07370 -0.00709
Cl26 0.00004 0.00087 -0.00103
Cl27 0.00001 -0.00076 0.00101
Cl28 -0.00081 -0.00203 -0.00096
Cl29 0.00022 0.00069 -0.00135
Cl30 0.00002 0.00088 -0.00067
Cl31 0.00019 -0.00058 0.00156
Cl32 -0.00086 -0.00136 0.00004
Cl33 -0.00009 -0.00078 0.00080
Cl34 -0.00018 -0.00078 0.00106
Cl35 0.00040 0.00037 -0.00053
Cl36 0.00009 -0.00007 -0.00141
Mn1 0.00985 -0.03041 0.00370
Mn2 -0.01471 -0.01317 0.00776
Mn3 -0.00060 0.00062 0.00244
Mn4 0.00074 0.00209 0.00192
Ni1 0.00035 0.00014 -0.00055
Ni2 -0.00179 -0.00993 -0.00162
Ni3 -0.00013 0.00055 -0.00023
Ni4 -0.00009 0.00141 0.00067
Cu1 0.00003 0.00007 0.00004
Cu2 -0.00025 -0.00063 -0.00033
Cu3 0.00043 -0.00011 0.00025
Cu4 0.00012 0.00040 -0.00050
Zn1 0.00016 -0.00018 0.00018
Zn2 0.00020 0.00132 0.00018
Zn3 0.00006 0.00070 -0.00058
Zn4 -0.00064 0.00286 0.00082
Zn5 0.00125 0.00234 0.00222
Zn6 -0.00053 -0.00040 -0.00020

Cl25 moved by 0.00149 0.00334 0.01455
Cl1 -0.00018 -0.00104 0.00165
Cl2 -0.00026 0.00161 -0.00204
Cl3 0.00043 -0.00060 0.00211
Cl4 -0.00006 -0.00070 0.00130
Cl5 -0.00010 0.00058 -0.00024
Cl6 0.00017 -0.00108 -0.00387
Cl7 0.00010 -0.00004 0.00174
Cl8 -0.00665 0.00210 0.01332
Cl9 0.00400 0.00139 -0.00033
Cl10 0.00004 0.00002 0.00190
Cl11 0.00765 -0.00644 0.00285
Cl12 0.00105 0.00217 -0.00055
Cl13 -0.00018 -0.00028 0.00130
Cl14 -0.00003 0.00092 -0.00066
Cl15 0.00021 -0.00038 0.00140
Cl16 -0.00076 0.00727 0.00426
Cl17 0.00006 0.00135 -0.00072
Cl18 0.00000 0.00060 -0.00062
Cl19 0.00018 0.00005 0.00096
Cl20 0.00010 0.00061 -0.00047
Cl21 0.00029 0.00519 0.00263
Cl22 0.00010 0.00009 0.00116
Cl23 -0.00002 0.00133 -0.00182
Cl24 -0.00028 0.00053 -0.00083
Cl25 -0.00651 -0.01067 -0.07608
Cl26 0.00008 0.00092 -0.00058
Cl27 -0.00006 -0.00060 0.00155
Cl28 0.00015 0.00216 0.00009
Cl29 0.00016 0.00082 -0.00063
Cl30 -0.00026 0.00068 0.00209
Cl31 0.00022 -0.00062 0.00179
Cl32 -0.00036 -0.00007 -0.00107
Cl33 -0.00015 -0.00051 0.00087
Cl34 -0.00014 -0.00077 0.00135
Cl35 0.00099 -0.00040 0.00031
Cl36 0.00006 0.00078 -0.00169
Mn1 0.00234 -0.00435 0.00630
Mn2 -0.01373 -0.00174 0.01449
Mn3 0.00092 -0.00253 0.00021
Mn4 -0.00028 -0.00171 -0.00135
Ni1 0.00042 0.00022 -0.00104
Ni2 0.01064 0.00970 0.03290
Ni3 -0.00024 0.00026 0.00017
Ni4 -0.00035 -0.00034 0.00073
Cu1 -0.00002 -0.00044 -0.00132
Cu2 -0.00054 -0.00094 -0.00154
Cu3 0.00064 -0.00004 -0.00045
Cu4 0.00026 0.00101 -0.00059
Zn1 0.00026 -0.00019 -0.00110
Zn2 0.00014 -0.00061 -0.00053
Zn3 -0.00009 0.00004 -0.00095
Zn4 0.00056 -0.00209 0.00118
Zn5 -0.00047 -0.00241 0.00230
Zn6 -0.00050 -0.00079 -0.00189

Cl25 moved by -0.00149 -0.00334 -0.01455
Cl1 -0.00029 -0.00085 0.00067
Cl2 0.00033 0.00046 -0.00062
Cl3 0.00035 -0.00070 0.00101
Cl4 -0.00001 -0.00082 0.00095
Cl5 -0.00020 0.00049 -0.00104
Cl6 -0.00007 0.00302 0.00095
Cl7 -0.00010 -0.00062 0.00052
Cl8 0.00628 -0.00065 -0.01529
Cl9 -0.00403 -0.00272 0.00237
Cl10 -0.00003 -0.00044 0.00045
Cl11 -0.00734 0.00780 -0.00562
Cl12 -0.00068 -0.00070 -0.00183
Cl13 -0.00018 -0.00161 0.00122
Cl14 0.00001 0.00017 -0.00143
Cl15 0.00024 -0.00146 0.00102
Cl16 0.00070 -0.00869 -0.00195
Cl17 0.00012 -0.00020 -0.00179
Cl18 0.00005 0.00038 -0.00128
Cl19 0.00015 -0.00106 0.00093
Cl20 0.00004 0.00041 -0.00144
Cl21 -0.00029 -0.00610 -0.00037
Cl22 0.00011 -0.00081 0.00080
Cl23 -0.00041 0.00032 -0.00068
Cl24 -0.00021 0.00009 -0.00170
Cl25 0.00507 0.00800 0.07563
Cl26 0.00014 0.00049 -0.00114
Cl27 0.00011 -0.00107 0.00061
Cl28 -0.00045 -0.00337 0.00202
Cl29 0.00033 0.00027 -0.00151
Cl30 0.00014 0.00053 -0.00349
Cl31 0.00011 -0.00035 0.00117
Cl32 0.00024 0.00148 -0.00172
Cl33 -0.00009 -0.00048 0.00076
Cl34 -0.00018 -0.00080 0.00084
Cl35 -0.00096 0.00099 -0.00288
Cl36 0.00009 0.00046 -0.00107
Mn1 -0.00274 0.00445 -0.00583
Mn2 0.01379 0.00172 -0.01371
Mn3 -0.00084 0.00244 -0.00006
Mn4 0.00033 0.00185 0.00090
Ni1 0.00023 0.00002 0.00020
Ni2 -0.00940 -0.00851 -0.02999
Ni3 -0.00069 -0.00041 -0.00008
Ni4 0.00013 0.00009 0.00010
Cu1 0.00010 0.00066 0.00064
Cu2 0.00015 0.00017 0.00053
Cu3 0.00030 0.00062 0.00125
Cu4 0.00018 -0.00007 0.00062
Zn1 0.00017 0.00010 0.00120
Zn2 0.00002 0.00085 0.00034
Zn3 0.00004 0.00018 0.00008
Zn4 -0.00076 0.00189 -0.00053
Zn5 0.00043 0.00190 -0.00141
Zn6 -0.00052 0.00020 0.00065

Cl26 moved by 0.01500 -0.00001 0.00001
Cl1 -0.00022 -0.00080 0.00124
Cl2 0.00004 0.00093 -0.00125
Cl3 0.00029 -0.00081 0.00160
Cl4 -0.00004 -0.00074 0.00115
Cl5 -0.00014 0.00065 -0.00056
Cl6 0.00006 0.00094 -0.00138
Cl7 0.00169 -0.00169 -0.00507
Cl8 -0.00010 0.00075 -0.00114
Cl9 -0.00001 -0.00062 0.00099
Cl10 -0.00133 0.00005 0.00135
Cl11 0.00006 0.00078 -0.00134
Cl12 0.00021 0.00075 -0.00127
Cl13 -0.00018 -0.00093 0.00126
Cl14 0.00002 0.00058 -0.00101
Cl15 0.00023 -0.00089 0.00126
Cl16 -0.00003 -0.00075 0.00114
Cl17 0.00005 0.00060 -0.00122
Cl18 0.00001 0.00051 -0.00092
Cl19 0.00023 -0.00047 0.00094
Cl20 0.00001 0.00056 -0.00093
Cl21 0.00065 -0.00102 0.00193
Cl22 0.00008 -0.00048 0.00078
Cl23 -0.00018 0.00076 -0.00127
Cl24 -0.00242 0.00187 -0.00227
Cl25 -0.00023 -0.00062 0.00110
Cl26 -0.05751 0.01316 -0.02646
Cl27 0.00706 -0.00806 0.01381
Cl28 -0.00012 -0.00071 0.00045
Cl29 0.01715 -0.00078 -0.00087
Cl30 0.01453 0.00235 0.00111
Cl31 -0.00125 -0.00060 0.00124
Cl32 -0.00008 0.00073 -0.00145
Cl33 -0.00035 -0.00040 0.00092
Cl34 0.00152 0.00527 -0.00079
Cl35 -0.00199 0.00010 -0.00353
Cl36 0.00001 0.00045 -0.00142
Mn1 -0.00002 -0.00014 0.00012
Mn2 0.00004 -0.00013 0.00029
Mn3 -0.00002 -0.00006 0.00006
Mn4 0.00008 -0.00001 -0.00019
Ni1 0.00023 0.00010 -0.00053
Ni2 -0.00003 0.00002 0.00015
Ni3 -0.00035 0.00031 0.00029
Ni4 -0.00023 0.00005 0.00045
Cu1 0.01241 0.00362 0.01824
Cu2 -0.00235 -0.00006 -0.00127
Cu3 0.01237 -0.01608 0.00686
Cu4 0.00040 0.00024 -0.00106
Zn1 0.00032 -0.00047 -0.00030
Zn2 0.00004 0.00010 -0.00018
Zn3 0.00003 -0.00002 -0.00047
Zn4 0.00003 0.00022 0.00042
Zn5 -0.00013 -0.00001 0.00023
Zn6 -0.00053 0.00092 -0.00123

Cl26 moved by -0.01500 0.00001 -0.00001
Cl1 -0.00024 -0.00110 0.00108
Cl2 0.00004 0.00113 -0.00143
Cl3 0.00049 -0.00049 0.00153
Cl4 -0.00002 -0.00079 0.00110
Cl5 -0.00016 0.00042 -0.00071
Cl6 0.00001 0.00093 -0.00151
Cl7 -0.00172 0.00103 0.00727
Cl8 -0.00009 0.00072 -0.00123
Cl9 -0.00005 -0.00071 0.00108
Cl10 0.00132 -0.00051 0.00092
Cl11 0.00012 0.00069 -0.00147
Cl12 0.00015 0.00074 -0.00109
Cl13 -0.00018 -0.00095 0.00126
Cl14 -0.00004 0.00051 -0.00106
Cl15 0.00022 -0.00095 0.00116
Cl16 -0.00001 -0.00078 0.00112
Cl17 0.00013 0.00055 -0.00129
Cl18 0.00003 0.00047 -0.00097
Cl19 0.00011 -0.00054 0.00094
Cl20 0.00013 0.00047 -0.00097
Cl21 -0.00063 0.00017 0.00037
Cl22 0.00013 -0.00024 0.00118
Cl23 -0.00025 0.00089 -0.00124
Cl24 0.00189 -0.00115 -0.00021
Cl25 -0.00012 -0.00078 0.00119
Cl26 0.05710 -0.01226 0.02573
Cl27 -0.00693 0.00643 -0.01174
Cl28 -0.00015 -0.00050 0.00160
Cl29 -0.01664 0.00158 -0.00142
Cl30 -0.01460 -0.00087 -0.00223
Cl31 0.00158 -0.00032 0.00172
Cl32 -0.00004 0.00067 -0.00132
Cl33 0.00011 -0.00061 0.00071
Cl34 -0.00187 -0.00677 0.00296
Cl35 0.00203 0.00038 0.00095
Cl36 0.00013 0.00079 -0.00136
Mn1 -0.00032 0.00003 0.00046
Mn2 0.00018 0.00018 0.00061
Mn3 0.00010 -0.00005 0.00007
Mn4 -0.00003 0.00015 -0.00027
Ni1 0.00042 0.00015 -0.00032
Ni2 -0.00011 0.00005 0.00008
Ni3 -0.00057 -0.00044 -0.00020
Ni4 0.00000 -0.00029 0.00039
Cu1 -0.01221 -0.00352 -0.01930
Cu2 0.00230 -0.00058 0.00000
Cu3 -0.01133 0.01704 -0.00615
Cu4 0.00004 0.00069 0.00108
Zn1 0.00010 0.00039 0.00039
Zn2 0.00013 0.00014 -0.00002
Zn3 -0.00008 0.00024 -0.00041
Zn4 -0.00022 -0.00041 0.00025
Zn5 0.00009 -0.00049 0.00070
Zn6 -0.00047 -0.00152 -0.00001

Cl26 moved by 0.00289 0.01472 0.00000
Cl1 -0.00029 -0.00067 0.00126
Cl2 -0.00002 0.00112 -0.00140
Cl3 0.00012 -0.00043 0.00207
Cl4 -0.00006 -0.00055 0.00123
Cl5 -0.00027 0.00154 -0.00033
Cl6 0.00007 0.00088 -0.00142
Cl7 -0.00114 -0.00221 0.00074
Cl8 -0.00011 0.00068 -0.00094
Cl9 -0.00005 -0.00073 0.00132
Cl10 -0.00033 -0.00165 0.00139
Cl11 0.00012 0.00066 -0.00125
Cl12 0.00022 0.00069 -0.00091
Cl13 -0.00017 -0.00089 0.00135
Cl14 0.00000 0.00066 -0.00104
Cl15 0.00023 -0.00082 0.00127
Cl16 0.00001 -0.00076 0.00131
Cl17 0.00013 0.00056 -0.00123
Cl18 0.00000 0.00070 -0.00094
Cl19 0.00050 0.00095 0.00023
Cl20 0.00012 0.00112 -0.00072
Cl21 -0.00047 -0.00008 0.00039
Cl22 0.00000 0.00033 0.00104
Cl23 -0.00027 0.00116 -0.00121
Cl24 -0.00218 0.01335 0.00641
Cl25 -0.00013 -0.00086 0.00139
Cl26 0.00231 -0.09361 -0.00846
Cl27 -0.00557 -0.00773 -0.01160
Cl28 -0.00023 -0.00096 0.00094
Cl29 0.00603 0.00180 0.00124
Cl30 0.00109 0.00229 0.00121
Cl31 -0.00011 -0.00183 0.00170
Cl32 -0.00013 0.00115 -0.00122
Cl33 -0.00004 0.00013 0.00085
Cl34 0.00608 0.00684 -0.00342
Cl35 0.00229 0.01262 0.00947
Cl36 0.00015 0.00165 -0.00116
Mn1 -0.00010 0.00032 0.00036
Mn2 0.00019 0.00031 0.00009
Mn3 0.00006 -0.00002 -0.00035
Mn4 0.00001 0.00008 -0.00040
Ni1 0.00033 -0.00057 -0.00075
Ni2 0.00000 0.00006 -0.00034
Ni3 0.00008 -0.00234 0.00011
Ni4 -0.00007 -0.00139 0.00024
Cu1 0.00617 0.01606 0.01414
Cu2 0.00197 0.00400 -0.00113
Cu3 -0.01519 0.05027 -0.00710
Cu4 -0.00070 -0.00041 -0.00056
Zn1 -0.00060 -0.00138 -0.00208
Zn2 0.00005 -0.00006 -0.00015
Zn3 -0.00010 -0.00039 -0.00057
Zn4 -0.00026 -0.00102 0.00052
Zn5 -0.00009 -0.00032 0.00093
Zn6 0.00032 -0.00030 -0.00253

Cl26 moved by -0.00289 -0.01472 0.00000
Cl1 -0.00018 -0.00123 0.00107
Cl2 0.00009 0.00094 -0.00127
Cl3 0.00066 -0.00086 0.00105
Cl4 0.00000 -0.00098 0.00101
Cl5 -0.00003 -0.00048 -0.00095
Cl6 0.00000 0.00098 -0.00148
Cl7 0.00107 0.00157 0.00161
Cl8 -0.00009 0.00079 -0.00142
Cl9 -0.00001 -0.00060 0.00076
Cl10 0.00027 0.00120 0.00085
Cl11 0.00006 0.00080 -0.00157
Cl12 0.00014 0.00079 -0.00145
Cl13 -0.00020 -0.00100 0.00117
Cl14 -0.00003 0.00042 -0.00103
Cl15 0.00022 -0.00103 0.00115
Cl16 -0.00004 -0.00077 0.00095
Cl17 0.00005 0.00059 -0.00128
Cl18 0.00005 0.00028 -0.00095
Cl19 -0.00019 -0.00203 0.00168
Cl20 0.00001 -0.00008 -0.00118
Cl21 0.00046 -0.00074 0.00188
Cl22 0.00020 -0.00105 0.00091
Cl23 -0.00016 0.00050 -0.00130
Cl24 0.00171 -0.01298 -0.00916
Cl25 -0.00021 -0.00053 0.00090
Cl26 -0.00053 0.09167 0.00820
Cl27 0.00562 0.00594 0.01379
Cl28 -0.00004 -0.00024 0.00110
Cl29 -0.00565 -0.00066 -0.00341
Cl30 -0.00110 -0.00108 -0.00247
Cl31 0.00037 0.00093 0.00126
Cl32 0.00001 0.00024 -0.00155
Cl33 -0.00020 -0.00115 0.00078
Cl34 -0.00630 -0.00824 0.00550
Cl35 -0.00221 -0.01177 -0.01172
Cl36 -0.00001 -0.00040 -0.00162
Mn1 -0.00024 -0.00042 0.00022
Mn2 0.00003 -0.00026 0.00081
Mn3 0.00002 -0.00009 0.00047
Mn4 0.00004 0.00006 -0.00006
Ni1 0.00032 0.00082 -0.00009
Ni2 -0.00013 0.00001 0.00057
Ni3 -0.00101 0.00222 -0.00002
Ni4 -0.00016 0.00116 0.00060
Cu1 -0.00622 -0.01602 -0.01543
Cu2 -0.00223 -0.00482 0.00004
Cu3 0.01461 -0.04628 0.00726
Cu4 0.00115 0.00138 0.00057
Zn1 0.00103 0.00130 0.00218
Zn2 0.00012 0.00031 -0.00005
Zn3 0.00005 0.00062 -0.00032
Zn4 0.00009 0.00082 0.00015
Zn5 0.00004 -0.00018 -0.00001
Zn6 -0.00132 -0.00032 0.00126

Cl26 moved by 0.00149 0.00334 0.01455
Cl1 -0.00025 -0.00066 0.00137
Cl2 0.00011 0.00092 -0.00106
Cl3 0.00029 -0.00025 0.00199
Cl4 -0.00007 -0.00066 0.00138
Cl5 -0.00020 0.00112 -0.00032
Cl6 0.00014 0.00091 -0.00109
Cl7 -0.00646 -0.00054 0.00910
Cl8 -0.00010 0.00086 -0.00079
Cl9 -0.00006 -0.00049 0.00143
Cl10 -0.00093 -0.00056 -0.00112
Cl11 -0.00001 0.00091 -0.00085
Cl12 0.00021 0.00083 -0.00067
Cl13 -0.00018 -0.00088 0.00158
Cl14 0.00002 0.00052 -0.00076
Cl15 0.00026 -0.00086 0.00149
Cl16 0.00000 -0.00065 0.00146
Cl17 0.00012 0.00058 -0.00102
Cl18 0.00001 0.00058 -0.00084
Cl19 0.00016 -0.00081 0.00095
Cl20 0.00007 0.00081 -0.00089
Cl21 0.00080 -0.00131 0.00208
Cl22 -0.00005 -0.00014 0.00068
Cl23 -0.00025 0.00079 -0.00117
Cl24 -0.00421 0.01392 0.00198
Cl25 -0.00017 -0.00056 0.00144
Cl26 -0.02702 -0.02192 -0.09948
Cl27 0.01148 -0.01803 0.01181
Cl28 -0.00122 -0.00077 0.00500
Cl29 0.00405 0.00240 -0.00208
Cl30 0.00090 0.00348 -0.00120
Cl31 -0.00015 -0.00047 -0.00051
Cl32 -0.00008 0.00092 -0.00133
Cl33 0.00008 -0.00027 0.00055
Cl34 -0.00049 -0.00282 0.00056
Cl35 -0.00023 0.01110 0.00262
Cl36 0.00006 0.00108 -0.00123
Mn1 0.00029 -0.00003 -0.00052
Mn2 -0.00015 -0.00041 -0.00066
Mn3 0.00008 -0.00024 -0.00070
Mn4 0.00001 0.00003 -0.00093
Ni1 0.00041 -0.00036 -0.00072
Ni2 -0.00007 -0.00029 -0.00065
Ni3 0.00013 -0.00170 0.00082
Ni4 -0.00031 -0.00033 0.00061
Cu1 0.02221 0.01935 0.05612
Cu2 -0.00453 0.00005 0.00463
Cu3 0.00500 -0.00268 0.01287
Cu4 -0.00015 -0.00077 0.00112
Zn1 -0.00039 -0.00120 -0.00141
Zn2 0.00015 0.00011 -0.00062
Zn3 -0.00011 -0.00008 -0.00089
Zn4 -0.00003 0.00019 0.00043
Zn5 -0.00010 0.00039 -0.00008
Zn6 0.00094 -0.00109 -0.00053

Cl26 moved by -0.00149 -0.00334 -0.01455
Cl1 -0.00022 -0.00125 0.00096
Cl2 -0.00004 0.00114 -0.00161
Cl3 0.00049 -0.00104 0.00114
Cl4 0.00001 -0.00087 0.00087
Cl5 -0.00010 -0.00005 -0.00095
Cl6 -0.00006 0.00095 -0.00180
Cl7 0.00652 -0.00010 -0.00698
Cl8 -0.00009 0.00061 -0.00157
Cl9 0.00000 -0.00084 0.00065
Cl10 0.00083 0.00004 0.00335
Cl11 0.00019 0.00055 -0.00195
Cl12 0.00015 0.00066 -0.00169
Cl13 -0.00019 -0.00101 0.00094
Cl14 -0.00005 0.00056 -0.00131
Cl15 0.00019 -0.00099 0.00094
Cl16 -0.00003 -0.00087 0.00080
Cl17 0.00006 0.00057 -0.00148
Cl18 0.00004 0.00039 -0.00104
Cl19 0.00018 -0.00020 0.00092
Cl20 0.00007 0.00022 -0.00100
Cl21 -0.00078 0.00046 0.00020
Cl22 0.00025 -0.00059 0.00127
Cl23 -0.00019 0.00087 -0.00134
Cl24 0.00379 -0.01350 -0.00450
Cl25 -0.00018 -0.00083 0.00085
Cl26 0.02921 0.02525 0.10254
Cl27 -0.01163 0.01658 -0.00982
Cl28 0.00088 -0.00044 -0.00278
Cl29 -0.00353 -0.00127 -0.00004
Cl30 -0.00100 -0.00227 -0.00014
Cl31 0.00046 -0.00047 0.00346
Cl32 -0.00004 0.00047 -0.00143
Cl33 -0.00031 -0.00074 0.00107
Cl34 0.00014 0.00118 0.00165
Cl35 0.00028 -0.01033 -0.00511
Cl36 0.00008 0.00018 -0.00155
Mn1 -0.00061 -0.00007 0.00109
Mn2 0.00037 0.00046 0.00155
Mn3 0.00000 0.00013 0.00082
Mn4 0.00004 0.00010 0.00045
Ni1 0.00024 0.00062 -0.00013
Ni2 -0.00006 0.00035 0.00088
Ni3 -0.00104 0.00156 -0.00072
Ni4 0.00007 0.00010 0.00024
Cu1 -0.02412 -0.02096 -0.06150
Cu2 0.00421 -0.00077 -0.00558
Cu3 -0.00394 0.00298 -0.01188
Cu4 0.00059 0.00173 -0.00108
Zn1 0.00081 0.00112 0.00148
Zn2 0.00002 0.00014 0.00041
Zn3 0.00006 0.00031 -0.00001
Zn4 -0.00016 -0.00039 0.00025
Zn5 0.00005 -0.00088 0.00100
Zn6 -0.00193 0.00046 -0.00077

Cl27 moved by 0.01500 -0.00001 0.00001
Cl1 -0.00028 -0.00115 0.00114
Cl2 0.00004 0.00105 -0.00130
Cl3 0.00034 -0.00072 0.00149
Cl4 0.00001 -0.00084 0.00110
Cl5 -0.00019 0.00040 -0.00082
Cl6 0.00004 0.00093 -0.00146
Cl7 0.01674 0.00036 0.00228
Cl8 -0.00008 0.00078 -0.00122
Cl9 -0.00004 -0.00065 0.00109
Cl10 -0.00212 -0.00032 -0.00073
Cl11 0.00008 0.00074 -0.00141
Cl12 0.00013 0.00082 -0.00123
Cl13 -0.00015 -0.00094 0.00132
Cl14 0.00063 -0.00001 -0.00025
Cl15 0.00022 -0.00101 0.00130
Cl16 -0.00005 -0.00072 0.00118
Cl17 0.00011 0.00046 -0.00169
Cl18 0.00004 0.00059 -0.00096
Cl19 0.00015 -0.00049 0.00093
Cl20 -0.00005 0.00058 -0.00082
Cl21 0.00003 -0.00040 0.00114
Cl22 0.00009 -0.00026 0.00103
Cl23 -0.00023 0.00084 -0.00125
Cl24 -0.00159 0.00009 -0.00139
Cl25 -0.00014 -0.00069 0.00105
Cl26 0.00706 -0.00641 0.01203
Cl27 -0.05656 0.01429 -0.02411
Cl28 -0.00017 -0.00060 0.00107
Cl29 0.00182 0.00676 -0.00312
Cl30 0.00177 -0.00081 -0.00647
Cl31 -0.00188 0.00117 0.00029
Cl32 -0.00028 0.00055 -0.00140
Cl33 -0.00017 -0.00047 0.00076
Cl34 0.01441 -0.00257 0.00102
Cl35 -0.00136 0.00060 -0.00114
Cl36 0.00009 0.00077 -0.00133
Mn1 -0.00010 -0.00010 0.00034
Mn2 0.00005 0.00003 0.00044
Mn3 -0.00005 -0.00021 -0.00009
Mn4 0.00017 -0.00003 -0.00039
Ni1 0.00022 0.00037 -0.00040
Ni2 -0.00001 0.00002 0.00016
Ni3 -0.00029 -0.00047 -0.00014
Ni4 -0.00019 -0.00010 0.00037
Cu1 0.01235 -0.01735 0.00621
Cu2 -0.00274 -0.00018 -0.00094
Cu3 0.01200 0.00340 0.01841
Cu4 0.00041 0.00151 -0.00038
Zn1 0.00027 0.00047 0.00022
Zn2 -0.00004 0.00035 -0.00034
Zn3 0.00012 0.00043 -0.00038
Zn4 -0.00005 -0.00021 0.00034
Zn5 -0.00007 -0.00023 0.00042
Zn6 -0.00051 -0.00039 -0.00200

Cl27 moved by -0.01500 0.00001 -0.00001
Cl1 -0.00018 -0.00075 0.00118
Cl2 0.00003 0.00102 -0.00137
Cl3 0.00044 -0.00058 0.00163
Cl4 -0.00007 -0.00068 0.00114
Cl5 -0.00011 0.00067 -0.00046
Cl6 0.00003 0.00093 -0.00144
Cl7 -0.01677 -0.00129 -0.00017
Cl8 -0.00011 0.00069 -0.00114
Cl9 -0.00002 -0.00068 0.00099
Cl10 0.00216 -0.00003 0.00313
Cl11 0.00010 0.00072 -0.00141
Cl12 0.00023 0.00066 -0.00113
Cl13 -0.00021 -0.00095 0.00120
Cl14 -0.00067 0.00112 -0.00186
Cl15 0.00022 -0.00083 0.00112
Cl16 0.00002 -0.00081 0.00108
Cl17 0.00006 0.00069 -0.00081
Cl18 0.00001 0.00038 -0.00093
Cl19 0.00018 -0.00052 0.00095
Cl20 0.00019 0.00045 -0.00109
Cl21 -0.00003 -0.00042 0.00112
Cl22 0.00011 -0.00046 0.00092
Cl23 -0.00020 0.00082 -0.00127
Cl24 0.00112 0.00045 -0.00112
Cl25 -0.00020 -0.00070 0.00124
Cl26 -0.00693 0.00776 -0.01366
Cl27 0.05724 -0.01535 0.02535
Cl28 -0.00011 -0.00060 0.00098
Cl29 -0.00128 -0.00574 0.00101
Cl30 -0.00190 0.00203 0.00527
Cl31 0.00224 -0.00226 0.00266
Cl32 0.00016 0.00085 -0.00136
Cl33 -0.00007 -0.00053 0.00087
Cl34 -0.01478 0.00126 0.00132
Cl35 0.00143 -0.00001 -0.00131
Cl36 0.00006 0.00048 -0.00144
Mn1 -0.00023 0.00000 0.00025
Mn2 0.00018 0.00003 0.00046
Mn3 0.00012 0.00011 0.00022
Mn4 -0.00012 0.00017 -0.00007
Ni1 0.00043 -0.00012 -0.00045
Ni2 -0.00012 0.00005 0.00007
Ni3 -0.00062 0.00034 0.00024
Ni4 -0.00004 -0.00014 0.00047
Cu1 -0.01238 0.01717 -0.00680
Cu2 0.00200 -0.00074 0.00017
Cu3 -0.01118 -0.00270 -0.01728
Cu4 0.00002 -0.00057 0.00038
Zn1 0.00017 -0.00056 -0.00012
Zn2 0.00019 -0.00011 0.00015
Zn3 -0.00016 -0.00022 -0.00050
Zn4 -0.00013 0.00000 0.00033
Zn5 0.00002 -0.00028 0.00051
Zn6 -0.00053 -0.00019 0.00074

Cl27 moved by 0.00289 0.01472 0.00000
Cl1 -0.00017 0.00019 0.00139
Cl2 0.00002 0.00119 -0.00129
Cl3 0.00036 -0.00006 0.00167
Cl4 -0.00009 -0.00046 0.00114
Cl5 -0.00017 0.00103 -0.00064
Cl6 0.00006 0.00098 -0.00140
Cl7 0.00068 0.00086 0.00326
Cl8 -0.00011 0.00066 -0.00092
Cl9 -0.00005 -0.00074 0.00130
Cl10 0.00317 0.01245 0.01106
Cl11 0.00011 0.00072 -0.00126
Cl12 0.00022 0.00057 -0.00090
Cl13 -0.00015 -0.00100 0.00129
Cl14 -0.00047 0.00080 -0.00179
Cl15 0.00017 -0.00084 0.00113
Cl16 0.00002 -0.00084 0.00129
Cl17 0.00000 0.00023 -0.00123
Cl18 0.00043 0.00223 -0.00184
Cl19 0.00016 -0.00020 0.00091
Cl20 0.00020 0.00150 -0.00094
Cl21 0.00002 -0.00021 0.00102
Cl22 0.00000 0.00057 0.00127
Cl23 -0.00024 0.00111 -0.00115
Cl24 0.00040 -0.00183 -0.00099
Cl25 -0.00012 -0.00079 0.00138
Cl26 -0.00565 -0.00604 -0.01394
Cl27 0.00280 -0.09348 -0.00601
Cl28 -0.00009 -0.00063 0.00096
Cl29 0.00714 0.00851 -0.00618
Cl30 -0.00108 -0.00116 -0.00124
Cl31 -0.00126 0.01338 0.00913
Cl32 -0.00034 0.00086 -0.00110
Cl33 -0.00010 -0.00001 0.00092
Cl34 0.00415 0.00024 0.00349
Cl35 -0.00002 -0.00114 -0.00073
Cl36 0.00014 0.00108 -0.00112
Mn1 -0.00018 -0.00002 0.00023
Mn2 0.00014 0.00014 0.00010
Mn3 0.00012 0.00023 -0.00031
Mn4 0.00009 0.00047 -0.00017
Ni1 0.00033 -0.00115 -0.00055
Ni2 0.00001 0.00008 -0.00034
Ni3 -0.00107 -0.00115 -0.00192
Ni4 -0.00016 -0.00091 0.00008
Cu1 -0.01648 0.04868 -0.00676
Cu2 0.00212 0.00425 -0.00120
Cu3 0.00546 0.01553 0.01443
Cu4 0.00098 0.00062 -0.00148
Zn1 0.00099 -0.00280 0.00023
Zn2 0.00003 0.00009 0.00039
Zn3 -0.00018 -0.00075 -0.00017
Zn4 -0.00012 -0.00084 0.00025
Zn5 -0.00011 -0.00053 0.00050
Zn6 -0.00208 -0.00166 -0.00127

Cl27 moved by -0.00289 -0.01472 0.00000
Cl1 -0.00029 -0.00208 0.00093
Cl2 0.00005 0.00087 -0.00138
Cl3 0.00042 -0.00123 0.00145
Cl4 0.00002 -0.00107 0.00111
Cl5 -0.00013 0.00004 -0.00063
Cl6 0.00001 0.00088 -0.00149
Cl7 -0.00085 -0.00149 -0.00098
Cl8 -0.00008 0.00081 -0.00144
Cl9 -0.00001 -0.00059 0.00078
Cl10 -0.00319 -0.01316 -0.00895
Cl11 0.00007 0.00074 -0.00155
Cl12 0.00014 0.00091 -0.00146
Cl13 -0.00022 -0.00089 0.00123
Cl14 0.00045 0.00028 -0.00029
Cl15 0.00028 -0.00100 0.00129
Cl16 -0.00005 -0.00069 0.00096
Cl17 0.00018 0.00092 -0.00127
Cl18 -0.00036 -0.00119 -0.00009
Cl19 0.00018 -0.00081 0.00096
Cl20 -0.00006 -0.00046 -0.00096
Cl21 -0.00003 -0.00061 0.00124
Cl22 0.00020 -0.00128 0.00068
Cl23 -0.00019 0.00055 -0.00137
Cl24 -0.00077 0.00234 -0.00152
Cl25 -0.00022 -0.00061 0.00091
Cl26 0.00586 0.00756 0.01219
Cl27 -0.00433 0.09528 0.00669
Cl28 -0.00019 -0.00058 0.00109
Cl29 -0.00671 -0.00758 0.00416
Cl30 0.00099 0.00237 -0.00011
Cl31 0.00159 -0.01408 -0.00591
Cl32 0.00022 0.00054 -0.00166
Cl33 -0.00013 -0.00101 0.00070
Cl34 -0.00438 -0.00186 -0.00126
Cl35 0.00013 0.00171 -0.00168
Cl36 0.00000 0.00018 -0.00166
Mn1 -0.00016 -0.00008 0.00035
Mn2 0.00008 -0.00008 0.00081
Mn3 -0.00004 -0.00034 0.00044
Mn4 -0.00005 -0.00032 -0.00029
Ni1 0.00032 0.00138 -0.00030
Ni2 -0.00013 -0.00001 0.00057
Ni3 0.00015 0.00102 0.00202
Ni4 -0.00007 0.00067 0.00076
Cu1 0.01813 -0.05201 0.00676
Cu2 -0.00265 -0.00497 0.00027
Cu3 -0.00436 -0.01477 -0.01306
Cu4 -0.00055 0.00034 0.00151
Zn1 -0.00055 0.00270 -0.00012
Zn2 0.00014 0.00015 -0.00058
Zn3 0.00013 0.00097 -0.00071
Zn4 -0.00006 0.00063 0.00042
Zn5 0.00006 0.00002 0.00043
Zn6 0.00103 0.00101 0.00001

Cl27 moved by 0.00149 0.00334 0.01455
Cl1 -0.00024 -0.00045 0.00135
Cl2 0.00006 0.00113 -0.00107
Cl3 0.00034 -0.00025 0.00157
Cl4 -0.00006 -0.00081 0.00119
Cl5 -0.00020 0.00058 -0.00097
Cl6 0.00004 0.00099 -0.00116
Cl7 0.00001 0.00244 0.00053
Cl8 -0.00012 0.00090 -0.00080
Cl9 -0.00005 -0.00056 0.00145
Cl10 0.00005 0.01008 0.00448
Cl11 0.00011 0.00082 -0.00110
Cl12 0.00019 0.00088 -0.00085
Cl13 -0.00009 -0.00096 0.00161
Cl14 0.00079 -0.00033 -0.00009
Cl15 0.00030 -0.00104 0.00148
Cl16 -0.00011 -0.00060 0.00167
Cl17 -0.00083 0.00047 0.00228
Cl18 0.00001 0.00007 -0.00092
Cl19 0.00017 -0.00034 0.00103
Cl20 0.00028 0.00092 -0.00139
Cl21 0.00003 -0.00036 0.00134
Cl22 0.00002 0.00021 0.00125
Cl23 -0.00025 0.00097 -0.00100
Cl24 -0.00046 0.00025 -0.00311
Cl25 -0.00013 -0.00065 0.00164
Cl26 0.01167 -0.01633 0.00997
Cl27 -0.02719 -0.02393 -0.09893
Cl28 -0.00010 -0.00060 0.00120
Cl29 -0.00022 -0.00146 -0.00173
Cl30 -0.00591 0.00066 0.00681
Cl31 -0.00301 0.01341 0.00391
Cl32 -0.00017 0.00091 -0.00117
Cl33 -0.00006 -0.00022 0.00086
Cl34 0.00314 0.00081 0.00055
Cl35 -0.00013 0.00035 -0.00289
Cl36 0.00011 0.00107 -0.00109
Mn1 -0.00018 -0.00007 -0.00030
Mn2 0.00016 -0.00010 -0.00028
Mn3 -0.00021 -0.00048 -0.00106
Mn4 0.00046 0.00010 -0.00105
Ni1 0.00011 -0.00009 -0.00016
Ni2 -0.00006 -0.00027 -0.00065
Ni3 -0.00078 -0.00112 -0.00106
Ni4 -0.00010 -0.00065 0.00010
Cu1 0.00427 -0.00251 0.01209
Cu2 -0.00437 0.00009 0.00442
Cu3 0.02170 0.01950 0.05923
Cu4 0.00110 -0.00013 0.00023
Zn1 0.00085 -0.00180 0.00083
Zn2 0.00001 0.00078 -0.00063
Zn3 0.00007 0.00044 -0.00029
Zn4 -0.00013 -0.00046 -0.00008
Zn5 0.00000 -0.00032 0.00001
Zn6 -0.00086 -0.00194 0.00070

Cl27 moved by -0.00149 -0.00334 -0.01455
Cl1 -0.00023 -0.00146 0.00097
Cl2 0.00001 0.00093 -0.00161
Cl3 0.00045 -0.00105 0.00155
Cl4 0.00000 -0.00071 0.00105
Cl5 -0.00010 0.00049 -0.00030
Cl6 0.00003 0.00087 -0.00174
Cl7 -0.00006 -0.00308 0.00182
Cl8 -0.00007 0.00056 -0.00156
Cl9 -0.00002 -0.00077 0.00063
Cl10 -0.00002 -0.01070 -0.00214
Cl11 0.00007 0.00063 -0.00172
Cl12 0.00018 0.00060 -0.00151
Cl13 -0.00028 -0.00093 0.00090
Cl14 -0.00083 0.00145 -0.00201
Cl15 0.00015 -0.00080 0.00094
Cl16 0.00008 -0.00094 0.00058
Cl17 0.00106 0.00069 -0.00495
Cl18 0.00003 0.00091 -0.00097
Cl19 0.00017 -0.00067 0.00084
Cl20 -0.00014 0.00012 -0.00051
Cl21 -0.00004 -0.00046 0.00091
Cl22 0.00018 -0.00093 0.00070
Cl23 -0.00018 0.00069 -0.00151
Cl24 0.00001 0.00032 0.00061
Cl25 -0.00021 -0.00075 0.00065
Cl26 -0.01124 0.01750 -0.01150
Cl27 0.02539 0.02040 0.09655
Cl28 -0.00018 -0.00060 0.00085
Cl29 0.00074 0.00261 -0.00044
Cl30 0.00567 0.00055 -0.00792
Cl31 0.00329 -0.01418 -0.00095
Cl32 0.00005 0.00049 -0.00160
Cl33 -0.00018 -0.00079 0.00076
Cl34 -0.00346 -0.00241 0.00161
Cl35 0.00027 0.00028 0.00047
Cl36 0.00003 0.00019 -0.00168
Mn1 -0.00015 -0.00002 0.00090
Mn2 0.00007 0.00015 0.00119
Mn3 0.00030 0.00039 0.00120
Mn4 -0.00042 0.00004 0.00059
Ni1 0.00055 0.00033 -0.00070
Ni2 -0.00007 0.00035 0.00088
Ni3 -0.00013 0.00098 0.00117
Ni4 -0.00013 0.00041 0.00074
Cu1 -0.00434 0.00302 -0.01298
Cu2 0.00389 -0.00091 -0.00549
Cu3 -0.01886 -0.01716 -0.05395
Cu4 -0.00068 0.00109 -0.00018
Zn1 -0.00042 0.00172 -0.00073
Zn2 0.00016 -0.00054 0.00045
Zn3 -0.00011 -0.00023 -0.00059
Zn4 -0.00005 0.00024 0.00076
Zn5 -0.00005 -0.00018 0.00093
Zn6 -0.00017 0.00132 -0.00198

Cl28 moved by 0.01500 -0.00001 0.00001
Cl1 -0.00026 -0.00092 0.00119
Cl2 -0.00118 0.00797 -0.00278
Cl3 0.00041 -0.00061 0.00151
Cl4 0.00007 -0.00083 0.00130
Cl5 -0.00017 0.00055 -0.00063
Cl6 0.00969 -0.00369 0.00843
Cl7 0.00004 -0.00028 0.00114
Cl8 0.00026 0.00115 -0.00099
Cl9 -0.00048 -0.00014 0.00108
Cl10 -0.00001 -0.00022 0.00116
Cl11 -0.00085 -0.00134 -0.00691
Cl12 0.00017 0.00059 -0.00119
Cl13 -0.00016 -0.00092 0.00116
Cl14 -0.00002 0.00049 -0.00106
Cl15 0.00016 -0.00102 0.00121
Cl16 -0.00003 -0.00080 0.00105
Cl17 0.00009 0.00057 -0.00126
Cl18 0.00007 0.00047 -0.00089
Cl19 -0.00042 -0.00154 0.00020
Cl20 0.00006 0.00054 -0.00093
Cl21 0.01732 -0.00088 0.00108
Cl22 0.00000 -0.00048 0.00094
Cl23 -0.00049 0.00123 -0.00140
Cl24 -0.00021 0.00030 -0.00128
Cl25 0.01203 -0.00235 0.00067
Cl26 0.00012 0.00061 -0.00191
Cl27 -0.00001 -0.00078 0.00111
Cl28 -0.06346 -0.00168 0.00079
Cl29 0.00018 0.00062 -0.00115
Cl30 0.00054 0.00004 0.00025
Cl31 0.00012 -0.00052 0.00149
Cl32 -0.00012 0.00067 -0.00142
Cl33 -0.00010 -0.00059 0.00081
Cl34 -0.00013 -0.00079 0.00114
Cl35 0.00006 0.00106 -0.00155
Cl36 0.00005 0.00073 -0.00117
Mn1 0.01544 0.00471 -0.01061
Mn2 0.00647 0.00261 0.00986
Mn3 0.00015 -0.00024 0.00008
Mn4 -0.00007 0.00020 -0.00017
Ni1 0.00034 0.00002 -0.00048
Ni2 -0.00037 0.00088 -0.00016
Ni3 -0.00043 -0.00008 -0.00007
Ni4 -0.00009 0.00009 0.00031
Cu1 0.00013 0.00016 -0.00030
Cu2 -0.00022 -0.00059 -0.00063
Cu3 0.00054 0.00026 0.00035
Cu4 0.00020 0.00069 0.00005
Zn1 0.00017 -0.00007 0.00005
Zn2 0.00014 0.00027 -0.00004
Zn3 0.00001 0.00018 -0.00057
Zn4 -0.00050 0.00023 -0.00105
Zn5 0.00525 -0.00618 0.00275
Zn6 -0.00049 -0.00033 -0.00060

Cl28 moved by -0.01500 0.00001 -0.00001
Cl1 -0.00020 -0.00098 0.00114
Cl2 0.00135 -0.00589 0.00009
Cl3 0.00037 -0.00068 0.00162
Cl4 -0.00013 -0.00069 0.00094
Cl5 -0.00013 0.00052 -0.00065
Cl6 -0.00958 0.00549 -0.01118
Cl7 -0.00004 -0.00037 0.00113
Cl8 -0.00046 0.00030 -0.00138
Cl9 0.00042 -0.00122 0.00098
Cl10 0.00002 -0.00020 0.00119
Cl11 0.00110 0.00281 0.00409
Cl12 0.00019 0.00089 -0.00118
Cl13 -0.00020 -0.00096 0.00136
Cl14 0.00000 0.00060 -0.00102
Cl15 0.00028 -0.00082 0.00121
Cl16 -0.00001 -0.00074 0.00122
Cl17 0.00009 0.00059 -0.00125
Cl18 -0.00002 0.00051 -0.00100
Cl19 0.00077 0.00060 0.00172
Cl20 0.00008 0.00050 -0.00097
Cl21 -0.01727 -0.00021 0.00106
Cl22 0.00020 -0.00024 0.00102
Cl23 0.00005 0.00043 -0.00110
Cl24 -0.00028 0.00032 -0.00124
Cl25 -0.01240 0.00114 0.00175
Cl26 0.00009 0.00080 0.00020
Cl27 0.00005 -0.00089 0.00105
Cl28 0.06460 0.00143 -0.00042
Cl29 0.00031 0.00048 -0.00100
Cl30 -0.00071 0.00120 -0.00155
Cl31 0.00021 -0.00047 0.00149
Cl32 0.00000 0.00073 -0.00135
Cl33 -0.00014 -0.00041 0.00082
Cl34 -0.00019 -0.00079 0.00105
Cl35 0.00000 -0.00050 -0.00096
Cl36 0.00010 0.00052 -0.00161
Mn1 -0.01745 -0.00538 0.01235
Mn2 -0.00621 -0.00239 -0.00860
Mn3 -0.00006 0.00014 0.00004
Mn4 0.00012 -0.00006 -0.00029
Ni1 0.00031 0.00023 -0.00037
Ni2 0.00023 -0.00081 0.00035
Ni3 -0.00050 -0.00005 0.00017
Ni4 -0.00013 -0.00033 0.00053
Cu1 -0.00005 0.00005 -0.00040
Cu2 -0.00018 -0.00018 -0.00039
Cu3 0.00040 0.00031 0.00044
Cu4 0.00024 0.00024 -0.00003
Zn1 0.00026 -0.00003 0.00004
Zn2 0.00002 -0.00003 -0.00015
Zn3 -0.00005 0.00003 -0.00031
Zn4 0.00029 -0.00041 0.00170
Zn5 -0.00523 0.00518 -0.00176
Zn6 -0.00053 -0.00026 -0.00065

Cl28 moved by 0.00289 0.01472 0.00000
Cl1 -0.00021 -0.00108 0.00122
Cl2 0.00798 0.01483 -0.00875
Cl3 0.00040 -0.00077 0.00181
Cl4 -0.00009 -0.00071 0.00096
Cl5 -0.00013 0.00052 -0.00059
Cl6 -0.00386 -0.00318 -0.00757
Cl7 0.00006 -0.00044 0.00125
Cl8 0.00031 0.00114 -0.00020
Cl9 -0.00083 0.00626 0.00566
Cl10 0.00000 -0.00032 0.00137
Cl11 -0.00226 -0.00209 0.00000
Cl12 0.00008 0.00126 -0.00053
Cl13 -0.00011 0.00027 0.00123
Cl14 -0.00007 0.00082 -0.00105
Cl15 0.00017 -0.00061 0.00098
Cl16 -0.00008 0.00014 0.00145
Cl17 0.00008 0.00115 -0.00104
Cl18 0.00001 0.00057 -0.00099
Cl19 0.00116 0.01004 0.00718
Cl20 0.00009 0.00046 -0.00078
Cl21 -0.00055 0.00108 0.00311
Cl22 0.00012 0.00046 0.00125
Cl23 0.00009 0.00081 -0.00107
Cl24 -0.00023 0.00013 -0.00099
Cl25 0.00324 0.00019 0.00347
Cl26 0.00001 0.00034 -0.00113
Cl27 0.00002 -0.00085 0.00110
Cl28 -0.01435 -0.06707 0.00704
Cl29 0.00032 0.00023 -0.00083
Cl30 -0.00047 0.00082 -0.00137
Cl31 0.00011 -0.00013 0.00148
Cl32 -0.00010 0.00130 -0.00134
Cl33 -0.00011 0.00072 0.00107
Cl34 -0.00012 -0.00068 0.00105
Cl35 0.00059 0.00321 -0.00305
Cl36 0.00020 0.00201 -0.00111
Mn1 0.01317 0.01219 -0.00657
Mn2 0.00276 0.00728 0.00572
Mn3 -0.00061 -0.00204 -0.00192
Mn4 -0.00011 -0.00124 -0.00054
Ni1 0.00037 0.00030 -0.00048
Ni2 0.00073 -0.00061 -0.00230
Ni3 -0.00040 -0.00188 -0.00028
Ni4 0.00082 -0.00292 0.00049
Cu1 0.00016 0.00046 -0.00047
Cu2 -0.00024 0.00007 -0.00037
Cu3 0.00055 0.00034 0.00105
Cu4 0.00003 -0.00039 0.00022
Zn1 0.00027 0.00009 -0.00035
Zn2 0.00000 -0.00051 0.00015
Zn3 -0.00005 0.00008 -0.00018
Zn4 -0.00215 -0.00300 -0.00147
Zn5 -0.00631 0.02109 -0.00186
Zn6 -0.00048 -0.00013 -0.00115

Cl28 moved by -0.00289 -0.01472 0.00000
Cl1 -0.00025 -0.00082 0.00110
Cl2 -0.00814 -0.01312 0.00633
Cl3 0.00038 -0.00053 0.00132
Cl4 0.00002 -0.00081 0.00129
Cl5 -0.00017 0.00055 -0.00069
Cl6 0.00391 0.00511 0.00466
Cl7 -0.00006 -0.00021 0.00102
Cl8 -0.00050 0.00031 -0.00217
Cl9 0.00075 -0.00744 -0.00346
Cl10 0.00001 -0.00010 0.00098
Cl11 0.00247 0.00351 -0.00290
Cl12 0.00028 0.00021 -0.00183
Cl13 -0.00026 -0.00215 0.00130
Cl14 0.00005 0.00027 -0.00103
Cl15 0.00028 -0.00123 0.00145
Cl16 0.00004 -0.00168 0.00081
Cl17 0.00010 0.00000 -0.00147
Cl18 0.00003 0.00041 -0.00090
Cl19 -0.00085 -0.01130 -0.00548
Cl20 0.00005 0.00057 -0.00112
Cl21 0.00047 -0.00188 -0.00085
Cl22 0.00009 -0.00117 0.00071
Cl23 -0.00054 0.00089 -0.00144
Cl24 -0.00026 0.00050 -0.00152
Cl25 -0.00349 -0.00161 -0.00114
Cl26 0.00021 0.00106 -0.00057
Cl27 0.00003 -0.00082 0.00107
Cl28 0.01339 0.06779 -0.00597
Cl29 0.00018 0.00087 -0.00131
Cl30 0.00032 0.00039 0.00010
Cl31 0.00023 -0.00086 0.00149
Cl32 -0.00002 0.00010 -0.00143
Cl33 -0.00013 -0.00172 0.00056
Cl34 -0.00020 -0.00090 0.00114
Cl35 -0.00049 -0.00255 0.00047
Cl36 -0.00006 -0.00076 -0.00166
Mn1 -0.01385 -0.01220 0.00738
Mn2 -0.00236 -0.00715 -0.00442
Mn3 0.00068 0.00194 0.00202
Mn4 0.00016 0.00138 0.00008
Ni1 0.00028 -0.00006 -0.00037
Ni2 -0.00085 0.00071 0.00252
Ni3 -0.00051 0.00175 0.00038
Ni4 -0.00106 0.00268 0.00033
Cu1 -0.00008 -0.00024 -0.00022
Cu2 -0.00016 -0.00085 -0.00065
Cu3 0.00040 0.00024 -0.00025
Cu4 0.00040 0.00133 -0.00020
Zn1 0.00016 -0.00019 0.00045
Zn2 0.00016 0.00074 -0.00035
Zn3 0.00000 0.00013 -0.00070
Zn4 0.00199 0.00277 0.00214
Zn5 0.00731 -0.02339 0.00313
Zn6 -0.00054 -0.00046 -0.00010

Cl28 moved by 0.00149 0.00334 0.01455
Cl1 -0.00019 -0.00092 0.00173
Cl2 -0.00024 -0.00222 -0.00394
Cl3 0.00037 -0.00045 0.00230
Cl4 0.00002 -0.00088 0.00164
Cl5 -0.00012 0.00063 -0.00012
Cl6 0.00853 -0.00689 0.00334
Cl7 -0.00006 -0.00014 0.00180
Cl8 0.00020 0.00177 -0.00050
Cl9 -0.00084 0.00486 0.00294
Cl10 0.00009 0.00012 0.00177
Cl11 -0.00570 0.00237 0.00911
Cl12 0.00018 0.00148 -0.00064
Cl13 -0.00020 -0.00045 0.00144
Cl14 -0.00006 0.00061 -0.00066
Cl15 0.00017 -0.00087 0.00142
Cl16 -0.00008 -0.00010 0.00117
Cl17 0.00008 0.00093 -0.00084
Cl18 0.00007 0.00053 -0.00054
Cl19 0.00074 0.00853 0.00399
Cl20 0.00010 0.00073 -0.00040
Cl21 -0.00102 0.00260 -0.00029
Cl22 0.00016 0.00018 0.00097
Cl23 -0.00031 0.00088 -0.00226
Cl24 -0.00040 0.00064 -0.00075
Cl25 0.00233 0.00116 0.00016
Cl26 -0.00045 0.00065 0.00288
Cl27 0.00006 -0.00090 0.00127
Cl28 -0.00669 -0.01020 -0.07745
Cl29 0.00019 0.00063 -0.00077
Cl30 0.00060 -0.00025 0.00030
Cl31 0.00016 -0.00048 0.00160
Cl32 -0.00021 0.00086 -0.00173
Cl33 -0.00018 0.00004 0.00094
Cl34 -0.00012 -0.00080 0.00137
Cl35 -0.00012 -0.00056 -0.00106
Cl36 0.00028 0.00106 -0.00201
Mn1 -0.01482 -0.00120 0.01599
Mn2 0.01285 0.01296 0.03339
Mn3 -0.00027 -0.00169 -0.00093
Mn4 0.00007 -0.00066 -0.00073
Ni1 0.00033 0.00003 -0.00141
Ni2 0.00091 -0.00226 0.00007
Ni3 -0.00066 -0.00035 0.00033
Ni4 0.00081 -0.00202 0.00158
Cu1 -0.00030 -0.00043 -0.00141
Cu2 0.00001 -0.00039 -0.00117
Cu3 0.00042 0.00079 -0.00004
Cu4 0.00047 0.00072 0.00016
Zn1 0.00027 -0.00057 -0.00129
Zn2 0.00005 0.00010 -0.00068
Zn3 0.00007 0.00024 -0.00127
Zn4 -0.00087 -0.00239 0.00274
Zn5 0.00386 -0.00708 0.00843
Zn6 -0.00055 -0.00091 -0.00197

Cl28 moved by -0.00149 -0.00334 -0.01455
Cl1 -0.00027 -0.00098 0.00060
Cl2 0.00037 0.00439 0.00122
Cl3 0.00041 -0.00085 0.00082
Cl4 -0.00009 -0.00064 0.00060
Cl5 -0.00018 0.00044 -0.00116
Cl6 -0.00832 0.00862 -0.00618
Cl7 0.00006 -0.00051 0.00046
Cl8 -0.00041 -0.00032 -0.00188
Cl9 0.00077 -0.00611 -0.00084
Cl10 -0.00009 -0.00054 0.00058
Cl11 0.00573 -0.00089 -0.01165
Cl12 0.00018 0.00001 -0.00173
Cl13 -0.00017 -0.00143 0.00108
Cl14 0.00003 0.00048 -0.00142
Cl15 0.00028 -0.00097 0.00100
Cl16 0.00004 -0.00143 0.00109
Cl17 0.00010 0.00023 -0.00168
Cl18 -0.00003 0.00045 -0.00135
Cl19 -0.00039 -0.00968 -0.00212
Cl20 0.00004 0.00030 -0.00150
Cl21 0.00097 -0.00342 0.00262
Cl22 0.00004 -0.00089 0.00099
Cl23 -0.00011 0.00078 -0.00023
Cl24 -0.00009 -0.00003 -0.00177
Cl25 -0.00264 -0.00257 0.00211
Cl26 0.00071 0.00076 -0.00476
Cl27 -0.00001 -0.00077 0.00089
Cl28 0.00544 0.00794 0.07730
Cl29 0.00031 0.00046 -0.00137
Cl30 -0.00076 0.00149 -0.00160
Cl31 0.00018 -0.00050 0.00137
Cl32 0.00010 0.00055 -0.00104
Cl33 -0.00006 -0.00104 0.00069
Cl34 -0.00019 -0.00077 0.00083
Cl35 0.00018 0.00113 -0.00145
Cl36 -0.00014 0.00020 -0.00076
Mn1 0.01422 0.00102 -0.01546
Mn2 -0.01141 -0.01177 -0.03023
Mn3 0.00035 0.00158 0.00106
Mn4 -0.00003 0.00079 0.00028
Ni1 0.00031 0.00022 0.00056
Ni2 -0.00103 0.00233 0.00018
Ni3 -0.00026 0.00021 -0.00023
Ni4 -0.00105 0.00178 -0.00076
Cu1 0.00039 0.00065 0.00072
Cu2 -0.00042 -0.00039 0.00015
Cu3 0.00053 -0.00022 0.00084
Cu4 -0.00004 0.00021 -0.00014
Zn1 0.00017 0.00048 0.00139
Zn2 0.00011 0.00014 0.00049
Zn3 -0.00011 -0.00002 0.00040
Zn4 0.00068 0.00216 -0.00211
Zn5 -0.00393 0.00665 -0.00762
Zn6 -0.00048 0.00032 0.00072

Cl29 moved by 0.01500 -0.00001 0.00001
Cl1 -0.00024 -0.00114 0.00110
Cl2 0.00003 0.00107 -0.00130
Cl3 0.00010 -0.00078 0.00110
Cl4 -0.00005 -0.00082 0.00114
Cl5 -0.00025 0.00057 -0.00059
Cl6 0.00004 0.00096 -0.00148
Cl7 0.00759 -0.00817 0.01312
Cl8 -0.00007 0.00077 -0.00129
Cl9 -0.00004 -0.00065 0.00103
Cl10 0.00138 -0.00163 -0.00575
Cl11 0.00009 0.00075 -0.00143
Cl12 0.00014 0.00078 -0.00114
Cl13 -0.00016 -0.00096 0.00131
Cl14 -0.00007 0.00044 -0.00098
Cl15 0.00022 -0.00098 0.00119
Cl16 -0.00002 -0.00076 0.00113
Cl17 0.00018 0.00051 -0.00115
Cl18 0.00003 0.00047 -0.00098
Cl19 0.00088 -0.00122 0.00184
Cl20 -0.00052 0.00085 -0.00116
Cl21 0.00017 -0.00038 -0.00015
Cl22 0.00014 -0.00034 0.00103
Cl23 -0.00017 0.00074 -0.00116
Cl24 0.01771 0.00122 0.00015
Cl25 -0.00015 -0.00067 0.00105
Cl26 0.01707 0.00348 0.00078
Cl27 0.00156 0.00596 -0.00114
Cl28 -0.00021 -0.00052 0.00095
Cl29 -0.05700 0.01110 -0.02226
Cl30 -0.00201 -0.00039 -0.00341
Cl31 -0.00002 -0.00040 0.00166
Cl32 -0.00014 0.00046 -0.00143
Cl33 -0.00009 -0.00068 0.00069
Cl34 -0.00158 -0.00059 0.00088
Cl35 -0.00001 0.00029 -0.00128
Cl36 0.00009 0.00055 -0.00139
Mn1 -0.00015 -0.00015 0.00028
Mn2 0.00011 0.00000 0.00054
Mn3 0.00008 -0.00014 0.00007
Mn4 0.00001 0.00015 -0.00039
Ni1 0.00053 0.00018 -0.00040
Ni2 -0.00012 0.00000 0.00016
Ni3 -0.00054 0.00012 -0.00001
Ni4 -0.00004 0.00024 0.00049
Cu1 -0.00303 -0.00021 -0.00044
Cu2 0.01267 -0.01620 0.00727
Cu3 0.00063 0.00005 -0.00072
Cu4 0.00025 0.00100 0.00022
Zn1 -0.00022 0.00071 -0.00095
Zn2 0.00016 0.00023 -0.00007
Zn3 -0.00016 0.00028 -0.00049
Zn4 -0.00009 0.00001 0.00008
Zn5 0.00000 -0.00039 0.00029
Zn6 0.00529 0.00424 0.01336

Cl29 moved by -0.01500 0.00001 -0.00001
Cl1 -0.00023 -0.00075 0.00123
Cl2 0.00004 0.00099 -0.00137
Cl3 0.00069 -0.00050 0.00201
Cl4 -0.00001 -0.00070 0.00111
Cl5 -0.00005 0.00050 -0.00069
Cl6 0.00003 0.00091 -0.00142
Cl7 -0.00754 0.00761 -0.01095
Cl8 -0.00012 0.00070 -0.00107
Cl9 -0.00002 -0.00068 0.00105
Cl10 -0.00143 0.00121 0.00806
Cl11 0.00010 0.00071 -0.00139
Cl12 0.00022 0.00070 -0.00122
Cl13 -0.00020 -0.00092 0.00121
Cl14 0.00005 0.00065 -0.00110
Cl15 0.00022 -0.00087 0.00123
Cl16 -0.00002 -0.00077 0.00114
Cl17 0.00000 0.00064 -0.00136
Cl18 0.00001 0.00051 -0.00091
Cl19 -0.00053 0.00018 0.00007
Cl20 0.00063 0.00026 -0.00072
Cl21 -0.00016 -0.00044 0.00242
Cl22 0.00007 -0.00037 0.00092
Cl23 -0.00026 0.00091 -0.00135
Cl24 -0.01826 -0.00091 -0.00284
Cl25 -0.00019 -0.00072 0.00124
Cl26 -0.01672 -0.00179 -0.00236
Cl27 -0.00155 -0.00753 0.00327
Cl28 -0.00007 -0.00069 0.00110
Cl29 0.05691 -0.01065 0.02108
Cl30 0.00184 0.00151 0.00207
Cl31 0.00036 -0.00058 0.00132
Cl32 0.00002 0.00094 -0.00134
Cl33 -0.00015 -0.00033 0.00094
Cl34 0.00126 -0.00091 0.00131
Cl35 0.00007 0.00028 -0.00123
Cl36 0.00005 0.00069 -0.00139
Mn1 -0.00018 0.00005 0.00030
Mn2 0.00012 0.00005 0.00036
Mn3 0.00000 0.00004 0.00006
Mn4 0.00004 -0.00001 -0.00007
Ni1 0.00012 0.00007 -0.00045
Ni2 0.00000 0.00007 0.00007
Ni3 -0.00038 -0.00025 0.00011
Ni4 -0.00019 -0.00047 0.00035
Cu1 0.00350 0.00056 -0.00052
Cu2 -0.01303 0.01588 -0.00843
Cu3 0.00032 0.00052 0.00152
Cu4 0.00017 -0.00005 -0.00021
Zn1 0.00067 -0.00081 0.00108
Zn2 0.00000 0.00001 -0.00013
Zn3 0.00011 -0.00007 -0.00039
Zn4 -0.00008 -0.00021 0.00058
Zn5 -0.00005 -0.00011 0.00063
Zn6 -0.00619 -0.00500 -0.01496

Cl29 moved by 0.00289 0.01472 0.00000
Cl1 -0.00047 -0.00070 0.00182
Cl2 0.00008 0.00098 -0.00140
Cl3 0.00016 -0.00156 0.00134
Cl4 0.00004 -0.00039 0.00139
Cl5 -0.00024 0.00125 -0.00024
Cl6 0.00011 0.00081 -0.00136
Cl7 -0.00449 -0.00613 -0.00756
Cl8 -0.00010 0.00064 -0.00096
Cl9 -0.00002 -0.00070 0.00120
Cl10 -0.00173 -0.00291 0.00167
Cl11 0.00010 0.00062 -0.00122
Cl12 0.00020 0.00072 -0.00119
Cl13 -0.00020 -0.00078 0.00127
Cl14 -0.00002 0.00095 -0.00106
Cl15 0.00018 -0.00063 0.00132
Cl16 -0.00001 -0.00072 0.00120
Cl17 0.00004 0.00079 -0.00134
Cl18 -0.00002 0.00157 -0.00052
Cl19 -0.00050 0.00010 -0.00011
Cl20 -0.00181 0.01222 0.00641
Cl21 0.00003 -0.00079 0.00049
Cl22 0.00036 0.00098 0.00037
Cl23 -0.00032 0.00108 -0.00136
Cl24 0.00831 0.00190 0.00198
Cl25 -0.00017 -0.00083 0.00144
Cl26 0.00228 0.00267 0.00109
Cl27 0.00652 0.00739 -0.00366
Cl28 -0.00008 -0.00092 0.00117
Cl29 0.00070 -0.08810 -0.00320
Cl30 0.00121 0.01414 0.00971
Cl31 0.00024 0.00029 0.00148
Cl32 0.00020 0.00182 -0.00099
Cl33 -0.00031 0.00044 0.00098
Cl34 -0.00053 -0.00214 0.00136
Cl35 0.00002 0.00074 -0.00103
Cl36 0.00003 0.00109 -0.00134
Mn1 -0.00003 0.00040 0.00012
Mn2 0.00017 0.00024 0.00002
Mn3 0.00004 -0.00003 -0.00005
Mn4 -0.00001 -0.00022 -0.00016
Ni1 -0.00092 -0.00070 -0.00286
Ni2 -0.00002 0.00012 -0.00019
Ni3 -0.00041 -0.00156 -0.00015
Ni4 -0.00033 -0.00140 0.00040
Cu1 0.00321 0.00567 -0.00125
Cu2 -0.01579 0.04869 -0.00966
Cu3 -0.00039 -0.00064 -0.00032
Cu4 0.00082 -0.00218 0.00022
Zn1 0.00169 -0.00008 -0.00297
Zn2 -0.00006 -0.00062 -0.00025
Zn3 0.00002 -0.00099 -0.00093
Zn4 -0.00018 -0.00045 0.00103
Zn5 0.00001 0.00018 0.00079
Zn6 0.00242 0.00771 0.00704

Cl29 moved by -0.00289 -0.01472 0.00000
Cl1 0.00001 -0.00120 0.00050
Cl2 -0.00001 0.00109 -0.00127
Cl3 0.00062 0.00028 0.00178
Cl4 -0.00010 -0.00113 0.00085
Cl5 -0.00006 -0.00018 -0.00103
Cl6 -0.00004 0.00106 -0.00153
Cl7 0.00453 0.00533 0.00987
Cl8 -0.00009 0.00082 -0.00140
Cl9 -0.00005 -0.00062 0.00088
Cl10 0.00170 0.00252 0.00076
Cl11 0.00008 0.00085 -0.00159
Cl12 0.00016 0.00076 -0.00117
Cl13 -0.00017 -0.00111 0.00125
Cl14 0.00000 0.00013 -0.00102
Cl15 0.00027 -0.00122 0.00110
Cl16 -0.00002 -0.00081 0.00106
Cl17 0.00014 0.00036 -0.00116
Cl18 0.00007 -0.00060 -0.00137
Cl19 0.00084 -0.00110 0.00200
Cl20 0.00199 -0.01145 -0.00849
Cl21 -0.00003 -0.00003 0.00176
Cl22 -0.00018 -0.00175 0.00162
Cl23 -0.00011 0.00058 -0.00115
Cl24 -0.00897 -0.00125 -0.00454
Cl25 -0.00017 -0.00056 0.00085
Cl26 -0.00190 -0.00127 -0.00280
Cl27 -0.00637 -0.00889 0.00570
Cl28 -0.00019 -0.00028 0.00089
Cl29 0.00131 0.08577 0.00231
Cl30 -0.00137 -0.01262 -0.01075
Cl31 0.00010 -0.00129 0.00149
Cl32 -0.00032 -0.00042 -0.00178
Cl33 0.00007 -0.00145 0.00065
Cl34 0.00013 0.00065 0.00081
Cl35 0.00004 -0.00019 -0.00148
Cl36 0.00011 0.00016 -0.00144
Mn1 -0.00030 -0.00051 0.00047
Mn2 0.00005 -0.00019 0.00089
Mn3 0.00005 -0.00008 0.00017
Mn4 0.00006 0.00036 -0.00030
Ni1 0.00159 0.00094 0.00204
Ni2 -0.00011 -0.00004 0.00042
Ni3 -0.00051 0.00145 0.00025
Ni4 0.00011 0.00116 0.00043
Cu1 -0.00298 -0.00551 0.00047
Cu2 0.01383 -0.04617 0.00792
Cu3 0.00135 0.00125 0.00111
Cu4 -0.00038 0.00313 -0.00020
Zn1 -0.00127 -0.00005 0.00308
Zn2 0.00023 0.00087 0.00006
Zn3 -0.00007 0.00121 0.00005
Zn4 -0.00001 0.00024 -0.00037
Zn5 -0.00005 -0.00069 0.00013
Zn6 -0.00360 -0.00829 -0.00880

Cl29 moved by 0.00149 0.00334 0.01455
Cl1 -0.00031 -0.00047 0.00164
Cl2 0.00016 0.00102 -0.00096
Cl3 -0.00040 -0.00127 0.00026
Cl4 -0.00001 -0.00062 0.00141
Cl5 -0.00021 0.00085 -0.00052
Cl6 -0.00006 0.00119 -0.00065
Cl7 0.01183 -0.01774 0.01170
Cl8 -0.00013 0.00085 -0.00064
Cl9 -0.00003 -0.00053 0.00142
Cl10 -0.00776 -0.00001 0.01221
Cl11 0.00009 0.00092 -0.00098
Cl12 0.00022 0.00079 -0.00082
Cl13 -0.00013 -0.00091 0.00162
Cl14 -0.00003 0.00055 -0.00086
Cl15 0.00020 -0.00084 0.00155
Cl16 -0.00003 -0.00070 0.00150
Cl17 0.00018 0.00046 -0.00082
Cl18 0.00001 0.00099 -0.00063
Cl19 0.00089 -0.00141 0.00183
Cl20 -0.00197 0.01084 0.00289
Cl21 -0.00169 -0.00095 0.00567
Cl22 0.00010 -0.00056 0.00093
Cl23 -0.00014 0.00057 -0.00098
Cl24 0.00624 0.00302 -0.00148
Cl25 -0.00017 -0.00045 0.00159
Cl26 0.00182 0.00353 -0.00193
Cl27 -0.00045 -0.00336 0.00056
Cl28 -0.00020 -0.00041 0.00131
Cl29 -0.02320 -0.01646 -0.09156
Cl30 -0.00101 0.01149 0.00239
Cl31 0.00037 -0.00032 0.00112
Cl32 0.00015 0.00111 -0.00110
Cl33 -0.00028 -0.00020 0.00069
Cl34 -0.00059 -0.00078 -0.00094
Cl35 -0.00003 0.00033 -0.00124
Cl36 0.00002 0.00058 -0.00129
Mn1 -0.00046 -0.00059 -0.00096
Mn2 0.00009 -0.00045 -0.00051
Mn3 0.00002 -0.00012 -0.00085
Mn4 0.00014 0.00012 -0.00093
Ni1 -0.00044 -0.00040 -0.00169
Ni2 -0.00002 -0.00021 -0.00069
Ni3 -0.00064 -0.00017 0.00028
Ni4 -0.00008 0.00006 0.00046
Cu1 -0.00446 0.00127 0.00611
Cu2 0.00537 -0.00377 0.01399
Cu3 0.00035 -0.00066 0.00158
Cu4 0.00085 -0.00124 0.00111
Zn1 0.00180 -0.00168 -0.00058
Zn2 -0.00002 0.00010 -0.00066
Zn3 0.00008 -0.00041 -0.00087
Zn4 -0.00023 0.00065 -0.00023
Zn5 0.00066 -0.00012 -0.00049
Zn6 0.01354 0.01650 0.04001

Cl29 moved by -0.00149 -0.00334 -0.01455
Cl1 -0.00015 -0.00142 0.00069
Cl2 -0.00008 0.00104 -0.00170
Cl3 0.00122 0.00002 0.00293
Cl4 -0.00006 -0.00089 0.00084
Cl5 -0.00009 0.00023 -0.00075
Cl6 0.00013 0.00068 -0.00222
Cl7 -0.01208 0.01741 -0.00963
Cl8 -0.00006 0.00061 -0.00172
Cl9 -0.00003 -0.00079 0.00066
Cl10 0.00800 -0.00040 -0.01018
Cl11 0.00009 0.00054 -0.00183
Cl12 0.00014 0.00069 -0.00154
Cl13 -0.00024 -0.00097 0.00090
Cl14 0.00001 0.00053 -0.00122
Cl15 0.00025 -0.00100 0.00088
Cl16 -0.00001 -0.00083 0.00076
Cl17 0.00000 0.00069 -0.00169
Cl18 0.00003 -0.00001 -0.00126
Cl19 -0.00054 0.00037 0.00007
Cl20 0.00215 -0.00998 -0.00482
Cl21 0.00160 0.00009 -0.00324
Cl22 0.00010 -0.00016 0.00103
Cl23 -0.00028 0.00108 -0.00153
Cl24 -0.00680 -0.00240 -0.00099
Cl25 -0.00017 -0.00094 0.00071
Cl26 -0.00155 -0.00214 0.00014
Cl27 0.00046 0.00163 0.00164
Cl28 -0.00008 -0.00078 0.00075
Cl29 0.02519 0.01899 0.09312
Cl30 0.00082 -0.01010 -0.00369
Cl31 -0.00003 -0.00067 0.00184
Cl32 -0.00026 0.00029 -0.00166
Cl33 0.00003 -0.00080 0.00094
Cl34 0.00025 -0.00075 0.00311
Cl35 0.00009 0.00022 -0.00128
Cl36 0.00012 0.00066 -0.00148
Mn1 0.00012 0.00048 0.00153
Mn2 0.00013 0.00050 0.00141
Mn3 0.00006 0.00001 0.00097
Mn4 -0.00009 0.00002 0.00047
Ni1 0.00110 0.00062 0.00084
Ni2 -0.00011 0.00028 0.00091
Ni3 -0.00029 0.00006 -0.00017
Ni4 -0.00014 -0.00029 0.00038
Cu1 0.00467 -0.00101 -0.00680
Cu2 -0.00568 0.00277 -0.01483
Cu3 0.00060 0.00125 -0.00077
Cu4 -0.00041 0.00217 -0.00108
Zn1 -0.00138 0.00157 0.00067
Zn2 0.00019 0.00013 0.00046
Zn3 -0.00013 0.00062 -0.00002
Zn4 0.00005 -0.00085 0.00089
Zn5 -0.00069 -0.00038 0.00140
Zn6 -0.01616 -0.01866 -0.04482

Cl30 moved by 0.01500 -0.00001 0.00001
Cl1 -0.00025 -0.00095 0.00116
Cl2 0.00008 0.00095 -0.00136
Cl3 0.00041 -0.00051 0.00162
Cl4 -0.00002 -0.00076 0.00115
Cl5 -0.00017 0.00055 -0.00065
Cl6 0.00004 0.00086 -0.00137
Cl7 -0.00141 -0.00004 0.00110
Cl8 -0.00013 0.00077 -0.00112
Cl9 -0.00008 -0.00058 0.00096
Cl10 -0.00021 -0.00037 0.00116
Cl11 0.00012 0.00075 -0.00136
Cl12 0.00018 0.00075 -0.00113
Cl13 -0.00020 -0.00094 0.00126
Cl14 -0.00004 0.00055 -0.00100
Cl15 0.00023 -0.00091 0.00120
Cl16 -0.00001 -0.00073 0.00110
Cl17 0.00013 0.00059 -0.00137
Cl18 0.00004 0.00050 -0.00094
Cl19 0.00014 -0.00065 0.00076
Cl20 0.00007 0.00060 -0.00089
Cl21 0.00002 -0.00030 0.00109
Cl22 0.00000 -0.00039 0.00109
Cl23 -0.00027 0.00064 -0.00128
Cl24 -0.00028 0.00034 -0.00131
Cl25 -0.00017 -0.00080 0.00096
Cl26 0.01470 -0.00117 -0.00104
Cl27 0.00185 -0.00225 -0.00478
Cl28 0.00050 -0.00114 0.00180
Cl29 -0.00169 0.00229 -0.00219
Cl30 -0.05662 0.01452 -0.02463
Cl31 0.00162 0.00571 -0.00074
Cl32 -0.00232 0.00066 -0.00326
Cl33 -0.00170 -0.00070 0.00078
Cl34 0.00675 -0.00780 0.01368
Cl35 0.01668 0.00108 -0.00007
Cl36 0.00004 0.00061 -0.00141
Mn1 -0.00025 0.00017 0.00003
Mn2 0.00026 -0.00006 0.00031
Mn3 0.00009 -0.00007 0.00012
Mn4 -0.00005 0.00007 -0.00023
Ni1 0.00037 0.00004 -0.00041
Ni2 -0.00016 -0.00010 -0.00003
Ni3 -0.00028 -0.00003 -0.00115
Ni4 -0.00004 0.00027 0.00058
Cu1 0.00021 0.00114 -0.00073
Cu2 0.01128 0.00264 0.01705
Cu3 -0.00185 0.00052 -0.00018
Cu4 0.01266 -0.01597 0.00624
Zn1 0.00014 -0.00003 -0.00001
Zn2 0.00016 0.00007 -0.00007
Zn3 -0.00006 0.00013 -0.00050
Zn4 -0.00019 0.00017 0.00038
Zn5 0.00012 0.00006 0.00052
Zn6 -0.00040 -0.00074 -0.00091

Cl30 moved by -0.01500 0.00001 -0.00001
Cl1 -0.00022 -0.00096 0.00116
Cl2 0.00000 0.00111 -0.00131
Cl3 0.00037 -0.00078 0.00151
Cl4 -0.00004 -0.00077 0.00110
Cl5 -0.00013 0.00052 -0.00063
Cl6 0.00004 0.00100 -0.00153
Cl7 0.00141 -0.00063 0.00111
Cl8 -0.00006 0.00069 -0.00124
Cl9 0.00002 -0.00074 0.00111
Cl10 0.00021 -0.00006 0.00119
Cl11 0.00006 0.00071 -0.00146
Cl12 0.00018 0.00073 -0.00123
Cl13 -0.00017 -0.00095 0.00126
Cl14 0.00002 0.00054 -0.00108
Cl15 0.00022 -0.00093 0.00123
Cl16 -0.00003 -0.00081 0.00116
Cl17 0.00005 0.00057 -0.00114
Cl18 0.00000 0.00048 -0.00095
Cl19 0.00020 -0.00037 0.00112
Cl20 0.00007 0.00043 -0.00101
Cl21 -0.00002 -0.00052 0.00117
Cl22 0.00020 -0.00033 0.00086
Cl23 -0.00015 0.00102 -0.00123
Cl24 -0.00020 0.00029 -0.00120
Cl25 -0.00017 -0.00060 0.00132
Cl26 -0.01442 0.00231 -0.00082
Cl27 -0.00182 0.00057 0.00688
Cl28 -0.00075 -0.00009 0.00029
Cl29 0.00215 -0.00110 0.00008
Cl30 0.05587 -0.01390 0.02427
Cl31 -0.00133 -0.00662 0.00369
Cl32 0.00215 0.00067 0.00043
Cl33 0.00144 -0.00022 0.00084
Cl34 -0.00698 0.00628 -0.01156
Cl35 -0.01658 -0.00024 -0.00227
Cl36 0.00010 0.00064 -0.00136
Mn1 -0.00008 -0.00028 0.00055
Mn2 -0.00004 0.00011 0.00059
Mn3 -0.00001 -0.00004 0.00000
Mn4 0.00010 0.00006 -0.00023
Ni1 0.00028 0.00021 -0.00044
Ni2 0.00004 0.00017 0.00026
Ni3 -0.00062 -0.00010 0.00126
Ni4 -0.00020 -0.00051 0.00025
Cu1 -0.00012 -0.00093 0.00005
Cu2 -0.01156 -0.00354 -0.01839
Cu3 0.00312 0.00018 0.00073
Cu4 -0.01210 0.01729 -0.00633
Zn1 0.00029 -0.00006 0.00010
Zn2 0.00001 0.00017 -0.00013
Zn3 0.00002 0.00009 -0.00039
Zn4 0.00001 -0.00038 0.00028
Zn5 -0.00017 -0.00056 0.00041
Zn6 -0.00063 0.00015 -0.00035

Cl30 moved by 0.00289 0.01472 0.00000
Cl1 -0.00027 -0.00070 0.00124
Cl2 -0.00004 0.00135 -0.00134
Cl3 0.00033 -0.00035 0.00165
Cl4 -0.00005 -0.00063 0.00117
Cl5 -0.00019 0.00081 -0.00063
Cl6 0.00000 0.00103 -0.00156
Cl7 -0.00014 -0.00182 0.00149
Cl8 -0.00007 0.00067 -0.00102
Cl9 0.00000 -0.00087 0.00131
Cl10 -0.00027 -0.00003 0.00157
Cl11 0.00011 0.00065 -0.00139
Cl12 0.00017 0.00068 -0.00091
Cl13 -0.00014 -0.00094 0.00142
Cl14 0.00004 0.00052 -0.00107
Cl15 0.00024 -0.00089 0.00125
Cl16 -0.00001 -0.00083 0.00137
Cl17 0.00015 0.00044 -0.00104
Cl18 0.00002 0.00063 -0.00105
Cl19 0.00007 0.00018 0.00093
Cl20 -0.00003 0.00157 -0.00060
Cl21 0.00045 0.00148 0.00019
Cl22 0.00024 0.00048 0.00097
Cl23 -0.00014 0.00197 -0.00105
Cl24 -0.00018 0.00090 -0.00110
Cl25 -0.00029 -0.00097 0.00125
Cl26 0.00445 0.00177 0.00154
Cl27 -0.00105 -0.00260 0.00054
Cl28 -0.00059 -0.00037 0.00028
Cl29 -0.00106 0.01429 0.00649
Cl30 0.00379 -0.09387 -0.00590
Cl31 0.00742 0.00765 -0.00387
Cl32 0.00371 0.01358 0.00843
Cl33 0.00099 -0.00299 0.00092
Cl34 -0.00576 -0.00784 -0.01210
Cl35 0.00056 0.00142 0.00084
Cl36 0.00012 0.00120 -0.00123
Mn1 -0.00020 -0.00006 0.00084
Mn2 0.00018 0.00045 0.00055
Mn3 0.00009 0.00001 -0.00043
Mn4 0.00005 0.00017 -0.00057
Ni1 0.00025 -0.00038 -0.00053
Ni2 0.00003 0.00026 -0.00018
Ni3 -0.00218 -0.00117 -0.00041
Ni4 0.00067 -0.00248 0.00065
Cu1 0.00078 0.00023 -0.00186
Cu2 0.00445 0.01441 0.01243
Cu3 0.00286 0.00487 -0.00038
Cu4 -0.01834 0.05147 -0.00638
Zn1 0.00023 -0.00097 -0.00040
Zn2 0.00006 0.00018 -0.00015
Zn3 -0.00010 -0.00012 -0.00040
Zn4 -0.00005 -0.00168 0.00026
Zn5 -0.00024 -0.00117 0.00074
Zn6 -0.00113 -0.00158 -0.00279

Cl30 moved by -0.00289 -0.01472 0.00000
Cl1 -0.00019 -0.00121 0.00109
Cl2 0.00012 0.00071 -0.00133
Cl3 0.00046 -0.00095 0.00147
Cl4 -0.00001 -0.00090 0.00108
Cl5 -0.00011 0.00026 -0.00064
Cl6 0.00007 0.00084 -0.00133
Cl7 0.00010 0.00117 0.00068
Cl8 -0.00012 0.00081 -0.00134
Cl9 -0.00006 -0.00047 0.00077
Cl10 0.00029 -0.00039 0.00078
Cl11 0.00007 0.00081 -0.00141
Cl12 0.00019 0.00080 -0.00146
Cl13 -0.00023 -0.00094 0.00110
Cl14 -0.00007 0.00057 -0.00100
Cl15 0.00021 -0.00095 0.00118
Cl16 -0.00002 -0.00070 0.00088
Cl17 0.00003 0.00071 -0.00147
Cl18 0.00003 0.00034 -0.00083
Cl19 0.00026 -0.00118 0.00094
Cl20 0.00017 -0.00054 -0.00130
Cl21 -0.00048 -0.00237 0.00211
Cl22 -0.00004 -0.00121 0.00097
Cl23 -0.00029 -0.00031 -0.00146
Cl24 -0.00031 -0.00027 -0.00141
Cl25 -0.00005 -0.00043 0.00103
Cl26 -0.00431 -0.00032 -0.00328
Cl27 0.00104 0.00093 0.00170
Cl28 0.00031 -0.00083 0.00178
Cl29 0.00155 -0.01348 -0.00888
Cl30 -0.00240 0.09163 0.00611
Cl31 -0.00704 -0.00849 0.00674
Cl32 -0.00378 -0.01188 -0.01095
Cl33 -0.00135 0.00211 0.00071
Cl34 0.00545 0.00614 0.01431
Cl35 -0.00031 -0.00087 -0.00335
Cl36 0.00001 0.00005 -0.00154
Mn1 -0.00013 -0.00004 -0.00027
Mn2 0.00004 -0.00040 0.00035
Mn3 -0.00001 -0.00012 0.00056
Mn4 0.00000 -0.00003 0.00011
Ni1 0.00040 0.00063 -0.00032
Ni2 -0.00016 -0.00019 0.00042
Ni3 0.00129 0.00111 0.00051
Ni4 -0.00091 0.00224 0.00018
Cu1 -0.00069 -0.00004 0.00115
Cu2 -0.00499 -0.01537 -0.01401
Cu3 -0.00178 -0.00436 0.00110
Cu4 0.01725 -0.04702 0.00569
Zn1 0.00020 0.00087 0.00049
Zn2 0.00010 0.00006 -0.00005
Zn3 0.00006 0.00034 -0.00048
Zn4 -0.00014 0.00148 0.00041
Zn5 0.00020 0.00066 0.00018
Zn6 0.00011 0.00099 0.00153

Cl30 moved by 0.00149 0.00334 0.01455
Cl1 -0.00025 -0.00081 0.00141
Cl2 0.00003 0.00096 -0.00124
Cl3 0.00037 -0.00030 0.00178
Cl4 -0.00001 -0.00069 0.00137
Cl5 -0.00016 0.00066 -0.00052
Cl6 0.00012 0.00083 -0.00115
Cl7 -0.00032 -0.00027 -0.00069
Cl8 -0.00020 0.00088 -0.00062
Cl9 -0.00005 -0.00055 0.00133
Cl10 -0.00012 0.00004 0.00146
Cl11 0.00015 0.00071 -0.00108
Cl12 0.00021 0.00089 -0.00073
Cl13 -0.00014 -0.00084 0.00161
Cl14 0.00002 0.00055 -0.00083
Cl15 0.00022 -0.00087 0.00152
Cl16 -0.00004 -0.00056 0.00152
Cl17 0.00012 0.00059 -0.00075
Cl18 0.00004 0.00052 -0.00074
Cl19 0.00003 -0.00032 0.00062
Cl20 0.00003 0.00108 -0.00065
Cl21 0.00001 -0.00093 0.00119
Cl22 0.00025 0.00000 0.00057
Cl23 -0.00027 0.00122 -0.00110
Cl24 -0.00020 0.00066 -0.00119
Cl25 -0.00077 -0.00062 0.00404
Cl26 0.00354 0.00236 -0.00134
Cl27 -0.00577 -0.00076 0.00837
Cl28 0.00067 -0.00149 0.00198
Cl29 -0.00278 0.01431 0.00149
Cl30 -0.02525 -0.02001 -0.09433
Cl31 -0.00027 -0.00256 0.00103
Cl32 0.00014 0.01064 0.00157
Cl33 -0.00023 -0.00057 -0.00101
Cl34 0.01110 -0.01762 0.01163
Cl35 -0.00010 0.00295 -0.00203
Cl36 0.00002 0.00093 -0.00141
Mn1 -0.00021 0.00061 -0.00033
Mn2 0.00049 0.00008 -0.00039
Mn3 0.00004 -0.00042 -0.00081
Mn4 0.00008 -0.00010 -0.00100
Ni1 0.00027 -0.00009 -0.00077
Ni2 -0.00038 -0.00039 -0.00088
Ni3 -0.00096 -0.00149 0.00124
Ni4 0.00063 -0.00162 0.00110
Cu1 0.00098 -0.00053 -0.00020
Cu2 0.01875 0.01674 0.05342
Cu3 -0.00355 0.00080 0.00538
Cu4 0.00456 -0.00242 0.01300
Zn1 0.00025 -0.00066 -0.00036
Zn2 0.00006 0.00013 -0.00073
Zn3 0.00000 0.00007 -0.00091
Zn4 -0.00030 -0.00029 0.00059
Zn5 0.00005 0.00011 0.00055
Zn6 -0.00087 -0.00154 -0.00198

Cl30 moved by -0.00149 -0.00334 -0.01455
Cl1 -0.00021 -0.00109 0.00092
Cl2 0.00004 0.00109 -0.00143
Cl3 0.00041 -0.00100 0.00135
Cl4 -0.00005 -0.00083 0.00088
Cl5 -0.00014 0.00041 -0.00075
Cl6 -0.00005 0.00103 -0.00174
Cl7 0.00026 -0.00045 0.00286
Cl8 0.00000 0.00058 -0.00173
Cl9 -0.00002 -0.00078 0.00075
Cl10 0.00013 -0.00046 0.00089
Cl11 0.00003 0.00075 -0.00172
Cl12 0.00015 0.00059 -0.00163
Cl13 -0.00022 -0.00105 0.00091
Cl14 -0.00004 0.00054 -0.00124
Cl15 0.00023 -0.00097 0.00092
Cl16 0.00001 -0.00097 0.00074
Cl17 0.00006 0.00057 -0.00176
Cl18 0.00000 0.00045 -0.00114
Cl19 0.00031 -0.00069 0.00125
Cl20 0.00011 -0.00004 -0.00125
Cl21 -0.00002 0.00010 0.00107
Cl22 -0.00004 -0.00073 0.00138
Cl23 -0.00016 0.00044 -0.00141
Cl24 -0.00029 -0.00003 -0.00132
Cl25 0.00039 -0.00077 -0.00162
Cl26 -0.00331 -0.00092 -0.00035
Cl27 0.00590 -0.00091 -0.00636
Cl28 -0.00093 0.00026 0.00010
Cl29 0.00332 -0.01343 -0.00362
Cl30 0.02692 0.02306 0.09764
Cl31 0.00057 0.00151 0.00197
Cl32 -0.00027 -0.00905 -0.00433
Cl33 -0.00005 -0.00038 0.00262
Cl34 -0.01162 0.01627 -0.00962
Cl35 0.00022 -0.00240 -0.00056
Cl36 0.00012 0.00032 -0.00137
Mn1 -0.00012 -0.00070 0.00091
Mn2 -0.00025 -0.00003 0.00128
Mn3 0.00004 0.00031 0.00093
Mn4 -0.00003 0.00023 0.00053
Ni1 0.00037 0.00034 -0.00009
Ni2 0.00024 0.00045 0.00110
Ni3 0.00005 0.00139 -0.00112
Ni4 -0.00085 0.00137 -0.00026
Cu1 -0.00088 0.00072 -0.00052
Cu2 -0.02102 -0.01926 -0.05891
Cu3 0.00458 -0.00018 -0.00453
Cu4 -0.00398 0.00308 -0.01279
Zn1 0.00019 0.00056 0.00044
Zn2 0.00011 0.00011 0.00052
Zn3 -0.00005 0.00015 0.00001
Zn4 0.00011 0.00010 0.00008
Zn5 -0.00009 -0.00060 0.00037
Zn6 -0.00016 0.00096 0.00070

Cl31 moved by 0.01500 -0.00001 0.00001
Cl1 -0.00017 -0.00103 0.00128
Cl2 0.00004 0.00111 -0.00130
Cl3 0.00041 -0.00073 0.00157
Cl4 -0.00005 -0.00070 0.00117
Cl5 0.00058 -0.00017 0.00032
Cl6 0.00003 0.00091 -0.00147
Cl7 -0.00005 -0.00033 0.00111
Cl8 -0.00010 0.00070 -0.00119
Cl9 -0.00009 -0.00062 0.00105
Cl10 -0.00009 -0.00048 0.00114
Cl11 0.00012 0.00073 -0.00140
Cl12 0.00017 0.00073 -0.00119
Cl13 -0.00019 -0.00093 0.00126
Cl14 -0.00007 0.00063 -0.00111
Cl15 0.00023 -0.00088 0.00120
Cl16 -0.00001 -0.00077 0.00106
Cl17 0.00011 0.00061 -0.00135
Cl18 0.00011 0.00049 -0.00201
Cl19 0.00014 -0.00051 0.00091
Cl20 0.00010 0.00055 -0.00088
Cl21 0.00002 -0.00042 0.00106
Cl22 -0.00064 -0.00053 0.00006
Cl23 -0.00021 0.00074 -0.00126
Cl24 -0.00021 0.00010 -0.00140
Cl25 -0.00011 -0.00072 0.00120
Cl26 -0.00130 0.00070 -0.00104
Cl27 -0.00203 -0.00184 -0.00169
Cl28 -0.00018 -0.00065 0.00104
Cl29 0.00006 0.00065 -0.00087
Cl30 0.00142 0.00763 -0.00283
Cl31 -0.05945 0.00940 -0.02176
Cl32 0.00091 -0.00098 -0.00968
Cl33 0.01598 0.00075 0.00326
Cl34 0.01659 0.00177 0.00267
Cl35 0.00706 -0.00527 0.01039
Cl36 -0.00060 0.00141 -0.00046
Mn1 -0.00009 -0.00005 0.00039
Mn2 0.00010 0.00009 0.00035
Mn3 0.00001 -0.00004 0.00010
Mn4 0.00002 0.00005 -0.00017
Ni1 0.00032 0.00018 -0.00065
Ni2 -0.00002 0.00000 0.00014
Ni3 0.01128 0.00389 0.01551
Ni4 -0.00053 0.00049 -0.00022
Cu1 0.00009 0.00068 -0.00011
Cu2 -0.00004 -0.00060 -0.00173
Cu3 0.01318 -0.01625 0.00761
Cu4 -0.00270 -0.00017 0.00037
Zn1 0.00028 0.00036 0.00007
Zn2 0.00009 0.00000 -0.00013
Zn3 0.00000 -0.00007 -0.00064
Zn4 0.00021 -0.00035 0.00051
Zn5 -0.00017 -0.00019 0.00048
Zn6 -0.00059 -0.00007 -0.00072

Cl31 moved by -0.01500 0.00001 -0.00001
Cl1 -0.00030 -0.00087 0.00104
Cl2 0.00003 0.00095 -0.00137
Cl3 0.00037 -0.00057 0.00156
Cl4 -0.00002 -0.00082 0.00108
Cl5 -0.00090 0.00126 -0.00163
Cl6 0.00004 0.00095 -0.00142
Cl7 0.00005 -0.00032 0.00116
Cl8 -0.00009 0.00072 -0.00117
Cl9 0.00001 -0.00066 0.00103
Cl10 0.00010 0.00006 0.00122
Cl11 0.00009 0.00075 -0.00145
Cl12 0.00019 0.00073 -0.00117
Cl13 -0.00018 -0.00096 0.00126
Cl14 0.00005 0.00045 -0.00097
Cl15 0.00021 -0.00096 0.00123
Cl16 -0.00005 -0.00078 0.00123
Cl17 0.00007 0.00055 -0.00117
Cl18 -0.00007 0.00049 0.00011
Cl19 0.00019 -0.00051 0.00100
Cl20 0.00004 0.00047 -0.00102
Cl21 -0.00003 -0.00041 0.00121
Cl22 0.00089 -0.00024 0.00190
Cl23 -0.00021 0.00090 -0.00124
Cl24 -0.00028 0.00052 -0.00112
Cl25 -0.00023 -0.00066 0.00108
Cl26 0.00153 0.00062 -0.00068
Cl27 0.00209 0.00027 0.00393
Cl28 -0.00010 -0.00055 0.00102
Cl29 0.00044 0.00043 -0.00127
Cl30 -0.00152 -0.00654 0.00158
Cl31 0.06032 -0.00971 0.02363
Cl32 -0.00101 0.00237 0.00690
Cl33 -0.01618 -0.00142 -0.00141
Cl34 -0.01703 -0.00361 -0.00059
Cl35 -0.00706 0.00575 -0.01284
Cl36 0.00072 -0.00020 -0.00226
Mn1 -0.00024 -0.00006 0.00019
Mn2 0.00013 -0.00004 0.00055
Mn3 0.00007 -0.00006 0.00002
Mn4 0.00003 0.00009 -0.00029
Ni1 0.00032 0.00006 -0.00020
Ni2 -0.00011 0.00007 0.00010
Ni3 -0.01224 -0.00386 -0.01502
Ni4 0.00029 -0.00073 0.00102
Cu1 -0.00001 -0.00047 -0.00056
Cu2 -0.00036 -0.00017 0.00072
Cu3 -0.01227 0.01635 -0.00667
Cu4 0.00271 0.00097 -0.00006
Zn1 0.00016 -0.00046 0.00003
Zn2 0.00007 0.00024 -0.00007
Zn3 -0.00004 0.00029 -0.00024
Zn4 -0.00039 0.00015 0.00016
Zn5 0.00012 -0.00031 0.00044
Zn6 -0.00044 -0.00052 -0.00052

Cl31 moved by 0.00289 0.01472 0.00000
Cl1 -0.00035 -0.00068 0.00102
Cl2 0.00000 0.00142 -0.00120
Cl3 0.00030 -0.00020 0.00161
Cl4 -0.00002 -0.00081 0.00106
Cl5 -0.00084 0.00115 -0.00172
Cl6 0.00001 0.00121 -0.00138
Cl7 0.00001 0.00009 0.00137
Cl8 -0.00009 0.00073 -0.00112
Cl9 -0.00002 -0.00070 0.00105
Cl10 0.00027 0.00099 0.00157
Cl11 0.00008 0.00085 -0.00142
Cl12 0.00021 0.00069 -0.00101
Cl13 -0.00016 -0.00105 0.00149
Cl14 0.00001 0.00025 -0.00091
Cl15 0.00031 -0.00104 0.00128
Cl16 0.00000 -0.00090 0.00137
Cl17 0.00009 0.00038 -0.00097
Cl18 -0.00004 0.00017 -0.00146
Cl19 0.00020 0.00019 0.00121
Cl20 0.00041 0.00220 -0.00163
Cl21 -0.00010 0.00081 0.00144
Cl22 -0.00082 0.00938 0.00799
Cl23 -0.00041 0.00120 -0.00061
Cl24 -0.00042 0.00131 -0.00106
Cl25 -0.00024 -0.00058 0.00100
Cl26 -0.00026 -0.00070 -0.00057
Cl27 0.00132 0.01222 0.01114
Cl28 -0.00017 -0.00024 0.00096
Cl29 0.00030 0.00134 -0.00104
Cl30 0.00621 0.00876 -0.00526
Cl31 -0.00282 -0.09135 -0.00491
Cl32 -0.00171 -0.00166 -0.00196
Cl33 0.00771 0.00110 0.00419
Cl34 0.00196 0.00108 0.00305
Cl35 -0.00538 -0.00428 -0.01138
Cl36 0.00063 -0.00002 0.00023
Mn1 -0.00028 -0.00070 0.00027
Mn2 0.00007 -0.00019 0.00057
Mn3 0.00008 0.00008 -0.00031
Mn4 0.00010 0.00027 -0.00067
Ni1 0.00024 -0.00017 0.00016
Ni2 -0.00006 0.00014 0.00005
Ni3 0.00503 0.01334 0.01180
Ni4 0.00073 -0.00045 -0.00168
Cu1 0.00061 -0.00236 -0.00024
Cu2 -0.00106 -0.00120 -0.00125
Cu3 -0.01421 0.04770 -0.00829
Cu4 0.00370 0.00572 -0.00102
Zn1 0.00001 -0.00153 0.00007
Zn2 0.00021 0.00057 -0.00024
Zn3 0.00002 0.00053 -0.00012
Zn4 -0.00097 -0.00169 -0.00178
Zn5 0.00002 -0.00136 0.00010
Zn6 -0.00042 -0.00202 -0.00087

Cl31 moved by -0.00289 -0.01472 0.00000
Cl1 -0.00011 -0.00122 0.00131
Cl2 0.00008 0.00064 -0.00147
Cl3 0.00048 -0.00110 0.00152
Cl4 -0.00005 -0.00072 0.00119
Cl5 0.00054 -0.00009 0.00043
Cl6 0.00006 0.00066 -0.00152
Cl7 0.00000 -0.00073 0.00090
Cl8 -0.00010 0.00071 -0.00124
Cl9 -0.00005 -0.00061 0.00102
Cl10 -0.00026 -0.00141 0.00078
Cl11 0.00012 0.00062 -0.00141
Cl12 0.00015 0.00078 -0.00135
Cl13 -0.00021 -0.00085 0.00103
Cl14 -0.00004 0.00084 -0.00117
Cl15 0.00014 -0.00081 0.00115
Cl16 -0.00005 -0.00065 0.00091
Cl17 0.00009 0.00077 -0.00155
Cl18 0.00008 0.00080 -0.00042
Cl19 0.00014 -0.00121 0.00069
Cl20 -0.00024 -0.00111 -0.00031
Cl21 0.00009 -0.00163 0.00083
Cl22 0.00103 -0.00985 -0.00581
Cl23 -0.00002 0.00044 -0.00189
Cl24 -0.00006 -0.00070 -0.00146
Cl25 -0.00011 -0.00080 0.00129
Cl26 0.00056 0.00201 -0.00114
Cl27 -0.00126 -0.01419 -0.00921
Cl28 -0.00011 -0.00096 0.00110
Cl29 0.00019 -0.00024 -0.00110
Cl30 -0.00647 -0.00773 0.00411
Cl31 0.00153 0.09381 0.00644
Cl32 0.00162 0.00304 -0.00094
Cl33 -0.00779 -0.00210 -0.00249
Cl34 -0.00244 -0.00264 -0.00086
Cl35 0.00540 0.00495 0.00879
Cl36 -0.00048 0.00120 -0.00295
Mn1 -0.00006 0.00059 0.00031
Mn2 0.00015 0.00023 0.00034
Mn3 0.00000 -0.00018 0.00044
Mn4 -0.00005 -0.00014 0.00021
Ni1 0.00041 0.00042 -0.00100
Ni2 -0.00007 -0.00007 0.00018
Ni3 -0.00574 -0.01334 -0.01109
Ni4 -0.00095 0.00023 0.00251
Cu1 -0.00054 0.00257 -0.00045
Cu2 0.00065 0.00039 0.00024
Cu3 0.01676 -0.05046 0.00981
Cu4 -0.00342 -0.00472 0.00113
Zn1 0.00042 0.00144 0.00003
Zn2 -0.00005 -0.00033 0.00005
Zn3 -0.00007 -0.00030 -0.00076
Zn4 0.00077 0.00149 0.00242
Zn5 -0.00006 0.00085 0.00082
Zn6 -0.00060 0.00141 -0.00038

Cl31 moved by 0.00149 0.00334 0.01455
Cl1 -0.00013 -0.00111 0.00145
Cl2 0.00003 0.00139 -0.00106
Cl3 0.00035 -0.00069 0.00168
Cl4 0.00008 -0.00078 0.00144
Cl5 0.00064 -0.00038 0.00030
Cl6 0.00003 0.00106 -0.00117
Cl7 -0.00007 -0.00024 0.00117
Cl8 -0.00011 0.00077 -0.00085
Cl9 -0.00001 -0.00069 0.00135
Cl10 0.00014 0.00023 0.00146
Cl11 0.00010 0.00074 -0.00114
Cl12 0.00021 0.00085 -0.00081
Cl13 -0.00018 -0.00078 0.00172
Cl14 -0.00008 0.00069 -0.00078
Cl15 0.00010 -0.00068 0.00196
Cl16 -0.00002 -0.00070 0.00164
Cl17 0.00008 0.00081 -0.00082
Cl18 -0.00128 0.00019 0.00294
Cl19 0.00015 0.00001 0.00095
Cl20 0.00010 0.00029 -0.00096
Cl21 -0.00002 0.00013 0.00133
Cl22 -0.00155 0.00748 0.00380
Cl23 -0.00024 0.00135 -0.00091
Cl24 -0.00042 0.00062 -0.00139
Cl25 -0.00014 -0.00076 0.00144
Cl26 -0.00028 0.00064 -0.00281
Cl27 -0.00092 0.00966 0.00403
Cl28 -0.00015 -0.00053 0.00113
Cl29 0.00041 0.00070 -0.00142
Cl30 -0.00069 -0.00192 -0.00098
Cl31 -0.02642 -0.02309 -0.09746
Cl32 -0.00663 0.00135 0.00985
Cl33 0.00539 0.00162 0.00064
Cl34 0.00153 0.00199 0.00015
Cl35 0.00970 -0.01245 0.00799
Cl36 0.00064 0.00175 -0.00091
Mn1 -0.00021 -0.00021 -0.00009
Mn2 0.00018 0.00010 -0.00008
Mn3 0.00008 -0.00026 -0.00082
Mn4 0.00004 -0.00037 -0.00116
Ni1 0.00022 0.00068 -0.00087
Ni2 -0.00005 0.00006 -0.00055
Ni3 0.01790 0.01815 0.05160
Ni4 0.00059 -0.00149 0.00040
Cu1 0.00069 -0.00148 0.00060
Cu2 -0.00032 -0.00130 0.00053
Cu3 0.00509 -0.00194 0.01322
Cu4 -0.00407 0.00154 0.00566
Zn1 0.00021 0.00010 0.00005
Zn2 -0.00023 -0.00037 -0.00132
Zn3 0.00053 0.00017 -0.00129
Zn4 -0.00036 -0.00152 -0.00053
Zn5 0.00001 -0.00093 0.00012
Zn6 -0.00065 -0.00043 -0.00042

Cl31 moved by -0.00149 -0.00334 -0.01455
Cl1 -0.00033 -0.00078 0.00087
Cl2 0.00004 0.00067 -0.00162
Cl3 0.00043 -0.00060 0.00145
Cl4 -0.00014 -0.00074 0.00081
Cl5 -0.00096 0.00147 -0.00159
Cl6 0.00004 0.00081 -0.00173
Cl7 0.00007 -0.00040 0.00111
Cl8 -0.00008 0.00069 -0.00151
Cl9 -0.00005 -0.00063 0.00072
Cl10 -0.00014 -0.00065 0.00089
Cl11 0.00008 0.00072 -0.00168
Cl12 0.00016 0.00062 -0.00156
Cl13 -0.00019 -0.00111 0.00080
Cl14 0.00006 0.00039 -0.00130
Cl15 0.00034 -0.00116 0.00045
Cl16 -0.00002 -0.00084 0.00062
Cl17 0.00010 0.00034 -0.00169
Cl18 0.00139 0.00081 -0.00499
Cl19 0.00019 -0.00103 0.00093
Cl20 0.00004 0.00075 -0.00094
Cl21 0.00001 -0.00096 0.00093
Cl22 0.00173 -0.00809 -0.00182
Cl23 -0.00019 0.00030 -0.00161
Cl24 -0.00006 0.00000 -0.00113
Cl25 -0.00020 -0.00064 0.00085
Cl26 0.00052 0.00072 0.00111
Cl27 0.00101 -0.01152 -0.00185
Cl28 -0.00013 -0.00068 0.00092
Cl29 0.00008 0.00040 -0.00072
Cl30 0.00057 0.00319 -0.00032
Cl31 0.02511 0.02044 0.09628
Cl32 0.00634 0.00006 -0.01232
Cl33 -0.00560 -0.00263 0.00095
Cl34 -0.00190 -0.00356 0.00212
Cl35 -0.00947 0.01284 -0.01037
Cl36 -0.00050 -0.00052 -0.00188
Mn1 -0.00012 0.00011 0.00068
Mn2 0.00004 -0.00005 0.00100
Mn3 0.00000 0.00016 0.00096
Mn4 0.00000 0.00052 0.00071
Ni1 0.00043 -0.00044 0.00002
Ni2 -0.00008 0.00002 0.00079
Ni3 -0.01705 -0.01664 -0.04744
Ni4 -0.00082 0.00126 0.00045
Cu1 -0.00062 0.00170 -0.00131
Cu2 -0.00009 0.00050 -0.00156
Cu3 -0.00426 0.00279 -0.01260
Cu4 0.00440 -0.00065 -0.00568
Zn1 0.00021 -0.00020 0.00005
Zn2 0.00041 0.00063 0.00115
Zn3 -0.00059 0.00005 0.00042
Zn4 0.00018 0.00132 0.00121
Zn5 -0.00006 0.00044 0.00082
Zn6 -0.00037 -0.00017 -0.00083

Cl32 moved by 0.01500 -0.00001 0.00001
Cl1 -0.00024 -0.00091 0.00116
Cl2 -0.00001 0.00107 -0.00141
Cl3 0.00043 -0.00060 0.00162
Cl4 -0.00004 -0.00074 0.00114
Cl5 -0.00018 0.00056 -0.00062
Cl6 0.00003 0.00099 -0.00146
Cl7 0.00004 -0.00013 0.00123
Cl8 -0.00003 0.00064 -0.00114
Cl9 0.00084 -0.00136 0.00243
Cl10 -0.00005 -0.00022 0.00118
Cl11 0.00007 0.00067 -0.00145
Cl12 0.00016 0.00074 -0.00112
Cl13 -0.00020 -0.00090 0.00129
Cl14 -0.00003 0.00054 -0.00098
Cl15 0.00024 -0.00091 0.00119
Cl16 0.00007 -0.00084 0.00095
Cl17 0.00010 0.00059 -0.00123
Cl18 0.00007 0.00052 -0.00104
Cl19 -0.00030 -0.00150 0.00061
Cl20 0.00012 0.00052 -0.00085
Cl21 -0.00003 -0.00012 0.00126
Cl22 -0.00045 0.00823 -0.00145
Cl23 -0.00118 0.00110 -0.00190
Cl24 -0.00023 0.00034 -0.00129
Cl25 0.00003 0.00010 0.00063
Cl26 0.00009 0.00063 -0.00087
Cl27 -0.00020 -0.00107 0.00105
Cl28 -0.00020 -0.00063 0.00088
Cl29 0.00017 0.00083 -0.00091
Cl30 -0.00231 0.00493 -0.00116
Cl31 0.00108 -0.00236 -0.00486
Cl32 -0.06978 0.00838 -0.01233
Cl33 0.01130 -0.00785 0.01119
Cl34 -0.00170 -0.00117 -0.00010
Cl35 0.01573 -0.00459 -0.00362
Cl36 0.01401 0.00028 -0.00088
Mn1 -0.00018 -0.00012 0.00035
Mn2 0.00002 0.00030 0.00057
Mn3 0.00000 -0.00015 -0.00013
Mn4 0.00002 0.00003 -0.00031
Ni1 0.00037 0.00001 -0.00044
Ni2 0.00004 0.00016 0.00009
Ni3 0.00741 0.00279 -0.00413
Ni4 0.01201 -0.01120 0.00379
Cu1 0.00001 0.00016 -0.00039
Cu2 -0.00029 -0.00083 -0.00108
Cu3 0.00085 0.00169 0.00030
Cu4 0.01310 0.00248 0.01557
Zn1 0.00022 -0.00005 -0.00001
Zn2 0.00013 0.00012 -0.00009
Zn3 -0.00010 0.00009 -0.00045
Zn4 -0.00066 -0.00047 -0.00080
Zn5 0.00017 -0.00031 0.00069
Zn6 -0.00053 -0.00046 -0.00070

Cl32 moved by -0.01500 0.00001 -0.00001
Cl1 -0.00022 -0.00098 0.00116
Cl2 0.00008 0.00100 -0.00126
Cl3 0.00035 -0.00070 0.00152
Cl4 -0.00002 -0.00078 0.00110
Cl5 -0.00012 0.00051 -0.00065
Cl6 0.00004 0.00087 -0.00144
Cl7 -0.00004 -0.00053 0.00104
Cl8 -0.00015 0.00079 -0.00122
Cl9 -0.00089 0.00005 -0.00031
Cl10 0.00006 -0.00020 0.00118
Cl11 0.00013 0.00080 -0.00139
Cl12 0.00021 0.00073 -0.00124
Cl13 -0.00016 -0.00099 0.00124
Cl14 0.00001 0.00055 -0.00110
Cl15 0.00021 -0.00093 0.00123
Cl16 -0.00012 -0.00071 0.00133
Cl17 0.00008 0.00057 -0.00128
Cl18 -0.00003 0.00046 -0.00086
Cl19 0.00066 0.00050 0.00127
Cl20 0.00003 0.00050 -0.00105
Cl21 0.00002 -0.00071 0.00100
Cl22 0.00058 -0.00897 0.00344
Cl23 0.00074 0.00049 -0.00065
Cl24 -0.00026 0.00028 -0.00122
Cl25 -0.00036 -0.00149 0.00166
Cl26 0.00013 0.00077 -0.00086
Cl27 0.00024 -0.00059 0.00112
Cl28 -0.00008 -0.00057 0.00118
Cl29 0.00033 0.00026 -0.00122
Cl30 0.00216 -0.00362 -0.00008
Cl31 -0.00083 0.00141 0.00782
Cl32 0.06843 -0.00788 0.01134
Cl33 -0.01158 0.00694 -0.00977
Cl34 0.00138 -0.00045 0.00221
Cl35 -0.01551 0.00490 0.00094
Cl36 -0.01389 0.00119 -0.00177
Mn1 -0.00015 0.00001 0.00024
Mn2 0.00020 -0.00024 0.00034
Mn3 0.00008 0.00005 0.00025
Mn4 0.00003 0.00011 -0.00015
Ni1 0.00028 0.00024 -0.00041
Ni2 -0.00016 -0.00009 0.00014
Ni3 -0.00672 -0.00243 0.00336
Ni4 -0.01239 0.01151 -0.00304
Cu1 0.00006 0.00005 -0.00029
Cu2 -0.00012 0.00006 0.00005
Cu3 0.00011 -0.00112 0.00050
Cu4 -0.01287 -0.00173 -0.01615
Zn1 0.00021 -0.00004 0.00010
Zn2 0.00003 0.00012 -0.00010
Zn3 0.00006 0.00013 -0.00043
Zn4 0.00049 0.00023 0.00149
Zn5 -0.00022 -0.00019 0.00024
Zn6 -0.00050 -0.00013 -0.00055

Cl32 moved by 0.00289 0.01472 0.00000
Cl1 -0.00022 -0.00088 0.00125
Cl2 0.00000 0.00169 -0.00105
Cl3 0.00039 -0.00044 0.00165
Cl4 -0.00002 -0.00075 0.00133
Cl5 -0.00013 0.00052 -0.00057
Cl6 0.00008 0.00192 -0.00114
Cl7 0.00014 0.00026 0.00151
Cl8 -0.00009 0.00073 -0.00116
Cl9 -0.00039 -0.00069 0.00054
Cl10 -0.00004 0.00009 0.00130
Cl11 0.00005 0.00095 -0.00136
Cl12 0.00020 0.00069 -0.00102
Cl13 -0.00016 -0.00104 0.00162
Cl14 -0.00004 0.00047 -0.00071
Cl15 0.00024 -0.00093 0.00153
Cl16 -0.00004 -0.00093 0.00136
Cl17 0.00012 0.00051 -0.00099
Cl18 0.00005 0.00044 -0.00071
Cl19 -0.00098 0.00034 0.00121
Cl20 0.00009 0.00073 -0.00100
Cl21 0.00004 0.00078 0.00129
Cl22 0.00818 0.01544 -0.00754
Cl23 0.00060 0.00972 0.00403
Cl24 -0.00025 0.00071 -0.00134
Cl25 0.00061 0.00137 -0.00024
Cl26 0.00014 0.00114 -0.00074
Cl27 -0.00017 -0.00069 0.00127
Cl28 -0.00018 -0.00001 0.00102
Cl29 0.00000 0.00176 -0.00087
Cl30 -0.00053 0.01404 0.00619
Cl31 -0.00134 -0.00286 0.00161
Cl32 -0.00492 -0.08846 -0.00148
Cl33 -0.00272 -0.00696 -0.00628
Cl34 -0.00020 -0.00246 0.00057
Cl35 0.00060 0.00114 0.00082
Cl36 0.00116 0.00134 0.00000
Mn1 -0.00021 -0.00150 0.00010
Mn2 -0.00015 -0.00055 0.00062
Mn3 0.00009 0.00023 -0.00023
Mn4 0.00009 0.00022 -0.00080
Ni1 0.00037 0.00013 -0.00054
Ni2 0.00002 0.00015 0.00030
Ni3 0.00522 0.01235 -0.00205
Ni4 -0.00930 0.03368 -0.00349
Cu1 0.00001 -0.00066 -0.00062
Cu2 -0.00084 -0.00155 -0.00268
Cu3 0.00098 0.00027 -0.00089
Cu4 0.00446 0.01353 0.01160
Zn1 0.00013 -0.00032 0.00005
Zn2 0.00013 0.00015 -0.00073
Zn3 -0.00002 0.00017 -0.00088
Zn4 -0.00124 -0.00192 -0.00115
Zn5 0.00054 -0.00281 0.00021
Zn6 -0.00056 -0.00124 -0.00073

Cl32 moved by -0.00289 -0.01472 0.00000
Cl1 -0.00025 -0.00101 0.00107
Cl2 0.00007 0.00037 -0.00162
Cl3 0.00039 -0.00086 0.00149
Cl4 -0.00005 -0.00077 0.00092
Cl5 -0.00017 0.00055 -0.00070
Cl6 -0.00001 -0.00006 -0.00176
Cl7 -0.00014 -0.00091 0.00076
Cl8 -0.00010 0.00069 -0.00119
Cl9 0.00031 -0.00058 0.00153
Cl10 0.00006 -0.00050 0.00106
Cl11 0.00017 0.00053 -0.00149
Cl12 0.00017 0.00077 -0.00134
Cl13 -0.00021 -0.00085 0.00090
Cl14 0.00002 0.00061 -0.00137
Cl15 0.00021 -0.00091 0.00089
Cl16 -0.00002 -0.00062 0.00094
Cl17 0.00006 0.00065 -0.00152
Cl18 0.00000 0.00054 -0.00119
Cl19 0.00130 -0.00138 0.00070
Cl20 0.00006 0.00029 -0.00090
Cl21 -0.00004 -0.00161 0.00097
Cl22 -0.00777 -0.01572 0.00924
Cl23 -0.00101 -0.00788 -0.00640
Cl24 -0.00023 -0.00009 -0.00117
Cl25 -0.00099 -0.00283 0.00258
Cl26 0.00008 0.00027 -0.00099
Cl27 0.00021 -0.00097 0.00091
Cl28 -0.00010 -0.00120 0.00103
Cl29 0.00050 -0.00069 -0.00127
Cl30 0.00035 -0.01310 -0.00770
Cl31 0.00159 0.00194 0.00146
Cl32 0.00576 0.08738 0.00004
Cl33 0.00253 0.00590 0.00799
Cl34 -0.00016 0.00088 0.00151
Cl35 -0.00058 -0.00054 -0.00339
Cl36 -0.00090 -0.00016 -0.00274
Mn1 -0.00013 0.00141 0.00049
Mn2 0.00039 0.00060 0.00029
Mn3 -0.00001 -0.00033 0.00035
Mn4 -0.00004 -0.00009 0.00034
Ni1 0.00028 0.00011 -0.00032
Ni2 -0.00015 -0.00008 -0.00007
Ni3 -0.00578 -0.01237 0.00196
Ni4 0.00788 -0.03153 0.00395
Cu1 0.00006 0.00088 -0.00007
Cu2 0.00045 0.00077 0.00167
Cu3 -0.00002 0.00028 0.00168
Cu4 -0.00430 -0.01285 -0.01213
Zn1 0.00030 0.00022 0.00004
Zn2 0.00003 0.00009 0.00053
Zn3 -0.00002 0.00004 0.00000
Zn4 0.00105 0.00174 0.00182
Zn5 -0.00058 0.00232 0.00073
Zn6 -0.00047 0.00066 -0.00052

Cl32 moved by 0.00149 0.00334 0.01455
Cl1 -0.00022 -0.00088 0.00152
Cl2 0.00000 0.00160 -0.00128
Cl3 0.00044 -0.00051 0.00188
Cl4 0.00000 -0.00064 0.00155
Cl5 -0.00013 0.00055 -0.00032
Cl6 0.00003 0.00153 -0.00119
Cl7 0.00009 0.00017 0.00153
Cl8 0.00000 0.00060 -0.00082
Cl9 0.00131 -0.00188 0.00315
Cl10 -0.00003 -0.00003 0.00146
Cl11 0.00009 0.00067 -0.00128
Cl12 0.00019 0.00078 -0.00072
Cl13 -0.00017 -0.00077 0.00178
Cl14 -0.00004 0.00067 -0.00054
Cl15 0.00021 -0.00072 0.00176
Cl16 -0.00033 -0.00074 0.00264
Cl17 0.00006 0.00074 -0.00065
Cl18 0.00000 0.00056 -0.00035
Cl19 -0.00045 0.00002 -0.00083
Cl20 0.00014 0.00055 -0.00065
Cl21 0.00023 0.00021 0.00058
Cl22 -0.00042 -0.00384 -0.00054
Cl23 -0.00027 0.00997 0.00152
Cl24 -0.00024 0.00051 -0.00119
Cl25 -0.00043 -0.00154 0.00148
Cl26 0.00005 0.00097 -0.00081
Cl27 -0.00005 -0.00053 0.00128
Cl28 -0.00019 -0.00042 0.00066
Cl29 0.00014 0.00124 -0.00082
Cl30 -0.00207 0.01377 0.00176
Cl31 -0.00809 -0.00006 0.01267
Cl32 -0.01571 -0.01649 -0.09028
Cl33 0.01129 -0.01247 0.00655
Cl34 0.00003 -0.00112 -0.00159
Cl35 0.00121 0.00155 -0.00239
Cl36 0.00036 0.00358 -0.00261
Mn1 -0.00043 -0.00037 0.00060
Mn2 0.00025 0.00040 0.00052
Mn3 0.00022 -0.00020 -0.00109
Mn4 -0.00008 -0.00032 -0.00146
Ni1 0.00032 0.00008 -0.00107
Ni2 0.00002 0.00051 -0.00062
Ni3 -0.00838 0.00080 0.01553
Ni4 0.00338 -0.00354 0.01061
Cu1 0.00006 -0.00045 -0.00060
Cu2 -0.00061 -0.00137 -0.00181
Cu3 0.00159 -0.00069 0.00080
Cu4 0.01681 0.01349 0.04463
Zn1 0.00026 -0.00013 -0.00048
Zn2 0.00005 -0.00027 -0.00123
Zn3 0.00003 -0.00009 -0.00139
Zn4 -0.00066 -0.00224 0.00191
Zn5 0.00074 -0.00249 0.00133
Zn6 -0.00060 -0.00075 -0.00110

Cl32 moved by -0.00149 -0.00334 -0.01455
Cl1 -0.00024 -0.00101 0.00080
Cl2 0.00007 0.00046 -0.00139
Cl3 0.00034 -0.00079 0.00126
Cl4 -0.00007 -0.00088 0.00070
Cl5 -0.00017 0.00052 -0.00094
Cl6 0.00004 0.00033 -0.00171
Cl7 -0.00009 -0.00083 0.00074
Cl8 -0.00018 0.00080 -0.00153
Cl9 -0.00134 0.00056 -0.00102
Cl10 0.00004 -0.00038 0.00090
Cl11 0.00013 0.00080 -0.00158
Cl12 0.00017 0.00069 -0.00163
Cl13 -0.00020 -0.00111 0.00074
Cl14 0.00001 0.00041 -0.00154
Cl15 0.00024 -0.00112 0.00067
Cl16 0.00025 -0.00081 -0.00028
Cl17 0.00012 0.00041 -0.00186
Cl18 0.00004 0.00042 -0.00154
Cl19 0.00078 -0.00103 0.00273
Cl20 0.00001 0.00047 -0.00124
Cl21 -0.00023 -0.00103 0.00167
Cl22 0.00061 0.00306 0.00256
Cl23 -0.00016 -0.00816 -0.00400
Cl24 -0.00025 0.00011 -0.00132
Cl25 0.00008 0.00014 0.00081
Cl26 0.00016 0.00043 -0.00091
Cl27 0.00010 -0.00113 0.00089
Cl28 -0.00009 -0.00079 0.00139
Cl29 0.00036 -0.00015 -0.00131
Cl30 0.00195 -0.01274 -0.00304
Cl31 0.00860 -0.00088 -0.01001
Cl32 0.01723 0.01951 0.09109
Cl33 -0.01172 0.01165 -0.00500
Cl34 -0.00044 -0.00054 0.00367
Cl35 -0.00113 -0.00095 -0.00015
Cl36 -0.00019 -0.00237 -0.00017
Mn1 0.00009 0.00028 -0.00001
Mn2 -0.00002 -0.00034 0.00039
Mn3 -0.00013 0.00010 0.00120
Mn4 0.00012 0.00045 0.00099
Ni1 0.00033 0.00016 0.00021
Ni2 -0.00015 -0.00042 0.00084
Ni3 0.00764 -0.00090 -0.01545
Ni4 -0.00354 0.00310 -0.00963
Cu1 0.00001 0.00066 -0.00010
Cu2 0.00020 0.00060 0.00078
Cu3 -0.00062 0.00124 -0.00004
Cu4 -0.01827 -0.01400 -0.04802
Zn1 0.00017 0.00003 0.00057
Zn2 0.00012 0.00051 0.00103
Zn3 -0.00008 0.00030 0.00050
Zn4 0.00048 0.00204 -0.00120
Zn5 -0.00078 0.00198 -0.00038
Zn6 -0.00043 0.00016 -0.00016

Cl33 moved by 0.01500 -0.00001 0.00001
Cl1 -0.00026 -0.00090 0.00118
Cl2 0.00001 0.00078 -0.00144
Cl3 0.00046 -0.00070 0.00164
Cl4 0.00000 -0.00074 0.00104
Cl5 0.00006 0.00058 -0.00156
Cl6 0.00003 0.00100 -0.00144
Cl7 -0.00006 -0.00063 0.00106
Cl8 -0.00007 0.00071 -0.00118
Cl9 0.00005 -0.00069 0.00111
Cl10 0.00002 -0.00026 0.00119
Cl11 0.00009 0.00071 -0.00146
Cl12 0.00017 0.00073 -0.00123
Cl13 -0.00016 -0.00095 0.00112
Cl14 0.00004 0.00056 -0.00119
Cl15 0.00021 -0.00093 0.00118
Cl16 -0.00007 -0.00074 0.00108
Cl17 0.00008 0.00057 -0.00130
Cl18 -0.00004 0.00054 -0.00104
Cl19 -0.00079 -0.00020 0.00037
Cl20 0.00075 -0.00019 -0.00001
Cl21 -0.00005 -0.00039 0.00112
Cl22 0.01417 -0.00020 0.00186
Cl23 -0.00073 0.00162 -0.00053
Cl24 -0.00023 0.00035 -0.00122
Cl25 -0.00020 -0.00072 0.00112
Cl26 -0.00012 0.00083 -0.00066
Cl27 -0.00003 -0.00081 0.00115
Cl28 -0.00012 -0.00060 0.00096
Cl29 0.00028 0.00034 -0.00119
Cl30 -0.00165 0.00207 -0.00091
Cl31 0.01615 0.00415 0.00434
Cl32 0.01139 -0.00430 0.01052
Cl33 -0.06825 0.00434 -0.01329
Cl34 -0.00242 -0.00271 -0.00291
Cl35 0.00080 0.00648 -0.00290
Cl36 -0.00034 -0.00183 -0.00996
Mn1 -0.00031 0.00004 0.00031
Mn2 0.00016 0.00005 0.00058
Mn3 0.00004 -0.00012 0.00017
Mn4 0.00001 0.00011 -0.00008
Ni1 0.00022 -0.00007 -0.00056
Ni2 -0.00006 0.00005 0.00011
Ni3 0.00570 0.00137 -0.00372
Ni4 0.01231 0.00323 0.01244
Cu1 0.00005 0.00017 -0.00045
Cu2 -0.00036 0.00033 -0.00054
Cu3 0.00093 -0.00028 -0.00087
Cu4 0.01272 -0.01359 0.00649
Zn1 0.00033 -0.00007 -0.00007
Zn2 0.00005 0.00014 0.00005
Zn3 0.00006 0.00005 -0.00033
Zn4 -0.00072 0.00103 -0.00013
Zn5 0.00027 -0.00044 0.00057
Zn6 -0.00057 0.00013 -0.00059

Cl33 moved by -0.01500 0.00001 -0.00001
Cl1 -0.00020 -0.00099 0.00114
Cl2 0.00006 0.00128 -0.00124
Cl3 0.00032 -0.00059 0.00149
Cl4 -0.00007 -0.00079 0.00121
Cl5 -0.00037 0.00049 0.00028
Cl6 0.00004 0.00087 -0.00145
Cl7 0.00006 -0.00002 0.00122
Cl8 -0.00012 0.00072 -0.00118
Cl9 -0.00012 -0.00060 0.00096
Cl10 -0.00001 -0.00016 0.00116
Cl11 0.00011 0.00077 -0.00138
Cl12 0.00020 0.00074 -0.00114
Cl13 -0.00021 -0.00093 0.00140
Cl14 -0.00006 0.00053 -0.00089
Cl15 0.00024 -0.00092 0.00125
Cl16 0.00002 -0.00081 0.00121
Cl17 0.00010 0.00059 -0.00121
Cl18 0.00008 0.00044 -0.00086
Cl19 0.00115 -0.00087 0.00151
Cl20 -0.00062 0.00124 -0.00192
Cl21 0.00004 -0.00044 0.00115
Cl22 -0.01392 -0.00029 0.00027
Cl23 0.00029 0.00002 -0.00196
Cl24 -0.00025 0.00027 -0.00130
Cl25 -0.00014 -0.00067 0.00117
Cl26 0.00034 0.00058 -0.00106
Cl27 0.00008 -0.00086 0.00102
Cl28 -0.00016 -0.00061 0.00110
Cl29 0.00021 0.00074 -0.00095
Cl30 0.00150 -0.00097 -0.00036
Cl31 -0.01601 -0.00535 -0.00151
Cl32 -0.01148 0.00556 -0.01313
Cl33 0.06921 -0.00426 0.01319
Cl34 0.00209 0.00123 0.00516
Cl35 -0.00067 -0.00590 0.00034
Cl36 0.00058 0.00304 0.00718
Mn1 -0.00003 -0.00014 0.00028
Mn2 0.00007 0.00000 0.00032
Mn3 0.00004 0.00001 -0.00004
Mn4 0.00004 0.00003 -0.00037
Ni1 0.00043 0.00032 -0.00028
Ni2 -0.00007 0.00002 0.00012
Ni3 -0.00821 -0.00199 0.00471
Ni4 -0.01239 -0.00325 -0.01107
Cu1 0.00002 0.00004 -0.00024
Cu2 -0.00002 -0.00112 -0.00046
Cu3 -0.00001 0.00086 0.00166
Cu4 -0.01205 0.01393 -0.00632
Zn1 0.00010 -0.00002 0.00016
Zn2 0.00012 0.00011 -0.00024
Zn3 -0.00011 0.00017 -0.00055
Zn4 0.00052 -0.00123 0.00077
Zn5 -0.00031 -0.00006 0.00036
Zn6 -0.00045 -0.00074 -0.00066

Cl33 moved by 0.00289 0.01472 0.00000
Cl1 -0.00022 -0.00093 0.00115
Cl2 -0.00016 0.00141 -0.00072
Cl3 0.00030 -0.00037 0.00149
Cl4 0.00003 -0.00087 0.00118
Cl5 -0.00009 0.00038 -0.00111
Cl6 -0.00001 0.00134 -0.00129
Cl7 0.00014 0.00067 0.00153
Cl8 -0.00011 0.00079 -0.00115
Cl9 -0.00009 -0.00055 0.00094
Cl10 0.00000 0.00021 0.00129
Cl11 0.00009 0.00098 -0.00135
Cl12 0.00020 0.00073 -0.00107
Cl13 -0.00016 -0.00105 0.00157
Cl14 -0.00004 0.00037 -0.00073
Cl15 0.00025 -0.00099 0.00147
Cl16 -0.00001 -0.00086 0.00125
Cl17 0.00011 0.00051 -0.00104
Cl18 0.00003 0.00029 -0.00077
Cl19 -0.00041 0.00920 0.00771
Cl20 -0.00054 0.00117 -0.00196
Cl21 0.00000 0.00042 0.00144
Cl22 0.00456 0.00079 0.00388
Cl23 0.00051 0.00043 0.00019
Cl24 -0.00017 0.00136 -0.00155
Cl25 -0.00021 -0.00040 0.00106
Cl26 0.00017 0.00135 -0.00074
Cl27 0.00004 -0.00032 0.00126
Cl28 -0.00023 0.00065 0.00129
Cl29 0.00009 0.00148 -0.00099
Cl30 -0.00056 -0.00168 -0.00019
Cl31 0.00423 0.00184 0.00376
Cl32 -0.00514 -0.00520 -0.00947
Cl33 -0.00974 -0.08451 -0.00245
Cl34 0.00080 0.01089 0.01084
Cl35 0.00808 0.01058 -0.00744
Cl36 -0.00226 -0.00248 -0.00054
Mn1 -0.00017 -0.00112 -0.00009
Mn2 0.00002 -0.00059 0.00044
Mn3 0.00008 0.00009 -0.00013
Mn4 0.00007 0.00019 -0.00069
Ni1 0.00030 0.00044 -0.00023
Ni2 -0.00011 -0.00005 0.00016
Ni3 0.00685 0.01368 -0.00366
Ni4 0.00426 0.01152 0.00806
Cu1 0.00010 -0.00118 -0.00060
Cu2 0.00042 -0.00278 -0.00029
Cu3 -0.00051 -0.00092 -0.00057
Cu4 -0.01036 0.03716 -0.00625
Zn1 0.00010 -0.00053 0.00051
Zn2 0.00014 0.00029 -0.00063
Zn3 0.00012 0.00050 -0.00064
Zn4 0.00063 -0.00070 -0.00188
Zn5 -0.00081 -0.00192 -0.00167
Zn6 -0.00060 -0.00166 -0.00062

Cl33 moved by -0.00289 -0.01472 0.00000
Cl1 -0.00025 -0.00096 0.00117
Cl2 0.00023 0.00065 -0.00195
Cl3 0.00048 -0.00092 0.00164
Cl4 -0.00010 -0.00064 0.00106
Cl5 -0.00022 0.00068 -0.00016
Cl6 0.00008 0.00053 -0.00161
Cl7 -0.00014 -0.00132 0.00074
Cl8 -0.00007 0.00062 -0.00121
Cl9 0.00001 -0.00072 0.00113
Cl10 0.00002 -0.00063 0.00107
Cl11 0.00013 0.00050 -0.00151
Cl12 0.00016 0.00073 -0.00129
Cl13 -0.00021 -0.00084 0.00094
Cl14 0.00002 0.00071 -0.00135
Cl15 0.00020 -0.00086 0.00095
Cl16 -0.00006 -0.00069 0.00105
Cl17 0.00007 0.00064 -0.00147
Cl18 0.00001 0.00069 -0.00113
Cl19 0.00074 -0.00996 -0.00561
Cl20 0.00068 -0.00015 0.00005
Cl21 -0.00001 -0.00124 0.00083
Cl22 -0.00420 -0.00149 -0.00186
Cl23 -0.00092 0.00118 -0.00267
Cl24 -0.00030 -0.00070 -0.00098
Cl25 -0.00013 -0.00098 0.00122
Cl26 0.00005 0.00006 -0.00098
Cl27 0.00001 -0.00133 0.00090
Cl28 -0.00006 -0.00184 0.00078
Cl29 0.00041 -0.00039 -0.00115
Cl30 0.00051 0.00278 -0.00108
Cl31 -0.00410 -0.00278 -0.00082
Cl32 0.00497 0.00671 0.00660
Cl33 0.00833 0.08616 0.00286
Cl34 -0.00109 -0.01271 -0.00886
Cl35 -0.00819 -0.01027 0.00506
Cl36 0.00245 0.00364 -0.00234
Mn1 -0.00016 0.00102 0.00067
Mn2 0.00020 0.00063 0.00046
Mn3 0.00000 -0.00019 0.00025
Mn4 -0.00002 -0.00005 0.00024
Ni1 0.00035 -0.00019 -0.00062
Ni2 -0.00002 0.00011 0.00007
Ni3 -0.00812 -0.01390 0.00398
Ni4 -0.00419 -0.01154 -0.00662
Cu1 -0.00002 0.00138 -0.00009
Cu2 -0.00082 0.00199 -0.00071
Cu3 0.00143 0.00145 0.00137
Cu4 0.01214 -0.03868 0.00669
Zn1 0.00033 0.00043 -0.00041
Zn2 0.00002 -0.00005 0.00044
Zn3 -0.00016 -0.00027 -0.00024
Zn4 -0.00082 0.00052 0.00252
Zn5 0.00075 0.00142 0.00257
Zn6 -0.00043 0.00106 -0.00062

Cl33 moved by 0.00149 0.00334 0.01455
Cl1 -0.00019 -0.00093 0.00146
Cl2 0.00006 0.00172 -0.00096
Cl3 0.00047 -0.00067 0.00184
Cl4 -0.00010 -0.00059 0.00165
Cl5 -0.00099 0.00029 0.00154
Cl6 0.00004 0.00128 -0.00122
Cl7 0.00010 0.00019 0.00148
Cl8 -0.00009 0.00071 -0.00094
Cl9 -0.00004 -0.00074 0.00130
Cl10 -0.00004 -0.00015 0.00131
Cl11 0.00009 0.00083 -0.00121
Cl12 0.00019 0.00076 -0.00084
Cl13 -0.00018 -0.00087 0.00185
Cl14 -0.00004 0.00070 -0.00059
Cl15 0.00023 -0.00078 0.00166
Cl16 0.00001 -0.00084 0.00149
Cl17 0.00011 0.00066 -0.00087
Cl18 -0.00003 0.00060 -0.00071
Cl19 -0.00099 0.00673 0.00345
Cl20 0.00082 -0.00031 -0.00003
Cl21 0.00001 0.00009 0.00108
Cl22 0.00292 0.00105 -0.00017
Cl23 0.00064 0.00212 -0.00112
Cl24 -0.00020 0.00027 -0.00128
Cl25 -0.00020 -0.00061 0.00118
Cl26 0.00022 0.00087 -0.00109
Cl27 -0.00003 -0.00059 0.00116
Cl28 -0.00016 -0.00007 0.00115
Cl29 0.00009 0.00093 -0.00121
Cl30 -0.00030 0.00027 -0.00238
Cl31 0.00423 0.00317 0.00113
Cl32 0.00966 -0.01004 0.00428
Cl33 -0.01941 -0.02041 -0.09184
Cl34 -0.00113 0.00927 0.00473
Cl35 -0.00090 -0.00252 -0.00218
Cl36 -0.00859 0.00206 0.01523
Mn1 -0.00009 -0.00076 0.00007
Mn2 0.00004 -0.00010 0.00016
Mn3 0.00005 0.00003 -0.00073
Mn4 0.00008 -0.00010 -0.00112
Ni1 0.00070 0.00011 -0.00098
Ni2 0.00002 0.00015 -0.00027
Ni3 -0.00691 0.00089 0.01368
Ni4 0.01420 0.01395 0.03933
Cu1 -0.00005 -0.00019 -0.00025
Cu2 0.00042 -0.00213 0.00019
Cu3 0.00045 -0.00095 0.00142
Cu4 0.00488 -0.00108 0.01124
Zn1 0.00015 0.00034 -0.00040
Zn2 0.00006 -0.00024 -0.00109
Zn3 -0.00018 -0.00022 -0.00147
Zn4 0.00080 -0.00212 0.00081
Zn5 -0.00037 -0.00165 -0.00026
Zn6 -0.00054 -0.00035 -0.00068

Cl33 moved by -0.00149 -0.00334 -0.01455
Cl1 -0.00028 -0.00096 0.00086
Cl2 0.00002 0.00034 -0.00172
Cl3 0.00031 -0.00063 0.00129
Cl4 0.00004 -0.00093 0.00059
Cl5 0.00073 0.00079 -0.00291
Cl6 0.00003 0.00058 -0.00168
Cl7 -0.00010 -0.00084 0.00079
Cl8 -0.00009 0.00071 -0.00142
Cl9 -0.00004 -0.00054 0.00077
Cl10 0.00006 -0.00027 0.00104
Cl11 0.00013 0.00065 -0.00165
Cl12 0.00017 0.00071 -0.00152
Cl13 -0.00019 -0.00102 0.00067
Cl14 0.00002 0.00039 -0.00149
Cl15 0.00022 -0.00107 0.00076
Cl16 -0.00007 -0.00071 0.00081
Cl17 0.00007 0.00050 -0.00165
Cl18 0.00008 0.00038 -0.00119
Cl19 0.00131 -0.00765 -0.00153
Cl20 -0.00070 0.00137 -0.00189
Cl21 -0.00002 -0.00093 0.00118
Cl22 -0.00270 -0.00178 0.00212
Cl23 -0.00104 -0.00048 -0.00143
Cl24 -0.00028 0.00036 -0.00124
Cl25 -0.00015 -0.00078 0.00111
Cl26 0.00001 0.00054 -0.00063
Cl27 0.00008 -0.00107 0.00101
Cl28 -0.00011 -0.00114 0.00090
Cl29 0.00041 0.00015 -0.00093
Cl30 0.00017 0.00089 0.00113
Cl31 -0.00397 -0.00413 0.00188
Cl32 -0.00962 0.01130 -0.00702
Cl33 0.01789 0.01803 0.09017
Cl34 0.00085 -0.01102 -0.00254
Cl35 0.00098 0.00316 -0.00041
Cl36 0.00851 -0.00083 -0.01748
Mn1 -0.00025 0.00066 0.00052
Mn2 0.00018 0.00015 0.00075
Mn3 0.00003 -0.00013 0.00086
Mn4 -0.00004 0.00025 0.00067
Ni1 -0.00006 0.00014 0.00014
Ni2 -0.00015 -0.00008 0.00051
Ni3 0.00581 -0.00107 -0.01354
Ni4 -0.01285 -0.01282 -0.03547
Cu1 0.00013 0.00039 -0.00044
Cu2 -0.00083 0.00136 -0.00122
Cu3 0.00048 0.00151 -0.00065
Cu4 -0.00452 0.00225 -0.01140
Zn1 0.00028 -0.00044 0.00051
Zn2 0.00010 0.00048 0.00090
Zn3 0.00014 0.00045 0.00060
Zn4 -0.00099 0.00194 -0.00012
Zn5 0.00032 0.00117 0.00120
Zn6 -0.00049 -0.00025 -0.00056

Cl34 moved by 0.01500 -0.00001 0.00001
Cl1 -0.00019 -0.00101 0.00116
Cl2 0.00003 0.00105 -0.00131
Cl3 0.00032 -0.00082 0.00155
Cl4 -0.00004 -0.00087 0.00120
Cl5 -0.00009 0.00057 -0.00061
Cl6 0.00004 0.00096 -0.00140
Cl7 -0.00192 -0.00044 -0.00106
Cl8 -0.00010 0.00074 -0.00117
Cl9 0.00001 -0.00066 0.00097
Cl10 -0.00002 -0.00018 0.00110
Cl11 0.00009 0.00074 -0.00141
Cl12 0.00019 0.00078 -0.00123
Cl13 -0.00021 -0.00089 0.00134
Cl14 -0.00002 0.00045 -0.00162
Cl15 0.00026 -0.00090 0.00127
Cl16 -0.00002 -0.00075 0.00117
Cl17 0.00002 0.00068 -0.00129
Cl18 0.00057 -0.00002 -0.00030
Cl19 0.00016 -0.00038 0.00100
Cl20 0.00006 0.00040 -0.00115
Cl21 -0.00003 -0.00039 0.00116
Cl22 0.00007 -0.00036 0.00098
Cl23 -0.00021 0.00098 -0.00118
Cl24 -0.00047 0.00040 -0.00115
Cl25 -0.00021 -0.00067 0.00117
Cl26 0.00182 0.00664 -0.00271
Cl27 0.01458 0.00052 0.00258
Cl28 -0.00011 -0.00057 0.00105
Cl29 -0.00117 0.00046 -0.00133
Cl30 0.00674 -0.00648 0.01206
Cl31 0.01697 -0.00140 0.00185
Cl32 -0.00158 0.00100 -0.00100
Cl33 -0.00235 0.00085 -0.00031
Cl34 -0.05696 0.01187 -0.02514
Cl35 0.00171 -0.00096 -0.00751
Cl36 -0.00002 0.00052 -0.00129
Mn1 -0.00021 -0.00006 0.00020
Mn2 0.00016 -0.00004 0.00049
Mn3 0.00007 -0.00009 0.00008
Mn4 -0.00004 -0.00009 -0.00039
Ni1 0.00047 0.00039 -0.00034
Ni2 -0.00012 0.00004 0.00012
Ni3 -0.00035 0.00096 -0.00059
Ni4 0.00005 -0.00049 0.00019
Cu1 0.00021 -0.00010 -0.00142
Cu2 0.01142 -0.01722 0.00608
Cu3 -0.00206 0.00046 -0.00004
Cu4 0.01282 0.00417 0.01882
Zn1 0.00008 0.00018 0.00007
Zn2 0.00027 0.00005 -0.00029
Zn3 -0.00014 0.00032 -0.00071
Zn4 -0.00017 -0.00015 0.00024
Zn5 0.00004 -0.00039 0.00043
Zn6 -0.00043 0.00019 -0.00037

Cl34 moved by -0.01500 0.00001 -0.00001
Cl1 -0.00027 -0.00089 0.00117
Cl2 0.00005 0.00101 -0.00136
Cl3 0.00046 -0.00047 0.00157
Cl4 -0.00003 -0.00065 0.00104
Cl5 -0.00021 0.00049 -0.00066
Cl6 0.00003 0.00090 -0.00150
Cl7 0.00195 -0.00014 0.00340
Cl8 -0.00009 0.00072 -0.00119
Cl9 -0.00008 -0.00066 0.00111
Cl10 0.00003 -0.00024 0.00124
Cl11 0.00009 0.00072 -0.00141
Cl12 0.00017 0.00070 -0.00113
Cl13 -0.00015 -0.00100 0.00118
Cl14 -0.00001 0.00063 -0.00045
Cl15 0.00019 -0.00094 0.00115
Cl16 -0.00002 -0.00078 0.00109
Cl17 0.00016 0.00047 -0.00122
Cl18 -0.00055 0.00101 -0.00162
Cl19 0.00018 -0.00063 0.00087
Cl20 0.00008 0.00063 -0.00075
Cl21 0.00002 -0.00043 0.00110
Cl22 0.00013 -0.00035 0.00098
Cl23 -0.00022 0.00068 -0.00133
Cl24 -0.00002 0.00022 -0.00136
Cl25 -0.00014 -0.00072 0.00112
Cl26 -0.00157 -0.00530 0.00102
Cl27 -0.01461 -0.00245 -0.00056
Cl28 -0.00017 -0.00064 0.00100
Cl29 0.00167 0.00057 -0.00079
Cl30 -0.00698 0.00766 -0.01324
Cl31 -0.01665 0.00071 0.00127
Cl32 0.00149 0.00044 -0.00168
Cl33 0.00216 -0.00195 0.00191
Cl34 0.05725 -0.01295 0.02634
Cl35 -0.00161 0.00153 0.00507
Cl36 0.00016 0.00073 -0.00148
Mn1 -0.00013 -0.00004 0.00039
Mn2 0.00006 0.00009 0.00041
Mn3 0.00001 -0.00001 0.00005
Mn4 0.00009 0.00022 -0.00007
Ni1 0.00018 -0.00015 -0.00051
Ni2 -0.00001 0.00003 0.00011
Ni3 -0.00059 -0.00109 0.00067
Ni4 -0.00027 0.00025 0.00065
Cu1 -0.00014 0.00032 0.00072
Cu2 -0.01192 0.01606 -0.00702
Cu3 0.00267 -0.00002 0.00108
Cu4 -0.01252 -0.00312 -0.01843
Zn1 0.00035 -0.00028 0.00003
Zn2 -0.00010 0.00020 0.00010
Zn3 0.00009 -0.00010 -0.00017
Zn4 -0.00001 -0.00007 0.00043
Zn5 -0.00008 -0.00012 0.00050
Zn6 -0.00058 -0.00078 -0.00087

Cl34 moved by 0.00289 0.01472 0.00000
Cl1 -0.00028 -0.00063 0.00116
Cl2 0.00000 0.00126 -0.00123
Cl3 0.00047 0.00041 0.00179
Cl4 -0.00010 -0.00067 0.00107
Cl5 0.00024 0.00207 -0.00140
Cl6 0.00004 0.00106 -0.00139
Cl7 0.00215 0.01208 0.01182
Cl8 -0.00008 0.00074 -0.00101
Cl9 0.00000 -0.00074 0.00131
Cl10 -0.00003 0.00034 0.00138
Cl11 0.00009 0.00077 -0.00133
Cl12 0.00018 0.00068 -0.00087
Cl13 -0.00013 -0.00102 0.00144
Cl14 -0.00012 0.00019 -0.00113
Cl15 0.00027 -0.00099 0.00123
Cl16 -0.00001 -0.00082 0.00136
Cl17 0.00015 0.00033 -0.00103
Cl18 -0.00041 0.00070 -0.00161
Cl19 0.00009 0.00041 0.00120
Cl20 0.00007 0.00107 -0.00091
Cl21 -0.00001 -0.00014 0.00112
Cl22 0.00012 0.00012 0.00114
Cl23 -0.00015 0.00124 -0.00100
Cl24 -0.00015 0.00110 -0.00124
Cl25 -0.00015 -0.00070 0.00116
Cl26 0.00631 0.00815 -0.00526
Cl27 0.00088 0.00087 0.00287
Cl28 -0.00013 -0.00048 0.00099
Cl29 0.00017 -0.00094 -0.00082
Cl30 -0.00565 -0.00633 -0.01336
Cl31 0.00609 0.00062 0.00379
Cl32 -0.00066 -0.00082 -0.00114
Cl33 -0.00249 0.01205 0.00838
Cl34 0.00023 -0.09088 -0.00787
Cl35 -0.00115 -0.00144 -0.00178
Cl36 -0.00014 0.00086 -0.00090
Mn1 -0.00021 -0.00026 0.00027
Mn2 0.00010 0.00004 0.00030
Mn3 0.00010 0.00002 -0.00044
Mn4 0.00011 0.00038 -0.00059
Ni1 0.00014 -0.00055 -0.00025
Ni2 -0.00005 0.00006 -0.00023
Ni3 0.00060 0.00003 -0.00166
Ni4 -0.00099 -0.00120 -0.00143
Cu1 -0.00094 -0.00086 -0.00088
Cu2 -0.01420 0.04579 -0.00747
Cu3 0.00248 0.00468 -0.00016
Cu4 0.00698 0.01714 0.01488
Zn1 0.00022 -0.00161 -0.00011
Zn2 0.00017 0.00055 -0.00001
Zn3 -0.00007 0.00008 0.00003
Zn4 -0.00011 -0.00098 0.00002
Zn5 -0.00008 -0.00084 0.00037
Zn6 0.00005 -0.00298 -0.00058

Cl34 moved by -0.00289 -0.01472 0.00000
Cl1 -0.00018 -0.00127 0.00117
Cl2 0.00007 0.00080 -0.00144
Cl3 0.00031 -0.00170 0.00133
Cl4 0.00004 -0.00086 0.00117
Cl5 -0.00052 -0.00093 0.00009
Cl6 0.00003 0.00081 -0.00150
Cl7 -0.00216 -0.01302 -0.00980
Cl8 -0.00012 0.00073 -0.00135
Cl9 -0.00006 -0.00060 0.00077
Cl10 0.00005 -0.00075 0.00097
Cl11 0.00009 0.00069 -0.00148
Cl12 0.00018 0.00080 -0.00150
Cl13 -0.00024 -0.00087 0.00108
Cl14 0.00009 0.00089 -0.00093
Cl15 0.00018 -0.00085 0.00120
Cl16 -0.00002 -0.00071 0.00090
Cl17 0.00003 0.00083 -0.00148
Cl18 0.00045 0.00026 -0.00028
Cl19 0.00025 -0.00141 0.00068
Cl20 0.00007 -0.00004 -0.00099
Cl21 0.00000 -0.00068 0.00114
Cl22 0.00009 -0.00084 0.00081
Cl23 -0.00028 0.00043 -0.00151
Cl24 -0.00034 -0.00046 -0.00128
Cl25 -0.00019 -0.00069 0.00113
Cl26 -0.00618 -0.00691 0.00365
Cl27 -0.00098 -0.00255 -0.00072
Cl28 -0.00015 -0.00072 0.00106
Cl29 0.00040 0.00193 -0.00131
Cl30 0.00550 0.00766 0.01206
Cl31 -0.00565 -0.00166 -0.00078
Cl32 0.00062 0.00225 -0.00151
Cl33 0.00223 -0.01282 -0.00652
Cl34 -0.00210 0.09268 0.00860
Cl35 0.00130 0.00199 -0.00081
Cl36 0.00028 0.00040 -0.00188
Mn1 -0.00013 0.00015 0.00032
Mn2 0.00012 0.00001 0.00060
Mn3 -0.00002 -0.00012 0.00057
Mn4 -0.00006 -0.00024 0.00013
Ni1 0.00051 0.00079 -0.00060
Ni2 -0.00008 0.00001 0.00046
Ni3 -0.00154 -0.00014 0.00177
Ni4 0.00076 0.00095 0.00227
Cu1 0.00100 0.00104 0.00020
Cu2 0.01532 -0.04999 0.00709
Cu3 -0.00167 -0.00406 0.00103
Cu4 -0.00641 -0.01603 -0.01425
Zn1 0.00022 0.00149 0.00020
Zn2 -0.00001 -0.00030 -0.00019
Zn3 0.00003 0.00014 -0.00091
Zn4 -0.00007 0.00077 0.00065
Zn5 0.00003 0.00033 0.00056
Zn6 -0.00106 0.00237 -0.00065

Cl34 moved by 0.00149 0.00334 0.01455
Cl1 -0.00023 -0.00097 0.00124
Cl2 0.00000 0.00116 -0.00105
Cl3 0.00039 -0.00015 0.00176
Cl4 0.00003 -0.00097 0.00135
Cl5 -0.00016 0.00020 -0.00061
Cl6 0.00008 0.00101 -0.00116
Cl7 -0.00032 0.01066 0.00517
Cl8 -0.00009 0.00084 -0.00085
Cl9 -0.00003 -0.00061 0.00154
Cl10 -0.00007 0.00010 0.00123
Cl11 0.00008 0.00078 -0.00111
Cl12 0.00018 0.00094 -0.00077
Cl13 -0.00026 -0.00075 0.00192
Cl14 -0.00107 0.00032 0.00245
Cl15 0.00031 -0.00093 0.00156
Cl16 -0.00001 -0.00062 0.00152
Cl17 0.00005 0.00070 -0.00096
Cl18 0.00068 -0.00029 -0.00014
Cl19 0.00012 0.00008 0.00124
Cl20 0.00005 0.00057 -0.00128
Cl21 0.00001 -0.00030 0.00124
Cl22 0.00004 -0.00003 0.00103
Cl23 -0.00018 0.00119 -0.00095
Cl24 -0.00005 0.00062 -0.00159
Cl25 -0.00014 -0.00067 0.00139
Cl26 -0.00019 -0.00128 -0.00141
Cl27 0.00088 0.00201 0.00055
Cl28 -0.00010 -0.00062 0.00129
Cl29 -0.00005 0.00051 -0.00309
Cl30 0.01136 -0.01693 0.01019
Cl31 0.00400 0.00130 0.00050
Cl32 -0.00134 0.00019 -0.00370
Cl33 -0.00471 0.01298 0.00407
Cl34 -0.02897 -0.02513 -0.10151
Cl35 -0.00664 0.00005 0.00703
Cl36 -0.00006 0.00093 -0.00105
Mn1 -0.00010 -0.00009 -0.00022
Mn2 0.00009 0.00000 -0.00024
Mn3 0.00003 -0.00044 -0.00081
Mn4 -0.00021 -0.00035 -0.00134
Ni1 0.00045 0.00043 -0.00020
Ni2 -0.00002 -0.00013 -0.00056
Ni3 0.00111 -0.00058 0.00016
Ni4 -0.00066 -0.00104 -0.00083
Cu1 -0.00032 -0.00118 0.00072
Cu2 0.00431 -0.00350 0.01174
Cu3 -0.00393 0.00064 0.00549
Cu4 0.02530 0.02193 0.06052
Zn1 -0.00004 -0.00032 0.00031
Zn2 0.00056 0.00023 -0.00095
Zn3 -0.00010 0.00077 -0.00100
Zn4 -0.00003 -0.00070 -0.00005
Zn5 -0.00010 -0.00049 0.00000
Zn6 0.00008 -0.00205 0.00022

Cl34 moved by -0.00149 -0.00334 -0.01455
Cl1 -0.00023 -0.00093 0.00109
Cl2 0.00007 0.00091 -0.00163
Cl3 0.00039 -0.00114 0.00136
Cl4 -0.00009 -0.00055 0.00090
Cl5 -0.00014 0.00088 -0.00066
Cl6 -0.00001 0.00086 -0.00174
Cl7 0.00034 -0.01152 -0.00291
Cl8 -0.00011 0.00063 -0.00151
Cl9 -0.00003 -0.00073 0.00054
Cl10 0.00009 -0.00052 0.00112
Cl11 0.00010 0.00067 -0.00170
Cl12 0.00018 0.00054 -0.00160
Cl13 -0.00011 -0.00115 0.00058
Cl14 0.00111 0.00078 -0.00468
Cl15 0.00013 -0.00091 0.00087
Cl16 -0.00001 -0.00091 0.00073
Cl17 0.00013 0.00045 -0.00155
Cl18 -0.00065 0.00130 -0.00176
Cl19 0.00022 -0.00109 0.00063
Cl20 0.00009 0.00047 -0.00061
Cl21 -0.00001 -0.00052 0.00102
Cl22 0.00017 -0.00069 0.00091
Cl23 -0.00026 0.00048 -0.00157
Cl24 -0.00044 0.00001 -0.00092
Cl25 -0.00020 -0.00073 0.00090
Cl26 0.00044 0.00275 -0.00033
Cl27 -0.00088 -0.00368 0.00169
Cl28 -0.00018 -0.00058 0.00075
Cl29 0.00057 0.00053 0.00098
Cl30 -0.01131 0.01792 -0.01128
Cl31 -0.00370 -0.00234 0.00246
Cl32 0.00134 0.00132 0.00107
Cl33 0.00441 -0.01379 -0.00243
Cl34 0.02668 0.02163 0.09892
Cl35 0.00666 0.00050 -0.00938
Cl36 0.00020 0.00033 -0.00174
Mn1 -0.00024 -0.00002 0.00081
Mn2 0.00013 0.00006 0.00115
Mn3 0.00005 0.00034 0.00094
Mn4 0.00027 0.00050 0.00089
Ni1 0.00019 -0.00020 -0.00065
Ni2 -0.00011 0.00021 0.00080
Ni3 -0.00207 0.00049 -0.00002
Ni4 0.00044 0.00078 0.00169
Cu1 0.00040 0.00137 -0.00143
Cu2 -0.00483 0.00300 -0.01296
Cu3 0.00480 -0.00012 -0.00477
Cu4 -0.02290 -0.01917 -0.05581
Zn1 0.00047 0.00021 -0.00022
Zn2 -0.00041 0.00001 0.00077
Zn3 0.00006 -0.00056 0.00012
Zn4 -0.00015 0.00049 0.00072
Zn5 0.00005 -0.00003 0.00093
Zn6 -0.00111 0.00147 -0.00148

Cl35 moved by 0.01500 -0.00001 0.00001
Cl1 -0.00020 -0.00093 0.00123
Cl2 0.00002 0.00105 -0.00134
Cl3 0.00036 -0.00066 0.00160
Cl4 -0.00003 -0.00072 0.00115
Cl5 -0.00010 0.00053 -0.00054
Cl6 0.00004 0.00086 -0.00148
Cl7 -0.00018 -0.00056 0.00112
Cl8 -0.00009 0.00072 -0.00110
Cl9 0.00001 -0.00074 0.00084
Cl10 0.00005 -0.00005 0.00126
Cl11 0.00014 0.00065 -0.00135
Cl12 0.00018 0.00078 -0.00110
Cl13 -0.00017 -0.00091 0.00128
Cl14 0.00004 0.00059 -0.00112
Cl15 0.00021 -0.00089 0.00127
Cl16 -0.00006 -0.00071 0.00118
Cl17 0.00008 0.00059 -0.00115
Cl18 -0.00002 0.00052 -0.00087
Cl19 0.00016 -0.00043 0.00101
Cl20 0.00006 0.00052 -0.00096
Cl21 -0.00004 -0.00048 0.00096
Cl22 -0.00051 -0.00153 0.00077
Cl23 -0.00023 0.00084 -0.00134
Cl24 -0.00031 0.00048 -0.00114
Cl25 0.00058 -0.00122 0.00221
Cl26 -0.00191 0.00345 -0.00152
Cl27 -0.00137 -0.00065 0.00094
Cl28 -0.00011 -0.00006 0.00074
Cl29 0.00021 0.00054 -0.00112
Cl30 0.01662 -0.00234 -0.00194
Cl31 0.00725 -0.00735 0.01218
Cl32 0.01553 -0.00160 -0.00117
Cl33 0.00059 0.00766 -0.00211
Cl34 0.00148 -0.00237 -0.00561
Cl35 -0.05916 0.01378 -0.02144
Cl36 -0.00073 0.00137 -0.00180
Mn1 -0.00012 0.00021 0.00039
Mn2 0.00013 0.00025 0.00024
Mn3 -0.00001 -0.00015 -0.00013
Mn4 0.00008 0.00002 -0.00028
Ni1 0.00030 0.00014 -0.00054
Ni2 0.00002 -0.00007 -0.00009
Ni3 0.01131 -0.01417 0.00454
Ni4 -0.00053 0.00007 -0.00043
Cu1 0.00012 -0.00038 -0.00064
Cu2 -0.00002 0.00072 -0.00083
Cu3 0.01300 0.00272 0.01796
Cu4 -0.00237 0.00057 0.00047
Zn1 0.00023 -0.00016 -0.00003
Zn2 -0.00002 0.00007 -0.00018
Zn3 0.00005 0.00000 -0.00051
Zn4 0.00014 -0.00013 0.00067
Zn5 -0.00010 -0.00018 0.00055
Zn6 -0.00057 -0.00023 -0.00071

Cl35 moved by -0.01500 0.00001 -0.00001
Cl1 -0.00026 -0.00096 0.00109
Cl2 0.00005 0.00101 -0.00134
Cl3 0.00042 -0.00064 0.00154
Cl4 -0.00004 -0.00079 0.00110
Cl5 -0.00020 0.00053 -0.00072
Cl6 0.00003 0.00101 -0.00142
Cl7 0.00018 -0.00010 0.00115
Cl8 -0.00009 0.00070 -0.00125
Cl9 -0.00008 -0.00054 0.00123
Cl10 -0.00004 -0.00037 0.00110
Cl11 0.00008 0.00082 -0.00150
Cl12 0.00019 0.00069 -0.00126
Cl13 -0.00020 -0.00098 0.00125
Cl14 -0.00006 0.00050 -0.00096
Cl15 0.00024 -0.00095 0.00116
Cl16 0.00000 -0.00084 0.00112
Cl17 0.00010 0.00056 -0.00137
Cl18 0.00006 0.00047 -0.00103
Cl19 0.00017 -0.00059 0.00090
Cl20 0.00008 0.00050 -0.00094
Cl21 0.00003 -0.00035 0.00130
Cl22 0.00074 0.00084 0.00120
Cl23 -0.00019 0.00080 -0.00117
Cl24 -0.00017 0.00014 -0.00137
Cl25 -0.00091 -0.00018 0.00011
Cl26 0.00212 -0.00195 -0.00017
Cl27 0.00142 -0.00104 0.00117
Cl28 -0.00017 -0.00114 0.00131
Cl29 0.00029 0.00054 -0.00102
Cl30 -0.01665 0.00328 0.00049
Cl31 -0.00687 0.00644 -0.00934
Cl32 -0.01572 0.00332 -0.00151
Cl33 -0.00088 -0.00860 0.00372
Cl34 -0.00184 0.00078 0.00771
Cl35 0.05869 -0.01382 0.01996
Cl36 0.00085 -0.00020 -0.00098
Mn1 -0.00022 -0.00030 0.00019
Mn2 0.00010 -0.00020 0.00066
Mn3 0.00009 0.00005 0.00026
Mn4 -0.00003 0.00012 -0.00018
Ni1 0.00035 0.00010 -0.00031
Ni2 -0.00016 0.00014 0.00032
Ni3 -0.01220 0.01447 -0.00450
Ni4 0.00031 -0.00034 0.00129
Cu1 -0.00006 0.00059 -0.00005
Cu2 -0.00037 -0.00149 -0.00018
Cu3 -0.01201 -0.00226 -0.01761
Cu4 0.00322 0.00054 -0.00072
Zn1 0.00020 0.00006 0.00012
Zn2 0.00018 0.00016 -0.00001
Zn3 -0.00009 0.00022 -0.00038
Zn4 -0.00033 -0.00007 0.00001
Zn5 0.00005 -0.00032 0.00038
Zn6 -0.00045 -0.00036 -0.00054

Cl35 moved by 0.00289 0.01472 0.00000
Cl1 -0.00024 -0.00074 0.00122
Cl2 0.00016 0.00222 -0.00105
Cl3 0.00033 -0.00038 0.00166
Cl4 -0.00003 -0.00071 0.00120
Cl5 -0.00015 0.00073 -0.00069
Cl6 -0.00006 0.00122 -0.00144
Cl7 -0.00023 -0.00027 0.00135
Cl8 -0.00008 0.00067 -0.00109
Cl9 -0.00014 -0.00088 0.00126
Cl10 0.00020 0.00038 0.00152
Cl11 0.00009 0.00075 -0.00144
Cl12 0.00021 0.00068 -0.00095
Cl13 -0.00016 -0.00097 0.00156
Cl14 0.00003 0.00045 -0.00084
Cl15 0.00025 -0.00091 0.00141
Cl16 0.00000 -0.00092 0.00141
Cl17 0.00008 0.00049 -0.00093
Cl18 0.00004 0.00048 -0.00093
Cl19 0.00026 0.00053 0.00107
Cl20 0.00007 0.00087 -0.00103
Cl21 -0.00002 0.00024 0.00118
Cl22 -0.00081 0.00062 0.00097
Cl23 -0.00021 0.00152 -0.00093
Cl24 -0.00052 0.00141 -0.00099
Cl25 -0.00047 -0.00080 0.00068
Cl26 -0.00042 0.01332 0.00694
Cl27 0.00004 -0.00229 0.00136
Cl28 0.00062 0.00218 -0.00055
Cl29 0.00024 0.00101 -0.00112
Cl30 0.00374 0.00110 0.00152
Cl31 -0.00386 -0.00540 -0.00784
Cl32 -0.00167 0.00197 -0.00001
Cl33 0.00618 0.01043 -0.00545
Cl34 -0.00109 -0.00256 0.00009
Cl35 0.00287 -0.09219 -0.00575
Cl36 0.00145 0.01041 0.00433
Mn1 -0.00050 -0.00072 0.00054
Mn2 0.00019 0.00016 0.00086
Mn3 0.00010 0.00014 -0.00046
Mn4 0.00009 0.00013 -0.00077
Ni1 0.00026 -0.00007 -0.00040
Ni2 0.00003 0.00038 0.00002
Ni3 -0.01319 0.04375 -0.00614
Ni4 -0.00114 -0.00167 -0.00040
Cu1 -0.00061 -0.00081 -0.00243
Cu2 0.00030 -0.00020 -0.00161
Cu3 0.00578 0.01543 0.01451
Cu4 0.00177 0.00548 0.00024
Zn1 0.00016 -0.00096 -0.00009
Zn2 0.00007 0.00021 -0.00049
Zn3 -0.00001 0.00011 -0.00055
Zn4 0.00047 -0.00282 0.00006
Zn5 0.00008 -0.00201 0.00025
Zn6 -0.00055 -0.00116 -0.00086

Cl35 moved by -0.00289 -0.01472 0.00000
Cl1 -0.00023 -0.00116 0.00111
Cl2 -0.00009 -0.00016 -0.00162
Cl3 0.00045 -0.00092 0.00147
Cl4 -0.00003 -0.00081 0.00105
Cl5 -0.00015 0.00034 -0.00059
Cl6 0.00013 0.00064 -0.00145
Cl7 0.00023 -0.00038 0.00092
Cl8 -0.00011 0.00079 -0.00127
Cl9 0.00007 -0.00044 0.00082
Cl10 -0.00020 -0.00081 0.00083
Cl11 0.00010 0.00071 -0.00138
Cl12 0.00015 0.00080 -0.00141
Cl13 -0.00021 -0.00091 0.00096
Cl14 -0.00005 0.00064 -0.00123
Cl15 0.00019 -0.00093 0.00102
Cl16 -0.00005 -0.00062 0.00085
Cl17 0.00010 0.00066 -0.00158
Cl18 0.00001 0.00049 -0.00097
Cl19 0.00008 -0.00155 0.00081
Cl20 0.00007 0.00016 -0.00087
Cl21 0.00001 -0.00106 0.00107
Cl22 0.00100 -0.00136 0.00100
Cl23 -0.00021 0.00013 -0.00158
Cl24 0.00004 -0.00080 -0.00153
Cl25 0.00012 -0.00058 0.00160
Cl26 0.00063 -0.01217 -0.00891
Cl27 -0.00002 0.00062 0.00072
Cl28 -0.00094 -0.00349 0.00268
Cl29 0.00025 0.00009 -0.00101
Cl30 -0.00397 0.00016 -0.00282
Cl31 0.00423 0.00435 0.01088
Cl32 0.00163 -0.00061 -0.00275
Cl33 -0.00627 -0.01113 0.00689
Cl34 0.00071 0.00100 0.00218
Cl35 -0.00145 0.08971 0.00467
Cl36 -0.00128 -0.00894 -0.00695
Mn1 0.00018 0.00062 0.00005
Mn2 0.00003 -0.00011 0.00004
Mn3 -0.00002 -0.00024 0.00058
Mn4 -0.00004 0.00001 0.00031
Ni1 0.00039 0.00032 -0.00045
Ni2 -0.00016 -0.00031 0.00021
Ni3 0.01087 -0.04075 0.00561
Ni4 0.00091 0.00145 0.00123
Cu1 0.00070 0.00102 0.00176
Cu2 -0.00069 -0.00060 0.00058
Cu3 -0.00500 -0.01502 -0.01427
Cu4 -0.00119 -0.00455 -0.00031
Zn1 0.00027 0.00087 0.00019
Zn2 0.00009 0.00003 0.00029
Zn3 -0.00004 0.00011 -0.00034
Zn4 -0.00065 0.00262 0.00062
Zn5 -0.00013 0.00152 0.00068
Zn6 -0.00048 0.00057 -0.00040

Cl35 moved by 0.00149 0.00334 0.01455
Cl1 -0.00018 -0.00083 0.00153
Cl2 0.00000 0.00157 -0.00106
Cl3 0.00035 -0.00049 0.00190
Cl4 -0.00004 -0.00070 0.00152
Cl5 -0.00007 0.00055 -0.00026
Cl6 0.00006 0.00083 -0.00129
Cl7 -0.00008 -0.00008 0.00142
Cl8 -0.00011 0.00074 -0.00070
Cl9 -0.00066 -0.00063 0.00339
Cl10 0.00013 0.00032 0.00159
Cl11 0.00020 0.00055 -0.00103
Cl12 0.00013 0.00097 -0.00044
Cl13 -0.00018 -0.00067 0.00184
Cl14 -0.00002 0.00061 -0.00042
Cl15 0.00025 -0.00077 0.00171
Cl16 -0.00005 -0.00055 0.00162
Cl17 0.00007 0.00075 -0.00066
Cl18 0.00002 0.00053 -0.00058
Cl19 0.00037 -0.00001 0.00036
Cl20 0.00011 0.00067 -0.00081
Cl21 -0.00002 -0.00033 0.00075
Cl22 -0.00045 0.00003 -0.00097
Cl23 -0.00027 0.00126 -0.00131
Cl24 -0.00039 0.00101 -0.00092
Cl25 0.00098 -0.00172 0.00281
Cl26 -0.00227 0.01453 0.00249
Cl27 0.00000 -0.00074 -0.00069
Cl28 -0.00025 -0.00162 0.00126
Cl29 0.00022 0.00088 -0.00111
Cl30 0.00279 0.00243 -0.00146
Cl31 0.01078 -0.01403 0.01070
Cl32 -0.00176 0.00334 -0.00258
Cl33 -0.00026 -0.00348 -0.00011
Cl34 -0.00632 -0.00056 0.00907
Cl35 -0.02181 -0.01988 -0.09501
Cl36 0.00022 0.00998 0.00118
Mn1 0.00000 0.00046 0.00037
Mn2 0.00015 0.00084 -0.00054
Mn3 -0.00018 -0.00058 -0.00139
Mn4 0.00003 -0.00043 -0.00139
Ni1 0.00037 0.00011 -0.00097
Ni2 0.00034 -0.00007 -0.00097
Ni3 0.00294 -0.00383 0.01111
Ni4 -0.00084 -0.00176 0.00194
Cu1 -0.00031 -0.00099 -0.00161
Cu2 0.00070 -0.00113 -0.00018
Cu3 0.02046 0.01615 0.05554
Cu4 -0.00528 0.00078 0.00629
Zn1 0.00016 -0.00047 -0.00054
Zn2 0.00010 -0.00012 -0.00117
Zn3 -0.00002 0.00004 -0.00133
Zn4 0.00080 -0.00216 0.00132
Zn5 -0.00039 -0.00038 0.00079
Zn6 -0.00051 -0.00091 -0.00100

Cl35 moved by -0.00149 -0.00334 -0.01455
Cl1 -0.00028 -0.00107 0.00080
Cl2 0.00007 0.00049 -0.00162
Cl3 0.00044 -0.00080 0.00124
Cl4 -0.00003 -0.00082 0.00073
Cl5 -0.00023 0.00052 -0.00100
Cl6 0.00001 0.00103 -0.00160
Cl7 0.00008 -0.00056 0.00087
Cl8 -0.00008 0.00070 -0.00166
Cl9 0.00056 -0.00067 -0.00122
Cl10 -0.00012 -0.00075 0.00077
Cl11 0.00001 0.00092 -0.00180
Cl12 0.00023 0.00051 -0.00191
Cl13 -0.00018 -0.00121 0.00069
Cl14 -0.00001 0.00048 -0.00166
Cl15 0.00019 -0.00107 0.00072
Cl16 0.00000 -0.00099 0.00066
Cl17 0.00011 0.00041 -0.00185
Cl18 0.00003 0.00045 -0.00131
Cl19 -0.00003 -0.00102 0.00153
Cl20 0.00004 0.00036 -0.00108
Cl21 0.00001 -0.00051 0.00151
Cl22 0.00066 -0.00075 0.00293
Cl23 -0.00016 0.00038 -0.00121
Cl24 -0.00009 -0.00039 -0.00160
Cl25 -0.00129 0.00029 -0.00048
Cl26 0.00253 -0.01336 -0.00422
Cl27 -0.00002 -0.00100 0.00277
Cl28 -0.00003 0.00041 0.00080
Cl29 0.00027 0.00022 -0.00102
Cl30 -0.00294 -0.00119 0.00022
Cl31 -0.01065 0.01329 -0.00790
Cl32 0.00167 -0.00197 -0.00029
Cl33 -0.00002 0.00243 0.00177
Cl34 0.00611 -0.00100 -0.00705
Cl35 0.02380 0.02228 0.09709
Cl36 -0.00008 -0.00859 -0.00392
Mn1 -0.00033 -0.00055 0.00022
Mn2 0.00007 -0.00077 0.00143
Mn3 0.00026 0.00047 0.00150
Mn4 0.00001 0.00056 0.00093
Ni1 0.00028 0.00014 0.00011
Ni2 -0.00045 0.00014 0.00119
Ni3 -0.00376 0.00344 -0.01088
Ni4 0.00061 0.00153 -0.00107
Cu1 0.00038 0.00121 0.00091
Cu2 -0.00109 0.00033 -0.00086
Cu3 -0.02156 -0.01723 -0.05926
Cu4 0.00582 0.00021 -0.00623
Zn1 0.00027 0.00038 0.00062
Zn2 0.00006 0.00035 0.00096
Zn3 -0.00002 0.00017 0.00044
Zn4 -0.00097 0.00196 -0.00063
Zn5 0.00034 -0.00010 0.00014
Zn6 -0.00051 0.00031 -0.00026

Cl36 moved by 0.01500 -0.00001 0.00001
Cl1 -0.00024 -0.00093 0.00119
Cl2 -0.00083 0.00009 -0.00216
Cl3 0.00038 -0.00064 0.00157
Cl4 -0.00002 -0.00076 0.00110
Cl5 -0.00011 0.00057 -0.00069
Cl6 -0.00006 0.00087 -0.00146
Cl7 -0.00003 -0.00036 0.00111
Cl8 -0.00013 0.00066 -0.00118
Cl9 0.00025 0.00020 0.00050
Cl10 0.00005 -0.00022 0.00122
Cl11 0.00013 0.00073 -0.00143
Cl12 0.00028 0.00067 -0.00112
Cl13 -0.00011 -0.00096 0.00106
Cl14 0.00001 0.00057 -0.00105
Cl15 0.00020 -0.00087 0.00121
Cl16 0.00084 -0.00146 0.00258
Cl17 0.00005 0.00062 -0.00121
Cl18 0.00001 0.00050 -0.00093
Cl19 -0.00117 0.00621 -0.00076
Cl20 0.00003 0.00053 -0.00092
Cl21 -0.00028 0.00004 0.00100
Cl22 0.01099 -0.00452 0.01131
Cl23 0.01656 0.00165 -0.00077
Cl24 -0.00019 0.00020 -0.00117
Cl25 -0.00020 -0.00070 0.00114
Cl26 0.00005 0.00080 -0.00089
Cl27 0.00004 -0.00076 0.00111
Cl28 -0.00016 -0.00046 0.00121
Cl29 0.00026 0.00050 -0.00111
Cl30 -0.00010 0.00066 -0.00071
Cl31 -0.00047 0.00022 0.00198
Cl32 0.01392 -0.00110 -0.00226
Cl33 -0.00063 -0.00279 -0.00738
Cl34 -0.00026 -0.00098 0.00102
Cl35 -0.00076 0.00186 -0.00137
Cl36 -0.06598 0.00091 -0.00608
Mn1 -0.00021 0.00016 0.00015
Mn2 0.00019 0.00000 0.00038
Mn3 0.00024 -0.00001 0.00005
Mn4 -0.00008 -0.00010 -0.00041
Ni1 0.00027 0.00010 -0.00044
Ni2 -0.00024 0.00032 0.00018
Ni3 0.01124 0.00141 0.01006
Ni4 0.01062 0.00294 -0.00529
Cu1 0.00004 0.00016 -0.00027
Cu2 -0.00027 -0.00030 -0.00050
Cu3 0.00055 0.00004 0.00037
Cu4 0.00001 0.00136 -0.00012
Zn1 0.00025 -0.00012 -0.00001
Zn2 0.00011 0.00008 -0.00008
Zn3 -0.00001 0.00009 -0.00042
Zn4 0.00576 -0.00733 0.00210
Zn5 -0.00030 -0.00010 -0.00075
Zn6 -0.00049 -0.00021 -0.00068

Cl36 moved by -0.01500 0.00001 -0.00001
Cl1 -0.00022 -0.00096 0.00114
Cl2 0.00088 0.00191 -0.00056
Cl3 0.00040 -0.00066 0.00156
Cl4 -0.00005 -0.00076 0.00115
Cl5 -0.00018 0.00049 -0.00058
Cl6 0.00013 0.00100 -0.00143
Cl7 0.00003 -0.00029 0.00117
Cl8 -0.00005 0.00077 -0.00118
Cl9 -0.00032 -0.00151 0.00158
Cl10 -0.00003 -0.00019 0.00114
Cl11 0.00007 0.00074 -0.00141
Cl12 0.00009 0.00080 -0.00124
Cl13 -0.00026 -0.00092 0.00146
Cl14 -0.00003 0.00052 -0.00103
Cl15 0.00024 -0.00097 0.00122
Cl16 -0.00087 -0.00011 -0.00026
Cl17 0.00013 0.00054 -0.00130
Cl18 0.00003 0.00048 -0.00097
Cl19 0.00139 -0.00728 0.00268
Cl20 0.00012 0.00050 -0.00098
Cl21 0.00027 -0.00086 0.00125
Cl22 -0.01084 0.00389 -0.00955
Cl23 -0.01700 0.00024 -0.00162
Cl24 -0.00030 0.00042 -0.00135
Cl25 -0.00014 -0.00068 0.00115
Cl26 0.00017 0.00061 -0.00083
Cl27 0.00001 -0.00090 0.00106
Cl28 -0.00011 -0.00075 0.00084
Cl29 0.00023 0.00059 -0.00103
Cl30 -0.00004 0.00054 -0.00058
Cl31 0.00083 -0.00117 0.00097
Cl32 -0.01399 0.00228 -0.00071
Cl33 0.00029 0.00181 0.00906
Cl34 -0.00007 -0.00059 0.00117
Cl35 0.00082 -0.00123 -0.00113
Cl36 0.06481 -0.00060 0.00512
Mn1 -0.00013 -0.00025 0.00043
Mn2 0.00004 0.00005 0.00053
Mn3 -0.00015 -0.00010 0.00007
Mn4 0.00012 0.00024 -0.00006
Ni1 0.00038 0.00014 -0.00041
Ni2 0.00011 -0.00024 0.00006
Ni3 -0.01239 -0.00177 -0.01054
Ni4 -0.00905 -0.00258 0.00512
Cu1 0.00004 0.00005 -0.00042
Cu2 -0.00013 -0.00048 -0.00052
Cu3 0.00039 0.00053 0.00042
Cu4 0.00044 -0.00042 0.00017
Zn1 0.00018 0.00002 0.00010
Zn2 0.00006 0.00015 -0.00012
Zn3 -0.00004 0.00012 -0.00047
Zn4 -0.00601 0.00763 -0.00150
Zn5 0.00027 -0.00043 0.00170
Zn6 -0.00053 -0.00039 -0.00057

Cl36 moved by 0.00289 0.01472 0.00000
Cl1 -0.00020 -0.00092 0.00133
Cl2 0.00146 0.01259 0.00605
Cl3 0.00042 -0.00059 0.00160
Cl4 -0.00003 -0.00084 0.00140
Cl5 -0.00014 0.00044 -0.00043
Cl6 0.00008 0.00173 -0.00120
Cl7 -0.00001 0.00000 0.00121
Cl8 -0.00011 0.00102 -0.00115
Cl9 0.00085 0.00130 -0.00030
Cl10 0.00001 0.00004 0.00124
Cl11 0.00014 0.00186 -0.00116
Cl12 0.00016 0.00081 -0.00126
Cl13 -0.00020 -0.00120 0.00134
Cl14 0.00003 0.00041 -0.00086
Cl15 0.00025 -0.00112 0.00154
Cl16 -0.00051 -0.00072 0.00027
Cl17 0.00011 0.00046 -0.00119
Cl18 0.00001 0.00042 -0.00068
Cl19 0.01022 0.01541 -0.00838
Cl20 0.00011 0.00051 -0.00095
Cl21 0.00040 -0.00065 0.00117
Cl22 -0.00428 -0.00494 -0.00609
Cl23 0.00118 0.00233 0.00058
Cl24 -0.00029 0.00059 -0.00145
Cl25 -0.00018 -0.00002 0.00115
Cl26 -0.00007 0.00177 -0.00064
Cl27 0.00016 -0.00040 0.00142
Cl28 -0.00004 0.00079 0.00117
Cl29 0.00018 0.00101 -0.00122
Cl30 -0.00009 0.00119 -0.00047
Cl31 0.00082 -0.00109 0.00281
Cl32 0.00213 0.00123 0.00129
Cl33 -0.00263 -0.00351 0.00161
Cl34 -0.00028 -0.00057 0.00134
Cl35 0.00062 0.00998 0.00574
Cl36 -0.01145 -0.07921 0.00106
Mn1 0.00075 -0.00306 0.00035
Mn2 0.00006 -0.00176 0.00025
Mn3 0.00005 0.00000 0.00060
Mn4 0.00010 0.00055 -0.00024
Ni1 0.00035 0.00018 -0.00070
Ni2 -0.00041 -0.00068 0.00039
Ni3 0.00286 0.01069 0.00535
Ni4 0.00890 0.01515 -0.00411
Cu1 0.00000 -0.00072 -0.00045
Cu2 -0.00021 -0.00131 -0.00084
Cu3 -0.00028 -0.00064 -0.00173
Cu4 0.00059 -0.00003 -0.00160
Zn1 0.00024 -0.00004 0.00004
Zn2 0.00020 0.00044 -0.00055
Zn3 0.00001 0.00020 -0.00101
Zn4 -0.00938 0.02418 -0.00216
Zn5 -0.00204 -0.00262 -0.00103
Zn6 -0.00063 -0.00062 -0.00047

Cl36 moved by -0.00289 -0.01472 0.00000
Cl1 -0.00026 -0.00097 0.00100
Cl2 -0.00137 -0.01025 -0.00852
Cl3 0.00036 -0.00071 0.00154
Cl4 -0.00004 -0.00067 0.00085
Cl5 -0.00016 0.00063 -0.00084
Cl6 -0.00001 0.00013 -0.00170
Cl7 0.00001 -0.00065 0.00107
Cl8 -0.00008 0.00041 -0.00121
Cl9 -0.00097 -0.00265 0.00244
Cl10 0.00000 -0.00046 0.00112
Cl11 0.00007 -0.00039 -0.00168
Cl12 0.00021 0.00066 -0.00110
Cl13 -0.00016 -0.00069 0.00118
Cl14 -0.00006 0.00068 -0.00122
Cl15 0.00020 -0.00072 0.00089
Cl16 0.00044 -0.00081 0.00201
Cl17 0.00007 0.00070 -0.00132
Cl18 0.00003 0.00056 -0.00122
Cl19 -0.00961 -0.01601 0.00997
Cl20 0.00003 0.00052 -0.00095
Cl21 -0.00039 -0.00022 0.00109
Cl22 0.00453 0.00416 0.00811
Cl23 -0.00149 -0.00071 -0.00308
Cl24 -0.00019 0.00002 -0.00107
Cl25 -0.00016 -0.00137 0.00114
Cl26 0.00029 -0.00038 -0.00109
Cl27 -0.00012 -0.00127 0.00075
Cl28 -0.00024 -0.00199 0.00088
Cl29 0.00031 0.00008 -0.00092
Cl30 -0.00006 0.00002 -0.00081
Cl31 -0.00050 0.00019 0.00013
Cl32 -0.00234 0.00020 -0.00413
Cl33 0.00233 0.00256 0.00017
Cl34 -0.00004 -0.00099 0.00086
Cl35 -0.00061 -0.00967 -0.00849
Cl36 0.01230 0.07838 -0.00261
Mn1 -0.00107 0.00296 0.00026
Mn2 0.00016 0.00182 0.00066
Mn3 0.00003 -0.00011 -0.00048
Mn4 -0.00005 -0.00042 -0.00022
Ni1 0.00030 0.00006 -0.00015
Ni2 0.00029 0.00075 -0.00016
Ni3 -0.00406 -0.01104 -0.00578
Ni4 -0.00868 -0.01527 0.00470
Cu1 0.00008 0.00094 -0.00023
Cu2 -0.00019 0.00053 -0.00018
Cu3 0.00124 0.00119 0.00255
Cu4 -0.00015 0.00094 0.00163
Zn1 0.00019 -0.00005 0.00005
Zn2 -0.00004 -0.00020 0.00035
Zn3 -0.00006 0.00001 0.00012
Zn4 0.00809 -0.02261 0.00252
Zn5 0.00197 0.00215 0.00196
Zn6 -0.00039 0.00003 -0.00079

Cl36 moved by 0.00149 0.00334 0.01455
Cl1 -0.00020 -0.00079 0.00165
Cl2 0.00091 0.01135 0.00253
Cl3 0.00041 -0.00056 0.00198
Cl4 -0.00006 -0.00053 0.00171
Cl5 -0.00018 0.00060 0.00002
Cl6 0.00008 0.00149 -0.00143
Cl7 0.00002 -0.00013 0.00147
Cl8 -0.00014 0.00063 -0.00100
Cl9 -0.00034 -0.00139 0.00141
Cl10 0.00005 -0.00008 0.00153
Cl11 0.00010 0.00117 -0.00122
Cl12 0.00032 0.00063 -0.00072
Cl13 -0.00037 -0.00086 0.00261
Cl14 -0.00006 0.00072 -0.00035
Cl15 0.00023 -0.00074 0.00181
Cl16 0.00129 -0.00201 0.00319
Cl17 0.00011 0.00061 -0.00072
Cl18 0.00001 0.00067 -0.00042
Cl19 -0.00078 -0.00414 -0.00095
Cl20 0.00011 0.00051 -0.00056
Cl21 -0.00019 -0.00028 0.00015
Cl22 0.00846 -0.00740 0.00519
Cl23 0.00060 0.00386 -0.00279
Cl24 -0.00019 0.00029 -0.00101
Cl25 -0.00025 -0.00050 0.00083
Cl26 0.00004 0.00118 -0.00070
Cl27 0.00011 -0.00047 0.00140
Cl28 0.00010 -0.00005 0.00037
Cl29 0.00024 0.00070 -0.00102
Cl30 -0.00011 0.00090 -0.00066
Cl31 0.00115 0.00084 0.00187
Cl32 0.00165 0.00201 -0.00236
Cl33 -0.00893 0.00120 0.01692
Cl34 -0.00010 -0.00028 0.00138
Cl35 -0.00028 0.00818 0.00161
Cl36 -0.01107 -0.01369 -0.08670
Mn1 0.00069 -0.00222 0.00132
Mn2 -0.00010 -0.00028 0.00070
Mn3 0.00013 0.00048 -0.00093
Mn4 0.00020 -0.00007 -0.00149
Ni1 0.00039 -0.00011 -0.00133
Ni2 0.00010 0.00044 0.00013
Ni3 0.01162 0.01016 0.03454
Ni4 -0.00844 0.00046 0.01702
Cu1 -0.00004 -0.00017 -0.00068
Cu2 -0.00017 -0.00102 -0.00078
Cu3 0.00018 -0.00064 -0.00042
Cu4 0.00100 -0.00131 0.00038
Zn1 0.00024 -0.00009 -0.00085
Zn2 -0.00005 -0.00030 -0.00154
Zn3 -0.00006 -0.00035 -0.00172
Zn4 0.00307 -0.00595 0.00703
Zn5 -0.00097 -0.00231 0.00276
Zn6 -0.00050 -0.00033 -0.00121

Cl36 moved by -0.00149 -0.00334 -0.01455
Cl1 -0.00026 -0.00110 0.00068
Cl2 -0.00084 -0.00910 -0.00518
Cl3 0.00037 -0.00073 0.00116
Cl4 -0.00001 -0.00098 0.00054
Cl5 -0.00012 0.00047 -0.00128
Cl6 -0.00001 0.00037 -0.00147
Cl7 -0.00002 -0.00052 0.00082
Cl8 -0.00004 0.00078 -0.00136
Cl9 0.00025 0.00010 0.00067
Cl10 -0.00004 -0.00034 0.00083
Cl11 0.00012 0.00030 -0.00163
Cl12 0.00005 0.00083 -0.00163
Cl13 -0.00001 -0.00103 -0.00004
Cl14 0.00004 0.00037 -0.00172
Cl15 0.00021 -0.00110 0.00062
Cl16 -0.00131 0.00041 -0.00083
Cl17 0.00007 0.00055 -0.00179
Cl18 0.00004 0.00031 -0.00148
Cl19 0.00107 0.00303 0.00291
Cl20 0.00004 0.00052 -0.00134
Cl21 0.00018 -0.00054 0.00210
Cl22 -0.00836 0.00681 -0.00325
Cl23 -0.00098 -0.00222 0.00022
Cl24 -0.00029 0.00033 -0.00151
Cl25 -0.00010 -0.00089 0.00145
Cl26 0.00018 0.00022 -0.00102
Cl27 -0.00006 -0.00119 0.00078
Cl28 -0.00037 -0.00116 0.00168
Cl29 0.00026 0.00039 -0.00112
Cl30 -0.00004 0.00031 -0.00062
Cl31 -0.00084 -0.00178 0.00109
Cl32 -0.00178 -0.00058 -0.00042
Cl33 0.00892 -0.00221 -0.01576
Cl34 -0.00023 -0.00128 0.00082
Cl35 0.00033 -0.00774 -0.00419
Cl36 0.01235 0.01622 0.08709
Mn1 -0.00102 0.00212 -0.00072
Mn2 0.00032 0.00034 0.00021
Mn3 -0.00005 -0.00057 0.00104
Mn4 -0.00015 0.00020 0.00101
Ni1 0.00026 0.00034 0.00047
Ni2 -0.00022 -0.00035 0.00010
Ni3 -0.01407 -0.01153 -0.03730
Ni4 0.00842 -0.00066 -0.01620
Cu1 0.00011 0.00038 -0.00002
Cu2 -0.00023 0.00025 -0.00024
Cu3 0.00077 0.00121 0.00120
Cu4 -0.00055 0.00224 -0.00038
Zn1 0.00020 -0.00001 0.00093
Zn2 0.00021 0.00053 0.00133
Zn3 0.00002 0.00056 0.00082
Zn4 -0.00319 0.00558 -0.00624
Zn5 0.00093 0.00182 -0.00179
Zn6 -0.00052 -0.00026 -0.00005

Mn1 moved by 0.01500 -0.00001 0.00001
Cl1 -0.00032 -0.00084 0.00133
Cl2 0.00695 -0.01140 0.00392
Cl3 0.00043 -0.00055 0.00141
Cl4 0.00012 -0.00074 0.00124
Cl5 -0.00016 0.00059 -0.00063
Cl6 0.01531 0.01114 -0.01957
Cl7 -0.00010 -0.00030 0.00117
Cl8 -0.00033 0.00149 -0.00030
Cl9 -0.00029 -0.00180 0.00086
Cl10 0.00006 -0.00015 0.00113
Cl11 0.00609 0.00257 0.01022
Cl12 0.00031 -0.00002 -0.00133
Cl13 -0.00011 -0.00093 0.00098
Cl14 0.00004 0.00045 -0.00108
Cl15 -0.00001 -0.00131 0.00152
Cl16 0.00008 -0.00029 0.00173
Cl17 -0.00001 0.00047 -0.00117
Cl18 0.00006 0.00049 -0.00078
Cl19 -0.00010 0.00080 0.00242
Cl20 0.00003 0.00057 -0.00091
Cl21 0.00685 0.00140 0.01409
Cl22 0.00012 -0.00144 0.00048
Cl23 -0.00048 -0.00111 -0.00159
Cl24 -0.00027 0.00038 -0.00129
Cl25 0.00584 -0.01144 0.00565
Cl26 0.00025 0.00075 -0.00042
Cl27 0.00009 -0.00086 0.00107
Cl28 0.01718 0.01024 -0.01863
Cl29 0.00026 0.00068 -0.00140
Cl30 -0.00016 0.00059 -0.00067
Cl31 0.00024 -0.00062 0.00146
Cl32 -0.00008 0.00066 -0.00164
Cl33 -0.00026 -0.00048 0.00091
Cl34 -0.00020 -0.00082 0.00118
Cl35 0.00008 -0.00008 -0.00101
Cl36 0.00003 0.00155 -0.00071
Mn1 -0.09121 0.00087 -0.00008
Mn2 0.02230 -0.00259 0.00508
Mn3 0.00105 -0.00020 0.00024
Mn4 -0.00060 0.00055 -0.00049
Ni1 0.00049 -0.00016 -0.00047
Ni2 -0.00502 0.00237 -0.00400
Ni3 -0.00121 0.00042 -0.00028
Ni4 0.00122 -0.00038 0.00083
Cu1 -0.00025 -0.00007 -0.00052
Cu2 0.00005 -0.00058 -0.00050
Cu3 0.00028 0.00052 0.00005
Cu4 0.00056 0.00058 0.00020
Zn1 -0.00001 -0.00021 -0.00003
Zn2 0.00050 0.00035 -0.00001
Zn3 -0.00018 0.00021 -0.00093
Zn4 -0.00611 0.00244 -0.00411
Zn5 0.02089 -0.00347 0.00577
Zn6 -0.00032 -0.00029 -0.00037

Mn1 moved by -0.01500 0.00001 -0.00001
Cl1 -0.00014 -0.00106 0.00099
Cl2 -0.00685 0.01311 -0.00657
Cl3 0.00036 -0.00075 0.00172
Cl4 -0.00019 -0.00078 0.00101
Cl5 -0.00014 0.00048 -0.00064
Cl6 -0.01696 -0.00995 0.01780
Cl7 0.00010 -0.00035 0.00111
Cl8 0.00013 -0.00005 -0.00207
Cl9 0.00023 0.00046 0.00121
Cl10 -0.00005 -0.00027 0.00122
Cl11 -0.00589 -0.00097 -0.01278
Cl12 0.00006 0.00151 -0.00103
Cl13 -0.00026 -0.00095 0.00155
Cl14 -0.00006 0.00064 -0.00100
Cl15 0.00046 -0.00053 0.00090
Cl16 -0.00012 -0.00124 0.00054
Cl17 0.00018 0.00069 -0.00134
Cl18 -0.00002 0.00048 -0.00111
Cl19 0.00044 -0.00180 -0.00054
Cl20 0.00012 0.00046 -0.00099
Cl21 -0.00689 -0.00240 -0.01215
Cl22 0.00008 0.00072 0.00148
Cl23 0.00006 0.00277 -0.00091
Cl24 -0.00022 0.00025 -0.00123
Cl25 -0.00618 0.01031 -0.00337
Cl26 -0.00004 0.00066 -0.00130
Cl27 -0.00004 -0.00082 0.00110
Cl28 -0.01572 -0.01085 0.01951
Cl29 0.00023 0.00041 -0.00074
Cl30 0.00001 0.00063 -0.00060
Cl31 0.00009 -0.00037 0.00151
Cl32 -0.00005 0.00074 -0.00113
Cl33 0.00002 -0.00053 0.00072
Cl34 -0.00012 -0.00076 0.00102
Cl35 -0.00001 0.00064 -0.00150
Cl36 0.00011 -0.00031 -0.00206
Mn1 0.09086 -0.00083 0.00077
Mn2 -0.02207 0.00290 -0.00403
Mn3 -0.00096 0.00010 -0.00012
Mn4 0.00064 -0.00042 0.00003
Ni1 0.00016 0.00040 -0.00038
Ni2 0.00489 -0.00234 0.00420
Ni3 0.00028 -0.00054 0.00038
Ni4 -0.00145 0.00014 0.00001
Cu1 0.00032 0.00028 -0.00017
Cu2 -0.00045 -0.00020 -0.00052
Cu3 0.00066 0.00005 0.00074
Cu4 -0.00012 0.00036 -0.00018
Zn1 0.00045 0.00011 0.00012
Zn2 -0.00034 -0.00011 -0.00019
Zn3 0.00013 0.00000 0.00004
Zn4 0.00592 -0.00260 0.00480
Zn5 -0.02093 0.00277 -0.00496
Zn6 -0.00070 -0.00031 -0.00088

Mn1 moved by 0.00289 0.01472 0.00000
Cl1 -0.00040 -0.00039 0.00094
Cl2 -0.00824 0.02911 -0.01182
Cl3 0.00039 -0.00034 0.00094
Cl4 0.00003 -0.00066 0.00171
Cl5 -0.00028 0.00071 -0.00071
Cl6 0.00973 0.01483 -0.01001
Cl7 -0.00008 -0.00023 0.00080
Cl8 0.00076 0.00017 -0.00333
Cl9 -0.00050 -0.00302 -0.00029
Cl10 0.00000 -0.00013 0.00063
Cl11 0.00412 0.00769 0.01201
Cl12 -0.00016 -0.00134 -0.00253
Cl13 -0.00027 -0.00295 0.00158
Cl14 0.00014 -0.00017 -0.00094
Cl15 0.00040 -0.00184 0.00210
Cl16 0.00028 -0.00395 -0.00014
Cl17 0.00020 -0.00080 -0.00168
Cl18 0.00006 0.00044 -0.00071
Cl19 0.00108 -0.00106 -0.00155
Cl20 0.00003 0.00066 -0.00130
Cl21 0.00344 0.00658 0.01478
Cl22 0.00010 -0.00203 0.00006
Cl23 -0.00017 -0.00223 -0.00297
Cl24 -0.00022 0.00049 -0.00180
Cl25 -0.00872 0.02938 -0.00881
Cl26 0.00005 0.00110 -0.00083
Cl27 -0.00002 -0.00080 0.00105
Cl28 0.00810 0.01261 -0.00691
Cl29 0.00015 0.00105 -0.00177
Cl30 0.00013 0.00055 0.00001
Cl31 0.00019 -0.00116 0.00147
Cl32 -0.00013 -0.00075 -0.00143
Cl33 -0.00005 -0.00159 0.00036
Cl34 -0.00017 -0.00100 0.00113
Cl35 0.00029 -0.00051 -0.00056
Cl36 0.00026 -0.00225 -0.00277
Mn1 -0.01681 -0.09367 -0.01416
Mn2 0.00162 -0.00854 0.00623
Mn3 0.00002 0.00426 0.00227
Mn4 0.00038 0.00364 0.00048
Ni1 0.00011 -0.00068 -0.00040
Ni2 0.00140 0.00957 0.00927
Ni3 -0.00008 0.00269 0.00085
Ni4 -0.00006 0.00354 0.00278
Cu1 -0.00012 -0.00018 0.00016
Cu2 -0.00029 -0.00115 -0.00066
Cu3 0.00054 0.00010 -0.00030
Cu4 0.00031 0.00177 -0.00037
Zn1 0.00000 -0.00038 0.00097
Zn2 0.00034 0.00157 -0.00104
Zn3 0.00006 -0.00020 -0.00144
Zn4 0.00118 0.01045 0.01072
Zn5 0.00127 -0.00855 0.00730
Zn6 -0.00043 -0.00039 0.00063

Mn1 moved by -0.00289 -0.01472 0.00000
Cl1 -0.00006 -0.00151 0.00139
Cl2 0.00933 -0.02882 0.00945
Cl3 0.00039 -0.00096 0.00219
Cl4 -0.00010 -0.00087 0.00054
Cl5 -0.00002 0.00036 -0.00056
Cl6 -0.01003 -0.01291 0.00732
Cl7 0.00008 -0.00042 0.00147
Cl8 -0.00095 0.00130 0.00095
Cl9 0.00042 0.00171 0.00235
Cl10 0.00001 -0.00030 0.00172
Cl11 -0.00376 -0.00619 -0.01441
Cl12 0.00052 0.00283 0.00016
Cl13 -0.00010 0.00106 0.00093
Cl14 -0.00016 0.00125 -0.00114
Cl15 0.00005 -0.00001 0.00032
Cl16 -0.00032 0.00241 0.00240
Cl17 -0.00002 0.00195 -0.00084
Cl18 -0.00002 0.00053 -0.00118
Cl19 -0.00076 0.00004 0.00344
Cl20 0.00012 0.00037 -0.00060
Cl21 -0.00363 -0.00744 -0.01292
Cl22 0.00010 0.00130 0.00190
Cl23 -0.00026 0.00388 0.00047
Cl24 -0.00027 0.00013 -0.00072
Cl25 0.00740 -0.02889 0.01080
Cl26 0.00017 0.00031 -0.00089
Cl27 0.00006 -0.00088 0.00112
Cl28 -0.00812 -0.01390 0.00883
Cl29 0.00034 0.00004 -0.00037
Cl30 -0.00028 0.00067 -0.00128
Cl31 0.00015 0.00018 0.00150
Cl32 0.00001 0.00215 -0.00134
Cl33 -0.00018 0.00058 0.00127
Cl34 -0.00014 -0.00058 0.00107
Cl35 -0.00022 0.00107 -0.00195
Cl36 -0.00012 0.00350 0.00000
Mn1 0.01654 0.09354 0.01469
Mn2 -0.00137 0.00849 -0.00530
Mn3 0.00006 -0.00436 -0.00213
Mn4 -0.00033 -0.00350 -0.00093
Ni1 0.00054 0.00093 -0.00045
Ni2 -0.00151 -0.00944 -0.00894
Ni3 -0.00085 -0.00282 -0.00075
Ni4 -0.00017 -0.00377 -0.00195
Cu1 0.00020 0.00039 -0.00085
Cu2 -0.00011 0.00037 -0.00036
Cu3 0.00041 0.00047 0.00109
Cu4 0.00012 -0.00083 0.00039
Zn1 0.00043 0.00028 -0.00088
Zn2 -0.00018 -0.00133 0.00085
Zn3 -0.00011 0.00042 0.00055
Zn4 -0.00137 -0.01072 -0.01017
Zn5 -0.00131 0.00815 -0.00640
Zn6 -0.00059 -0.00020 -0.00188

Mn1 moved by 0.00149 0.00334 0.01455
Cl1 -0.00044 -0.00079 -0.00019
Cl2 0.00171 0.00347 0.00379
Cl3 0.00043 -0.00106 0.00006
Cl4 0.00002 -0.00010 0.00007
Cl5 -0.00025 0.00043 -0.00183
Cl6 -0.00671 0.00019 0.01286
Cl7 -0.00015 -0.00066 -0.00001
Cl8 0.00003 -0.00147 -0.00084
Cl9 -0.00096 -0.00281 0.00294
Cl10 0.00000 -0.00080 -0.00012
Cl11 0.01064 0.00683 0.03344
Cl12 0.00001 -0.00190 -0.00212
Cl13 -0.00021 -0.00157 0.00160
Cl14 0.00012 0.00060 -0.00162
Cl15 0.00036 -0.00078 0.00122
Cl16 0.00026 -0.00213 0.00171
Cl17 0.00016 -0.00006 -0.00177
Cl18 -0.00013 0.00060 -0.00168
Cl19 -0.00034 -0.00320 0.00125
Cl20 0.00004 0.00006 -0.00219
Cl21 0.01067 0.00418 0.03485
Cl22 -0.00011 -0.00317 0.00009
Cl23 -0.00139 -0.00155 0.00102
Cl24 -0.00008 -0.00021 -0.00236
Cl25 0.00062 0.00151 0.00588
Cl26 -0.00006 0.00090 -0.00164
Cl27 0.00006 -0.00090 0.00048
Cl28 -0.00844 -0.00170 0.01617
Cl29 0.00022 0.00050 -0.00245
Cl30 -0.00029 0.00119 -0.00122
Cl31 0.00027 -0.00069 0.00109
Cl32 -0.00003 0.00016 -0.00107
Cl33 -0.00010 -0.00112 0.00058
Cl34 -0.00026 -0.00084 0.00060
Cl35 0.00019 0.00030 -0.00107
Cl36 -0.00002 0.00009 -0.00065
Mn1 -0.00940 -0.03543 -0.07719
Mn2 0.00613 0.00289 -0.01305
Mn3 0.00034 0.00311 -0.00006
Mn4 -0.00018 0.00166 -0.00010
Ni1 0.00035 0.00016 0.00182
Ni2 -0.00417 0.01227 -0.00240
Ni3 -0.00082 0.00137 -0.00016
Ni4 0.00028 0.00278 0.00004
Cu1 -0.00009 0.00073 0.00157
Cu2 -0.00004 -0.00060 0.00106
Cu3 0.00028 -0.00018 0.00101
Cu4 0.00030 0.00014 0.00022
Zn1 0.00007 0.00103 0.00295
Zn2 0.00031 -0.00049 0.00043
Zn3 -0.00050 -0.00073 0.00096
Zn4 -0.00448 0.01340 -0.00280
Zn5 0.00598 0.00339 -0.01358
Zn6 -0.00020 0.00103 0.00246

Mn1 moved by -0.00149 -0.00334 -0.01455
Cl1 -0.00003 -0.00110 0.00252
Cl2 -0.00176 -0.00114 -0.00654
Cl3 0.00035 -0.00024 0.00306
Cl4 -0.00008 -0.00141 0.00217
Cl5 -0.00005 0.00065 0.00055
Cl6 0.00669 0.00164 -0.01587
Cl7 0.00015 0.00001 0.00228
Cl8 -0.00022 0.00292 -0.00150
Cl9 0.00088 0.00147 -0.00084
Cl10 0.00001 0.00038 0.00247
Cl11 -0.00928 -0.00431 -0.03397
Cl12 0.00035 0.00337 -0.00025
Cl13 -0.00016 -0.00032 0.00093
Cl14 -0.00014 0.00049 -0.00045
Cl15 0.00008 -0.00107 0.00121
Cl16 -0.00030 0.00059 0.00056
Cl17 0.00002 0.00121 -0.00073
Cl18 0.00017 0.00038 -0.00021
Cl19 0.00068 0.00219 0.00061
Cl20 0.00011 0.00097 0.00029
Cl21 -0.01194 -0.00605 -0.03484
Cl22 0.00032 0.00247 0.00187
Cl23 0.00098 0.00322 -0.00356
Cl24 -0.00040 0.00083 -0.00016
Cl25 -0.00086 -0.00316 -0.00353
Cl26 0.00028 0.00051 -0.00008
Cl27 -0.00001 -0.00078 0.00168
Cl28 0.00833 0.00056 -0.01403
Cl29 0.00027 0.00059 0.00032
Cl30 0.00014 0.00002 -0.00005
Cl31 0.00006 -0.00029 0.00188
Cl32 -0.00010 0.00124 -0.00171
Cl33 -0.00014 0.00012 0.00105
Cl34 -0.00006 -0.00073 0.00159
Cl35 -0.00012 0.00026 -0.00145
Cl36 0.00016 0.00115 -0.00213
Mn1 0.00909 0.03530 0.07782
Mn2 -0.00579 -0.00287 0.01382
Mn3 -0.00025 -0.00320 0.00017
Mn4 0.00023 -0.00151 -0.00037
Ni1 0.00030 0.00009 -0.00266
Ni2 0.00399 -0.01209 0.00258
Ni3 -0.00010 -0.00151 0.00027
Ni4 -0.00051 -0.00303 0.00082
Cu1 0.00017 -0.00051 -0.00226
Cu2 -0.00036 -0.00018 -0.00208
Cu3 0.00066 0.00076 -0.00020
Cu4 0.00013 0.00081 -0.00019
Zn1 0.00036 -0.00112 -0.00285
Zn2 -0.00014 0.00073 -0.00063
Zn3 0.00045 0.00094 -0.00184
Zn4 0.00435 -0.01371 0.00354
Zn5 -0.00615 -0.00387 0.01464
Zn6 -0.00082 -0.00162 -0.00371

Mn2 moved by 0.01500 -0.00001 0.00001
Cl1 -0.00005 -0.00097 0.00124
Cl2 -0.00033 -0.00014 -0.00139
Cl3 0.00029 -0.00054 0.00175
Cl4 -0.00017 -0.00105 0.00133
Cl5 -0.00009 0.00048 -0.00049
Cl6 0.00636 -0.00989 0.00350
Cl7 0.00006 -0.00026 0.00111
Cl8 0.00689 0.00250 0.01219
Cl9 0.00714 -0.01340 0.00655
Cl10 -0.00001 -0.00012 0.00101
Cl11 0.01700 0.01037 -0.01997
Cl12 -0.00036 0.00148 -0.00040
Cl13 -0.00010 -0.00046 0.00183
Cl14 -0.00011 0.00044 -0.00094
Cl15 0.00033 -0.00091 0.00093
Cl16 -0.00061 -0.00180 0.00090
Cl17 0.00020 -0.00012 -0.00143
Cl18 0.00006 0.00035 -0.00104
Cl19 0.00017 -0.00148 0.00052
Cl20 0.00007 0.00056 -0.00095
Cl21 -0.00032 0.00029 0.00212
Cl22 0.00002 -0.00036 0.00111
Cl23 -0.00025 0.00166 -0.00060
Cl24 -0.00028 0.00035 -0.00121
Cl25 0.01888 0.01097 -0.01807
Cl26 0.00004 0.00080 -0.00114
Cl27 -0.00004 -0.00079 0.00112
Cl28 0.00619 0.00069 0.01246
Cl29 0.00024 0.00061 -0.00110
Cl30 0.00008 0.00065 -0.00028
Cl31 0.00015 -0.00053 0.00157
Cl32 -0.00016 0.00044 -0.00118
Cl33 -0.00007 -0.00060 0.00076
Cl34 -0.00011 -0.00081 0.00108
Cl35 0.00005 0.00036 -0.00124
Cl36 0.00014 0.00056 -0.00160
Mn1 0.02202 -0.00300 0.00473
Mn2 -0.09322 0.00078 0.00086
Mn3 -0.00567 0.00234 -0.00413
Mn4 0.00103 -0.00013 0.00002
Ni1 0.00017 0.00027 -0.00080
Ni2 0.01963 -0.00254 0.00463
Ni3 -0.00010 0.00002 0.00021
Ni4 -0.00082 0.00030 0.00010
Cu1 0.00022 0.00015 -0.00013
Cu2 -0.00045 -0.00055 -0.00064
Cu3 0.00067 0.00004 0.00038
Cu4 0.00004 0.00070 -0.00032
Zn1 0.00037 -0.00031 0.00001
Zn2 -0.00060 0.00059 -0.00036
Zn3 0.00034 0.00036 -0.00027
Zn4 0.00106 -0.00025 0.00050
Zn5 -0.00529 0.00237 -0.00416
Zn6 -0.00073 -0.00044 -0.00069

Mn2 moved by -0.01500 0.00001 -0.00001
Cl1 -0.00041 -0.00093 0.00108
Cl2 0.00040 0.00221 -0.00127
Cl3 0.00050 -0.00075 0.00137
Cl4 0.00011 -0.00048 0.00092
Cl5 -0.00021 0.00059 -0.00078
Cl6 -0.00629 0.01148 -0.00638
Cl7 -0.00006 -0.00039 0.00116
Cl8 -0.00701 -0.00086 -0.01417
Cl9 -0.00727 0.01250 -0.00452
Cl10 0.00002 -0.00030 0.00134
Cl11 -0.01857 -0.00951 0.01835
Cl12 0.00071 -0.00002 -0.00197
Cl13 -0.00027 -0.00143 0.00070
Cl14 0.00009 0.00065 -0.00113
Cl15 0.00012 -0.00093 0.00150
Cl16 0.00057 0.00025 0.00135
Cl17 -0.00002 0.00128 -0.00108
Cl18 -0.00001 0.00063 -0.00085
Cl19 0.00016 0.00047 0.00135
Cl20 0.00007 0.00047 -0.00095
Cl21 0.00032 -0.00110 0.00014
Cl22 0.00019 -0.00036 0.00085
Cl23 -0.00018 -0.00001 -0.00192
Cl24 -0.00020 0.00027 -0.00131
Cl25 -0.01744 -0.01165 0.01921
Cl26 0.00018 0.00061 -0.00058
Cl27 0.00009 -0.00088 0.00104
Cl28 -0.00649 -0.00204 -0.01065
Cl29 0.00025 0.00048 -0.00104
Cl30 -0.00023 0.00057 -0.00099
Cl31 0.00018 -0.00045 0.00140
Cl32 0.00003 0.00096 -0.00159
Cl33 -0.00017 -0.00040 0.00087
Cl34 -0.00021 -0.00077 0.00112
Cl35 0.00002 0.00020 -0.00128
Cl36 0.00000 0.00068 -0.00118
Mn1 -0.02235 0.00264 -0.00429
Mn2 0.09340 -0.00097 -0.00006
Mn3 0.00575 -0.00250 0.00423
Mn4 -0.00098 0.00028 -0.00048
Ni1 0.00048 -0.00002 -0.00004
Ni2 -0.01975 0.00280 -0.00429
Ni3 -0.00082 -0.00015 -0.00011
Ni4 0.00059 -0.00053 0.00074
Cu1 -0.00014 0.00006 -0.00056
Cu2 0.00005 -0.00023 -0.00038
Cu3 0.00027 0.00053 0.00042
Cu4 0.00039 0.00024 0.00034
Zn1 0.00006 0.00021 0.00008
Zn2 0.00077 -0.00035 0.00016
Zn3 -0.00038 -0.00014 -0.00061
Zn4 -0.00125 0.00004 0.00017
Zn5 0.00524 -0.00283 0.00511
Zn6 -0.00029 -0.00015 -0.00056

Mn2 moved by 0.00289 0.01472 0.00000
Cl1 -0.00013 -0.00086 0.00173
Cl2 -0.00058 -0.00166 -0.00306
Cl3 0.00025 -0.00014 0.00131
Cl4 0.00014 -0.00167 0.00179
Cl5 -0.00007 0.00042 -0.00044
Cl6 -0.00756 0.02868 -0.01167
Cl7 -0.00004 -0.00022 0.00060
Cl8 0.00417 0.00722 0.01104
Cl9 -0.01020 0.02782 -0.00892
Cl10 -0.00004 0.00006 0.00064
Cl11 0.00888 0.01311 -0.00926
Cl12 0.00099 0.00008 -0.00344
Cl13 -0.00009 -0.00401 0.00005
Cl14 0.00013 -0.00071 -0.00142
Cl15 0.00004 -0.00278 0.00156
Cl16 -0.00026 -0.00328 -0.00043
Cl17 -0.00008 -0.00153 -0.00246
Cl18 0.00013 -0.00010 -0.00076
Cl19 0.00013 -0.00230 0.00000
Cl20 -0.00007 0.00071 -0.00096
Cl21 0.00095 -0.00126 -0.00133
Cl22 0.00019 -0.00149 0.00061
Cl23 -0.00005 -0.00213 -0.00269
Cl24 -0.00025 0.00040 -0.00156
Cl25 0.01072 0.01325 -0.00774
Cl26 -0.00006 0.00104 -0.00141
Cl27 0.00001 -0.00072 0.00094
Cl28 0.00345 0.00637 0.01376
Cl29 0.00022 0.00078 -0.00160
Cl30 -0.00013 0.00106 -0.00061
Cl31 0.00023 -0.00072 0.00162
Cl32 0.00018 0.00003 -0.00085
Cl33 -0.00008 -0.00113 0.00081
Cl34 -0.00021 -0.00077 0.00106
Cl35 0.00026 0.00039 -0.00048
Cl36 0.00006 -0.00117 -0.00133
Mn1 0.00139 -0.00853 0.00616
Mn2 -0.01701 -0.09341 -0.01250
Mn3 0.00131 0.01157 0.01055
Mn4 0.00008 0.00435 0.00202
Ni1 0.00047 -0.00022 -0.00118
Ni2 0.00095 -0.00722 0.00645
Ni3 -0.00024 0.00125 -0.00051
Ni4 0.00026 0.00262 0.00119
Cu1 0.00014 0.00013 0.00051
Cu2 -0.00032 -0.00071 -0.00007
Cu3 0.00030 -0.00047 0.00014
Cu4 0.00018 0.00026 -0.00065
Zn1 -0.00009 -0.00086 0.00007
Zn2 0.00049 0.00340 0.00042
Zn3 0.00015 0.00149 -0.00136
Zn4 -0.00015 0.00414 0.00277
Zn5 0.00147 0.01011 0.01058
Zn6 -0.00063 -0.00063 0.00026

Mn2 moved by -0.00289 -0.01472 0.00000
Cl1 -0.00033 -0.00104 0.00060
Cl2 0.00066 0.00372 0.00040
Cl3 0.00054 -0.00116 0.00182
Cl4 -0.00021 0.00014 0.00045
Cl5 -0.00023 0.00065 -0.00083
Cl6 0.00859 -0.02868 0.00910
Cl7 0.00004 -0.00043 0.00167
Cl8 -0.00420 -0.00574 -0.01306
Cl9 0.00912 -0.02747 0.01069
Cl10 0.00005 -0.00048 0.00171
Cl11 -0.00896 -0.01157 0.00658
Cl12 -0.00062 0.00141 0.00106
Cl13 -0.00027 0.00212 0.00246
Cl14 -0.00016 0.00179 -0.00066
Cl15 0.00041 0.00094 0.00085
Cl16 0.00021 0.00176 0.00268
Cl17 0.00025 0.00269 -0.00006
Cl18 -0.00008 0.00108 -0.00113
Cl19 0.00020 0.00128 0.00188
Cl20 0.00021 0.00032 -0.00094
Cl21 -0.00097 0.00043 0.00361
Cl22 0.00002 0.00077 0.00135
Cl23 -0.00038 0.00379 0.00018
Cl24 -0.00023 0.00023 -0.00095
Cl25 -0.01066 -0.01470 0.00982
Cl26 0.00027 0.00037 -0.00031
Cl27 0.00004 -0.00095 0.00123
Cl28 -0.00389 -0.00761 -0.01210
Cl29 0.00028 0.00031 -0.00053
Cl30 -0.00002 0.00015 -0.00067
Cl31 0.00011 -0.00026 0.00135
Cl32 -0.00030 0.00137 -0.00191
Cl33 -0.00016 0.00013 0.00082
Cl34 -0.00010 -0.00081 0.00113
Cl35 -0.00019 0.00017 -0.00203
Cl36 0.00008 0.00242 -0.00144
Mn1 -0.00175 0.00853 -0.00561
Mn2 0.01718 0.09360 0.01349
Mn3 -0.00122 -0.01157 -0.01030
Mn4 -0.00003 -0.00422 -0.00247
Ni1 0.00018 0.00047 0.00033
Ni2 -0.00108 0.00721 -0.00619
Ni3 -0.00068 -0.00138 0.00060
Ni4 -0.00050 -0.00286 -0.00036
Cu1 -0.00006 0.00008 -0.00120
Cu2 -0.00008 -0.00006 -0.00095
Cu3 0.00064 0.00104 0.00065
Cu4 0.00025 0.00068 0.00067
Zn1 0.00052 0.00077 0.00002
Zn2 -0.00033 -0.00316 -0.00061
Zn3 -0.00020 -0.00127 0.00049
Zn4 -0.00003 -0.00434 -0.00211
Zn5 -0.00153 -0.01067 -0.00976
Zn6 -0.00040 0.00003 -0.00152

Mn2 moved by 0.00149 0.00334 0.01455
Cl1 -0.00023 -0.00038 0.00009
Cl2 -0.00103 -0.00135 0.00072
Cl3 0.00021 -0.00060 0.00015
Cl4 0.00002 -0.00054 0.00110
Cl5 -0.00029 0.00064 -0.00143
Cl6 0.00114 0.00323 0.00398
Cl7 -0.00006 -0.00086 -0.00012
Cl8 0.01194 0.00558 0.03236
Cl9 0.00118 0.00056 0.00620
Cl10 -0.00010 -0.00072 -0.00032
Cl11 -0.00855 -0.00023 0.01342
Cl12 0.00000 -0.00167 -0.00096
Cl13 -0.00003 -0.00219 0.00183
Cl14 0.00012 0.00000 -0.00148
Cl15 0.00015 -0.00149 0.00158
Cl16 -0.00110 -0.00292 0.00299
Cl17 0.00007 -0.00194 -0.00210
Cl18 0.00008 0.00047 -0.00144
Cl19 -0.00002 -0.00332 0.00009
Cl20 -0.00002 0.00039 -0.00207
Cl21 0.00021 -0.00299 0.00159
Cl22 0.00005 -0.00101 0.00066
Cl23 -0.00029 0.00019 -0.00056
Cl24 -0.00010 -0.00018 -0.00226
Cl25 -0.00748 -0.00187 0.01453
Cl26 -0.00009 0.00046 -0.00201
Cl27 0.00001 -0.00116 0.00040
Cl28 0.00941 0.00380 0.03361
Cl29 0.00033 0.00016 -0.00206
Cl30 -0.00021 0.00084 -0.00146
Cl31 0.00009 -0.00041 0.00096
Cl32 0.00010 0.00067 -0.00124
Cl33 0.00001 -0.00068 0.00051
Cl34 -0.00013 -0.00094 0.00042
Cl35 -0.00012 0.00075 -0.00215
Cl36 0.00000 0.00002 -0.00109
Mn1 0.00579 0.00270 -0.01305
Mn2 -0.00851 -0.03401 -0.07622
Mn3 -0.00405 0.01392 -0.00181
Mn4 0.00027 0.00320 -0.00030
Ni1 -0.00014 -0.00057 0.00067
Ni2 0.00580 0.00370 -0.01225
Ni3 -0.00025 -0.00040 0.00027
Ni4 -0.00042 0.00130 0.00015
Cu1 0.00037 0.00126 0.00190
Cu2 -0.00022 0.00021 0.00127
Cu3 0.00065 0.00039 0.00212
Cu4 -0.00020 -0.00004 0.00079
Zn1 0.00014 0.00018 0.00279
Zn2 -0.00012 0.00147 -0.00014
Zn3 0.00023 -0.00052 0.00000
Zn4 0.00032 0.00316 -0.00008
Zn5 -0.00440 0.01295 -0.00275
Zn6 -0.00054 0.00079 0.00219

Mn2 moved by -0.00149 -0.00334 -0.01455
Cl1 -0.00023 -0.00150 0.00223
Cl2 0.00111 0.00343 -0.00342
Cl3 0.00057 -0.00069 0.00297
Cl4 -0.00009 -0.00099 0.00115
Cl5 -0.00001 0.00043 0.00015
Cl6 -0.00118 -0.00111 -0.00694
Cl7 0.00006 0.00021 0.00239
Cl8 -0.01087 -0.00319 -0.03256
Cl9 -0.00112 -0.00214 -0.00404
Cl10 0.00011 0.00030 0.00266
Cl11 0.00857 0.00162 -0.01632
Cl12 0.00037 0.00314 -0.00138
Cl13 -0.00033 0.00031 0.00070
Cl14 -0.00014 0.00109 -0.00060
Cl15 0.00030 -0.00036 0.00085
Cl16 0.00105 0.00138 -0.00071
Cl17 0.00011 0.00308 -0.00041
Cl18 -0.00004 0.00051 -0.00044
Cl19 0.00036 0.00232 0.00179
Cl20 0.00016 0.00064 0.00017
Cl21 -0.00022 0.00217 0.00065
Cl22 0.00015 0.00029 0.00129
Cl23 -0.00014 0.00145 -0.00196
Cl24 -0.00039 0.00080 -0.00026
Cl25 0.00722 0.00050 -0.01212
Cl26 0.00031 0.00095 0.00030
Cl27 0.00004 -0.00052 0.00177
Cl28 -0.01085 -0.00605 -0.03384
Cl29 0.00017 0.00094 -0.00008
Cl30 0.00007 0.00038 0.00019
Cl31 0.00025 -0.00057 0.00201
Cl32 -0.00022 0.00073 -0.00154
Cl33 -0.00025 -0.00033 0.00112
Cl34 -0.00019 -0.00064 0.00177
Cl35 0.00018 -0.00020 -0.00036
Cl36 0.00014 0.00122 -0.00169
Mn1 -0.00624 -0.00278 0.01377
Mn2 0.00871 0.03418 0.07720
Mn3 0.00409 -0.01390 0.00189
Mn4 -0.00022 -0.00305 -0.00017
Ni1 0.00078 0.00081 -0.00152
Ni2 -0.00582 -0.00364 0.01236
Ni3 -0.00068 0.00028 -0.00016
Ni4 0.00020 -0.00154 0.00070
Cu1 -0.00029 -0.00105 -0.00260
Cu2 -0.00018 -0.00098 -0.00229
Cu3 0.00029 0.00019 -0.00133
Cu4 0.00064 0.00099 -0.00077
Zn1 0.00029 -0.00029 -0.00269
Zn2 0.00028 -0.00123 -0.00006
Zn3 -0.00026 0.00073 -0.00089
Zn4 -0.00051 -0.00338 0.00077
Zn5 0.00441 -0.01356 0.00375
Zn6 -0.00049 -0.00138 -0.00345

Mn3 moved by 0.01500 -0.00001 0.00001
Cl1 -0.00018 -0.00104 0.00094
Cl2 0.00015 0.00104 -0.00162
Cl3 0.00025 -0.00093 0.00177
Cl4 -0.00007 0.00006 0.00179
Cl5 -0.00024 0.00051 -0.00050
Cl6 0.00012 0.00142 -0.00089
Cl7 0.00008 -0.00025 0.00147
Cl8 0.00714 -0.01245 0.00439
Cl9 0.00695 0.00103 0.01429
Cl10 0.00009 -0.00015 0.00123
Cl11 -0.00049 -0.00028 -0.00162
Cl12 0.01695 0.01155 -0.01897
Cl13 0.00623 -0.01178 0.00618
Cl14 -0.00033 0.00122 -0.00006
Cl15 -0.00014 -0.00211 0.00113
Cl16 0.01896 0.00956 -0.01870
Cl17 0.00639 0.00191 0.01034
Cl18 0.00003 -0.00049 -0.00135
Cl19 0.00020 -0.00065 0.00086
Cl20 0.00012 0.00041 -0.00101
Cl21 -0.00010 -0.00051 0.00123
Cl22 0.00015 -0.00037 0.00113
Cl23 -0.00035 0.00052 -0.00103
Cl24 -0.00023 0.00028 -0.00113
Cl25 -0.00072 0.00007 0.00194
Cl26 0.00005 0.00074 -0.00082
Cl27 -0.00006 -0.00074 0.00080
Cl28 -0.00003 -0.00128 0.00085
Cl29 0.00029 0.00053 -0.00109
Cl30 -0.00002 0.00065 -0.00066
Cl31 0.00013 -0.00044 0.00152
Cl32 -0.00010 0.00076 -0.00122
Cl33 -0.00012 -0.00047 0.00081
Cl34 -0.00013 -0.00074 0.00107
Cl35 -0.00002 0.00035 -0.00150
Cl36 0.00027 0.00059 -0.00130
Mn1 0.00084 -0.00027 0.00054
Mn2 -0.00560 0.00246 -0.00371
Mn3 -0.09312 0.00134 0.00033
Mn4 0.02219 -0.00264 0.00435
Ni1 -0.00043 0.00054 -0.00077
Ni2 0.01963 -0.00278 0.00448
Ni3 -0.00031 -0.00034 0.00003
Ni4 -0.00026 0.00003 0.00002
Cu1 0.00021 -0.00018 -0.00037
Cu2 -0.00045 -0.00051 -0.00063
Cu3 0.00067 0.00034 0.00062
Cu4 0.00001 0.00037 -0.00004
Zn1 0.00058 0.00010 0.00021
Zn2 -0.00518 0.00275 -0.00472
Zn3 0.00114 -0.00003 -0.00027
Zn4 0.00027 0.00014 0.00048
Zn5 -0.00070 0.00021 0.00020
Zn6 -0.00069 -0.00007 -0.00103

Mn3 moved by -0.01500 0.00001 -0.00001
Cl1 -0.00028 -0.00086 0.00139
Cl2 -0.00007 0.00102 -0.00105
Cl3 0.00054 -0.00036 0.00135
Cl4 0.00000 -0.00158 0.00046
Cl5 -0.00006 0.00056 -0.00077
Cl6 -0.00005 0.00044 -0.00201
Cl7 -0.00008 -0.00040 0.00080
Cl8 -0.00727 0.01348 -0.00670
Cl9 -0.00709 -0.00253 -0.01260
Cl10 -0.00008 -0.00027 0.00112
Cl11 0.00067 0.00176 -0.00118
Cl12 -0.01833 -0.01077 0.01774
Cl13 -0.00660 0.01017 -0.00367
Cl14 0.00030 -0.00014 -0.00202
Cl15 0.00059 0.00026 0.00128
Cl16 -0.01722 -0.01049 0.01975
Cl17 -0.00620 -0.00061 -0.01261
Cl18 0.00002 0.00147 -0.00054
Cl19 0.00013 -0.00037 0.00102
Cl20 0.00002 0.00062 -0.00089
Cl21 0.00010 -0.00031 0.00103
Cl22 0.00005 -0.00035 0.00083
Cl23 -0.00008 0.00113 -0.00148
Cl24 -0.00025 0.00034 -0.00139
Cl25 0.00038 -0.00145 0.00036
Cl26 0.00017 0.00067 -0.00090
Cl27 0.00011 -0.00094 0.00136
Cl28 -0.00025 0.00008 0.00120
Cl29 0.00020 0.00056 -0.00105
Cl30 -0.00013 0.00057 -0.00062
Cl31 0.00020 -0.00054 0.00146
Cl32 -0.00002 0.00064 -0.00155
Cl33 -0.00012 -0.00054 0.00081
Cl34 -0.00019 -0.00084 0.00112
Cl35 0.00008 0.00021 -0.00102
Cl36 -0.00012 0.00065 -0.00147
Mn1 -0.00117 0.00016 0.00004
Mn2 0.00582 -0.00236 0.00464
Mn3 0.09318 -0.00122 -0.00006
Mn4 -0.02214 0.00303 -0.00466
Ni1 0.00108 -0.00030 -0.00009
Ni2 -0.01976 0.00265 -0.00435
Ni3 -0.00061 0.00021 0.00007
Ni4 0.00003 -0.00026 0.00082
Cu1 -0.00013 0.00039 -0.00032
Cu2 0.00006 -0.00027 -0.00039
Cu3 0.00028 0.00023 0.00017
Cu4 0.00042 0.00057 0.00006
Zn1 -0.00015 -0.00020 -0.00011
Zn2 0.00534 -0.00255 0.00450
Zn3 -0.00119 0.00024 -0.00061
Zn4 -0.00045 -0.00035 0.00019
Zn5 0.00066 -0.00070 0.00073
Zn6 -0.00033 -0.00052 -0.00022

Mn3 moved by 0.00289 0.01472 0.00000
Cl1 -0.00022 -0.00281 0.00124
Cl2 -0.00015 -0.00082 -0.00098
Cl3 0.00061 -0.00165 0.00229
Cl4 0.00014 -0.00373 -0.00035
Cl5 -0.00006 -0.00070 -0.00100
Cl6 0.00012 -0.00214 -0.00266
Cl7 -0.00008 0.00016 0.00109
Cl8 -0.00928 0.02769 -0.01095
Cl9 0.00414 0.00591 0.01311
Cl10 0.00012 -0.00012 0.00185
Cl11 -0.00015 -0.00180 -0.00297
Cl12 0.01042 0.01469 -0.00976
Cl13 -0.00901 0.02923 -0.00929
Cl14 0.00096 -0.00028 -0.00355
Cl15 -0.00038 -0.00360 -0.00054
Cl16 0.00914 0.01152 -0.00686
Cl17 0.00378 0.00755 0.01167
Cl18 -0.00001 -0.00129 -0.00187
Cl19 0.00027 -0.00109 0.00114
Cl20 0.00020 -0.00025 -0.00090
Cl21 0.00014 -0.00167 0.00076
Cl22 0.00014 -0.00043 0.00119
Cl23 -0.00004 -0.00009 -0.00057
Cl24 -0.00020 0.00012 -0.00105
Cl25 0.00063 -0.00138 -0.00111
Cl26 0.00009 0.00075 -0.00105
Cl27 -0.00015 -0.00050 0.00053
Cl28 -0.00030 -0.00269 -0.00019
Cl29 0.00016 0.00059 -0.00114
Cl30 -0.00008 0.00069 -0.00102
Cl31 0.00017 -0.00035 0.00125
Cl32 -0.00017 0.00101 -0.00156
Cl33 -0.00018 -0.00034 0.00086
Cl34 -0.00019 -0.00070 0.00069
Cl35 -0.00008 0.00050 -0.00187
Cl36 0.00015 0.00066 -0.00085
Mn1 -0.00012 0.00425 0.00254
Mn2 0.00138 0.01155 0.01086
Mn3 -0.01659 -0.09412 -0.01292
Mn4 0.00152 -0.00858 0.00574
Ni1 0.00067 0.00300 0.00038
Ni2 0.00090 -0.00711 0.00642
Ni3 -0.00073 -0.00082 0.00005
Ni4 0.00002 -0.00043 -0.00038
Cu1 -0.00019 -0.00069 -0.00048
Cu2 -0.00034 -0.00054 -0.00002
Cu3 0.00064 0.00035 0.00124
Cu4 0.00010 0.00030 0.00064
Zn1 0.00050 0.00153 -0.00070
Zn2 0.00165 0.01045 0.01020
Zn3 -0.00008 0.00434 0.00204
Zn4 0.00007 0.00129 -0.00062
Zn5 0.00039 0.00303 0.00098
Zn6 -0.00044 -0.00041 -0.00154

Mn3 moved by -0.00289 -0.01472 0.00000
Cl1 -0.00024 0.00091 0.00107
Cl2 0.00022 0.00288 -0.00168
Cl3 0.00017 0.00035 0.00083
Cl4 -0.00020 0.00220 0.00259
Cl5 -0.00024 0.00177 -0.00028
Cl6 -0.00005 0.00400 -0.00023
Cl7 0.00008 -0.00082 0.00118
Cl8 0.01010 -0.02791 0.00890
Cl9 -0.00437 -0.00725 -0.01138
Cl10 -0.00011 -0.00030 0.00050
Cl11 0.00035 0.00326 0.00016
Cl12 -0.01045 -0.01316 0.00761
Cl13 0.00767 -0.02923 0.01149
Cl14 -0.00098 0.00138 0.00146
Cl15 0.00082 0.00176 0.00295
Cl16 -0.00891 -0.01314 0.00898
Cl17 -0.00344 -0.00636 -0.01379
Cl18 0.00006 0.00228 -0.00002
Cl19 0.00007 0.00008 0.00074
Cl20 -0.00006 0.00129 -0.00100
Cl21 -0.00014 0.00085 0.00151
Cl22 0.00007 -0.00028 0.00077
Cl23 -0.00039 0.00175 -0.00194
Cl24 -0.00029 0.00051 -0.00147
Cl25 -0.00099 -0.00002 0.00342
Cl26 0.00013 0.00066 -0.00067
Cl27 0.00020 -0.00117 0.00163
Cl28 0.00003 0.00148 0.00225
Cl29 0.00033 0.00051 -0.00100
Cl30 -0.00007 0.00053 -0.00025
Cl31 0.00016 -0.00063 0.00172
Cl32 0.00005 0.00039 -0.00121
Cl33 -0.00005 -0.00066 0.00076
Cl34 -0.00012 -0.00088 0.00151
Cl35 0.00014 0.00006 -0.00064
Cl36 -0.00001 0.00059 -0.00192
Mn1 -0.00021 -0.00435 -0.00197
Mn2 -0.00116 -0.01159 -0.01009
Mn3 0.01674 0.09385 0.01297
Mn4 -0.00145 0.00862 -0.00617
Ni1 -0.00002 -0.00276 -0.00122
Ni2 -0.00103 0.00726 -0.00622
Ni3 -0.00019 0.00069 0.00005
Ni4 -0.00025 0.00019 0.00122
Cu1 0.00027 0.00091 -0.00021
Cu2 -0.00006 -0.00023 -0.00100
Cu3 0.00030 0.00022 -0.00045
Cu4 0.00033 0.00064 -0.00062
Zn1 -0.00007 -0.00163 0.00080
Zn2 -0.00148 -0.01015 -0.01028
Zn3 0.00004 -0.00413 -0.00290
Zn4 -0.00026 -0.00150 0.00128
Zn5 -0.00044 -0.00353 -0.00006
Zn6 -0.00058 -0.00018 0.00029

Mn3 moved by 0.00149 0.00334 0.01455
Cl1 -0.00028 -0.00153 0.00146
Cl2 -0.00004 0.00047 -0.00096
Cl3 0.00053 -0.00065 0.00168
Cl4 -0.00011 -0.00139 0.00179
Cl5 -0.00015 -0.00022 -0.00100
Cl6 0.00018 -0.00031 -0.00087
Cl7 -0.00022 -0.00024 -0.00011
Cl8 0.00095 0.00218 0.00396
Cl9 0.01093 0.00344 0.03268
Cl10 -0.00002 0.00022 0.00027
Cl11 -0.00095 -0.00140 0.00041
Cl12 -0.00709 -0.00047 0.01209
Cl13 0.00096 0.00124 0.00662
Cl14 0.00024 -0.00204 -0.00065
Cl15 -0.00085 -0.00333 0.00325
Cl16 -0.00854 -0.00167 0.01599
Cl17 0.01071 0.00575 0.03353
Cl18 -0.00018 -0.00236 -0.00180
Cl19 0.00024 -0.00056 0.00045
Cl20 0.00020 0.00034 -0.00143
Cl21 0.00011 -0.00098 0.00073
Cl22 -0.00002 -0.00032 0.00029
Cl23 -0.00016 0.00101 -0.00127
Cl24 -0.00035 0.00031 -0.00182
Cl25 -0.00038 -0.00309 0.00137
Cl26 0.00010 0.00031 -0.00157
Cl27 -0.00017 -0.00110 -0.00010
Cl28 -0.00015 -0.00306 0.00019
Cl29 0.00023 0.00045 -0.00197
Cl30 -0.00001 0.00013 -0.00149
Cl31 0.00021 -0.00084 0.00063
Cl32 -0.00027 0.00053 -0.00248
Cl33 -0.00003 -0.00067 0.00007
Cl34 -0.00015 -0.00127 0.00024
Cl35 -0.00018 -0.00014 -0.00272
Cl36 0.00009 0.00116 -0.00236
Mn1 0.00007 0.00305 0.00020
Mn2 -0.00394 0.01382 -0.00136
Mn3 -0.00869 -0.03418 -0.07681
Mn4 0.00606 0.00288 -0.01356
Ni1 -0.00001 0.00159 -0.00061
Ni2 0.00568 0.00370 -0.01215
Ni3 -0.00046 0.00014 0.00218
Ni4 -0.00065 -0.00059 0.00146
Cu1 0.00013 0.00020 0.00146
Cu2 -0.00021 0.00049 0.00143
Cu3 0.00089 0.00144 0.00260
Cu4 0.00023 0.00145 0.00204
Zn1 0.00044 -0.00034 0.00040
Zn2 -0.00432 0.01350 -0.00323
Zn3 0.00041 0.00339 -0.00080
Zn4 0.00016 -0.00067 0.00076
Zn5 -0.00021 0.00111 0.00040
Zn6 -0.00097 -0.00086 0.00052

Mn3 moved by -0.00149 -0.00334 -0.01455
Cl1 -0.00018 -0.00037 0.00087
Cl2 0.00011 0.00159 -0.00172
Cl3 0.00025 -0.00064 0.00145
Cl4 0.00004 -0.00013 0.00047
Cl5 -0.00015 0.00128 -0.00027
Cl6 -0.00011 0.00217 -0.00203
Cl7 0.00022 -0.00041 0.00237
Cl8 -0.00127 -0.00046 -0.00640
Cl9 -0.01227 -0.00570 -0.03277
Cl10 0.00003 -0.00063 0.00207
Cl11 0.00115 0.00287 -0.00325
Cl12 0.00736 0.00192 -0.01456
Cl13 -0.00122 -0.00339 -0.00403
Cl14 -0.00026 0.00311 -0.00141
Cl15 0.00129 0.00148 -0.00080
Cl16 0.00866 0.00019 -0.01363
Cl17 -0.00937 -0.00356 -0.03376
Cl18 0.00022 0.00332 -0.00009
Cl19 0.00010 -0.00046 0.00142
Cl20 -0.00005 0.00070 -0.00047
Cl21 -0.00012 0.00015 0.00153
Cl22 0.00023 -0.00040 0.00167
Cl23 -0.00027 0.00065 -0.00124
Cl24 -0.00013 0.00031 -0.00069
Cl25 0.00003 0.00170 0.00091
Cl26 0.00012 0.00110 -0.00015
Cl27 0.00022 -0.00058 0.00226
Cl28 -0.00013 0.00186 0.00186
Cl29 0.00026 0.00065 -0.00017
Cl30 -0.00013 0.00109 0.00022
Cl31 0.00013 -0.00014 0.00234
Cl32 0.00015 0.00087 -0.00029
Cl33 -0.00021 -0.00033 0.00156
Cl34 -0.00017 -0.00031 0.00195
Cl35 0.00025 0.00070 0.00021
Cl36 0.00005 0.00007 -0.00040
Mn1 -0.00041 -0.00316 0.00040
Mn2 0.00421 -0.01389 0.00232
Mn3 0.00882 0.03398 0.07691
Mn4 -0.00590 -0.00277 0.01296
Ni1 0.00065 -0.00134 -0.00025
Ni2 -0.00592 -0.00361 0.01251
Ni3 -0.00046 -0.00026 -0.00208
Ni4 0.00042 0.00036 -0.00062
Cu1 -0.00005 0.00001 -0.00215
Cu2 -0.00019 -0.00127 -0.00244
Cu3 0.00005 -0.00086 -0.00180
Cu4 0.00020 -0.00051 -0.00202
Zn1 -0.00001 0.00023 -0.00032
Zn2 0.00443 -0.01315 0.00297
Zn3 -0.00045 -0.00316 -0.00010
Zn4 -0.00034 0.00047 -0.00008
Zn5 0.00017 -0.00161 0.00054
Zn6 -0.00006 0.00026 -0.00178

Mn4 moved by 0.01500 -0.00001 0.00001
Cl1 -0.00022 -0.00002 0.00188
Cl2 -0.00020 0.00064 -0.00102
Cl3 0.00041 -0.00069 0.00129
Cl4 -0.00030 -0.00271 0.00079
Cl5 -0.00012 -0.00054 -0.00112
Cl6 0.00011 0.00094 -0.00173
Cl7 0.00000 -0.00029 0.00113
Cl8 -0.00037 -0.00040 -0.00137
Cl9 -0.00025 0.00012 0.00193
Cl10 -0.00005 -0.00047 0.00141
Cl11 0.00019 0.00120 -0.00082
Cl12 0.00625 -0.01058 0.00333
Cl13 0.01659 0.00996 -0.01788
Cl14 0.00684 0.00244 0.01202
Cl15 0.00714 -0.01314 0.00649
Cl16 0.00588 0.00081 0.01223
Cl17 0.01569 0.01083 -0.01966
Cl18 -0.00021 0.00179 0.00054
Cl19 0.00021 -0.00050 0.00111
Cl20 -0.00008 0.00051 -0.00084
Cl21 0.00005 -0.00051 0.00109
Cl22 0.00008 -0.00032 0.00098
Cl23 -0.00006 0.00085 -0.00115
Cl24 -0.00017 0.00015 -0.00135
Cl25 -0.00004 -0.00146 0.00099
Cl26 0.00016 0.00068 -0.00088
Cl27 0.00017 -0.00080 0.00151
Cl28 -0.00023 -0.00072 0.00112
Cl29 0.00023 0.00051 -0.00094
Cl30 -0.00015 0.00065 -0.00058
Cl31 0.00017 -0.00042 0.00149
Cl32 -0.00007 0.00077 -0.00151
Cl33 -0.00013 -0.00045 0.00087
Cl34 -0.00022 -0.00069 0.00083
Cl35 0.00009 0.00033 -0.00126
Cl36 -0.00003 0.00072 -0.00122
Mn1 -0.00079 0.00043 0.00003
Mn2 0.00112 -0.00012 0.00064
Mn3 0.02221 -0.00301 0.00453
Mn4 -0.09077 0.00159 -0.00046
Ni1 0.00171 -0.00017 -0.00001
Ni2 -0.00501 0.00241 -0.00396
Ni3 -0.00068 -0.00019 -0.00003
Ni4 0.00004 -0.00039 0.00038
Cu1 -0.00016 0.00037 -0.00069
Cu2 0.00003 -0.00062 -0.00054
Cu3 0.00021 0.00011 0.00022
Cu4 0.00039 0.00049 0.00019
Zn1 -0.00058 0.00047 -0.00032
Zn2 0.02096 -0.00304 0.00525
Zn3 -0.00607 0.00261 -0.00490
Zn4 -0.00025 0.00000 -0.00015
Zn5 0.00040 -0.00001 0.00056
Zn6 -0.00012 -0.00015 -0.00043

Mn4 moved by -0.01500 0.00001 -0.00001
Cl1 -0.00024 -0.00188 0.00045
Cl2 0.00027 0.00141 -0.00165
Cl3 0.00037 -0.00061 0.00183
Cl4 0.00024 0.00118 0.00144
Cl5 -0.00018 0.00161 -0.00015
Cl6 -0.00004 0.00092 -0.00116
Cl7 0.00000 -0.00036 0.00114
Cl8 0.00017 0.00187 -0.00098
Cl9 0.00019 -0.00142 0.00016
Cl10 0.00007 0.00005 0.00094
Cl11 0.00000 0.00026 -0.00200
Cl12 -0.00589 0.01179 -0.00568
Cl13 -0.01525 -0.01117 0.01929
Cl14 -0.00682 -0.00119 -0.01378
Cl15 -0.00672 0.01165 -0.00409
Cl16 -0.00593 -0.00248 -0.01021
Cl17 -0.01725 -0.01028 0.01832
Cl18 0.00025 -0.00083 -0.00242
Cl19 0.00013 -0.00051 0.00077
Cl20 0.00022 0.00052 -0.00106
Cl21 -0.00005 -0.00031 0.00117
Cl22 0.00012 -0.00040 0.00098
Cl23 -0.00036 0.00080 -0.00136
Cl24 -0.00032 0.00048 -0.00116
Cl25 -0.00030 0.00007 0.00130
Cl26 0.00005 0.00073 -0.00084
Cl27 -0.00012 -0.00088 0.00065
Cl28 -0.00004 -0.00049 0.00094
Cl29 0.00026 0.00058 -0.00120
Cl30 0.00000 0.00057 -0.00069
Cl31 0.00017 -0.00057 0.00148
Cl32 -0.00005 0.00063 -0.00126
Cl33 -0.00010 -0.00055 0.00076
Cl34 -0.00009 -0.00088 0.00136
Cl35 -0.00002 0.00023 -0.00125
Cl36 0.00017 0.00052 -0.00155
Mn1 0.00045 -0.00053 0.00056
Mn2 -0.00090 0.00017 0.00027
Mn3 -0.02212 0.00265 -0.00455
Mn4 0.09085 -0.00160 -0.00010
Ni1 -0.00106 0.00041 -0.00084
Ni2 0.00488 -0.00230 0.00422
Ni3 -0.00025 0.00006 0.00013
Ni4 -0.00027 0.00015 0.00046
Cu1 0.00024 -0.00016 0.00000
Cu2 -0.00043 -0.00015 -0.00048
Cu3 0.00073 0.00046 0.00058
Cu4 0.00004 0.00045 -0.00017
Zn1 0.00101 -0.00057 0.00041
Zn2 -0.02080 0.00348 -0.00534
Zn3 0.00602 -0.00244 0.00399
Zn4 0.00006 -0.00021 0.00081
Zn5 -0.00044 -0.00048 0.00037
Zn6 -0.00090 -0.00044 -0.00082

Mn4 moved by 0.00289 0.01472 0.00000
Cl1 -0.00005 -0.00394 -0.00027
Cl2 0.00021 0.00012 -0.00044
Cl3 0.00033 -0.00253 0.00168
Cl4 -0.00003 -0.00377 -0.00061
Cl5 -0.00019 -0.00121 -0.00160
Cl6 -0.00005 -0.00107 -0.00112
Cl7 0.00021 -0.00023 0.00188
Cl8 -0.00054 -0.00163 -0.00254
Cl9 0.00081 -0.00121 -0.00111
Cl10 0.00016 -0.00105 0.00174
Cl11 0.00039 -0.00246 -0.00268
Cl12 -0.00766 0.02946 -0.01085
Cl13 0.00984 0.01296 -0.00752
Cl14 0.00351 0.00744 0.01267
Cl15 -0.00925 0.02934 -0.00969
Cl16 0.00370 0.00602 0.01378
Cl17 0.00812 0.01397 -0.00908
Cl18 0.00098 0.00000 -0.00342
Cl19 0.00021 -0.00056 0.00118
Cl20 0.00017 -0.00074 -0.00146
Cl21 0.00015 -0.00114 0.00124
Cl22 -0.00003 -0.00022 0.00093
Cl23 -0.00015 0.00094 -0.00067
Cl24 -0.00013 -0.00041 -0.00115
Cl25 -0.00051 -0.00279 -0.00020
Cl26 0.00004 0.00073 -0.00090
Cl27 -0.00005 -0.00041 0.00111
Cl28 -0.00003 -0.00196 0.00061
Cl29 0.00032 0.00023 -0.00093
Cl30 -0.00008 0.00072 -0.00082
Cl31 0.00015 -0.00027 0.00099
Cl32 -0.00010 0.00088 -0.00183
Cl33 -0.00008 -0.00038 0.00062
Cl34 -0.00032 -0.00043 0.00055
Cl35 0.00000 0.00036 -0.00177
Cl36 -0.00012 0.00116 -0.00160
Mn1 0.00019 0.00351 0.00100
Mn2 0.00010 0.00432 0.00267
Mn3 0.00151 -0.00860 0.00591
Mn4 -0.01592 -0.09431 -0.01397
Ni1 0.00035 0.00378 0.00188
Ni2 0.00139 0.00949 0.00922
Ni3 -0.00064 -0.00032 0.00076
Ni4 -0.00037 -0.00087 0.00041
Cu1 0.00007 -0.00013 -0.00101
Cu2 -0.00038 -0.00113 -0.00077
Cu3 0.00038 0.00000 0.00088
Cu4 0.00031 0.00046 0.00088
Zn1 0.00065 0.00332 0.00093
Zn2 0.00128 -0.00838 0.00678
Zn3 0.00128 0.01072 0.01009
Zn4 0.00000 -0.00040 -0.00066
Zn5 0.00024 0.00120 -0.00049
Zn6 -0.00037 0.00142 -0.00124

Mn4 moved by -0.00289 -0.01472 0.00000
Cl1 -0.00041 0.00204 0.00259
Cl2 -0.00014 0.00194 -0.00223
Cl3 0.00045 0.00124 0.00144
Cl4 -0.00004 0.00225 0.00284
Cl5 -0.00011 0.00229 0.00032
Cl6 0.00012 0.00294 -0.00177
Cl7 -0.00021 -0.00042 0.00038
Cl8 0.00036 0.00308 0.00019
Cl9 -0.00089 -0.00012 0.00320
Cl10 -0.00015 0.00063 0.00060
Cl11 -0.00021 0.00392 -0.00013
Cl12 0.00901 -0.02988 0.00879
Cl13 -0.00984 -0.01490 0.00984
Cl14 -0.00336 -0.00631 -0.01436
Cl15 0.00867 -0.02939 0.01181
Cl16 -0.00390 -0.00759 -0.01191
Cl17 -0.00821 -0.01272 0.00670
Cl18 -0.00092 0.00098 0.00152
Cl19 0.00013 -0.00045 0.00070
Cl20 -0.00003 0.00177 -0.00044
Cl21 -0.00015 0.00031 0.00102
Cl22 0.00023 -0.00049 0.00103
Cl23 -0.00029 0.00072 -0.00183
Cl24 -0.00036 0.00103 -0.00136
Cl25 0.00017 0.00139 0.00250
Cl26 0.00018 0.00068 -0.00082
Cl27 0.00009 -0.00126 0.00105
Cl28 -0.00025 0.00076 0.00145
Cl29 0.00017 0.00086 -0.00121
Cl30 -0.00006 0.00050 -0.00046
Cl31 0.00019 -0.00071 0.00198
Cl32 -0.00002 0.00052 -0.00093
Cl33 -0.00015 -0.00063 0.00101
Cl34 0.00001 -0.00114 0.00164
Cl35 0.00007 0.00020 -0.00074
Cl36 0.00026 0.00009 -0.00118
Mn1 -0.00052 -0.00362 -0.00042
Mn2 0.00012 -0.00427 -0.00178
Mn3 -0.00145 0.00860 -0.00582
Mn4 0.01589 0.09447 0.01357
Ni1 0.00030 -0.00353 -0.00271
Ni2 -0.00154 -0.00948 -0.00909
Ni3 -0.00028 0.00019 -0.00066
Ni4 0.00014 0.00063 0.00043
Cu1 0.00001 0.00035 0.00032
Cu2 -0.00001 0.00036 -0.00025
Cu3 0.00057 0.00058 -0.00009
Cu4 0.00013 0.00048 -0.00086
Zn1 -0.00022 -0.00342 -0.00083
Zn2 -0.00112 0.00853 -0.00695
Zn3 -0.00132 -0.01044 -0.01086
Zn4 -0.00018 0.00019 0.00133
Zn5 -0.00029 -0.00171 0.00141
Zn6 -0.00065 -0.00201 -0.00001

Mn4 moved by 0.00149 0.00334 0.01455
Cl1 -0.00026 -0.00151 0.00196
Cl2 0.00018 0.00116 -0.00134
Cl3 0.00035 -0.00131 0.00197
Cl4 -0.00125 -0.00314 0.00345
Cl5 -0.00032 -0.00244 -0.00153
Cl6 0.00001 0.00031 -0.00113
Cl7 -0.00017 0.00025 0.00019
Cl8 -0.00103 -0.00138 0.00067
Cl9 0.00010 -0.00284 0.00131
Cl10 0.00007 -0.00009 0.00131
Cl11 0.00038 -0.00063 -0.00086
Cl12 0.00083 0.00328 0.00344
Cl13 -0.00681 -0.00166 0.01561
Cl14 0.01172 0.00590 0.03429
Cl15 0.00206 0.00114 0.00637
Cl16 0.00909 0.00402 0.03316
Cl17 -0.00829 -0.00054 0.01363
Cl18 -0.00041 -0.00219 -0.00058
Cl19 0.00002 -0.00043 0.00019
Cl20 0.00013 -0.00022 -0.00129
Cl21 0.00012 -0.00038 0.00056
Cl22 0.00003 -0.00056 -0.00011
Cl23 -0.00017 0.00143 -0.00232
Cl24 -0.00012 0.00005 -0.00167
Cl25 -0.00034 -0.00332 0.00020
Cl26 0.00013 0.00053 -0.00152
Cl27 -0.00014 -0.00065 0.00029
Cl28 -0.00006 -0.00123 0.00050
Cl29 0.00010 0.00057 -0.00174
Cl30 -0.00008 0.00030 -0.00136
Cl31 0.00022 -0.00088 0.00053
Cl32 -0.00015 0.00019 -0.00259
Cl33 0.00003 -0.00096 -0.00002
Cl34 -0.00035 -0.00102 -0.00007
Cl35 -0.00002 -0.00022 -0.00241
Cl36 -0.00015 0.00078 -0.00266
Mn1 -0.00037 0.00153 0.00043
Mn2 0.00041 0.00315 0.00038
Mn3 0.00593 0.00288 -0.01315
Mn4 -0.00881 -0.03482 -0.07647
Ni1 0.00069 0.00306 -0.00079
Ni2 -0.00412 0.01214 -0.00229
Ni3 -0.00054 0.00090 0.00231
Ni4 -0.00017 0.00013 0.00265
Cu1 -0.00035 -0.00042 0.00039
Cu2 -0.00005 -0.00024 0.00123
Cu3 0.00047 0.00095 0.00221
Cu4 0.00053 0.00163 0.00225
Zn1 -0.00014 0.00169 -0.00022
Zn2 0.00613 0.00369 -0.01424
Zn3 -0.00444 0.01375 -0.00365
Zn4 -0.00055 -0.00084 0.00176
Zn5 0.00020 -0.00082 0.00101
Zn6 -0.00028 -0.00066 -0.00029

Mn4 moved by -0.00149 -0.00334 -0.01455
Cl1 -0.00020 -0.00038 0.00037
Cl2 -0.00010 0.00090 -0.00134
Cl3 0.00043 0.00002 0.00116
Cl4 0.00117 0.00160 -0.00117
Cl5 0.00001 0.00349 0.00025
Cl6 0.00006 0.00156 -0.00177
Cl7 0.00017 -0.00089 0.00207
Cl8 0.00085 0.00285 -0.00306
Cl9 -0.00017 0.00153 0.00075
Cl10 -0.00006 -0.00033 0.00104
Cl11 -0.00019 0.00209 -0.00197
Cl12 -0.00057 -0.00154 -0.00586
Cl13 0.00653 -0.00018 -0.01298
Cl14 -0.01050 -0.00379 -0.03415
Cl15 -0.00149 -0.00325 -0.00387
Cl16 -0.01028 -0.00659 -0.03316
Cl17 0.00831 0.00164 -0.01623
Cl18 0.00046 0.00316 -0.00129
Cl19 0.00031 -0.00058 0.00169
Cl20 0.00001 0.00124 -0.00060
Cl21 -0.00013 -0.00045 0.00170
Cl22 0.00017 -0.00016 0.00207
Cl23 -0.00026 0.00021 -0.00018
Cl24 -0.00036 0.00057 -0.00085
Cl25 0.00000 0.00194 0.00209
Cl26 0.00009 0.00088 -0.00020
Cl27 0.00018 -0.00102 0.00188
Cl28 -0.00022 0.00003 0.00155
Cl29 0.00039 0.00052 -0.00040
Cl30 -0.00007 0.00092 0.00009
Cl31 0.00011 -0.00010 0.00244
Cl32 0.00003 0.00120 -0.00018
Cl33 -0.00027 -0.00005 0.00165
Cl34 0.00004 -0.00055 0.00226
Cl35 0.00008 0.00078 -0.00010
Cl36 0.00029 0.00047 -0.00011
Mn1 0.00004 -0.00164 0.00016
Mn2 -0.00019 -0.00311 0.00053
Mn3 -0.00596 -0.00296 0.01341
Mn4 0.00883 0.03498 0.07597
Ni1 -0.00003 -0.00280 -0.00007
Ni2 0.00404 -0.01217 0.00258
Ni3 -0.00038 -0.00103 -0.00221
Ni4 -0.00006 -0.00037 -0.00182
Cu1 0.00042 0.00062 -0.00108
Cu2 -0.00035 -0.00054 -0.00225
Cu3 0.00047 -0.00038 -0.00141
Cu4 -0.00009 -0.00069 -0.00223
Zn1 0.00057 -0.00178 0.00030
Zn2 -0.00585 -0.00348 0.01391
Zn3 0.00434 -0.01342 0.00270
Zn4 0.00038 0.00065 -0.00109
Zn5 -0.00025 0.00033 -0.00007
Zn6 -0.00074 0.00006 -0.00097

Ni1 moved by 0.01500 -0.00001 0.00001
Cl1 0.01094 0.00632 -0.01200
Cl2 0.00010 0.00111 -0.00152
Cl3 0.01273 -0.01101 0.00695
Cl4 0.01170 -0.00028 0.01146
Cl5 0.00985 0.00768 -0.01316
Cl6 -0.00009 0.00105 -0.00124
Cl7 0.00012 0.00072 0.00198
Cl8 -0.00030 0.00040 -0.00091
Cl9 -0.00002 -0.00079 0.00098
Cl10 -0.00034 -0.00204 0.00071
Cl11 0.00026 0.00073 -0.00134
Cl12 0.00025 0.00077 -0.00146
Cl13 -0.00015 -0.00213 0.00079
Cl14 -0.00012 -0.00139 -0.00136
Cl15 0.00013 0.00039 0.00271
Cl16 -0.00012 -0.00082 0.00123
Cl17 0.00011 0.00158 -0.00047
Cl18 0.01210 -0.00948 0.00428
Cl19 0.00017 -0.00049 0.00087
Cl20 0.01246 0.00168 0.01102
Cl21 -0.00005 -0.00038 0.00116
Cl22 0.00024 -0.00023 0.00073
Cl23 -0.00019 0.00087 -0.00132
Cl24 -0.00068 0.00171 0.00009
Cl25 -0.00016 -0.00072 0.00125
Cl26 0.00001 0.00073 -0.00077
Cl27 -0.00008 -0.00081 0.00086
Cl28 -0.00013 -0.00056 0.00103
Cl29 0.00045 -0.00077 -0.00158
Cl30 -0.00003 0.00052 -0.00067
Cl31 0.00016 -0.00058 0.00140
Cl32 -0.00002 0.00074 -0.00140
Cl33 -0.00022 -0.00051 0.00122
Cl34 -0.00002 -0.00100 0.00126
Cl35 0.00001 0.00022 -0.00120
Cl36 0.00001 0.00066 -0.00132
Mn1 0.00000 -0.00030 0.00036
Mn2 -0.00004 0.00021 -0.00005
Mn3 -0.00071 0.00045 -0.00032
Mn4 0.00141 -0.00018 0.00005
Ni1 -0.09853 0.00677 -0.01163
Ni2 0.00036 0.00020 0.00026
Ni3 -0.00012 -0.00021 0.00007
Ni4 -0.00044 -0.00030 0.00031
Cu1 0.00120 -0.00023 0.00010
Cu2 -0.00084 0.00011 -0.00100
Cu3 0.00070 0.00042 0.00063
Cu4 0.00005 0.00070 -0.00032
Zn1 0.02005 -0.00306 0.00562
Zn2 -0.00583 0.00268 -0.00466
Zn3 0.01983 -0.00286 0.00454
Zn4 0.00009 -0.00011 0.00060
Zn5 -0.00027 -0.00037 0.00044
Zn6 -0.00597 0.00219 -0.00525

Ni1 moved by -0.01500 0.00001 -0.00001
Cl1 -0.00949 -0.00762 0.01328
Cl2 -0.00002 0.00095 -0.00116
Cl3 -0.01211 0.01026 -0.00391
Cl4 -0.01196 -0.00146 -0.00972
Cl5 -0.01211 -0.00721 0.01298
Cl6 0.00016 0.00081 -0.00165
Cl7 -0.00012 -0.00137 0.00030
Cl8 0.00011 0.00106 -0.00145
Cl9 -0.00005 -0.00054 0.00110
Cl10 0.00034 0.00161 0.00163
Cl11 -0.00007 0.00073 -0.00147
Cl12 0.00011 0.00070 -0.00091
Cl13 -0.00022 0.00025 0.00173
Cl14 0.00011 0.00248 -0.00071
Cl15 0.00031 -0.00223 -0.00028
Cl16 0.00008 -0.00072 0.00104
Cl17 0.00007 -0.00043 -0.00204
Cl18 -0.01185 0.00990 -0.00609
Cl19 0.00017 -0.00053 0.00101
Cl20 -0.01216 -0.00043 -0.01241
Cl21 0.00004 -0.00045 0.00110
Cl22 -0.00003 -0.00048 0.00123
Cl23 -0.00024 0.00079 -0.00119
Cl24 0.00020 -0.00110 -0.00261
Cl25 -0.00018 -0.00067 0.00104
Cl26 0.00021 0.00068 -0.00095
Cl27 0.00013 -0.00086 0.00130
Cl28 -0.00015 -0.00065 0.00103
Cl29 0.00004 0.00187 -0.00056
Cl30 -0.00012 0.00069 -0.00060
Cl31 0.00017 -0.00040 0.00157
Cl32 -0.00010 0.00066 -0.00137
Cl33 -0.00001 -0.00050 0.00041
Cl34 -0.00030 -0.00057 0.00093
Cl35 0.00006 0.00034 -0.00132
Cl36 0.00013 0.00058 -0.00145
Mn1 -0.00034 0.00020 0.00023
Mn2 0.00027 -0.00015 0.00095
Mn3 0.00079 -0.00055 0.00044
Mn4 -0.00136 0.00032 -0.00051
Ni1 0.09923 -0.00650 0.01075
Ni2 -0.00049 -0.00013 -0.00003
Ni3 -0.00080 0.00008 0.00003
Ni4 0.00021 0.00006 0.00054
Cu1 -0.00112 0.00045 -0.00079
Cu2 0.00044 -0.00089 -0.00002
Cu3 0.00025 0.00015 0.00016
Cu4 0.00039 0.00024 0.00034
Zn1 -0.01962 0.00312 -0.00544
Zn2 0.00599 -0.00241 0.00448
Zn3 -0.01988 0.00292 -0.00551
Zn4 -0.00027 -0.00009 0.00007
Zn5 0.00022 -0.00013 0.00049
Zn6 0.00495 -0.00282 0.00398

Ni1 moved by 0.00289 0.01472 0.00000
Cl1 0.00500 0.01555 -0.00482
Cl2 0.00005 0.00126 -0.00199
Cl3 -0.00662 0.03256 -0.00876
Cl4 0.00254 0.00973 0.01084
Cl5 0.00514 0.01728 -0.00659
Cl6 -0.00016 0.00149 -0.00185
Cl7 -0.00002 -0.00262 -0.00010
Cl8 0.00012 -0.00013 -0.00049
Cl9 0.00001 -0.00118 0.00106
Cl10 0.00003 -0.00284 -0.00067
Cl11 0.00015 0.00083 -0.00091
Cl12 0.00012 -0.00084 -0.00108
Cl13 -0.00018 -0.00235 0.00042
Cl14 0.00007 -0.00221 -0.00259
Cl15 0.00115 -0.00124 -0.00093
Cl16 0.00004 -0.00182 0.00073
Cl17 0.00028 -0.00211 -0.00247
Cl18 -0.00473 0.02974 -0.01065
Cl19 0.00019 -0.00044 0.00039
Cl20 0.00335 0.01185 0.01029
Cl21 -0.00003 -0.00031 0.00076
Cl22 0.00019 -0.00010 0.00044
Cl23 -0.00021 0.00088 -0.00177
Cl24 0.00071 -0.00008 -0.00306
Cl25 -0.00015 -0.00073 0.00127
Cl26 0.00007 0.00002 -0.00118
Cl27 0.00025 -0.00214 0.00111
Cl28 -0.00024 -0.00039 0.00090
Cl29 0.00034 -0.00053 -0.00150
Cl30 -0.00015 0.00011 -0.00074
Cl31 0.00022 -0.00081 0.00210
Cl32 -0.00016 0.00074 -0.00142
Cl33 -0.00033 -0.00015 0.00082
Cl34 0.00013 -0.00155 0.00158
Cl35 0.00005 0.00007 -0.00122
Cl36 0.00004 0.00069 -0.00161
Mn1 -0.00041 -0.00085 0.00054
Mn2 0.00023 -0.00031 -0.00027
Mn3 0.00031 0.00284 0.00079
Mn4 0.00000 0.00373 0.00196
Ni1 -0.01217 -0.11434 -0.01440
Ni2 0.00021 0.00108 -0.00044
Ni3 -0.00052 -0.00060 -0.00008
Ni4 -0.00036 -0.00036 0.00094
Cu1 0.00014 0.00295 0.00157
Cu2 -0.00004 0.00148 0.00021
Cu3 0.00051 0.00160 0.00024
Cu4 0.00050 0.00055 -0.00056
Zn1 0.00150 -0.00766 0.00620
Zn2 0.00130 0.01004 0.00943
Zn3 0.00096 -0.00787 0.00547
Zn4 -0.00003 -0.00012 0.00149
Zn5 -0.00016 -0.00048 0.00146
Zn6 0.00078 0.01010 0.00915

Ni1 moved by -0.00289 -0.01472 0.00000
Cl1 -0.00505 -0.01733 0.00693
Cl2 0.00002 0.00080 -0.00068
Cl3 0.00621 -0.03146 0.01151
Cl4 -0.00287 -0.01139 -0.00906
Cl5 -0.00584 -0.01631 0.00554
Cl6 0.00023 0.00038 -0.00105
Cl7 0.00002 0.00198 0.00238
Cl8 -0.00031 0.00159 -0.00187
Cl9 -0.00007 -0.00015 0.00102
Cl10 -0.00003 0.00241 0.00301
Cl11 0.00004 0.00063 -0.00190
Cl12 0.00024 0.00232 -0.00129
Cl13 -0.00019 0.00045 0.00210
Cl14 -0.00008 0.00331 0.00052
Cl15 -0.00072 -0.00060 0.00337
Cl16 -0.00007 0.00028 0.00153
Cl17 -0.00010 0.00326 -0.00004
Cl18 0.00593 -0.03101 0.00912
Cl19 0.00015 -0.00057 0.00149
Cl20 -0.00295 -0.01068 -0.01167
Cl21 0.00003 -0.00051 0.00150
Cl22 0.00001 -0.00062 0.00151
Cl23 -0.00022 0.00077 -0.00074
Cl24 -0.00119 0.00070 0.00054
Cl25 -0.00019 -0.00067 0.00102
Cl26 0.00015 0.00139 -0.00054
Cl27 -0.00020 0.00047 0.00106
Cl28 -0.00004 -0.00081 0.00116
Cl29 0.00015 0.00164 -0.00064
Cl30 0.00000 0.00111 -0.00054
Cl31 0.00011 -0.00017 0.00087
Cl32 0.00004 0.00066 -0.00135
Cl33 0.00009 -0.00085 0.00081
Cl34 -0.00045 -0.00002 0.00061
Cl35 0.00002 0.00049 -0.00129
Cl36 0.00010 0.00055 -0.00116
Mn1 0.00007 0.00075 0.00004
Mn2 0.00000 0.00036 0.00117
Mn3 -0.00023 -0.00294 -0.00066
Mn4 0.00004 -0.00360 -0.00243
Ni1 0.01286 0.11439 0.01354
Ni2 -0.00034 -0.00101 0.00067
Ni3 -0.00040 0.00047 0.00018
Ni4 0.00013 0.00012 -0.00010
Cu1 -0.00006 -0.00273 -0.00225
Cu2 -0.00036 -0.00226 -0.00123
Cu3 0.00044 -0.00102 0.00056
Cu4 -0.00006 0.00040 0.00058
Zn1 -0.00104 0.00753 -0.00610
Zn2 -0.00113 -0.00990 -0.00972
Zn3 -0.00103 0.00812 -0.00637
Zn4 -0.00015 -0.00009 -0.00082
Zn5 0.00012 -0.00002 -0.00053
Zn6 -0.00182 -0.01059 -0.01031

Ni1 moved by 0.00149 0.00334 0.01455
Cl1 -0.00391 -0.00003 0.01888
Cl2 0.00007 0.00075 -0.00272
Cl3 0.00401 0.00061 0.01234
Cl4 0.00877 0.00308 0.03574
Cl5 -0.00431 0.00106 0.01718
Cl6 -0.00020 0.00114 -0.00279
Cl7 0.00000 -0.00020 0.00204
Cl8 0.00005 0.00077 -0.00099
Cl9 0.00003 -0.00070 0.00059
Cl10 -0.00125 -0.00186 0.00297
Cl11 0.00014 0.00133 -0.00224
Cl12 0.00013 0.00014 -0.00084
Cl13 -0.00037 -0.00371 0.00040
Cl14 -0.00116 -0.00160 0.00110
Cl15 -0.00017 -0.00346 0.00155
Cl16 -0.00002 -0.00131 0.00081
Cl17 0.00001 0.00016 -0.00036
Cl18 0.00356 0.00188 0.00954
Cl19 0.00020 -0.00090 -0.00018
Cl20 0.01178 0.00702 0.03900
Cl21 0.00000 -0.00072 0.00005
Cl22 0.00019 -0.00048 -0.00019
Cl23 -0.00018 0.00040 -0.00241
Cl24 -0.00097 -0.00235 -0.00101
Cl25 -0.00026 -0.00056 0.00054
Cl26 -0.00001 0.00024 -0.00114
Cl27 0.00009 -0.00126 0.00138
Cl28 -0.00022 -0.00059 0.00003
Cl29 0.00030 -0.00220 -0.00190
Cl30 -0.00007 0.00038 -0.00098
Cl31 -0.00004 0.00005 0.00106
Cl32 -0.00009 0.00061 -0.00200
Cl33 -0.00031 -0.00020 0.00024
Cl34 0.00000 -0.00082 0.00140
Cl35 -0.00007 0.00027 -0.00178
Cl36 0.00004 0.00037 -0.00227
Mn1 -0.00026 -0.00022 0.00259
Mn2 -0.00024 -0.00071 0.00155
Mn3 -0.00027 0.00148 -0.00014
Mn4 0.00050 0.00307 -0.00061
Ni1 -0.01887 -0.03718 -0.10368
Ni2 0.00019 -0.00034 0.00034
Ni3 -0.00046 -0.00028 0.00153
Ni4 -0.00036 0.00036 0.00221
Cu1 0.00020 0.00246 -0.00062
Cu2 -0.00057 0.00080 -0.00101
Cu3 0.00073 0.00018 0.00052
Cu4 0.00019 0.00004 0.00042
Zn1 0.00626 0.00303 -0.01252
Zn2 -0.00409 0.01303 -0.00298
Zn3 0.00596 0.00311 -0.01328
Zn4 0.00015 0.00083 0.00297
Zn5 -0.00009 0.00046 0.00305
Zn6 -0.00475 0.01261 -0.00337

Ni1 moved by -0.00149 -0.00334 -0.01455
Cl1 0.00366 -0.00182 -0.01663
Cl2 0.00000 0.00132 0.00005
Cl3 -0.00316 -0.00211 -0.00917
Cl4 -0.01037 -0.00586 -0.03638
Cl5 0.00380 -0.00004 -0.01838
Cl6 0.00027 0.00073 -0.00011
Cl7 0.00000 -0.00046 0.00024
Cl8 -0.00024 0.00069 -0.00137
Cl9 -0.00009 -0.00062 0.00148
Cl10 0.00126 0.00143 -0.00061
Cl11 0.00005 0.00013 -0.00057
Cl12 0.00024 0.00134 -0.00152
Cl13 0.00000 0.00182 0.00211
Cl14 0.00114 0.00269 -0.00319
Cl15 0.00060 0.00163 0.00087
Cl16 -0.00001 -0.00022 0.00146
Cl17 0.00016 0.00100 -0.00215
Cl18 -0.00358 -0.00071 -0.01148
Cl19 0.00014 -0.00011 0.00206
Cl20 -0.01004 -0.00462 -0.03784
Cl21 -0.00001 -0.00010 0.00222
Cl22 0.00002 -0.00024 0.00215
Cl23 -0.00025 0.00125 -0.00010
Cl24 0.00049 0.00296 -0.00151
Cl25 -0.00008 -0.00083 0.00175
Cl26 0.00022 0.00116 -0.00058
Cl27 -0.00004 -0.00041 0.00079
Cl28 -0.00006 -0.00061 0.00203
Cl29 0.00019 0.00329 -0.00024
Cl30 -0.00007 0.00083 -0.00030
Cl31 0.00037 -0.00102 0.00191
Cl32 -0.00003 0.00079 -0.00077
Cl33 0.00007 -0.00080 0.00139
Cl34 -0.00032 -0.00076 0.00080
Cl35 0.00014 0.00029 -0.00073
Cl36 0.00010 0.00087 -0.00050
Mn1 -0.00008 0.00011 -0.00201
Mn2 0.00047 0.00076 -0.00064
Mn3 0.00035 -0.00159 0.00027
Mn4 -0.00045 -0.00294 0.00016
Ni1 0.01946 0.03733 0.10265
Ni2 -0.00032 0.00042 -0.00010
Ni3 -0.00046 0.00015 -0.00143
Ni4 0.00013 -0.00060 -0.00137
Cu1 -0.00012 -0.00224 -0.00008
Cu2 0.00017 -0.00158 -0.00001
Cu3 0.00021 0.00039 0.00027
Cu4 0.00024 0.00090 -0.00040
Zn1 -0.00577 -0.00313 0.01258
Zn2 0.00426 -0.01287 0.00278
Zn3 -0.00607 -0.00289 0.01244
Zn4 -0.00034 -0.00103 -0.00230
Zn5 0.00005 -0.00096 -0.00212
Zn6 0.00372 -0.01312 0.00212

Ni2 moved by 0.01500 -0.00001 0.00001
Cl1 -0.00038 -0.00126 0.00145
Cl2 0.00009 0.00154 -0.00076
Cl3 0.00054 -0.00063 0.00166
Cl4 0.00007 -0.00077 0.00083
Cl5 -0.00013 0.00040 -0.00072
Cl6 -0.00027 -0.00023 -0.00176
Cl7 -0.00007 -0.00023 0.00080
Cl8 0.01561 0.00916 -0.01606
Cl9 0.01787 0.00848 -0.01528
Cl10 0.00000 -0.00013 0.00147
Cl11 0.01113 -0.00808 0.00370
Cl12 0.01084 0.00063 0.00825
Cl13 -0.00050 -0.00210 0.00095
Cl14 0.00008 -0.00016 -0.00124
Cl15 0.00028 -0.00041 0.00179
Cl16 0.01086 -0.00908 0.00614
Cl17 -0.00021 0.00146 -0.00042
Cl18 -0.00010 0.00043 -0.00081
Cl19 0.00004 -0.00056 0.00106
Cl20 0.00011 0.00045 -0.00082
Cl21 0.00009 -0.00113 0.00092
Cl22 0.00013 -0.00050 0.00089
Cl23 -0.00012 0.00083 -0.00156
Cl24 -0.00023 0.00034 -0.00127
Cl25 0.01038 -0.00099 0.01022
Cl26 0.00015 0.00076 -0.00089
Cl27 0.00008 -0.00078 0.00107
Cl28 -0.00044 0.00026 0.00186
Cl29 0.00018 0.00060 -0.00103
Cl30 -0.00017 0.00072 -0.00097
Cl31 0.00022 -0.00049 0.00149
Cl32 0.00004 0.00077 -0.00133
Cl33 -0.00012 -0.00055 0.00091
Cl34 -0.00021 -0.00076 0.00114
Cl35 0.00012 0.00036 -0.00088
Cl36 -0.00010 0.00030 -0.00113
Mn1 -0.00512 0.00242 -0.00397
Mn2 0.01980 -0.00286 0.00503
Mn3 0.01974 -0.00285 0.00472
Mn4 -0.00492 0.00252 -0.00451
Ni1 0.00075 0.00032 -0.00025
Ni2 -0.10640 0.00171 0.00030
Ni3 -0.00065 0.00016 -0.00036
Ni4 0.00030 0.00004 0.00061
Cu1 -0.00022 -0.00004 -0.00044
Cu2 0.00003 -0.00030 -0.00025
Cu3 0.00020 0.00014 0.00026
Cu4 0.00037 0.00016 -0.00001
Zn1 0.00005 0.00014 -0.00045
Zn2 0.00112 -0.00010 0.00017
Zn3 -0.00076 0.00059 -0.00071
Zn4 -0.00083 0.00038 0.00009
Zn5 0.00101 -0.00046 0.00075
Zn6 -0.00032 -0.00062 -0.00068

Ni2 moved by -0.01500 0.00001 -0.00001
Cl1 -0.00008 -0.00063 0.00088
Cl2 -0.00002 0.00052 -0.00191
Cl3 0.00024 -0.00066 0.00146
Cl4 -0.00013 -0.00076 0.00142
Cl5 -0.00017 0.00067 -0.00056
Cl6 0.00035 0.00210 -0.00113
Cl7 0.00007 -0.00042 0.00147
Cl8 -0.01791 -0.00842 0.01498
Cl9 -0.01583 -0.00908 0.01607
Cl10 0.00001 -0.00029 0.00088
Cl11 -0.01079 0.00907 -0.00645
Cl12 -0.01031 0.00104 -0.01018
Cl13 0.00013 0.00020 0.00157
Cl14 -0.00010 0.00125 -0.00084
Cl15 0.00016 -0.00143 0.00064
Cl16 -0.01104 0.00802 -0.00395
Cl17 0.00039 -0.00031 -0.00210
Cl18 0.00014 0.00055 -0.00108
Cl19 0.00029 -0.00045 0.00082
Cl20 0.00004 0.00058 -0.00108
Cl21 -0.00009 0.00030 0.00134
Cl22 0.00007 -0.00021 0.00107
Cl23 -0.00031 0.00082 -0.00095
Cl24 -0.00026 0.00028 -0.00125
Cl25 -0.01089 -0.00059 -0.00836
Cl26 0.00007 0.00064 -0.00083
Cl27 -0.00003 -0.00090 0.00110
Cl28 0.00016 -0.00146 0.00020
Cl29 0.00031 0.00049 -0.00111
Cl30 0.00003 0.00050 -0.00030
Cl31 0.00012 -0.00049 0.00148
Cl32 -0.00016 0.00063 -0.00144
Cl33 -0.00012 -0.00046 0.00072
Cl34 -0.00010 -0.00082 0.00105
Cl35 -0.00005 0.00020 -0.00163
Cl36 0.00024 0.00095 -0.00165
Mn1 0.00479 -0.00250 0.00457
Mn2 -0.01958 0.00277 -0.00421
Mn3 -0.01966 0.00289 -0.00452
Mn4 0.00497 -0.00241 0.00403
Ni1 -0.00010 -0.00007 -0.00060
Ni2 0.10627 -0.00164 -0.00006
Ni3 -0.00027 -0.00028 0.00046
Ni4 -0.00053 -0.00028 0.00024
Cu1 0.00030 0.00025 -0.00025
Cu2 -0.00043 -0.00048 -0.00077
Cu3 0.00075 0.00043 0.00054
Cu4 0.00006 0.00078 0.00003
Zn1 0.00038 -0.00024 0.00054
Zn2 -0.00096 0.00034 -0.00036
Zn3 0.00072 -0.00038 -0.00018
Zn4 0.00064 -0.00058 0.00058
Zn5 -0.00106 -0.00004 0.00018
Zn6 -0.00071 0.00003 -0.00057

Ni2 moved by 0.00289 0.01472 0.00000
Cl1 0.00003 -0.00177 0.00182
Cl2 0.00011 -0.00150 -0.00248
Cl3 0.00048 -0.00055 0.00212
Cl4 -0.00009 -0.00240 0.00121
Cl5 0.00000 -0.00005 -0.00047
Cl6 -0.00021 -0.00167 -0.00309
Cl7 -0.00011 -0.00007 0.00053
Cl8 0.00784 0.01798 -0.00852
Cl9 0.00842 0.01668 -0.00671
Cl10 -0.00013 0.00020 0.00105
Cl11 -0.00435 0.02816 -0.01121
Cl12 0.00293 0.01070 0.00756
Cl13 -0.00044 -0.00356 -0.00039
Cl14 -0.00018 -0.00108 -0.00203
Cl15 0.00029 -0.00346 0.00007
Cl16 -0.00552 0.02892 -0.00901
Cl17 0.00087 -0.00006 -0.00329
Cl18 0.00012 -0.00053 -0.00123
Cl19 0.00026 -0.00151 0.00065
Cl20 0.00013 0.00041 -0.00074
Cl21 -0.00018 -0.00205 0.00015
Cl22 0.00020 -0.00085 0.00115
Cl23 -0.00027 -0.00081 -0.00113
Cl24 -0.00036 0.00043 -0.00125
Cl25 0.00242 0.00914 0.00958
Cl26 0.00010 0.00075 -0.00119
Cl27 0.00002 -0.00078 0.00076
Cl28 0.00063 -0.00126 -0.00103
Cl29 0.00020 0.00064 -0.00133
Cl30 -0.00023 0.00088 -0.00117
Cl31 0.00014 -0.00038 0.00149
Cl32 0.00008 0.00080 -0.00093
Cl33 -0.00010 -0.00060 0.00097
Cl34 -0.00017 -0.00076 0.00093
Cl35 -0.00005 0.00066 -0.00136
Cl36 0.00031 -0.00021 -0.00079
Mn1 0.00119 0.00944 0.00944
Mn2 0.00126 -0.00720 0.00685
Mn3 0.00118 -0.00729 0.00646
Mn4 0.00138 0.00961 0.00898
Ni1 0.00057 0.00117 -0.00102
Ni2 -0.01888 -0.10771 -0.00582
Ni3 -0.00046 -0.00035 -0.00066
Ni4 0.00016 0.00085 -0.00022
Cu1 -0.00010 -0.00003 0.00016
Cu2 -0.00003 -0.00028 0.00025
Cu3 0.00035 0.00018 0.00085
Cu4 0.00000 -0.00022 0.00001
Zn1 0.00028 -0.00031 -0.00083
Zn2 0.00013 0.00372 0.00197
Zn3 0.00026 0.00299 0.00014
Zn4 0.00018 0.00276 0.00089
Zn5 0.00002 0.00334 0.00251
Zn6 -0.00070 -0.00110 -0.00065

Ni2 moved by -0.00289 -0.01472 0.00000
Cl1 -0.00049 -0.00013 0.00050
Cl2 -0.00004 0.00356 -0.00019
Cl3 0.00030 -0.00075 0.00100
Cl4 0.00002 0.00087 0.00103
Cl5 -0.00030 0.00113 -0.00081
Cl6 0.00029 0.00355 0.00021
Cl7 0.00011 -0.00058 0.00174
Cl8 -0.00851 -0.01659 0.00644
Cl9 -0.00801 -0.01793 0.00851
Cl10 0.00014 -0.00062 0.00129
Cl11 0.00562 -0.02892 0.00877
Cl12 -0.00236 -0.00910 -0.00950
Cl13 0.00006 0.00166 0.00290
Cl14 0.00016 0.00218 -0.00005
Cl15 0.00015 0.00162 0.00235
Cl16 0.00440 -0.02823 0.01089
Cl17 -0.00068 0.00122 0.00077
Cl18 -0.00008 0.00151 -0.00066
Cl19 0.00007 0.00050 0.00123
Cl20 0.00001 0.00062 -0.00116
Cl21 0.00017 0.00122 0.00211
Cl22 0.00000 0.00013 0.00081
Cl23 -0.00016 0.00247 -0.00137
Cl24 -0.00013 0.00019 -0.00126
Cl25 -0.00297 -0.01066 -0.00771
Cl26 0.00012 0.00066 -0.00052
Cl27 0.00003 -0.00090 0.00141
Cl28 -0.00092 0.00006 0.00309
Cl29 0.00029 0.00045 -0.00081
Cl30 0.00008 0.00034 -0.00010
Cl31 0.00019 -0.00060 0.00149
Cl32 -0.00020 0.00059 -0.00183
Cl33 -0.00013 -0.00041 0.00066
Cl34 -0.00015 -0.00081 0.00127
Cl35 0.00012 -0.00010 -0.00115
Cl36 -0.00017 0.00146 -0.00199
Mn1 -0.00152 -0.00962 -0.00893
Mn2 -0.00106 0.00728 -0.00596
Mn3 -0.00106 0.00715 -0.00632
Mn4 -0.00134 -0.00939 -0.00936
Ni1 0.00008 -0.00093 0.00017
Ni2 0.01875 0.10777 0.00606
Ni3 -0.00046 0.00022 0.00076
Ni4 -0.00039 -0.00109 0.00106
Cu1 0.00018 0.00024 -0.00085
Cu2 -0.00037 -0.00050 -0.00127
Cu3 0.00060 0.00040 -0.00005
Cu4 0.00043 0.00116 0.00001
Zn1 0.00015 0.00022 0.00093
Zn2 0.00004 -0.00347 -0.00216
Zn3 -0.00031 -0.00278 -0.00103
Zn4 -0.00037 -0.00297 -0.00022
Zn5 -0.00007 -0.00384 -0.00160
Zn6 -0.00032 0.00051 -0.00060

Ni2 moved by 0.00149 0.00334 0.01455
Cl1 -0.00010 -0.00084 0.00126
Cl2 0.00015 0.00017 -0.00066
Cl3 0.00046 -0.00022 0.00071
Cl4 -0.00014 -0.00128 0.00140
Cl5 -0.00008 0.00040 -0.00107
Cl6 -0.00090 -0.00095 0.00025
Cl7 -0.00021 -0.00067 -0.00028
Cl8 -0.00626 0.00065 0.01747
Cl9 -0.00599 -0.00070 0.01964
Cl10 -0.00018 -0.00022 0.00006
Cl11 0.00262 0.00223 0.00902
Cl12 0.00884 0.00407 0.03299
Cl13 -0.00112 -0.00284 0.00297
Cl14 -0.00003 -0.00172 -0.00168
Cl15 0.00034 -0.00178 0.00189
Cl16 0.00255 0.00054 0.01163
Cl17 -0.00001 -0.00189 -0.00117
Cl18 0.00001 -0.00006 -0.00125
Cl19 0.00016 -0.00106 0.00065
Cl20 -0.00004 0.00059 -0.00154
Cl21 -0.00003 -0.00270 0.00053
Cl22 0.00014 -0.00051 0.00061
Cl23 -0.00032 0.00027 -0.00097
Cl24 -0.00023 0.00016 -0.00207
Cl25 0.00717 0.00157 0.03286
Cl26 0.00014 0.00026 -0.00160
Cl27 0.00007 -0.00127 0.00034
Cl28 -0.00023 -0.00303 0.00111
Cl29 0.00028 0.00026 -0.00186
Cl30 -0.00026 0.00041 -0.00169
Cl31 0.00018 -0.00053 0.00083
Cl32 -0.00004 0.00091 -0.00205
Cl33 -0.00012 -0.00048 0.00046
Cl34 -0.00016 -0.00113 0.00046
Cl35 -0.00018 0.00032 -0.00230
Cl36 0.00017 0.00068 -0.00128
Mn1 -0.00410 0.01199 -0.00219
Mn2 0.00577 0.00363 -0.01179
Mn3 0.00570 0.00355 -0.01227
Mn4 -0.00391 0.01222 -0.00268
Ni1 0.00055 -0.00021 -0.00022
Ni2 -0.01004 -0.03022 -0.09644
Ni3 -0.00084 -0.00053 0.00082
Ni4 0.00005 -0.00033 0.00056
Cu1 0.00001 0.00095 0.00145
Cu2 0.00019 0.00063 0.00145
Cu3 0.00048 0.00108 0.00213
Cu4 0.00025 0.00050 0.00160
Zn1 -0.00023 -0.00059 0.00112
Zn2 0.00031 0.00286 -0.00046
Zn3 -0.00025 0.00143 -0.00059
Zn4 -0.00032 0.00125 0.00016
Zn5 0.00021 0.00249 0.00008
Zn6 -0.00049 -0.00027 0.00158

Ni2 moved by -0.00149 -0.00334 -0.01455
Cl1 -0.00036 -0.00106 0.00107
Cl2 -0.00008 0.00189 -0.00202
Cl3 0.00033 -0.00107 0.00241
Cl4 0.00008 -0.00024 0.00085
Cl5 -0.00022 0.00067 -0.00020
Cl6 0.00097 0.00283 -0.00316
Cl7 0.00021 0.00002 0.00255
Cl8 0.00581 0.00073 -0.01977
Cl9 0.00618 -0.00054 -0.01762
Cl10 0.00019 -0.00020 0.00229
Cl11 -0.00250 -0.00059 -0.01189
Cl12 -0.00709 -0.00145 -0.03261
Cl13 0.00075 0.00095 -0.00043
Cl14 0.00001 0.00281 -0.00040
Cl15 0.00011 -0.00007 0.00054
Cl16 -0.00252 -0.00226 -0.00931
Cl17 0.00019 0.00303 -0.00135
Cl18 0.00003 0.00104 -0.00064
Cl19 0.00017 0.00005 0.00123
Cl20 0.00019 0.00044 -0.00036
Cl21 0.00003 0.00188 0.00173
Cl22 0.00006 -0.00021 0.00135
Cl23 -0.00011 0.00139 -0.00154
Cl24 -0.00025 0.00047 -0.00045
Cl25 -0.00891 -0.00412 -0.03332
Cl26 0.00008 0.00115 -0.00012
Cl27 -0.00002 -0.00040 0.00182
Cl28 -0.00005 0.00184 0.00094
Cl29 0.00021 0.00083 -0.00028
Cl30 0.00011 0.00081 0.00042
Cl31 0.00015 -0.00045 0.00214
Cl32 -0.00008 0.00048 -0.00071
Cl33 -0.00012 -0.00052 0.00117
Cl34 -0.00016 -0.00045 0.00173
Cl35 0.00025 0.00024 -0.00021
Cl36 -0.00003 0.00057 -0.00149
Mn1 0.00377 -0.01216 0.00278
Mn2 -0.00560 -0.00357 0.01275
Mn3 -0.00557 -0.00367 0.01234
Mn4 0.00395 -0.01201 0.00221
Ni1 0.00011 0.00045 -0.00064
Ni2 0.00992 0.03030 0.09669
Ni3 -0.00007 0.00040 -0.00072
Ni4 -0.00028 0.00010 0.00028
Cu1 0.00007 -0.00074 -0.00214
Cu2 -0.00059 -0.00141 -0.00247
Cu3 0.00046 -0.00050 -0.00133
Cu4 0.00018 0.00044 -0.00158
Zn1 0.00065 0.00049 -0.00103
Zn2 -0.00015 -0.00261 0.00025
Zn3 0.00020 -0.00121 -0.00030
Zn4 0.00013 -0.00146 0.00052
Zn5 -0.00026 -0.00300 0.00086
Zn6 -0.00053 -0.00032 -0.00283

Ni3 moved by 0.01500 -0.00001 0.00001
Cl1 -0.00018 -0.00094 0.00116
Cl2 0.00003 -0.00018 -0.00177
Cl3 0.00041 -0.00074 0.00163
Cl4 -0.00012 -0.00073 0.00120
Cl5 -0.00023 0.00047 -0.00021
Cl6 -0.00008 0.00089 -0.00130
Cl7 -0.00007 -0.00033 0.00114
Cl8 -0.00008 0.00072 -0.00107
Cl9 0.00011 -0.00063 0.00108
Cl10 0.00000 -0.00025 0.00110
Cl11 0.00015 0.00061 -0.00143
Cl12 0.00019 0.00079 -0.00118
Cl13 -0.00014 -0.00085 0.00106
Cl14 0.00000 0.00059 -0.00108
Cl15 0.00024 -0.00092 0.00110
Cl16 -0.00014 -0.00063 0.00131
Cl17 0.00005 0.00062 -0.00125
Cl18 0.00015 0.00061 -0.00126
Cl19 -0.00017 -0.00153 0.00095
Cl20 0.00019 0.00041 -0.00099
Cl21 -0.00006 0.00056 0.00198
Cl22 0.01152 -0.01012 0.00612
Cl23 -0.00056 0.00139 -0.00035
Cl24 -0.00027 0.00017 -0.00126
Cl25 -0.00027 -0.00102 0.00146
Cl26 0.00022 0.00124 -0.00039
Cl27 0.00019 -0.00149 0.00088
Cl28 -0.00010 -0.00055 0.00081
Cl29 0.00017 0.00061 -0.00126
Cl30 0.00010 -0.00120 -0.00075
Cl31 0.01196 0.00262 0.01740
Cl32 0.00615 0.00467 -0.01092
Cl33 0.00770 0.00601 -0.00832
Cl34 -0.00004 0.00029 0.00248
Cl35 0.01178 -0.01449 0.00439
Cl36 0.01199 0.00195 0.01066
Mn1 -0.00091 0.00048 -0.00013
Mn2 0.00048 0.00018 0.00060
Mn3 0.00019 -0.00036 0.00012
Mn4 -0.00019 -0.00007 -0.00026
Ni1 0.00067 -0.00001 -0.00043
Ni2 -0.00025 0.00007 -0.00027
Ni3 -0.08684 0.01110 -0.02287
Ni4 0.01785 -0.00216 0.00430
Cu1 -0.00041 0.00038 -0.00070
Cu2 0.00055 -0.00082 0.00006
Cu3 -0.00330 0.00200 -0.00288
Cu4 0.01599 -0.00175 0.00405
Zn1 0.00007 0.00033 -0.00014
Zn2 0.00028 0.00014 0.00018
Zn3 -0.00036 -0.00005 -0.00057
Zn4 -0.00544 0.00241 -0.00433
Zn5 0.00125 -0.00037 0.00048
Zn6 -0.00038 -0.00012 -0.00034

Ni3 moved by -0.01500 0.00001 -0.00001
Cl1 -0.00028 -0.00096 0.00117
Cl2 0.00005 0.00224 -0.00090
Cl3 0.00037 -0.00055 0.00150
Cl4 0.00006 -0.00079 0.00105
Cl5 -0.00007 0.00060 -0.00106
Cl6 0.00015 0.00098 -0.00159
Cl7 0.00007 -0.00032 0.00113
Cl8 -0.00011 0.00073 -0.00129
Cl9 -0.00018 -0.00069 0.00100
Cl10 0.00001 -0.00018 0.00125
Cl11 0.00004 0.00086 -0.00140
Cl12 0.00017 0.00068 -0.00119
Cl13 -0.00023 -0.00104 0.00146
Cl14 -0.00002 0.00050 -0.00100
Cl15 0.00021 -0.00092 0.00132
Cl16 0.00010 -0.00091 0.00096
Cl17 0.00013 0.00053 -0.00126
Cl18 -0.00010 0.00037 -0.00063
Cl19 0.00050 0.00051 0.00093
Cl20 -0.00004 0.00062 -0.00091
Cl21 0.00006 -0.00139 0.00029
Cl22 -0.01155 0.00998 -0.00423
Cl23 0.00013 0.00026 -0.00216
Cl24 -0.00022 0.00044 -0.00126
Cl25 -0.00007 -0.00037 0.00083
Cl26 0.00000 0.00016 -0.00133
Cl27 -0.00014 -0.00018 0.00129
Cl28 -0.00018 -0.00065 0.00125
Cl29 0.00032 0.00048 -0.00088
Cl30 -0.00024 0.00241 -0.00051
Cl31 -0.01158 -0.00372 -0.01479
Cl32 -0.00800 -0.00376 0.00900
Cl33 -0.00623 -0.00654 0.00908
Cl34 -0.00028 -0.00185 -0.00029
Cl35 -0.01176 0.01467 -0.00683
Cl36 -0.01162 -0.00047 -0.01289
Mn1 0.00058 -0.00059 0.00071
Mn2 -0.00025 -0.00013 0.00030
Mn3 -0.00010 0.00026 0.00001
Mn4 0.00024 0.00021 -0.00020
Ni1 -0.00002 0.00025 -0.00042
Ni2 0.00012 0.00000 0.00050
Ni3 0.08592 -0.01160 0.02277
Ni4 -0.01807 0.00209 -0.00337
Cu1 0.00049 -0.00016 0.00001
Cu2 -0.00095 0.00004 -0.00109
Cu3 0.00424 -0.00137 0.00371
Cu4 -0.01556 0.00258 -0.00409
Zn1 0.00036 -0.00042 0.00024
Zn2 -0.00012 0.00010 -0.00038
Zn3 0.00032 0.00027 -0.00031
Zn4 0.00525 -0.00265 0.00498
Zn5 -0.00129 -0.00013 0.00045
Zn6 -0.00064 -0.00047 -0.00091

Ni3 moved by 0.00289 0.01472 0.00000
Cl1 -0.00032 -0.00094 0.00113
Cl2 0.00002 -0.00043 -0.00208
Cl3 0.00049 -0.00092 0.00164
Cl4 -0.00009 -0.00070 0.00086
Cl5 -0.00029 0.00081 -0.00060
Cl6 0.00013 -0.00014 -0.00187
Cl7 0.00004 -0.00110 0.00078
Cl8 -0.00006 0.00068 -0.00114
Cl9 0.00001 -0.00061 0.00149
Cl10 -0.00008 -0.00115 0.00098
Cl11 0.00015 0.00021 -0.00142
Cl12 0.00007 0.00090 -0.00133
Cl13 -0.00020 -0.00070 0.00054
Cl14 -0.00001 0.00070 -0.00160
Cl15 0.00021 -0.00090 0.00056
Cl16 -0.00025 -0.00019 0.00069
Cl17 0.00006 0.00070 -0.00174
Cl18 0.00015 0.00077 -0.00157
Cl19 -0.00016 -0.00271 -0.00053
Cl20 0.00000 0.00014 -0.00033
Cl21 0.00017 -0.00305 -0.00005
Cl22 -0.00697 0.03024 -0.00824
Cl23 0.00065 0.00008 -0.00317
Cl24 0.00009 -0.00104 -0.00095
Cl25 0.00003 -0.00141 0.00167
Cl26 0.00050 -0.00155 -0.00192
Cl27 -0.00034 -0.00197 0.00025
Cl28 -0.00015 -0.00241 0.00112
Cl29 0.00041 -0.00098 -0.00089
Cl30 0.00000 -0.00089 -0.00185
Cl31 0.00613 0.01270 0.01858
Cl32 0.00368 0.01332 -0.00536
Cl33 0.00305 0.01423 -0.00320
Cl34 0.00087 -0.00069 0.00076
Cl35 -0.01108 0.04089 -0.01246
Cl36 0.00404 0.01147 0.00953
Mn1 0.00016 0.00272 0.00101
Mn2 0.00027 0.00135 -0.00017
Mn3 -0.00020 -0.00081 0.00047
Mn4 -0.00014 -0.00019 0.00080
Ni1 0.00025 -0.00041 -0.00052
Ni2 0.00012 -0.00028 -0.00038
Ni3 -0.00612 -0.12592 -0.02306
Ni4 0.00069 -0.00605 0.00505
Cu1 0.00014 0.00282 0.00083
Cu2 -0.00028 0.00156 0.00090
Cu3 0.00155 0.01139 0.01060
Cu4 0.00154 -0.00533 0.00389
Zn1 0.00050 0.00046 -0.00051
Zn2 0.00017 0.00007 0.00118
Zn3 -0.00028 -0.00021 0.00025
Zn4 0.00121 0.01046 0.00982
Zn5 -0.00016 0.00354 0.00255
Zn6 -0.00036 0.00148 -0.00102

Ni3 moved by -0.00289 -0.01472 0.00000
Cl1 -0.00014 -0.00095 0.00119
Cl2 0.00006 0.00249 -0.00060
Cl3 0.00029 -0.00037 0.00149
Cl4 0.00003 -0.00083 0.00139
Cl5 -0.00001 0.00026 -0.00068
Cl6 -0.00006 0.00201 -0.00103
Cl7 -0.00004 0.00045 0.00149
Cl8 -0.00013 0.00076 -0.00123
Cl9 -0.00008 -0.00070 0.00058
Cl10 0.00009 0.00073 0.00137
Cl11 0.00005 0.00126 -0.00141
Cl12 0.00030 0.00057 -0.00104
Cl13 -0.00017 -0.00119 0.00198
Cl14 -0.00001 0.00039 -0.00048
Cl15 0.00024 -0.00094 0.00187
Cl16 0.00020 -0.00135 0.00158
Cl17 0.00012 0.00045 -0.00077
Cl18 -0.00010 0.00021 -0.00032
Cl19 0.00048 0.00168 0.00240
Cl20 0.00015 0.00089 -0.00157
Cl21 -0.00018 0.00223 0.00231
Cl22 0.00603 -0.02877 0.00985
Cl23 -0.00106 0.00157 0.00065
Cl24 -0.00058 0.00166 -0.00156
Cl25 -0.00037 0.00002 0.00062
Cl26 -0.00028 0.00295 0.00020
Cl27 0.00039 0.00029 0.00191
Cl28 -0.00013 0.00120 0.00094
Cl29 0.00008 0.00207 -0.00125
Cl30 -0.00014 0.00210 0.00059
Cl31 -0.00601 -0.01370 -0.01624
Cl32 -0.00416 -0.01204 0.00273
Cl33 -0.00294 -0.01508 0.00466
Cl34 -0.00120 -0.00088 0.00145
Cl35 0.01250 -0.04352 0.01052
Cl36 -0.00362 -0.01010 -0.01178
Mn1 -0.00050 -0.00282 -0.00042
Mn2 -0.00004 -0.00130 0.00107
Mn3 0.00029 0.00071 -0.00034
Mn4 0.00019 0.00033 -0.00126
Ni1 0.00040 0.00066 -0.00033
Ni2 -0.00025 0.00036 0.00061
Ni3 0.00486 0.12674 0.02307
Ni4 -0.00085 0.00579 -0.00420
Cu1 -0.00007 -0.00261 -0.00152
Cu2 -0.00011 -0.00234 -0.00193
Cu3 -0.00057 -0.01098 -0.00990
Cu4 -0.00113 0.00629 -0.00387
Zn1 -0.00007 -0.00056 0.00060
Zn2 -0.00001 0.00018 -0.00137
Zn3 0.00024 0.00043 -0.00113
Zn4 -0.00141 -0.01056 -0.00906
Zn5 0.00012 -0.00404 -0.00161
Zn6 -0.00066 -0.00207 -0.00023

Ni3 moved by 0.00149 0.00334 0.01455
Cl1 -0.00032 -0.00096 0.00034
Cl2 -0.00013 -0.00175 -0.00217
Cl3 0.00031 -0.00062 0.00104
Cl4 -0.00008 -0.00101 0.00019
Cl5 -0.00031 0.00075 -0.00140
Cl6 -0.00001 0.00028 -0.00179
Cl7 -0.00003 -0.00078 0.00078
Cl8 -0.00011 0.00087 -0.00174
Cl9 0.00007 -0.00009 0.00029
Cl10 -0.00001 -0.00053 0.00071
Cl11 0.00016 0.00069 -0.00180
Cl12 0.00012 0.00070 -0.00209
Cl13 -0.00018 -0.00121 -0.00010
Cl14 0.00002 0.00020 -0.00215
Cl15 0.00025 -0.00135 -0.00002
Cl16 -0.00023 -0.00047 0.00000
Cl17 0.00008 0.00029 -0.00234
Cl18 0.00014 0.00037 -0.00218
Cl19 -0.00087 -0.00255 0.00259
Cl20 0.00001 0.00092 -0.00145
Cl21 -0.00007 -0.00080 0.00195
Cl22 0.00326 0.00044 0.01135
Cl23 -0.00034 -0.00143 -0.00075
Cl24 -0.00006 -0.00005 -0.00118
Cl25 -0.00005 -0.00061 0.00134
Cl26 0.00045 0.00023 -0.00033
Cl27 -0.00024 -0.00303 0.00023
Cl28 -0.00025 -0.00131 0.00140
Cl29 0.00022 0.00002 -0.00077
Cl30 -0.00121 -0.00005 0.00042
Cl31 0.01614 0.01022 0.05034
Cl32 -0.00250 0.00253 0.01333
Cl33 -0.00307 0.00021 0.01412
Cl34 -0.00054 -0.00228 0.00160
Cl35 0.00236 0.00252 0.00853
Cl36 0.01238 0.00733 0.03726
Mn1 -0.00045 0.00146 0.00005
Mn2 0.00032 -0.00024 0.00065
Mn3 -0.00002 -0.00024 0.00229
Mn4 -0.00010 0.00072 0.00211
Ni1 0.00035 -0.00014 0.00106
Ni2 -0.00044 -0.00066 0.00094
Ni3 -0.02852 -0.04637 -0.11500
Ni4 0.00592 0.00232 -0.00945
Cu1 -0.00025 0.00192 -0.00045
Cu2 0.00000 0.00134 -0.00088
Cu3 -0.00300 0.01353 -0.00077
Cu4 0.00473 0.00214 -0.00881
Zn1 0.00000 -0.00045 0.00085
Zn2 0.00035 0.00101 0.00254
Zn3 -0.00026 0.00056 0.00174
Zn4 -0.00428 0.01286 -0.00210
Zn5 0.00050 0.00285 0.00007
Zn6 -0.00021 -0.00029 -0.00041

Ni3 moved by -0.00149 -0.00334 -0.01455
Cl1 -0.00015 -0.00093 0.00198
Cl2 0.00020 0.00381 -0.00051
Cl3 0.00047 -0.00068 0.00209
Cl4 0.00002 -0.00051 0.00205
Cl5 0.00001 0.00032 0.00012
Cl6 0.00007 0.00158 -0.00111
Cl7 0.00003 0.00013 0.00150
Cl8 -0.00008 0.00057 -0.00062
Cl9 -0.00014 -0.00121 0.00178
Cl10 0.00002 0.00011 0.00164
Cl11 0.00004 0.00078 -0.00103
Cl12 0.00025 0.00078 -0.00027
Cl13 -0.00019 -0.00068 0.00262
Cl14 -0.00005 0.00089 0.00007
Cl15 0.00020 -0.00050 0.00244
Cl16 0.00018 -0.00107 0.00227
Cl17 0.00009 0.00087 -0.00017
Cl18 -0.00010 0.00061 0.00029
Cl19 0.00120 0.00153 -0.00069
Cl20 0.00014 0.00010 -0.00045
Cl21 0.00006 -0.00003 0.00031
Cl22 -0.00298 -0.00134 -0.00934
Cl23 -0.00008 0.00306 -0.00176
Cl24 -0.00042 0.00067 -0.00134
Cl25 -0.00029 -0.00078 0.00096
Cl26 -0.00022 0.00116 -0.00139
Cl27 0.00028 0.00137 0.00195
Cl28 -0.00002 0.00011 0.00066
Cl29 0.00027 0.00107 -0.00137
Cl30 0.00107 0.00127 -0.00171
Cl31 -0.01754 -0.01295 -0.05150
Cl32 0.00220 -0.00114 -0.01601
Cl33 0.00298 -0.00119 -0.01257
Cl34 0.00021 0.00072 0.00059
Cl35 -0.00236 -0.00168 -0.01105
Cl36 -0.01063 -0.00481 -0.03708
Mn1 0.00012 -0.00156 0.00053
Mn2 -0.00010 0.00029 0.00025
Mn3 0.00011 0.00014 -0.00216
Mn4 0.00015 -0.00058 -0.00257
Ni1 0.00030 0.00038 -0.00191
Ni2 0.00030 0.00073 -0.00071
Ni3 0.02778 0.04662 0.11626
Ni4 -0.00612 -0.00257 0.01026
Cu1 0.00032 -0.00171 -0.00023
Cu2 -0.00040 -0.00212 -0.00013
Cu3 0.00392 -0.01302 0.00152
Cu4 -0.00433 -0.00120 0.00884
Zn1 0.00044 0.00035 -0.00076
Zn2 -0.00019 -0.00077 -0.00273
Zn3 0.00021 -0.00034 -0.00262
Zn4 0.00410 -0.01297 0.00278
Zn5 -0.00055 -0.00334 0.00085
Zn6 -0.00082 -0.00030 -0.00083

Ni4 moved by 0.01500 -0.00001 0.00001
Cl1 -0.00029 -0.00090 0.00128
Cl2 -0.00001 0.00238 0.00015
Cl3 0.00045 -0.00063 0.00158
Cl4 -0.00001 -0.00071 0.00110
Cl5 -0.00006 0.00068 -0.00081
Cl6 0.00007 -0.00023 -0.00190
Cl7 0.00002 -0.00037 0.00110
Cl8 -0.00008 0.00059 -0.00121
Cl9 -0.00022 -0.00101 0.00135
Cl10 0.00000 -0.00034 0.00126
Cl11 0.00000 0.00066 -0.00131
Cl12 0.00019 0.00072 -0.00105
Cl13 -0.00030 -0.00081 0.00149
Cl14 -0.00006 0.00060 -0.00098
Cl15 0.00028 -0.00082 0.00105
Cl16 0.00014 -0.00076 0.00125
Cl17 0.00010 0.00064 -0.00123
Cl18 0.00003 0.00054 -0.00100
Cl19 0.01243 -0.01094 0.00609
Cl20 -0.00008 0.00049 -0.00046
Cl21 -0.00007 -0.00237 0.00077
Cl22 0.01122 0.00598 -0.01172
Cl23 0.01231 0.00224 0.01083
Cl24 -0.00016 0.00017 -0.00130
Cl25 -0.00013 -0.00072 0.00090
Cl26 -0.00001 0.00077 -0.00106
Cl27 -0.00005 -0.00087 0.00112
Cl28 -0.00012 0.00035 0.00177
Cl29 0.00032 0.00030 -0.00099
Cl30 0.00001 0.00139 -0.00006
Cl31 -0.00025 0.00045 0.00205
Cl32 0.01222 -0.01073 0.00355
Cl33 0.01216 0.00126 0.01281
Cl34 -0.00001 -0.00171 0.00072
Cl35 -0.00039 -0.00068 -0.00174
Cl36 0.00898 0.00735 -0.01220
Mn1 0.00117 -0.00026 0.00061
Mn2 -0.00059 0.00055 0.00008
Mn3 -0.00010 0.00011 -0.00051
Mn4 0.00018 -0.00022 -0.00023
Ni1 0.00000 -0.00006 -0.00060
Ni2 0.00035 0.00023 0.00020
Ni3 0.01750 -0.00287 0.00500
Ni4 -0.09708 0.00763 -0.01419
Cu1 0.00018 0.00032 -0.00010
Cu2 -0.00075 0.00005 -0.00098
Cu3 0.00133 -0.00001 0.00083
Cu4 -0.00467 0.00249 -0.00361
Zn1 0.00056 -0.00017 -0.00004
Zn2 -0.00016 -0.00003 -0.00017
Zn3 0.00014 0.00006 -0.00025
Zn4 0.01977 -0.00298 0.00570
Zn5 -0.00580 0.00216 -0.00396
Zn6 -0.00066 0.00005 -0.00095

Ni4 moved by -0.01500 0.00001 -0.00001
Cl1 -0.00017 -0.00100 0.00105
Cl2 0.00009 -0.00033 -0.00282
Cl3 0.00033 -0.00067 0.00155
Cl4 -0.00005 -0.00081 0.00115
Cl5 -0.00024 0.00039 -0.00046
Cl6 0.00000 0.00210 -0.00099
Cl7 -0.00002 -0.00029 0.00116
Cl8 -0.00011 0.00086 -0.00115
Cl9 0.00016 -0.00030 0.00073
Cl10 0.00001 -0.00009 0.00109
Cl11 0.00019 0.00080 -0.00151
Cl12 0.00017 0.00076 -0.00131
Cl13 -0.00006 -0.00108 0.00103
Cl14 0.00004 0.00049 -0.00110
Cl15 0.00016 -0.00102 0.00137
Cl16 -0.00018 -0.00077 0.00102
Cl17 0.00008 0.00051 -0.00129
Cl18 0.00001 0.00044 -0.00090
Cl19 -0.01229 0.01050 -0.00430
Cl20 0.00022 0.00054 -0.00143
Cl21 0.00006 0.00153 0.00149
Cl22 -0.00912 -0.00616 0.01265
Cl23 -0.01255 -0.00037 -0.01281
Cl24 -0.00032 0.00045 -0.00121
Cl25 -0.00022 -0.00067 0.00139
Cl26 0.00023 0.00064 -0.00066
Cl27 0.00010 -0.00080 0.00105
Cl28 -0.00016 -0.00156 0.00029
Cl29 0.00017 0.00078 -0.00115
Cl30 -0.00015 -0.00018 -0.00121
Cl31 0.00058 -0.00142 0.00093
Cl32 -0.01219 0.01157 -0.00625
Cl33 -0.01255 -0.00249 -0.01170
Cl34 -0.00032 0.00014 0.00147
Cl35 0.00046 0.00125 -0.00077
Cl36 -0.01071 -0.00669 0.01042
Mn1 -0.00150 0.00016 -0.00002
Mn2 0.00082 -0.00050 0.00082
Mn3 0.00018 -0.00022 0.00064
Mn4 -0.00013 0.00036 -0.00023
Ni1 0.00065 0.00031 -0.00025
Ni2 -0.00048 -0.00016 0.00003
Ni3 -0.01842 0.00259 -0.00499
Ni4 0.09683 -0.00784 0.01508
Cu1 -0.00010 -0.00010 -0.00059
Cu2 0.00035 -0.00082 -0.00003
Cu3 -0.00038 0.00058 -0.00004
Cu4 0.00511 -0.00149 0.00366
Zn1 -0.00013 0.00007 0.00014
Zn2 0.00032 0.00027 -0.00002
Zn3 -0.00018 0.00016 -0.00063
Zn4 -0.01995 0.00294 -0.00495
Zn5 0.00575 -0.00270 0.00486
Zn6 -0.00036 -0.00063 -0.00030

Ni4 moved by 0.00289 0.01472 0.00000
Cl1 -0.00030 -0.00092 0.00087
Cl2 0.00102 0.00064 -0.00347
Cl3 0.00028 -0.00066 0.00153
Cl4 -0.00004 -0.00071 0.00057
Cl5 -0.00009 0.00086 -0.00115
Cl6 0.00007 -0.00045 -0.00227
Cl7 -0.00005 -0.00125 0.00095
Cl8 -0.00007 0.00025 -0.00120
Cl9 0.00013 -0.00142 0.00157
Cl10 0.00009 -0.00054 0.00120
Cl11 0.00015 -0.00030 -0.00182
Cl12 0.00020 0.00070 -0.00114
Cl13 -0.00038 -0.00042 0.00074
Cl14 -0.00002 0.00065 -0.00151
Cl15 0.00023 -0.00072 0.00049
Cl16 0.00005 -0.00066 0.00154
Cl17 -0.00002 0.00078 -0.00147
Cl18 0.00002 0.00057 -0.00153
Cl19 -0.00653 0.03254 -0.00943
Cl20 -0.00009 0.00081 -0.00089
Cl21 -0.00004 -0.00328 -0.00043
Cl22 0.00528 0.01482 -0.00448
Cl23 0.00324 0.01197 0.01008
Cl24 -0.00025 -0.00011 -0.00066
Cl25 -0.00022 -0.00223 0.00123
Cl26 0.00025 -0.00059 -0.00083
Cl27 0.00003 -0.00164 0.00073
Cl28 0.00007 -0.00325 -0.00012
Cl29 0.00060 -0.00085 -0.00060
Cl30 0.00032 -0.00168 -0.00152
Cl31 0.00068 -0.00078 0.00025
Cl32 -0.00823 0.03213 -0.01050
Cl33 0.00528 0.01069 0.01357
Cl34 -0.00049 -0.00198 0.00036
Cl35 0.00016 -0.00150 -0.00266
Cl36 0.00446 0.01659 -0.00654
Mn1 -0.00016 0.00362 0.00247
Mn2 0.00039 0.00279 0.00117
Mn3 0.00015 -0.00036 -0.00046
Mn4 -0.00021 -0.00068 0.00021
Ni1 0.00008 -0.00012 0.00009
Ni2 0.00017 0.00101 -0.00032
Ni3 0.00088 -0.00609 0.00496
Ni4 -0.01113 -0.11781 -0.01739
Cu1 0.00013 0.00161 -0.00054
Cu2 -0.00013 0.00250 0.00061
Cu3 0.00047 0.00271 0.00206
Cu4 0.00158 0.01085 0.00867
Zn1 0.00016 -0.00057 -0.00010
Zn2 -0.00008 -0.00008 0.00104
Zn3 0.00003 0.00007 0.00079
Zn4 0.00101 -0.00780 0.00638
Zn5 0.00112 0.01010 0.01017
Zn6 -0.00023 0.00020 -0.00126

Ni4 moved by -0.00289 -0.01472 0.00000
Cl1 -0.00016 -0.00097 0.00146
Cl2 -0.00093 0.00142 0.00079
Cl3 0.00050 -0.00063 0.00160
Cl4 -0.00003 -0.00081 0.00168
Cl5 -0.00021 0.00021 -0.00012
Cl6 0.00000 0.00232 -0.00062
Cl7 0.00005 0.00060 0.00132
Cl8 -0.00013 0.00121 -0.00117
Cl9 -0.00019 0.00010 0.00051
Cl10 -0.00008 0.00012 0.00115
Cl11 0.00004 0.00176 -0.00099
Cl12 0.00016 0.00078 -0.00123
Cl13 0.00001 -0.00147 0.00177
Cl14 0.00000 0.00043 -0.00057
Cl15 0.00022 -0.00113 0.00193
Cl16 -0.00008 -0.00087 0.00072
Cl17 0.00020 0.00038 -0.00104
Cl18 0.00003 0.00040 -0.00036
Cl19 0.00566 -0.03125 0.01091
Cl20 0.00024 0.00022 -0.00101
Cl21 0.00002 0.00245 0.00268
Cl22 -0.00470 -0.01541 0.00624
Cl23 -0.00341 -0.01020 -0.01209
Cl24 -0.00024 0.00073 -0.00185
Cl25 -0.00012 0.00083 0.00106
Cl26 -0.00004 0.00200 -0.00088
Cl27 0.00002 -0.00004 0.00143
Cl28 -0.00035 0.00206 0.00218
Cl29 -0.00011 0.00194 -0.00153
Cl30 -0.00047 0.00289 0.00025
Cl31 -0.00036 -0.00021 0.00273
Cl32 0.00934 -0.03316 0.00804
Cl33 -0.00583 -0.01185 -0.01255
Cl34 0.00017 0.00039 0.00182
Cl35 -0.00008 0.00207 0.00016
Cl36 -0.00474 -0.01546 0.00398
Mn1 -0.00017 -0.00371 -0.00188
Mn2 -0.00016 -0.00273 -0.00026
Mn3 -0.00008 0.00025 0.00059
Mn4 0.00026 0.00082 -0.00067
Ni1 0.00057 0.00036 -0.00094
Ni2 -0.00030 -0.00094 0.00055
Ni3 -0.00186 0.00598 -0.00486
Ni4 0.01100 0.11779 0.01843
Cu1 -0.00005 -0.00140 -0.00015
Cu2 -0.00026 -0.00328 -0.00163
Cu3 0.00048 -0.00214 -0.00128
Cu4 -0.00112 -0.01004 -0.00874
Zn1 0.00027 0.00047 0.00020
Zn2 0.00024 0.00032 -0.00124
Zn3 -0.00008 0.00015 -0.00167
Zn4 -0.00117 0.00755 -0.00569
Zn5 -0.00118 -0.01049 -0.00915
Zn6 -0.00079 -0.00079 0.00001

Ni4 moved by 0.00149 0.00334 0.01455
Cl1 -0.00027 -0.00122 0.00021
Cl2 -0.00030 -0.00158 -0.00101
Cl3 0.00031 -0.00074 0.00076
Cl4 0.00000 -0.00117 -0.00002
Cl5 -0.00011 0.00045 -0.00180
Cl6 -0.00012 -0.00181 -0.00224
Cl7 -0.00004 -0.00073 0.00060
Cl8 -0.00003 0.00071 -0.00158
Cl9 0.00008 -0.00056 0.00123
Cl10 -0.00005 -0.00027 0.00064
Cl11 0.00009 0.00018 -0.00171
Cl12 0.00009 0.00089 -0.00179
Cl13 -0.00041 -0.00073 -0.00011
Cl14 0.00001 0.00026 -0.00217
Cl15 0.00025 -0.00120 -0.00018
Cl16 0.00002 -0.00012 0.00027
Cl17 0.00001 0.00060 -0.00226
Cl18 0.00005 0.00012 -0.00205
Cl19 0.00375 0.00046 0.01166
Cl20 -0.00010 0.00072 -0.00175
Cl21 -0.00117 -0.00264 0.00324
Cl22 -0.00324 0.00076 0.01784
Cl23 0.01151 0.00722 0.03905
Cl24 -0.00032 0.00068 -0.00169
Cl25 -0.00023 -0.00129 0.00153
Cl26 0.00016 0.00023 -0.00064
Cl27 -0.00002 -0.00135 0.00077
Cl28 -0.00020 -0.00105 0.00197
Cl29 0.00040 0.00018 -0.00092
Cl30 0.00018 0.00033 -0.00019
Cl31 -0.00034 -0.00245 0.00172
Cl32 0.00191 0.00326 0.00757
Cl33 0.01242 0.00644 0.03802
Cl34 -0.00045 -0.00289 0.00008
Cl35 -0.00079 -0.00082 0.00012
Cl36 -0.00349 0.00126 0.01474
Mn1 0.00031 0.00303 -0.00015
Mn2 -0.00017 0.00151 0.00016
Mn3 -0.00034 -0.00083 0.00115
Mn4 -0.00006 -0.00012 0.00211
Ni1 0.00014 0.00059 0.00136
Ni2 0.00019 -0.00040 0.00029
Ni3 0.00455 0.00226 -0.00966
Ni4 -0.02222 -0.04126 -0.10573
Cu1 0.00030 0.00020 -0.00020
Cu2 -0.00046 0.00142 -0.00044
Cu3 0.00059 0.00234 0.00007
Cu4 -0.00400 0.01217 -0.00074
Zn1 0.00018 -0.00026 0.00180
Zn2 0.00000 0.00080 0.00251
Zn3 0.00021 0.00098 0.00215
Zn4 0.00594 0.00307 -0.01243
Zn5 -0.00412 0.01293 -0.00237
Zn6 -0.00062 -0.00058 0.00019

Ni4 moved by -0.00149 -0.00334 -0.01455
Cl1 -0.00019 -0.00068 0.00211
Cl2 0.00038 0.00363 -0.00166
Cl3 0.00047 -0.00055 0.00236
Cl4 -0.00006 -0.00035 0.00226
Cl5 -0.00019 0.00062 0.00053
Cl6 0.00019 0.00368 -0.00065
Cl7 0.00004 0.00007 0.00167
Cl8 -0.00016 0.00075 -0.00078
Cl9 -0.00014 -0.00076 0.00085
Cl10 0.00006 -0.00015 0.00171
Cl11 0.00010 0.00128 -0.00111
Cl12 0.00027 0.00059 -0.00057
Cl13 0.00004 -0.00116 0.00263
Cl14 -0.00004 0.00083 0.00009
Cl15 0.00020 -0.00064 0.00260
Cl16 -0.00006 -0.00140 0.00199
Cl17 0.00017 0.00055 -0.00025
Cl18 0.00000 0.00086 0.00016
Cl19 -0.00334 -0.00168 -0.00973
Cl20 0.00024 0.00031 -0.00015
Cl21 0.00115 0.00181 -0.00097
Cl22 0.00366 -0.00143 -0.01596
Cl23 -0.01031 -0.00425 -0.03850
Cl24 -0.00017 -0.00006 -0.00082
Cl25 -0.00012 -0.00011 0.00076
Cl26 0.00006 0.00117 -0.00108
Cl27 0.00007 -0.00033 0.00140
Cl28 -0.00008 -0.00015 0.00009
Cl29 0.00009 0.00091 -0.00122
Cl30 -0.00032 0.00087 -0.00108
Cl31 0.00067 0.00147 0.00125
Cl32 -0.00207 -0.00165 -0.01034
Cl33 -0.01426 -0.00893 -0.03945
Cl34 0.00013 0.00132 0.00211
Cl35 0.00087 0.00138 -0.00265
Cl36 0.00344 -0.00005 -0.01742
Mn1 -0.00064 -0.00312 0.00073
Mn2 0.00040 -0.00146 0.00074
Mn3 0.00041 0.00072 -0.00103
Mn4 0.00011 0.00025 -0.00257
Ni1 0.00051 -0.00034 -0.00221
Ni2 -0.00032 0.00047 -0.00006
Ni3 -0.00551 -0.00238 0.00979
Ni4 0.02192 0.04118 0.10654
Cu1 -0.00022 0.00002 -0.00049
Cu2 0.00006 -0.00219 -0.00057
Cu3 0.00035 -0.00177 0.00073
Cu4 0.00441 -0.01130 0.00073
Zn1 0.00025 0.00016 -0.00171
Zn2 0.00016 -0.00056 -0.00270
Zn3 -0.00026 -0.00076 -0.00303
Zn4 -0.00607 -0.00329 0.01305
Zn5 0.00407 -0.01334 0.00330
Zn6 -0.00040 -0.00001 -0.00144

Cu1 moved by 0.01500 -0.00001 0.00001
Cl1 -0.00022 -0.00223 0.00076
Cl2 0.00011 0.00104 -0.00137
Cl3 0.00037 0.00024 0.00288
Cl4 -0.00016 -0.00081 0.00127
Cl5 -0.00017 0.00154 0.00030
Cl6 -0.00003 0.00096 -0.00141
Cl7 -0.00324 0.00217 -0.00471
Cl8 0.00000 0.00081 -0.00144
Cl9 -0.00006 -0.00064 0.00103
Cl10 0.01291 0.00106 0.01762
Cl11 0.00011 0.00072 -0.00148
Cl12 0.00011 0.00086 -0.00102
Cl13 -0.00019 -0.00093 0.00136
Cl14 -0.00005 0.00038 -0.00075
Cl15 0.00027 -0.00108 0.00114
Cl16 0.00000 -0.00071 0.00111
Cl17 0.00019 0.00063 -0.00127
Cl18 0.00001 0.00050 -0.00108
Cl19 0.00025 -0.00056 0.00085
Cl20 0.00011 -0.00099 -0.00096
Cl21 -0.00007 -0.00051 0.00150
Cl22 0.00004 -0.00045 0.00097
Cl23 -0.00022 0.00071 -0.00124
Cl24 0.01265 -0.01461 0.00647
Cl25 -0.00015 -0.00069 0.00108
Cl26 0.01233 0.00467 0.02115
Cl27 0.01246 -0.02064 0.00879
Cl28 -0.00005 -0.00050 0.00064
Cl29 -0.00320 0.00426 -0.00617
Cl30 0.00009 0.00131 0.00014
Cl31 0.00022 0.00009 0.00203
Cl32 -0.00009 0.00068 -0.00135
Cl33 -0.00010 -0.00045 0.00071
Cl34 0.00002 -0.00182 0.00094
Cl35 0.00013 -0.00040 -0.00146
Cl36 0.00007 0.00058 -0.00145
Mn1 -0.00045 -0.00015 0.00021
Mn2 0.00029 0.00009 0.00076
Mn3 0.00021 -0.00032 0.00020
Mn4 -0.00018 0.00014 -0.00062
Ni1 0.00149 -0.00001 -0.00035
Ni2 -0.00033 -0.00006 0.00013
Ni3 -0.00091 0.00013 -0.00025
Ni4 0.00003 -0.00006 0.00066
Cu1 -0.06505 0.02454 -0.04516
Cu2 0.01164 -0.00249 0.00342
Cu3 -0.00257 0.00189 -0.00282
Cu4 0.00086 0.00014 0.00043
Zn1 -0.00496 0.00258 -0.00482
Zn2 0.00047 0.00019 -0.00003
Zn3 -0.00082 0.00062 -0.00097
Zn4 -0.00027 0.00022 0.00023
Zn5 0.00032 -0.00035 0.00049
Zn6 0.01579 -0.00229 0.00289

Cu1 moved by -0.01500 0.00001 -0.00001
Cl1 -0.00024 0.00033 0.00157
Cl2 -0.00004 0.00103 -0.00131
Cl3 0.00041 -0.00152 0.00025
Cl4 0.00010 -0.00072 0.00098
Cl5 -0.00013 -0.00048 -0.00157
Cl6 0.00010 0.00091 -0.00149
Cl7 0.00360 -0.00266 0.00671
Cl8 -0.00019 0.00065 -0.00092
Cl9 -0.00001 -0.00068 0.00105
Cl10 -0.01307 -0.00172 -0.01596
Cl11 0.00007 0.00074 -0.00134
Cl12 0.00025 0.00063 -0.00134
Cl13 -0.00017 -0.00096 0.00117
Cl14 0.00002 0.00070 -0.00133
Cl15 0.00017 -0.00076 0.00128
Cl16 -0.00004 -0.00082 0.00115
Cl17 0.00000 0.00052 -0.00124
Cl18 0.00003 0.00048 -0.00081
Cl19 0.00009 -0.00045 0.00103
Cl20 0.00003 0.00203 -0.00093
Cl21 0.00007 -0.00031 0.00075
Cl22 0.00017 -0.00027 0.00099
Cl23 -0.00021 0.00094 -0.00127
Cl24 -0.01295 0.01452 -0.00883
Cl25 -0.00019 -0.00070 0.00121
Cl26 -0.01229 -0.00312 -0.02234
Cl27 -0.01226 0.01950 -0.00679
Cl28 -0.00023 -0.00071 0.00141
Cl29 0.00332 -0.00332 0.00432
Cl30 -0.00024 -0.00012 -0.00142
Cl31 0.00011 -0.00107 0.00095
Cl32 -0.00004 0.00072 -0.00142
Cl33 -0.00013 -0.00056 0.00092
Cl34 -0.00033 0.00023 0.00124
Cl35 -0.00005 0.00097 -0.00105
Cl36 0.00007 0.00067 -0.00132
Mn1 0.00012 0.00005 0.00038
Mn2 -0.00007 -0.00004 0.00014
Mn3 -0.00013 0.00022 -0.00007
Mn4 0.00022 0.00000 0.00016
Ni1 -0.00084 0.00025 -0.00050
Ni2 0.00020 0.00013 0.00010
Ni3 -0.00001 -0.00026 0.00034
Ni4 -0.00026 -0.00018 0.00018
Cu1 0.06515 -0.02398 0.04465
Cu2 -0.01203 0.00188 -0.00434
Cu3 0.00352 -0.00140 0.00357
Cu4 -0.00043 0.00082 -0.00040
Zn1 0.00539 -0.00261 0.00495
Zn2 -0.00030 0.00006 -0.00016
Zn3 0.00077 -0.00039 0.00009
Zn4 0.00009 -0.00043 0.00044
Zn5 -0.00037 -0.00015 0.00043
Zn6 -0.01682 0.00145 -0.00428

Cu1 moved by 0.00289 0.01472 0.00000
Cl1 -0.00018 -0.00190 0.00069
Cl2 -0.00007 0.00111 -0.00134
Cl3 0.00133 -0.00119 -0.00025
Cl4 0.00002 -0.00176 0.00072
Cl5 -0.00006 -0.00158 -0.00167
Cl6 -0.00006 0.00096 -0.00176
Cl7 -0.00060 0.00586 -0.00087
Cl8 -0.00005 0.00097 -0.00185
Cl9 -0.00002 -0.00060 0.00062
Cl10 0.00335 0.01334 0.01473
Cl11 0.00011 0.00074 -0.00196
Cl12 -0.00006 0.00127 -0.00165
Cl13 -0.00013 -0.00102 0.00136
Cl14 0.00014 -0.00038 -0.00058
Cl15 0.00033 -0.00142 0.00126
Cl16 -0.00013 -0.00060 0.00101
Cl17 0.00010 0.00063 -0.00074
Cl18 -0.00001 -0.00092 -0.00091
Cl19 0.00012 -0.00070 0.00155
Cl20 -0.00011 -0.00174 -0.00224
Cl21 -0.00020 -0.00002 0.00112
Cl22 0.00039 -0.00143 0.00140
Cl23 -0.00013 0.00059 -0.00118
Cl24 -0.01016 0.03863 -0.01108
Cl25 -0.00020 -0.00065 0.00057
Cl26 0.00607 0.01685 0.02022
Cl27 -0.01533 0.05075 -0.01110
Cl28 -0.00007 -0.00024 0.00032
Cl29 -0.00078 0.00695 -0.00217
Cl30 0.00098 0.00068 -0.00121
Cl31 0.00074 -0.00295 0.00052
Cl32 -0.00001 -0.00008 -0.00177
Cl33 -0.00005 -0.00178 0.00079
Cl34 -0.00034 -0.00189 0.00000
Cl35 -0.00042 -0.00066 -0.00217
Cl36 0.00012 -0.00023 -0.00149
Mn1 -0.00040 -0.00032 0.00098
Mn2 0.00019 0.00005 0.00167
Mn3 -0.00021 -0.00085 0.00038
Mn4 0.00025 -0.00021 -0.00079
Ni1 0.00021 0.00300 0.00133
Ni2 -0.00026 -0.00009 0.00101
Ni3 -0.00028 0.00263 0.00119
Ni4 0.00012 0.00136 0.00020
Cu1 0.01141 -0.13538 -0.03259
Cu2 0.00059 -0.00551 0.00297
Cu3 0.00170 0.01080 0.01055
Cu4 -0.00002 0.00232 0.00151
Zn1 0.00141 0.01008 0.00930
Zn2 0.00026 0.00141 -0.00063
Zn3 0.00027 0.00273 0.00025
Zn4 0.00011 0.00009 -0.00031
Zn5 -0.00009 -0.00092 0.00040
Zn6 0.00008 -0.00678 0.00370

Cu1 moved by -0.00289 -0.01472 0.00000
Cl1 -0.00028 -0.00002 0.00163
Cl2 0.00014 0.00095 -0.00134
Cl3 -0.00056 -0.00012 0.00338
Cl4 -0.00008 0.00024 0.00153
Cl5 -0.00024 0.00264 0.00040
Cl6 0.00013 0.00090 -0.00113
Cl7 0.00067 -0.00650 0.00310
Cl8 -0.00015 0.00049 -0.00051
Cl9 -0.00004 -0.00073 0.00146
Cl10 -0.00362 -0.01396 -0.01305
Cl11 0.00007 0.00072 -0.00086
Cl12 0.00042 0.00021 -0.00071
Cl13 -0.00024 -0.00087 0.00116
Cl14 -0.00016 0.00146 -0.00149
Cl15 0.00012 -0.00043 0.00117
Cl16 0.00009 -0.00094 0.00125
Cl17 0.00008 0.00053 -0.00177
Cl18 0.00005 0.00189 -0.00098
Cl19 0.00022 -0.00031 0.00032
Cl20 0.00027 0.00278 0.00035
Cl21 0.00019 -0.00081 0.00114
Cl22 -0.00019 0.00072 0.00056
Cl23 -0.00030 0.00106 -0.00133
Cl24 0.01118 -0.04071 0.00900
Cl25 -0.00014 -0.00074 0.00173
Cl26 -0.00567 -0.01536 -0.02115
Cl27 0.01376 -0.04885 0.01267
Cl28 -0.00021 -0.00096 0.00173
Cl29 0.00122 -0.00584 0.00006
Cl30 -0.00112 0.00054 -0.00007
Cl31 -0.00041 0.00198 0.00246
Cl32 -0.00011 0.00148 -0.00100
Cl33 -0.00018 0.00078 0.00084
Cl34 0.00001 0.00032 0.00218
Cl35 0.00050 0.00124 -0.00033
Cl36 0.00002 0.00147 -0.00129
Mn1 0.00006 0.00022 -0.00039
Mn2 0.00004 0.00000 -0.00077
Mn3 0.00029 0.00074 -0.00026
Mn4 -0.00020 0.00034 0.00033
Ni1 0.00043 -0.00275 -0.00219
Ni2 0.00013 0.00016 -0.00078
Ni3 -0.00064 -0.00277 -0.00109
Ni4 -0.00035 -0.00160 0.00064
Cu1 -0.01113 0.13475 0.03194
Cu2 -0.00098 0.00471 -0.00397
Cu3 -0.00078 -0.01007 -0.00964
Cu4 0.00045 -0.00138 -0.00148
Zn1 -0.00097 -0.01026 -0.00930
Zn2 -0.00009 -0.00117 0.00043
Zn3 -0.00032 -0.00250 -0.00114
Zn4 -0.00030 -0.00030 0.00098
Zn5 0.00004 0.00042 0.00053
Zn6 -0.00111 0.00621 -0.00498

Cu1 moved by 0.00149 0.00334 0.01455
Cl1 -0.00031 -0.00349 0.00052
Cl2 -0.00003 0.00102 -0.00210
Cl3 0.00016 -0.00278 0.00197
Cl4 -0.00002 -0.00137 0.00089
Cl5 -0.00021 0.00060 0.00035
Cl6 -0.00003 0.00069 -0.00238
Cl7 0.00010 0.00109 0.00686
Cl8 -0.00003 0.00061 -0.00235
Cl9 0.00001 -0.00089 0.00013
Cl10 0.01556 0.00948 0.04827
Cl11 0.00014 0.00036 -0.00240
Cl12 -0.00003 0.00100 -0.00222
Cl13 -0.00029 -0.00084 0.00074
Cl14 0.00005 0.00057 -0.00077
Cl15 0.00031 -0.00109 0.00082
Cl16 -0.00006 -0.00076 0.00039
Cl17 0.00007 0.00123 -0.00180
Cl18 -0.00004 -0.00012 -0.00063
Cl19 0.00015 -0.00014 0.00051
Cl20 -0.00093 -0.00142 0.00074
Cl21 -0.00013 -0.00012 0.00038
Cl22 0.00033 -0.00071 0.00123
Cl23 -0.00027 0.00092 -0.00169
Cl24 0.00511 0.00049 0.01095
Cl25 -0.00020 -0.00106 0.00012
Cl26 0.02130 0.01659 0.06177
Cl27 0.00371 0.00136 0.01252
Cl28 -0.00007 -0.00064 -0.00020
Cl29 -0.00013 0.00135 0.00503
Cl30 -0.00020 -0.00075 -0.00020
Cl31 0.00051 -0.00095 0.00222
Cl32 -0.00010 0.00026 -0.00165
Cl33 -0.00020 -0.00102 0.00096
Cl34 -0.00124 -0.00143 0.00211
Cl35 -0.00035 -0.00199 -0.00224
Cl36 0.00016 0.00031 -0.00172
Mn1 -0.00041 0.00041 0.00225
Mn2 0.00035 0.00084 0.00279
Mn3 -0.00003 -0.00038 0.00198
Mn4 -0.00027 -0.00058 0.00053
Ni1 0.00080 0.00257 -0.00075
Ni2 -0.00022 0.00052 0.00201
Ni3 -0.00079 0.00178 -0.00007
Ni4 0.00019 -0.00002 0.00055
Cu1 -0.04456 -0.05272 -0.12604
Cu2 0.00333 0.00103 -0.00800
Cu3 -0.00294 0.01336 -0.00095
Cu4 0.00060 0.00223 -0.00046
Zn1 -0.00372 0.01257 -0.00247
Zn2 0.00040 -0.00008 0.00005
Zn3 -0.00043 0.00167 -0.00078
Zn4 -0.00032 -0.00063 0.00100
Zn5 -0.00001 -0.00066 0.00215
Zn6 0.00521 0.00174 -0.01090

Cu1 moved by -0.00149 -0.00334 -0.01455
Cl1 -0.00015 0.00159 0.00181
Cl2 0.00010 0.00104 -0.00057
Cl3 0.00061 0.00149 0.00115
Cl4 -0.00005 -0.00015 0.00136
Cl5 -0.00009 0.00047 -0.00163
Cl6 0.00010 0.00118 -0.00052
Cl7 -0.00009 -0.00174 -0.00456
Cl8 -0.00017 0.00085 -0.00001
Cl9 -0.00007 -0.00044 0.00195
Cl10 -0.01753 -0.01147 -0.04958
Cl11 0.00005 0.00110 -0.00042
Cl12 0.00039 0.00048 -0.00014
Cl13 -0.00007 -0.00105 0.00178
Cl14 -0.00007 0.00052 -0.00131
Cl15 0.00014 -0.00075 0.00160
Cl16 0.00002 -0.00077 0.00187
Cl17 0.00011 -0.00008 -0.00070
Cl18 0.00008 0.00110 -0.00127
Cl19 0.00019 -0.00087 0.00137
Cl20 0.00109 0.00246 -0.00265
Cl21 0.00012 -0.00070 0.00188
Cl22 -0.00013 -0.00001 0.00074
Cl23 -0.00016 0.00074 -0.00082
Cl24 -0.00559 0.00022 -0.01354
Cl25 -0.00014 -0.00034 0.00217
Cl26 -0.01911 -0.01325 -0.05886
Cl27 -0.00365 -0.00318 -0.01037
Cl28 -0.00021 -0.00056 0.00225
Cl29 0.00061 -0.00025 -0.00717
Cl30 0.00006 0.00196 -0.00107
Cl31 -0.00019 -0.00002 0.00076
Cl32 -0.00002 0.00114 -0.00111
Cl33 -0.00003 0.00002 0.00067
Cl34 0.00090 -0.00016 0.00010
Cl35 0.00042 0.00255 -0.00027
Cl36 -0.00001 0.00094 -0.00105
Mn1 0.00007 -0.00052 -0.00166
Mn2 -0.00012 -0.00079 -0.00188
Mn3 0.00011 0.00028 -0.00185
Mn4 0.00032 0.00072 -0.00098
Ni1 -0.00015 -0.00233 -0.00009
Ni2 0.00009 -0.00044 -0.00177
Ni3 -0.00014 -0.00191 0.00016
Ni4 -0.00041 -0.00022 0.00028
Cu1 0.04461 0.05260 0.12441
Cu2 -0.00367 -0.00181 0.00692
Cu3 0.00389 -0.01269 0.00177
Cu4 -0.00016 -0.00128 0.00047
Zn1 0.00416 -0.01276 0.00258
Zn2 -0.00024 0.00033 -0.00023
Zn3 0.00039 -0.00146 -0.00009
Zn4 0.00014 0.00042 -0.00034
Zn5 -0.00003 0.00015 -0.00122
Zn6 -0.00631 -0.00234 0.00971

Cu2 moved by 0.01500 -0.00001 0.00001
Cl1 -0.00031 -0.00094 0.00128
Cl2 0.00002 0.00099 -0.00133
Cl3 0.00035 -0.00167 0.00118
Cl4 0.00002 -0.00084 0.00107
Cl5 -0.00014 0.00058 -0.00076
Cl6 0.00009 0.00093 -0.00150
Cl7 0.01268 0.00164 0.02043
Cl8 -0.00008 0.00071 -0.00128
Cl9 -0.00001 -0.00068 0.00093
Cl10 0.00032 0.00020 0.00229
Cl11 0.00005 0.00073 -0.00144
Cl12 0.00025 0.00079 -0.00157
Cl13 -0.00015 -0.00092 0.00121
Cl14 0.00006 0.00059 -0.00112
Cl15 0.00021 -0.00093 0.00125
Cl16 -0.00007 -0.00076 0.00110
Cl17 0.00004 0.00061 -0.00104
Cl18 0.00003 0.00041 -0.00080
Cl19 0.00015 -0.00059 0.00098
Cl20 -0.00003 0.00143 -0.00018
Cl21 0.00008 -0.00042 0.00100
Cl22 0.00012 -0.00027 0.00083
Cl23 -0.00018 0.00080 -0.00133
Cl24 0.00014 -0.00080 -0.00099
Cl25 -0.00011 -0.00066 0.00078
Cl26 -0.00236 0.00323 -0.00560
Cl27 -0.00219 0.00213 -0.00372
Cl28 -0.00016 -0.00063 0.00125
Cl29 0.01309 -0.01738 0.00746
Cl30 0.01129 0.00324 0.01836
Cl31 0.00033 -0.00140 0.00155
Cl32 -0.00014 0.00007 -0.00164
Cl33 -0.00029 0.00017 0.00133
Cl34 0.01155 -0.01787 0.00854
Cl35 0.00020 0.00074 -0.00047
Cl36 0.00000 0.00062 -0.00135
Mn1 0.00008 -0.00019 0.00046
Mn2 -0.00013 -0.00004 0.00047
Mn3 -0.00022 -0.00015 0.00010
Mn4 0.00025 -0.00017 -0.00004
Ni1 -0.00032 0.00041 -0.00080
Ni2 0.00017 0.00017 0.00047
Ni3 0.00029 -0.00029 0.00024
Ni4 -0.00066 0.00005 0.00017
Cu1 0.01188 -0.00150 0.00235
Cu2 -0.06166 0.02473 -0.04515
Cu3 0.01178 -0.00121 0.00331
Cu4 -0.00270 0.00233 -0.00371
Zn1 0.00118 -0.00022 0.00006
Zn2 -0.00013 0.00023 -0.00026
Zn3 0.00025 0.00012 -0.00027
Zn4 0.00011 -0.00010 0.00060
Zn5 -0.00021 -0.00007 0.00040
Zn6 -0.00481 0.00205 -0.00512

Cu2 moved by -0.01500 0.00001 -0.00001
Cl1 -0.00016 -0.00096 0.00104
Cl2 0.00005 0.00107 -0.00135
Cl3 0.00043 0.00037 0.00194
Cl4 -0.00008 -0.00069 0.00118
Cl5 -0.00016 0.00049 -0.00051
Cl6 -0.00002 0.00094 -0.00139
Cl7 -0.01265 -0.00246 -0.01873
Cl8 -0.00011 0.00075 -0.00108
Cl9 -0.00005 -0.00065 0.00114
Cl10 -0.00030 -0.00060 0.00006
Cl11 0.00014 0.00074 -0.00138
Cl12 0.00012 0.00069 -0.00080
Cl13 -0.00022 -0.00096 0.00131
Cl14 -0.00008 0.00049 -0.00096
Cl15 0.00024 -0.00091 0.00117
Cl16 0.00003 -0.00078 0.00116
Cl17 0.00013 0.00055 -0.00147
Cl18 0.00002 0.00056 -0.00109
Cl19 0.00019 -0.00041 0.00090
Cl20 0.00018 -0.00040 -0.00173
Cl21 -0.00009 -0.00040 0.00127
Cl22 0.00008 -0.00045 0.00113
Cl23 -0.00025 0.00086 -0.00118
Cl24 -0.00064 0.00144 -0.00151
Cl25 -0.00023 -0.00074 0.00152
Cl26 0.00228 -0.00196 0.00413
Cl27 0.00254 -0.00366 0.00563
Cl28 -0.00012 -0.00057 0.00080
Cl29 -0.01261 0.01787 -0.00943
Cl30 -0.01154 -0.00189 -0.01916
Cl31 0.00001 0.00040 0.00140
Cl32 0.00002 0.00135 -0.00112
Cl33 0.00004 -0.00116 0.00031
Cl34 -0.01178 0.01681 -0.00649
Cl35 -0.00014 -0.00020 -0.00206
Cl36 0.00014 0.00062 -0.00143
Mn1 -0.00042 0.00009 0.00012
Mn2 0.00036 0.00010 0.00043
Mn3 0.00029 0.00004 0.00002
Mn4 -0.00020 0.00030 -0.00042
Ni1 0.00096 -0.00016 -0.00004
Ni2 -0.00030 -0.00009 -0.00024
Ni3 -0.00121 0.00018 -0.00013
Ni4 0.00043 -0.00030 0.00067
Cu1 -0.01180 0.00153 -0.00314
Cu2 0.06126 -0.02538 0.04420
Cu3 -0.01084 0.00196 -0.00241
Cu4 0.00314 -0.00148 0.00369
Zn1 -0.00075 0.00011 0.00003
Zn2 0.00029 0.00002 0.00006
Zn3 -0.00029 0.00009 -0.00061
Zn4 -0.00029 -0.00011 0.00006
Zn5 0.00017 -0.00044 0.00053
Zn6 0.00379 -0.00256 0.00391

Cu2 moved by 0.00289 0.01472 0.00000
Cl1 -0.00013 -0.00176 0.00089
Cl2 0.00011 0.00088 -0.00121
Cl3 0.00048 -0.00125 0.00125
Cl4 0.00006 -0.00120 0.00114
Cl5 -0.00013 -0.00071 -0.00060
Cl6 -0.00008 0.00103 -0.00143
Cl7 0.00406 0.01510 0.01667
Cl8 -0.00007 0.00074 -0.00170
Cl9 -0.00003 -0.00060 0.00047
Cl10 0.00136 -0.00051 -0.00002
Cl11 0.00006 0.00078 -0.00167
Cl12 0.00021 0.00090 -0.00194
Cl13 -0.00032 -0.00081 0.00114
Cl14 -0.00006 0.00062 -0.00060
Cl15 0.00028 -0.00095 0.00130
Cl16 -0.00004 -0.00074 0.00076
Cl17 -0.00021 0.00119 -0.00161
Cl18 0.00019 -0.00012 -0.00051
Cl19 0.00043 -0.00161 0.00142
Cl20 0.00016 -0.00153 -0.00203
Cl21 -0.00013 -0.00059 0.00178
Cl22 0.00006 -0.00170 0.00105
Cl23 -0.00014 -0.00003 -0.00132
Cl24 -0.00083 -0.00134 -0.00238
Cl25 -0.00012 -0.00045 0.00046
Cl26 -0.00011 0.00556 -0.00240
Cl27 -0.00013 0.00427 -0.00039
Cl28 -0.00035 -0.00011 0.00097
Cl29 -0.01219 0.04601 -0.01240
Cl30 0.00525 0.01545 0.01796
Cl31 -0.00002 -0.00142 0.00078
Cl32 -0.00051 -0.00049 -0.00214
Cl33 0.00056 -0.00289 -0.00034
Cl34 -0.01501 0.04869 -0.01109
Cl35 0.00115 0.00036 -0.00195
Cl36 0.00015 -0.00031 -0.00181
Mn1 -0.00031 -0.00080 0.00030
Mn2 -0.00009 -0.00028 0.00114
Mn3 -0.00013 -0.00020 0.00100
Mn4 -0.00016 -0.00068 0.00014
Ni1 0.00069 0.00196 0.00024
Ni2 0.00007 0.00016 0.00118
Ni3 -0.00074 0.00192 0.00141
Ni4 0.00021 0.00271 0.00151
Cu1 0.00016 -0.00487 0.00291
Cu2 0.01251 -0.14178 -0.03121
Cu3 0.00114 -0.00508 0.00279
Cu4 0.00116 0.01099 0.01012
Zn1 0.00000 0.00287 0.00193
Zn2 0.00030 -0.00022 -0.00061
Zn3 0.00012 0.00115 -0.00096
Zn4 0.00008 0.00157 -0.00019
Zn5 0.00025 -0.00018 -0.00025
Zn6 0.00079 0.01031 0.01007

Cu2 moved by -0.00289 -0.01472 0.00000
Cl1 -0.00033 -0.00013 0.00144
Cl2 -0.00004 0.00118 -0.00146
Cl3 0.00031 -0.00005 0.00187
Cl4 -0.00012 -0.00033 0.00111
Cl5 -0.00017 0.00178 -0.00067
Cl6 0.00015 0.00083 -0.00146
Cl7 -0.00423 -0.01583 -0.01503
Cl8 -0.00012 0.00072 -0.00066
Cl9 -0.00003 -0.00072 0.00161
Cl10 -0.00136 0.00009 0.00239
Cl11 0.00013 0.00068 -0.00114
Cl12 0.00015 0.00058 -0.00042
Cl13 -0.00004 -0.00107 0.00138
Cl14 0.00004 0.00046 -0.00147
Cl15 0.00017 -0.00089 0.00113
Cl16 0.00000 -0.00079 0.00150
Cl17 0.00039 -0.00004 -0.00090
Cl18 -0.00015 0.00110 -0.00137
Cl19 -0.00010 0.00060 0.00046
Cl20 -0.00002 0.00256 0.00013
Cl21 0.00012 -0.00024 0.00048
Cl22 0.00015 0.00098 0.00090
Cl23 -0.00029 0.00169 -0.00119
Cl24 0.00036 0.00196 -0.00013
Cl25 -0.00022 -0.00094 0.00183
Cl26 0.00027 -0.00415 0.00069
Cl27 0.00023 -0.00595 0.00253
Cl28 0.00007 -0.00110 0.00108
Cl29 0.01431 -0.04823 0.01094
Cl30 -0.00520 -0.01412 -0.01849
Cl31 0.00035 0.00044 0.00218
Cl32 0.00040 0.00191 -0.00062
Cl33 -0.00080 0.00190 0.00198
Cl34 0.01312 -0.04682 0.01271
Cl35 -0.00108 0.00020 -0.00057
Cl36 -0.00001 0.00156 -0.00096
Mn1 -0.00003 0.00070 0.00029
Mn2 0.00032 0.00033 -0.00024
Mn3 0.00021 0.00010 -0.00088
Mn4 0.00021 0.00081 -0.00061
Ni1 -0.00005 -0.00171 -0.00110
Ni2 -0.00019 -0.00008 -0.00095
Ni3 -0.00018 -0.00206 -0.00131
Ni4 -0.00043 -0.00296 -0.00067
Cu1 -0.00010 0.00510 -0.00361
Cu2 -0.01299 0.14081 0.02996
Cu3 -0.00019 0.00564 -0.00197
Cu4 -0.00075 -0.00990 -0.00999
Zn1 0.00042 -0.00297 -0.00185
Zn2 -0.00014 0.00046 0.00041
Zn3 -0.00016 -0.00094 0.00008
Zn4 -0.00027 -0.00178 0.00086
Zn5 -0.00030 -0.00032 0.00118
Zn6 -0.00180 -0.01103 -0.01144

Cu2 moved by 0.00149 0.00334 0.01455
Cl1 -0.00026 -0.00151 0.00101
Cl2 -0.00003 0.00107 -0.00179
Cl3 0.00026 -0.00318 0.00095
Cl4 0.00010 -0.00083 0.00085
Cl5 -0.00023 0.00006 -0.00028
Cl6 -0.00004 0.00089 -0.00217
Cl7 0.01803 0.01150 0.05662
Cl8 -0.00006 0.00041 -0.00214
Cl9 -0.00001 -0.00094 0.00005
Cl10 0.00033 -0.00190 0.00174
Cl11 0.00008 0.00049 -0.00219
Cl12 0.00020 0.00057 -0.00246
Cl13 -0.00029 -0.00093 0.00044
Cl14 -0.00004 0.00121 -0.00152
Cl15 0.00013 -0.00076 0.00077
Cl16 -0.00002 -0.00101 0.00027
Cl17 -0.00016 0.00104 -0.00219
Cl18 0.00017 0.00056 -0.00059
Cl19 0.00038 -0.00087 0.00116
Cl20 -0.00007 0.00083 0.00015
Cl21 -0.00007 0.00001 0.00075
Cl22 0.00004 -0.00098 0.00121
Cl23 -0.00010 0.00051 -0.00163
Cl24 -0.00146 -0.00104 0.00008
Cl25 -0.00015 -0.00082 -0.00003
Cl26 -0.00069 0.00150 0.00378
Cl27 -0.00068 -0.00015 0.00565
Cl28 -0.00030 -0.00033 0.00034
Cl29 0.00554 0.00016 0.01270
Cl30 0.01985 0.01473 0.05894
Cl31 -0.00106 -0.00126 0.00262
Cl32 -0.00071 -0.00164 -0.00233
Cl33 -0.00001 -0.00079 0.00124
Cl34 0.00364 0.00057 0.01244
Cl35 -0.00001 -0.00070 -0.00075
Cl36 0.00009 0.00008 -0.00167
Mn1 -0.00017 -0.00038 0.00190
Mn2 -0.00008 0.00041 0.00229
Mn3 -0.00013 0.00042 0.00211
Mn4 -0.00004 -0.00036 0.00166
Ni1 -0.00011 0.00135 -0.00093
Ni2 0.00023 0.00077 0.00215
Ni3 0.00008 0.00167 -0.00036
Ni4 -0.00053 0.00173 0.00049
Cu1 0.00447 0.00159 -0.00789
Cu2 -0.04393 -0.05288 -0.13301
Cu3 0.00399 0.00076 -0.00663
Cu4 -0.00260 0.01365 -0.00160
Zn1 0.00082 0.00254 -0.00052
Zn2 -0.00021 -0.00073 0.00057
Zn3 0.00030 -0.00019 -0.00044
Zn4 0.00021 0.00006 0.00052
Zn5 -0.00025 -0.00069 0.00111
Zn6 -0.00444 0.01376 -0.00347

Cu2 moved by -0.00149 -0.00334 -0.01455
Cl1 -0.00020 -0.00038 0.00131
Cl2 0.00010 0.00099 -0.00088
Cl3 0.00052 0.00190 0.00217
Cl4 -0.00017 -0.00069 0.00140
Cl5 -0.00007 0.00101 -0.00100
Cl6 0.00011 0.00097 -0.00073
Cl7 -0.02006 -0.01385 -0.05888
Cl8 -0.00013 0.00106 -0.00022
Cl9 -0.00005 -0.00039 0.00203
Cl10 -0.00034 0.00148 0.00060
Cl11 0.00010 0.00097 -0.00063
Cl12 0.00016 0.00091 0.00009
Cl13 -0.00007 -0.00096 0.00208
Cl14 0.00002 -0.00013 -0.00056
Cl15 0.00031 -0.00108 0.00166
Cl16 -0.00002 -0.00053 0.00200
Cl17 0.00034 0.00011 -0.00032
Cl18 -0.00012 0.00042 -0.00130
Cl19 -0.00005 -0.00014 0.00072
Cl20 0.00021 0.00020 -0.00205
Cl21 0.00007 -0.00083 0.00150
Cl22 0.00016 0.00026 0.00075
Cl23 -0.00033 0.00115 -0.00088
Cl24 0.00099 0.00168 -0.00261
Cl25 -0.00020 -0.00057 0.00232
Cl26 0.00089 -0.00008 -0.00552
Cl27 0.00074 -0.00154 -0.00347
Cl28 0.00002 -0.00087 0.00171
Cl29 -0.00507 0.00109 -0.01489
Cl30 -0.01813 -0.01167 -0.05577
Cl31 0.00138 0.00026 0.00037
Cl32 0.00060 0.00304 -0.00042
Cl33 -0.00024 -0.00020 0.00039
Cl34 -0.00395 -0.00229 -0.01026
Cl35 0.00009 0.00126 -0.00175
Cl36 0.00005 0.00116 -0.00110
Mn1 -0.00016 0.00027 -0.00132
Mn2 0.00030 -0.00036 -0.00139
Mn3 0.00021 -0.00052 -0.00198
Mn4 0.00009 0.00050 -0.00212
Ni1 0.00076 -0.00112 0.00008
Ni2 -0.00036 -0.00070 -0.00192
Ni3 -0.00100 -0.00179 0.00045
Ni4 0.00030 -0.00197 0.00034
Cu1 -0.00444 -0.00137 0.00725
Cu2 0.04371 0.05195 0.13213
Cu3 -0.00299 -0.00018 0.00737
Cu4 0.00304 -0.01262 0.00164
Zn1 -0.00039 -0.00264 0.00062
Zn2 0.00038 0.00097 -0.00076
Zn3 -0.00035 0.00041 -0.00044
Zn4 -0.00039 -0.00027 0.00014
Zn5 0.00020 0.00018 -0.00019
Zn6 0.00343 -0.01447 0.00223

Cu3 moved by 0.01500 -0.00001 0.00001
Cl1 -0.00023 -0.00102 0.00105
Cl2 0.00007 0.00094 -0.00143
Cl3 0.00031 -0.00061 0.00165
Cl4 -0.00005 -0.00082 0.00113
Cl5 -0.00019 0.00050 -0.00057
Cl6 0.00002 0.00093 -0.00142
Cl7 0.00017 0.00017 0.00196
Cl8 -0.00013 0.00073 -0.00122
Cl9 0.00008 -0.00061 0.00069
Cl10 -0.00004 -0.00089 0.00090
Cl11 0.00013 0.00076 -0.00145
Cl12 0.00020 0.00071 -0.00129
Cl13 -0.00024 -0.00094 0.00124
Cl14 -0.00004 0.00051 -0.00082
Cl15 0.00028 -0.00091 0.00114
Cl16 0.00001 -0.00080 0.00103
Cl17 0.00018 0.00065 -0.00167
Cl18 0.00008 0.00048 -0.00106
Cl19 0.00017 -0.00043 0.00082
Cl20 0.00011 0.00061 -0.00110
Cl21 -0.00003 -0.00049 0.00128
Cl22 0.00015 0.00022 0.00168
Cl23 -0.00031 0.00081 -0.00117
Cl24 -0.00034 0.00100 -0.00071
Cl25 -0.00021 -0.00065 0.00131
Cl26 0.01191 -0.01707 0.00664
Cl27 0.01167 0.00182 0.01995
Cl28 -0.00007 -0.00054 0.00095
Cl29 0.00040 -0.00036 -0.00099
Cl30 -0.00270 0.00339 -0.00511
Cl31 0.01289 -0.01847 0.00913
Cl32 0.00030 0.00113 -0.00039
Cl33 0.00035 -0.00159 0.00100
Cl34 -0.00238 0.00186 -0.00388
Cl35 0.01253 0.00340 0.01874
Cl36 0.00015 -0.00016 -0.00152
Mn1 -0.00036 0.00005 0.00009
Mn2 0.00031 -0.00019 0.00067
Mn3 0.00024 0.00008 0.00045
Mn4 -0.00024 0.00002 -0.00019
Ni1 0.00055 0.00011 -0.00018
Ni2 -0.00034 -0.00003 0.00017
Ni3 -0.00423 0.00171 -0.00359
Ni4 0.00074 -0.00028 0.00050
Cu1 -0.00301 0.00202 -0.00397
Cu2 0.01111 -0.00202 0.00223
Cu3 -0.06159 0.02553 -0.04496
Cu4 0.01195 -0.00096 0.00281
Zn1 -0.00031 0.00012 -0.00022
Zn2 0.00036 -0.00001 0.00004
Zn3 -0.00022 0.00028 -0.00053
Zn4 -0.00068 0.00017 -0.00002
Zn5 0.00025 -0.00026 0.00062
Zn6 0.00027 -0.00060 -0.00043

Cu3 moved by -0.01500 0.00001 -0.00001
Cl1 -0.00023 -0.00089 0.00127
Cl2 0.00000 0.00113 -0.00124
Cl3 0.00048 -0.00068 0.00147
Cl4 -0.00002 -0.00071 0.00112
Cl5 -0.00011 0.00057 -0.00071
Cl6 0.00005 0.00093 -0.00148
Cl7 -0.00016 -0.00080 0.00032
Cl8 -0.00007 0.00073 -0.00115
Cl9 -0.00014 -0.00072 0.00139
Cl10 0.00003 0.00045 0.00145
Cl11 0.00006 0.00070 -0.00136
Cl12 0.00016 0.00077 -0.00108
Cl13 -0.00012 -0.00095 0.00129
Cl14 0.00002 0.00058 -0.00126
Cl15 0.00017 -0.00093 0.00129
Cl16 -0.00004 -0.00073 0.00123
Cl17 0.00000 0.00051 -0.00084
Cl18 -0.00004 0.00050 -0.00083
Cl19 0.00017 -0.00058 0.00106
Cl20 0.00003 0.00042 -0.00080
Cl21 0.00003 -0.00034 0.00098
Cl22 0.00005 -0.00094 0.00029
Cl23 -0.00012 0.00085 -0.00135
Cl24 -0.00013 -0.00039 -0.00181
Cl25 -0.00013 -0.00074 0.00097
Cl26 -0.01178 0.01796 -0.00822
Cl27 -0.01151 -0.00364 -0.01827
Cl28 -0.00021 -0.00066 0.00111
Cl29 0.00009 0.00147 -0.00113
Cl30 0.00226 -0.00231 0.00408
Cl31 -0.01255 0.01810 -0.00633
Cl32 -0.00044 0.00025 -0.00238
Cl33 -0.00058 0.00057 0.00062
Cl34 0.00235 -0.00330 0.00582
Cl35 -0.01249 -0.00267 -0.02066
Cl36 -0.00001 0.00142 -0.00125
Mn1 0.00003 -0.00015 0.00050
Mn2 -0.00009 0.00024 0.00023
Mn3 -0.00015 -0.00018 -0.00032
Mn4 0.00028 0.00011 -0.00027
Ni1 0.00010 0.00013 -0.00067
Ni2 0.00021 0.00011 0.00006
Ni3 0.00331 -0.00194 0.00363
Ni4 -0.00097 0.00006 0.00035
Cu1 0.00308 -0.00172 0.00333
Cu2 -0.01151 0.00106 -0.00335
Cu3 0.06252 -0.02508 0.04570
Cu4 -0.01151 0.00209 -0.00269
Zn1 0.00074 -0.00021 0.00032
Zn2 -0.00020 0.00025 -0.00024
Zn3 0.00017 -0.00006 -0.00036
Zn4 0.00050 -0.00038 0.00069
Zn5 -0.00030 -0.00024 0.00030
Zn6 -0.00129 -0.00002 -0.00083

Cu3 moved by 0.00289 0.01472 0.00000
Cl1 -0.00010 -0.00176 0.00120
Cl2 0.00014 0.00052 -0.00131
Cl3 0.00055 -0.00160 0.00114
Cl4 0.00006 -0.00092 0.00121
Cl5 0.00013 -0.00055 -0.00025
Cl6 0.00008 0.00085 -0.00136
Cl7 0.00105 -0.00015 0.00040
Cl8 -0.00009 0.00076 -0.00156
Cl9 0.00005 -0.00045 0.00035
Cl10 -0.00060 -0.00152 0.00030
Cl11 0.00000 0.00087 -0.00152
Cl12 0.00016 0.00076 -0.00178
Cl13 -0.00027 -0.00091 0.00091
Cl14 -0.00018 0.00100 -0.00113
Cl15 0.00010 -0.00080 0.00121
Cl16 -0.00001 -0.00077 0.00060
Cl17 0.00015 0.00094 -0.00198
Cl18 -0.00001 0.00039 -0.00035
Cl19 0.00013 -0.00182 0.00102
Cl20 0.00000 -0.00102 -0.00092
Cl21 0.00014 -0.00132 0.00152
Cl22 0.00030 -0.00247 -0.00011
Cl23 -0.00015 -0.00009 -0.00167
Cl24 0.00044 -0.00238 -0.00249
Cl25 -0.00039 -0.00025 0.00076
Cl26 -0.01306 0.04708 -0.01216
Cl27 0.00515 0.01420 0.01928
Cl28 -0.00015 -0.00053 0.00151
Cl29 0.00005 -0.00053 -0.00179
Cl30 -0.00041 0.00574 -0.00208
Cl31 -0.01420 0.04988 -0.01010
Cl32 0.00139 0.00051 -0.00225
Cl33 -0.00060 -0.00178 -0.00009
Cl34 -0.00035 0.00403 -0.00048
Cl35 0.00499 0.01564 0.01613
Cl36 -0.00016 -0.00039 -0.00212
Mn1 0.00003 -0.00026 -0.00019
Mn2 -0.00009 -0.00072 0.00078
Mn3 0.00013 0.00003 0.00128
Mn4 -0.00020 -0.00020 0.00052
Ni1 0.00050 0.00141 -0.00079
Ni2 -0.00026 -0.00006 0.00096
Ni3 0.00044 0.01123 0.01018
Ni4 -0.00024 0.00233 0.00198
Cu1 0.00108 0.01051 0.00959
Cu2 0.00041 -0.00573 0.00181
Cu3 0.01339 -0.14342 -0.03159
Cu4 0.00018 -0.00461 0.00334
Zn1 0.00049 0.00330 0.00126
Zn2 -0.00005 -0.00065 -0.00011
Zn3 0.00021 0.00011 -0.00108
Zn4 0.00022 0.00247 0.00109
Zn5 0.00014 0.00097 -0.00003
Zn6 -0.00074 0.00215 0.00094

Cu3 moved by -0.00289 -0.01472 0.00000
Cl1 -0.00036 -0.00014 0.00113
Cl2 -0.00006 0.00154 -0.00136
Cl3 0.00023 0.00030 0.00198
Cl4 -0.00013 -0.00061 0.00104
Cl5 -0.00043 0.00162 -0.00102
Cl6 -0.00001 0.00102 -0.00153
Cl7 -0.00106 -0.00050 0.00188
Cl8 -0.00010 0.00070 -0.00080
Cl9 -0.00011 -0.00087 0.00173
Cl10 0.00060 0.00108 0.00204
Cl11 0.00018 0.00059 -0.00130
Cl12 0.00020 0.00072 -0.00059
Cl13 -0.00010 -0.00098 0.00161
Cl14 0.00016 0.00009 -0.00094
Cl15 0.00035 -0.00104 0.00121
Cl16 -0.00003 -0.00077 0.00166
Cl17 0.00003 0.00022 -0.00053
Cl18 0.00005 0.00058 -0.00153
Cl19 0.00021 0.00081 0.00086
Cl20 0.00014 0.00205 -0.00098
Cl21 -0.00015 0.00049 0.00074
Cl22 -0.00009 0.00175 0.00207
Cl23 -0.00028 0.00175 -0.00084
Cl24 -0.00092 0.00299 -0.00003
Cl25 0.00004 -0.00115 0.00153
Cl26 0.01486 -0.04911 0.01101
Cl27 -0.00530 -0.01597 -0.01786
Cl28 -0.00013 -0.00067 0.00054
Cl29 0.00045 0.00162 -0.00034
Cl30 0.00021 -0.00452 0.00083
Cl31 0.01287 -0.04751 0.01241
Cl32 -0.00151 0.00089 -0.00053
Cl33 0.00034 0.00079 0.00172
Cl34 0.00008 -0.00561 0.00266
Cl35 -0.00471 -0.01501 -0.01794
Cl36 0.00030 0.00165 -0.00065
Mn1 -0.00036 0.00016 0.00078
Mn2 0.00032 0.00078 0.00012
Mn3 -0.00005 -0.00013 -0.00116
Mn4 0.00025 0.00033 -0.00098
Ni1 0.00015 -0.00116 -0.00006
Ni2 0.00013 0.00013 -0.00073
Ni3 -0.00140 -0.01120 -0.00997
Ni4 0.00001 -0.00257 -0.00113
Cu1 -0.00097 -0.01045 -0.01039
Cu2 -0.00082 0.00497 -0.00285
Cu3 -0.01237 0.14412 0.03253
Cu4 0.00027 0.00553 -0.00331
Zn1 -0.00007 -0.00339 -0.00117
Zn2 0.00021 0.00088 -0.00009
Zn3 -0.00026 0.00011 0.00019
Zn4 -0.00040 -0.00268 -0.00041
Zn5 -0.00019 -0.00147 0.00096
Zn6 -0.00028 -0.00274 -0.00220

Cu3 moved by 0.00149 0.00334 0.01455
Cl1 -0.00017 -0.00135 0.00079
Cl2 0.00013 0.00085 -0.00171
Cl3 0.00041 -0.00124 0.00125
Cl4 -0.00008 -0.00070 0.00070
Cl5 0.00001 0.00029 -0.00043
Cl6 -0.00008 0.00106 -0.00193
Cl7 -0.00005 -0.00139 0.00161
Cl8 -0.00006 0.00052 -0.00205
Cl9 0.00007 -0.00077 -0.00014
Cl10 -0.00061 -0.00276 0.00014
Cl11 0.00005 0.00076 -0.00211
Cl12 0.00016 0.00039 -0.00221
Cl13 -0.00025 -0.00119 0.00037
Cl14 -0.00013 0.00081 -0.00173
Cl15 0.00016 -0.00094 0.00048
Cl16 0.00003 -0.00114 0.00017
Cl17 0.00016 0.00054 -0.00244
Cl18 0.00001 0.00083 -0.00133
Cl19 0.00011 -0.00111 0.00128
Cl20 -0.00006 -0.00015 -0.00070
Cl21 0.00005 -0.00045 0.00142
Cl22 0.00034 -0.00078 0.00186
Cl23 -0.00020 0.00028 -0.00147
Cl24 0.00005 -0.00013 -0.00076
Cl25 -0.00038 -0.00042 0.00019
Cl26 0.00389 0.00239 0.01057
Cl27 0.01820 0.01200 0.05661
Cl28 -0.00018 0.00007 0.00055
Cl29 -0.00087 -0.00023 0.00016
Cl30 -0.00073 0.00129 0.00392
Cl31 0.00471 -0.00083 0.01392
Cl32 0.00020 -0.00057 -0.00080
Cl33 -0.00143 -0.00158 0.00195
Cl34 -0.00088 -0.00004 0.00578
Cl35 0.02009 0.01566 0.05910
Cl36 0.00000 -0.00176 -0.00189
Mn1 -0.00047 -0.00072 0.00095
Mn2 0.00006 -0.00041 0.00233
Mn3 0.00029 0.00076 0.00236
Mn4 -0.00022 0.00052 0.00165
Ni1 0.00060 0.00021 -0.00035
Ni2 -0.00026 0.00048 0.00195
Ni3 -0.00364 0.01337 -0.00114
Ni4 0.00033 0.00200 0.00005
Cu1 -0.00299 0.01312 -0.00177
Cu2 0.00332 0.00012 -0.00750
Cu3 -0.04407 -0.05395 -0.13321
Cu4 0.00486 0.00195 -0.00775
Zn1 -0.00012 0.00209 0.00011
Zn2 0.00011 -0.00025 0.00152
Zn3 -0.00025 -0.00035 0.00019
Zn4 -0.00050 0.00152 0.00003
Zn5 0.00035 -0.00048 0.00053
Zn6 -0.00005 0.00177 -0.00111

Cu3 moved by -0.00149 -0.00334 -0.01455
Cl1 -0.00029 -0.00055 0.00153
Cl2 -0.00005 0.00121 -0.00096
Cl3 0.00037 -0.00006 0.00187
Cl4 0.00001 -0.00083 0.00154
Cl5 -0.00030 0.00077 -0.00085
Cl6 0.00014 0.00081 -0.00097
Cl7 0.00004 0.00075 0.00066
Cl8 -0.00013 0.00095 -0.00031
Cl9 -0.00013 -0.00056 0.00222
Cl10 0.00061 0.00233 0.00220
Cl11 0.00013 0.00070 -0.00070
Cl12 0.00020 0.00109 -0.00015
Cl13 -0.00012 -0.00070 0.00215
Cl14 0.00011 0.00027 -0.00034
Cl15 0.00029 -0.00090 0.00195
Cl16 -0.00006 -0.00040 0.00209
Cl17 0.00002 0.00062 -0.00006
Cl18 0.00004 0.00014 -0.00056
Cl19 0.00023 0.00009 0.00061
Cl20 0.00020 0.00118 -0.00121
Cl21 -0.00005 -0.00037 0.00084
Cl22 -0.00014 0.00006 0.00011
Cl23 -0.00023 0.00138 -0.00104
Cl24 -0.00053 0.00074 -0.00176
Cl25 0.00004 -0.00098 0.00210
Cl26 -0.00368 -0.00083 -0.01228
Cl27 -0.02005 -0.01553 -0.05890
Cl28 -0.00010 -0.00127 0.00150
Cl29 0.00138 0.00134 -0.00232
Cl30 0.00057 -0.00006 -0.00521
Cl31 -0.00438 -0.00030 -0.01095
Cl32 -0.00030 0.00197 -0.00195
Cl33 0.00118 0.00056 -0.00031
Cl34 0.00057 -0.00155 -0.00357
Cl35 -0.01797 -0.01333 -0.05710
Cl36 0.00014 0.00300 -0.00089
Mn1 0.00013 0.00061 -0.00037
Mn2 0.00017 0.00046 -0.00142
Mn3 -0.00021 -0.00087 -0.00223
Mn4 0.00026 -0.00038 -0.00212
Ni1 0.00004 0.00004 -0.00050
Ni2 0.00013 -0.00041 -0.00171
Ni3 0.00274 -0.01342 0.00127
Ni4 -0.00056 -0.00223 0.00079
Cu1 0.00306 -0.01300 0.00105
Cu2 -0.00377 -0.00090 0.00653
Cu3 0.04485 0.05463 0.13395
Cu4 -0.00437 -0.00101 0.00772
Zn1 0.00055 -0.00219 0.00000
Zn2 0.00005 0.00050 -0.00172
Zn3 0.00021 0.00057 -0.00107
Zn4 0.00032 -0.00172 0.00063
Zn5 -0.00039 -0.00003 0.00039
Zn6 -0.00098 -0.00238 -0.00013

Cu4 moved by 0.01500 -0.00001 0.00001
Cl1 -0.00021 -0.00106 0.00119
Cl2 -0.00007 0.00099 -0.00115
Cl3 0.00038 -0.00076 0.00144
Cl4 0.00004 -0.00077 0.00110
Cl5 -0.00006 0.00047 -0.00072
Cl6 0.00009 0.00079 -0.00148
Cl7 0.00006 -0.00103 0.00088
Cl8 -0.00010 0.00080 -0.00120
Cl9 -0.00014 -0.00053 0.00116
Cl10 -0.00004 -0.00023 0.00120
Cl11 0.00009 0.00076 -0.00133
Cl12 0.00015 0.00077 -0.00120
Cl13 -0.00017 -0.00097 0.00116
Cl14 0.00010 0.00064 -0.00137
Cl15 0.00014 -0.00091 0.00128
Cl16 0.00004 -0.00069 0.00089
Cl17 0.00011 0.00059 -0.00131
Cl18 0.00000 0.00042 -0.00058
Cl19 0.00031 0.00017 0.00187
Cl20 -0.00002 0.00047 -0.00099
Cl21 0.00003 -0.00042 0.00103
Cl22 -0.00010 -0.00117 0.00101
Cl23 -0.00004 -0.00026 -0.00138
Cl24 -0.00025 0.00038 -0.00138
Cl25 -0.00007 -0.00062 0.00116
Cl26 0.00028 -0.00026 -0.00103
Cl27 0.00022 -0.00008 0.00182
Cl28 -0.00016 -0.00078 0.00134
Cl29 0.00029 0.00114 -0.00056
Cl30 0.01221 -0.02024 0.00732
Cl31 -0.00232 0.00376 -0.00372
Cl32 0.01305 0.00275 0.01532
Cl33 0.01214 -0.01403 0.00751
Cl34 0.01261 0.00348 0.02339
Cl35 -0.00293 0.00226 -0.00701
Cl36 -0.00015 0.00104 -0.00066
Mn1 0.00017 -0.00002 0.00034
Mn2 -0.00006 0.00002 0.00004
Mn3 -0.00017 -0.00013 0.00012
Mn4 0.00020 0.00013 0.00006
Ni1 0.00015 0.00045 -0.00051
Ni2 0.00009 -0.00021 0.00020
Ni3 0.01531 -0.00167 0.00356
Ni4 -0.00500 0.00218 -0.00398
Cu1 0.00069 -0.00027 0.00006
Cu2 -0.00312 0.00120 -0.00346
Cu3 0.01220 -0.00214 0.00444
Cu4 -0.06565 0.02352 -0.04490
Zn1 0.00035 0.00005 0.00033
Zn2 -0.00023 0.00001 -0.00019
Zn3 0.00030 0.00004 -0.00041
Zn4 0.00099 -0.00014 0.00026
Zn5 -0.00078 0.00027 -0.00007
Zn6 -0.00092 -0.00011 -0.00085

Cu4 moved by -0.01500 0.00001 -0.00001
Cl1 -0.00025 -0.00084 0.00114
Cl2 0.00014 0.00107 -0.00152
Cl3 0.00040 -0.00054 0.00169
Cl4 -0.00011 -0.00075 0.00115
Cl5 -0.00024 0.00060 -0.00055
Cl6 -0.00002 0.00108 -0.00141
Cl7 -0.00007 0.00037 0.00138
Cl8 -0.00010 0.00066 -0.00116
Cl9 0.00008 -0.00080 0.00092
Cl10 0.00005 -0.00019 0.00115
Cl11 0.00010 0.00071 -0.00148
Cl12 0.00021 0.00071 -0.00117
Cl13 -0.00019 -0.00092 0.00136
Cl14 -0.00012 0.00045 -0.00071
Cl15 0.00030 -0.00094 0.00115
Cl16 -0.00007 -0.00085 0.00138
Cl17 0.00007 0.00056 -0.00120
Cl18 0.00005 0.00056 -0.00130
Cl19 0.00002 -0.00118 0.00002
Cl20 0.00016 0.00056 -0.00091
Cl21 -0.00004 -0.00041 0.00124
Cl22 0.00031 0.00045 0.00094
Cl23 -0.00039 0.00192 -0.00113
Cl24 -0.00024 0.00025 -0.00113
Cl25 -0.00028 -0.00078 0.00113
Cl26 -0.00007 0.00169 -0.00067
Cl27 -0.00016 -0.00157 0.00035
Cl28 -0.00012 -0.00041 0.00072
Cl29 0.00021 -0.00006 -0.00158
Cl30 -0.01254 0.02091 -0.00842
Cl31 0.00305 -0.00456 0.00638
Cl32 -0.01293 -0.00108 -0.01734
Cl33 -0.01264 0.01379 -0.00605
Cl34 -0.01272 -0.00519 -0.02175
Cl35 0.00263 -0.00186 0.00480
Cl36 0.00029 0.00019 -0.00212
Mn1 -0.00051 -0.00008 0.00024
Mn2 0.00029 0.00003 0.00087
Mn3 0.00025 0.00002 0.00001
Mn4 -0.00015 0.00001 -0.00052
Ni1 0.00050 -0.00020 -0.00034
Ni2 -0.00022 0.00029 0.00004
Ni3 -0.01623 0.00178 -0.00333
Ni4 0.00477 -0.00250 0.00477
Cu1 -0.00061 0.00047 -0.00076
Cu2 0.00272 -0.00190 0.00249
Cu3 -0.01125 0.00254 -0.00374
Cu4 0.06606 -0.02300 0.04471
Zn1 0.00008 -0.00014 -0.00024
Zn2 0.00039 0.00023 -0.00001
Zn3 -0.00034 0.00018 -0.00047
Zn4 -0.00117 -0.00006 0.00040
Zn5 0.00074 -0.00078 0.00100
Zn6 -0.00011 -0.00047 -0.00040

Cu4 moved by 0.00289 0.01472 0.00000
Cl1 -0.00016 -0.00121 0.00125
Cl2 0.00013 -0.00003 -0.00174
Cl3 0.00051 -0.00143 0.00154
Cl4 -0.00010 -0.00066 0.00109
Cl5 -0.00017 0.00032 -0.00012
Cl6 0.00011 0.00037 -0.00140
Cl7 -0.00046 -0.00124 0.00022
Cl8 -0.00020 0.00088 -0.00130
Cl9 -0.00026 -0.00011 0.00052
Cl10 0.00007 -0.00111 0.00072
Cl11 0.00016 0.00070 -0.00135
Cl12 0.00017 0.00080 -0.00164
Cl13 -0.00021 -0.00095 0.00061
Cl14 0.00011 0.00091 -0.00172
Cl15 0.00013 -0.00088 0.00089
Cl16 -0.00002 -0.00051 0.00048
Cl17 0.00006 0.00069 -0.00184
Cl18 -0.00010 0.00080 -0.00098
Cl19 0.00033 -0.00281 -0.00009
Cl20 0.00028 -0.00071 -0.00062
Cl21 -0.00006 -0.00212 0.00120
Cl22 -0.00031 -0.00208 -0.00011
Cl23 -0.00044 -0.00066 -0.00211
Cl24 -0.00022 -0.00115 -0.00125
Cl25 -0.00011 -0.00061 0.00167
Cl26 -0.00008 -0.00033 -0.00193
Cl27 0.00107 -0.00075 0.00052
Cl28 0.00007 -0.00154 0.00153
Cl29 0.00077 -0.00210 -0.00212
Cl30 -0.01321 0.04732 -0.01198
Cl31 -0.00089 0.00562 0.00045
Cl32 0.00469 0.01396 0.01287
Cl33 -0.01197 0.03863 -0.00767
Cl34 0.00577 0.01589 0.02182
Cl35 -0.00052 0.00569 -0.00323
Cl36 0.00091 0.00006 -0.00298
Mn1 0.00001 0.00123 -0.00034
Mn2 0.00031 -0.00023 -0.00011
Mn3 -0.00010 -0.00022 0.00111
Mn4 0.00008 0.00007 0.00100
Ni1 0.00052 0.00021 -0.00090
Ni2 -0.00034 -0.00064 0.00034
Ni3 0.00045 -0.00580 0.00388
Ni4 0.00088 0.01045 0.00899
Cu1 -0.00017 0.00195 0.00110
Cu2 0.00112 0.00991 0.00965
Cu3 0.00123 -0.00493 0.00392
Cu4 0.01024 -0.13153 -0.03383
Zn1 0.00043 0.00168 -0.00019
Zn2 -0.00016 -0.00021 0.00066
Zn3 -0.00009 -0.00054 -0.00042
Zn4 -0.00018 0.00341 0.00213
Zn5 0.00025 0.00264 0.00114
Zn6 -0.00034 0.00294 0.00065

Cu4 moved by -0.00289 -0.01472 0.00000
Cl1 -0.00030 -0.00069 0.00108
Cl2 -0.00006 0.00209 -0.00093
Cl3 0.00027 0.00013 0.00159
Cl4 0.00004 -0.00086 0.00116
Cl5 -0.00013 0.00075 -0.00115
Cl6 -0.00005 0.00150 -0.00149
Cl7 0.00045 0.00057 0.00203
Cl8 0.00001 0.00058 -0.00107
Cl9 0.00020 -0.00121 0.00155
Cl10 -0.00006 0.00068 0.00163
Cl11 0.00003 0.00076 -0.00147
Cl12 0.00019 0.00068 -0.00072
Cl13 -0.00016 -0.00094 0.00191
Cl14 -0.00013 0.00018 -0.00036
Cl15 0.00032 -0.00096 0.00154
Cl16 -0.00001 -0.00102 0.00178
Cl17 0.00012 0.00046 -0.00067
Cl18 0.00014 0.00018 -0.00091
Cl19 0.00001 0.00181 0.00197
Cl20 -0.00014 0.00174 -0.00128
Cl21 0.00005 0.00130 0.00106
Cl22 0.00050 0.00136 0.00206
Cl23 0.00001 0.00234 -0.00040
Cl24 -0.00027 0.00177 -0.00126
Cl25 -0.00023 -0.00078 0.00061
Cl26 0.00031 0.00174 0.00023
Cl27 -0.00103 -0.00092 0.00165
Cl28 -0.00036 0.00034 0.00052
Cl29 -0.00027 0.00318 -0.00002
Cl30 0.01463 -0.04965 0.01130
Cl31 0.00127 -0.00663 0.00251
Cl32 -0.00445 -0.01234 -0.01492
Cl33 0.01024 -0.03715 0.00895
Cl34 -0.00626 -0.01754 -0.02042
Cl35 0.00052 -0.00513 0.00077
Cl36 -0.00076 0.00120 0.00020
Mn1 -0.00034 -0.00134 0.00093
Mn2 -0.00008 0.00028 0.00102
Mn3 0.00018 0.00012 -0.00099
Mn4 -0.00003 0.00007 -0.00146
Ni1 0.00013 0.00003 0.00005
Ni2 0.00021 0.00072 -0.00011
Ni3 -0.00136 0.00565 -0.00374
Ni4 -0.00114 -0.01057 -0.00806
Cu1 0.00025 -0.00173 -0.00180
Cu2 -0.00149 -0.01084 -0.01078
Cu3 -0.00029 0.00553 -0.00314
Cu4 -0.01004 0.13347 0.03364
Zn1 0.00000 -0.00177 0.00029
Zn2 0.00033 0.00044 -0.00086
Zn3 0.00004 0.00075 -0.00047
Zn4 0.00000 -0.00362 -0.00145
Zn5 -0.00030 -0.00315 -0.00021
Zn6 -0.00068 -0.00353 -0.00190

Cu4 moved by 0.00149 0.00334 0.01455
Cl1 -0.00031 -0.00090 0.00071
Cl2 0.00005 0.00039 -0.00168
Cl3 0.00047 -0.00101 0.00119
Cl4 -0.00007 -0.00070 0.00043
Cl5 -0.00020 0.00093 -0.00109
Cl6 0.00007 0.00072 -0.00184
Cl7 -0.00034 -0.00278 0.00010
Cl8 -0.00011 0.00071 -0.00194
Cl9 -0.00018 -0.00039 0.00003
Cl10 0.00003 -0.00077 0.00087
Cl11 0.00005 0.00087 -0.00190
Cl12 0.00016 0.00046 -0.00215
Cl13 -0.00018 -0.00134 0.00014
Cl14 0.00011 0.00053 -0.00225
Cl15 0.00017 -0.00115 0.00030
Cl16 0.00002 -0.00094 0.00000
Cl17 0.00010 0.00025 -0.00228
Cl18 -0.00007 0.00069 -0.00167
Cl19 0.00041 -0.00121 0.00162
Cl20 0.00018 0.00027 -0.00068
Cl21 -0.00012 -0.00114 0.00140
Cl22 -0.00082 -0.00207 0.00234
Cl23 -0.00024 -0.00154 -0.00185
Cl24 -0.00032 -0.00028 -0.00101
Cl25 -0.00013 -0.00017 0.00054
Cl26 -0.00095 0.00007 0.00017
Cl27 -0.00010 -0.00218 0.00156
Cl28 -0.00005 -0.00062 0.00126
Cl29 0.00058 0.00014 -0.00024
Cl30 0.00353 0.00338 0.01108
Cl31 -0.00002 0.00002 0.00688
Cl32 0.01806 0.01329 0.04712
Cl33 0.00422 -0.00032 0.01175
Cl34 0.01898 0.01314 0.05865
Cl35 0.00033 0.00178 0.00411
Cl36 0.00011 -0.00106 -0.00095
Mn1 0.00007 -0.00017 0.00042
Mn2 -0.00018 -0.00063 0.00125
Mn3 -0.00006 0.00054 0.00219
Mn4 0.00022 0.00090 0.00209
Ni1 0.00004 -0.00034 0.00002
Ni2 -0.00014 -0.00013 0.00176
Ni3 0.00461 0.00161 -0.00885
Ni4 -0.00366 0.01172 -0.00040
Cu1 0.00043 0.00190 -0.00081
Cu2 -0.00365 0.01264 -0.00206
Cu3 0.00393 0.00173 -0.00718
Cu4 -0.04455 -0.05297 -0.12229
Zn1 0.00057 0.00005 0.00018
Zn2 -0.00016 0.00048 0.00196
Zn3 0.00001 -0.00029 0.00124
Zn4 0.00027 0.00267 0.00015
Zn5 -0.00029 0.00141 0.00033
Zn6 -0.00086 0.00186 -0.00075

Cu4 moved by -0.00149 -0.00334 -0.01455
Cl1 -0.00015 -0.00100 0.00161
Cl2 0.00003 0.00167 -0.00099
Cl3 0.00031 -0.00028 0.00193
Cl4 0.00000 -0.00082 0.00182
Cl5 -0.00010 0.00013 -0.00018
Cl6 0.00000 0.00114 -0.00105
Cl7 0.00034 0.00214 0.00216
Cl8 -0.00008 0.00075 -0.00042
Cl9 0.00012 -0.00093 0.00204
Cl10 -0.00001 0.00035 0.00148
Cl11 0.00014 0.00060 -0.00092
Cl12 0.00020 0.00102 -0.00022
Cl13 -0.00018 -0.00055 0.00238
Cl14 -0.00014 0.00056 0.00017
Cl15 0.00028 -0.00069 0.00213
Cl16 -0.00005 -0.00059 0.00226
Cl17 0.00008 0.00091 -0.00023
Cl18 0.00012 0.00029 -0.00022
Cl19 -0.00008 0.00021 0.00027
Cl20 -0.00003 0.00076 -0.00122
Cl21 0.00011 0.00032 0.00087
Cl22 0.00101 0.00134 -0.00037
Cl23 -0.00019 0.00320 -0.00066
Cl24 -0.00017 0.00090 -0.00151
Cl25 -0.00022 -0.00121 0.00174
Cl26 0.00119 0.00135 -0.00190
Cl27 0.00014 0.00051 0.00060
Cl28 -0.00023 -0.00058 0.00080
Cl29 -0.00008 0.00094 -0.00190
Cl30 -0.00370 -0.00203 -0.01233
Cl31 0.00036 -0.00102 -0.00391
Cl32 -0.01619 -0.01033 -0.04649
Cl33 -0.00451 -0.00075 -0.01009
Cl34 -0.02126 -0.01666 -0.06108
Cl35 -0.00026 -0.00122 -0.00666
Cl36 0.00004 0.00230 -0.00182
Mn1 -0.00041 0.00006 0.00015
Mn2 0.00040 0.00067 -0.00035
Mn3 0.00014 -0.00065 -0.00207
Mn4 -0.00017 -0.00076 -0.00255
Ni1 0.00061 0.00059 -0.00087
Ni2 0.00001 0.00020 -0.00153
Ni3 -0.00546 -0.00173 0.00890
Ni4 0.00345 -0.01189 0.00124
Cu1 -0.00035 -0.00169 0.00013
Cu2 0.00324 -0.01351 0.00102
Cu3 -0.00305 -0.00116 0.00804
Cu4 0.04503 0.05424 0.12352
Zn1 -0.00015 -0.00014 -0.00008
Zn2 0.00033 -0.00024 -0.00216
Zn3 -0.00005 0.00051 -0.00213
Zn4 -0.00045 -0.00287 0.00051
Zn5 0.00024 -0.00191 0.00058
Zn6 -0.00016 -0.00246 -0.00049

Zn1 moved by 0.01500 -0.00001 0.00001
Cl1 0.00675 0.00017 0.01382
Cl2 0.00004 0.00105 -0.00142
Cl3 0.00386 0.00542 -0.01136
Cl4 -0.00050 -0.00002 0.00213
Cl5 0.00692 -0.01126 0.00514
Cl6 0.00008 0.00105 -0.00163
Cl7 -0.00044 -0.00224 0.00052
Cl8 0.00009 0.00073 -0.00107
Cl9 0.00000 -0.00068 0.00117
Cl10 0.00580 -0.00929 0.00595
Cl11 -0.00006 0.00089 -0.00118
Cl12 0.00004 0.00037 -0.00089
Cl13 -0.00029 -0.00098 0.00143
Cl14 -0.00007 0.00158 -0.00021
Cl15 0.00020 -0.00218 0.00072
Cl16 0.00002 -0.00091 0.00112
Cl17 0.00013 0.00050 -0.00148
Cl18 -0.00046 -0.00072 -0.00103
Cl19 0.00028 -0.00037 0.00072
Cl20 0.00322 0.00805 -0.01257
Cl21 0.00000 -0.00035 0.00111
Cl22 -0.00005 -0.00036 0.00142
Cl23 -0.00030 0.00087 -0.00115
Cl24 0.00599 0.00172 0.01028
Cl25 -0.00017 -0.00064 0.00118
Cl26 0.00022 -0.00014 -0.00129
Cl27 0.00007 -0.00006 0.00156
Cl28 -0.00019 -0.00053 0.00107
Cl29 -0.00019 0.00213 0.00025
Cl30 -0.00015 0.00063 -0.00060
Cl31 0.00023 -0.00071 0.00153
Cl32 -0.00005 0.00061 -0.00132
Cl33 -0.00001 -0.00064 0.00077
Cl34 -0.00029 -0.00076 0.00084
Cl35 0.00005 0.00022 -0.00130
Cl36 0.00011 0.00064 -0.00137
Mn1 -0.00040 -0.00023 0.00021
Mn2 0.00027 -0.00032 0.00043
Mn3 0.00041 0.00017 0.00021
Mn4 -0.00077 0.00067 -0.00065
Ni1 0.02016 -0.00258 0.00427
Ni2 -0.00023 0.00014 -0.00034
Ni3 -0.00060 0.00025 -0.00023
Ni4 0.00023 -0.00024 0.00038
Cu1 -0.00513 0.00232 -0.00441
Cu2 0.00077 -0.00079 0.00011
Cu3 -0.00006 0.00067 0.00001
Cu4 0.00035 0.00066 0.00032
Zn1 -0.06050 0.00698 -0.01458
Zn2 0.00152 -0.00003 0.00005
Zn3 -0.00615 0.00293 -0.00551
Zn4 -0.00042 -0.00030 0.00016
Zn5 0.00016 -0.00028 0.00070
Zn6 0.01952 -0.00381 0.00603

Zn1 moved by -0.01500 0.00001 -0.00001
Cl1 -0.00729 -0.00229 -0.01193
Cl2 0.00003 0.00101 -0.00125
Cl3 -0.00177 -0.00626 0.01367
Cl4 0.00043 -0.00148 0.00012
Cl5 -0.00714 0.01184 -0.00636
Cl6 -0.00001 0.00081 -0.00127
Cl7 0.00044 0.00158 0.00174
Cl8 -0.00028 0.00073 -0.00129
Cl9 -0.00006 -0.00064 0.00091
Cl10 -0.00579 0.00918 -0.00361
Cl11 0.00024 0.00057 -0.00163
Cl12 0.00032 0.00111 -0.00147
Cl13 -0.00007 -0.00091 0.00109
Cl14 0.00005 -0.00050 -0.00188
Cl15 0.00025 0.00033 0.00171
Cl16 -0.00006 -0.00063 0.00114
Cl17 0.00005 0.00065 -0.00103
Cl18 0.00050 0.00171 -0.00085
Cl19 0.00005 -0.00064 0.00116
Cl20 -0.00444 -0.00749 0.01153
Cl21 -0.00001 -0.00048 0.00116
Cl22 0.00025 -0.00036 0.00053
Cl23 -0.00013 0.00079 -0.00136
Cl24 -0.00649 -0.00093 -0.01250
Cl25 -0.00017 -0.00076 0.00111
Cl26 0.00000 0.00156 -0.00042
Cl27 -0.00003 -0.00161 0.00061
Cl28 -0.00009 -0.00067 0.00099
Cl29 0.00069 -0.00106 -0.00239
Cl30 0.00000 0.00058 -0.00067
Cl31 0.00011 -0.00027 0.00144
Cl32 -0.00007 0.00079 -0.00145
Cl33 -0.00023 -0.00036 0.00086
Cl34 -0.00002 -0.00081 0.00135
Cl35 0.00002 0.00034 -0.00121
Cl36 0.00003 0.00060 -0.00140
Mn1 0.00006 0.00012 0.00037
Mn2 -0.00004 0.00037 0.00047
Mn3 -0.00032 -0.00027 -0.00008
Mn4 0.00082 -0.00052 0.00020
Ni1 -0.01951 0.00261 -0.00524
Ni2 0.00010 -0.00006 0.00057
Ni3 -0.00032 -0.00039 0.00034
Ni4 -0.00046 0.00001 0.00046
Cu1 0.00521 -0.00215 0.00369
Cu2 -0.00117 0.00002 -0.00113
Cu3 0.00100 -0.00011 0.00078
Cu4 0.00009 0.00027 -0.00030
Zn1 0.06099 -0.00684 0.01474
Zn2 -0.00135 0.00027 -0.00024
Zn3 0.00611 -0.00266 0.00465
Zn4 0.00024 0.00010 0.00051
Zn5 -0.00020 -0.00022 0.00023
Zn6 -0.02054 0.00344 -0.00716

Zn1 moved by 0.00289 0.01472 0.00000
Cl1 0.00338 0.00508 0.01282
Cl2 0.00000 0.00109 -0.00207
Cl3 0.00205 0.00991 -0.00339
Cl4 0.00100 -0.00153 -0.00124
Cl5 -0.00692 0.02387 -0.01117
Cl6 0.00002 0.00123 -0.00227
Cl7 0.00031 -0.00310 -0.00047
Cl8 -0.00004 0.00077 -0.00070
Cl9 0.00000 -0.00074 0.00108
Cl10 -0.00811 0.02721 -0.01035
Cl11 -0.00012 0.00133 -0.00181
Cl12 0.00040 -0.00020 -0.00054
Cl13 -0.00007 -0.00224 0.00075
Cl14 0.00026 -0.00283 -0.00254
Cl15 0.00017 -0.00289 0.00017
Cl16 0.00005 -0.00142 0.00110
Cl17 0.00009 -0.00158 -0.00117
Cl18 -0.00047 -0.00209 -0.00262
Cl19 0.00028 -0.00018 0.00030
Cl20 0.00176 0.01267 -0.00563
Cl21 0.00000 -0.00019 0.00046
Cl22 -0.00003 -0.00010 0.00106
Cl23 -0.00028 0.00092 -0.00156
Cl24 0.00447 0.00736 0.01419
Cl25 -0.00028 -0.00053 0.00098
Cl26 -0.00029 -0.00071 -0.00178
Cl27 0.00054 -0.00354 0.00000
Cl28 -0.00017 -0.00044 0.00047
Cl29 0.00092 0.00069 -0.00250
Cl30 -0.00008 -0.00031 -0.00104
Cl31 0.00058 -0.00209 0.00196
Cl32 -0.00007 0.00041 -0.00139
Cl33 -0.00012 -0.00101 0.00131
Cl34 0.00004 -0.00238 0.00112
Cl35 -0.00007 -0.00063 -0.00148
Cl36 0.00001 0.00064 -0.00142
Mn1 -0.00037 -0.00039 0.00145
Mn2 -0.00012 -0.00081 0.00089
Mn3 0.00026 0.00154 -0.00057
Mn4 0.00038 0.00346 0.00064
Ni1 0.00110 -0.00735 0.00550
Ni2 0.00009 -0.00025 -0.00047
Ni3 -0.00013 0.00044 -0.00055
Ni4 -0.00017 -0.00064 0.00033
Cu1 0.00159 0.01024 0.00926
Cu2 -0.00017 0.00248 0.00157
Cu3 0.00053 0.00368 0.00172
Cu4 0.00034 0.00221 -0.00024
Zn1 -0.00470 -0.08338 -0.02171
Zn2 -0.00001 0.00460 0.00241
Zn3 0.00156 0.01178 0.01048
Zn4 -0.00036 -0.00053 0.00111
Zn5 0.00002 -0.00039 0.00191
Zn6 0.00095 -0.00918 0.00562

Zn1 moved by -0.00289 -0.01472 0.00000
Cl1 -0.00404 -0.00699 -0.01091
Cl2 0.00007 0.00097 -0.00060
Cl3 -0.00104 -0.01123 0.00640
Cl4 -0.00108 -0.00001 0.00350
Cl5 0.00769 -0.02455 0.01026
Cl6 0.00005 0.00064 -0.00063
Cl7 -0.00031 0.00244 0.00272
Cl8 -0.00015 0.00070 -0.00166
Cl9 -0.00006 -0.00059 0.00100
Cl10 0.00707 -0.02566 0.01232
Cl11 0.00031 0.00013 -0.00101
Cl12 -0.00004 0.00168 -0.00182
Cl13 -0.00029 0.00035 0.00177
Cl14 -0.00028 0.00391 0.00046
Cl15 0.00028 0.00103 0.00226
Cl16 -0.00008 -0.00011 0.00117
Cl17 0.00009 0.00274 -0.00134
Cl18 0.00052 0.00306 0.00075
Cl19 0.00006 -0.00083 0.00158
Cl20 -0.00186 -0.01162 0.00386
Cl21 -0.00001 -0.00063 0.00181
Cl22 0.00023 -0.00062 0.00090
Cl23 -0.00015 0.00074 -0.00095
Cl24 -0.00474 -0.00672 -0.01618
Cl25 -0.00006 -0.00086 0.00131
Cl26 0.00051 0.00213 0.00007
Cl27 -0.00049 0.00187 0.00217
Cl28 -0.00011 -0.00076 0.00158
Cl29 -0.00041 0.00041 0.00035
Cl30 -0.00007 0.00153 -0.00024
Cl31 -0.00024 0.00111 0.00100
Cl32 -0.00006 0.00099 -0.00138
Cl33 -0.00012 0.00000 0.00031
Cl34 -0.00036 0.00080 0.00107
Cl35 0.00014 0.00119 -0.00103
Cl36 0.00014 0.00060 -0.00135
Mn1 0.00003 0.00028 -0.00087
Mn2 0.00034 0.00085 0.00002
Mn3 -0.00018 -0.00165 0.00069
Mn4 -0.00033 -0.00332 -0.00111
Ni1 -0.00046 0.00765 -0.00639
Ni2 -0.00022 0.00032 0.00070
Ni3 -0.00080 -0.00057 0.00065
Ni4 -0.00006 0.00040 0.00051
Cu1 -0.00150 -0.00995 -0.00985
Cu2 -0.00023 -0.00326 -0.00258
Cu3 0.00041 -0.00310 -0.00091
Cu4 0.00010 -0.00127 0.00026
Zn1 0.00509 0.08304 0.02170
Zn2 0.00017 -0.00436 -0.00262
Zn3 -0.00161 -0.01164 -0.01149
Zn4 0.00018 0.00033 -0.00044
Zn5 -0.00007 -0.00011 -0.00099
Zn6 -0.00197 0.00852 -0.00684

Zn1 moved by 0.00149 0.00334 0.01455
Cl1 0.00910 0.00099 0.03200
Cl2 0.00006 0.00051 -0.00284
Cl3 -0.00065 0.00065 0.01380
Cl4 -0.00007 -0.00337 0.00177
Cl5 0.00115 0.00203 0.00515
Cl6 0.00004 0.00058 -0.00316
Cl7 -0.00109 -0.00136 0.00326
Cl8 0.00002 0.00137 -0.00217
Cl9 -0.00005 -0.00049 0.00029
Cl10 0.00068 0.00348 0.00596
Cl11 -0.00014 0.00106 -0.00286
Cl12 0.00030 0.00091 -0.00107
Cl13 -0.00023 -0.00170 0.00082
Cl14 -0.00007 -0.00019 -0.00016
Cl15 -0.00002 -0.00425 0.00018
Cl16 0.00004 -0.00080 0.00062
Cl17 -0.00003 -0.00017 -0.00084
Cl18 -0.00123 -0.00197 0.00113
Cl19 0.00029 -0.00065 -0.00058
Cl20 -0.00153 0.00029 0.01040
Cl21 0.00005 -0.00083 -0.00028
Cl22 -0.00006 -0.00017 -0.00002
Cl23 -0.00026 0.00052 -0.00242
Cl24 0.01121 0.00510 0.03463
Cl25 -0.00025 -0.00077 -0.00001
Cl26 -0.00031 -0.00171 -0.00204
Cl27 0.00030 -0.00125 0.00159
Cl28 -0.00014 -0.00096 -0.00035
Cl29 -0.00061 -0.00214 -0.00120
Cl30 -0.00013 -0.00003 -0.00102
Cl31 0.00028 -0.00085 0.00159
Cl32 -0.00012 0.00064 -0.00190
Cl33 -0.00022 -0.00015 0.00037
Cl34 -0.00010 -0.00130 0.00139
Cl35 -0.00006 -0.00005 -0.00185
Cl36 0.00001 0.00064 -0.00228
Mn1 -0.00030 0.00079 0.00324
Mn2 0.00003 -0.00015 0.00328
Mn3 0.00026 -0.00045 0.00045
Mn4 -0.00029 0.00181 -0.00049
Ni1 0.00693 0.00331 -0.01301
Ni2 -0.00052 -0.00080 0.00127
Ni3 -0.00058 -0.00045 0.00084
Ni4 -0.00020 -0.00038 0.00219
Cu1 -0.00464 0.01269 -0.00279
Cu2 -0.00012 0.00211 -0.00101
Cu3 0.00019 0.00233 0.00047
Cu4 0.00053 0.00058 0.00014
Zn1 -0.01844 -0.03730 -0.07059
Zn2 0.00066 0.00376 -0.00060
Zn3 -0.00489 0.01493 -0.00366
Zn4 -0.00030 0.00044 0.00307
Zn5 0.00025 0.00082 0.00371
Zn6 0.00528 0.00233 -0.01442

Zn1 moved by -0.00149 -0.00334 -0.01455
Cl1 -0.01095 -0.00392 -0.03210
Cl2 0.00002 0.00155 0.00017
Cl3 0.00151 -0.00192 -0.01063
Cl4 0.00000 0.00186 0.00046
Cl5 -0.00157 -0.00070 -0.00650
Cl6 0.00003 0.00128 0.00027
Cl7 0.00107 0.00070 -0.00097
Cl8 -0.00022 0.00008 -0.00019
Cl9 -0.00001 -0.00084 0.00178
Cl10 -0.00058 -0.00415 -0.00359
Cl11 0.00033 0.00040 0.00005
Cl12 0.00006 0.00057 -0.00130
Cl13 -0.00014 -0.00018 0.00170
Cl14 0.00005 0.00127 -0.00193
Cl15 0.00047 0.00242 0.00224
Cl16 -0.00008 -0.00073 0.00164
Cl17 0.00021 0.00133 -0.00168
Cl18 0.00129 0.00296 -0.00304
Cl19 0.00004 -0.00036 0.00246
Cl20 0.00158 0.00071 -0.01234
Cl21 -0.00005 0.00000 0.00254
Cl22 0.00027 -0.00055 0.00197
Cl23 -0.00018 0.00114 -0.00009
Cl24 -0.01037 -0.00327 -0.03453
Cl25 -0.00010 -0.00062 0.00230
Cl26 0.00053 0.00311 0.00031
Cl27 -0.00026 -0.00040 0.00057
Cl28 -0.00013 -0.00024 0.00240
Cl29 0.00110 0.00322 -0.00093
Cl30 -0.00002 0.00124 -0.00025
Cl31 0.00005 -0.00013 0.00138
Cl32 -0.00001 0.00076 -0.00086
Cl33 -0.00001 -0.00085 0.00125
Cl34 -0.00022 -0.00027 0.00081
Cl35 0.00013 0.00061 -0.00066
Cl36 0.00013 0.00061 -0.00049
Mn1 -0.00004 -0.00089 -0.00266
Mn2 0.00019 0.00020 -0.00238
Mn3 -0.00018 0.00035 -0.00032
Mn4 0.00034 -0.00167 0.00004
Ni1 -0.00638 -0.00306 0.01226
Ni2 0.00039 0.00087 -0.00103
Ni3 -0.00034 0.00031 -0.00074
Ni4 -0.00003 0.00013 -0.00135
Cu1 0.00468 -0.01238 0.00206
Cu2 -0.00027 -0.00288 -0.00002
Cu3 0.00075 -0.00175 0.00032
Cu4 -0.00009 0.00035 -0.00012
Zn1 0.01898 0.03703 0.07053
Zn2 -0.00050 -0.00354 0.00042
Zn3 0.00489 -0.01483 0.00284
Zn4 0.00011 -0.00064 -0.00240
Zn5 -0.00030 -0.00132 -0.00278
Zn6 -0.00619 -0.00294 0.01306

Zn2 moved by 0.01500 -0.00001 0.00001
Cl1 -0.00058 -0.00295 0.00063
Cl2 0.00023 0.00112 -0.00121
Cl3 0.00059 -0.00005 0.00226
Cl4 0.00545 -0.00963 0.00587
Cl5 -0.00050 0.00203 0.00080
Cl6 -0.00019 0.00044 -0.00107
Cl7 0.00003 -0.00070 0.00136
Cl8 -0.00011 0.00126 -0.00058
Cl9 -0.00001 -0.00147 0.00085
Cl10 0.00002 -0.00027 0.00082
Cl11 0.00016 0.00074 -0.00167
Cl12 -0.00022 -0.00046 -0.00132
Cl13 0.00478 -0.00167 0.00989
Cl14 0.00622 0.00881 -0.01514
Cl15 0.00785 0.00735 -0.01400
Cl16 -0.00038 0.00003 0.00211
Cl17 0.00534 -0.00744 0.00399
Cl18 0.00539 0.00114 0.00932
Cl19 0.00015 -0.00045 0.00093
Cl20 0.00032 -0.00038 -0.00118
Cl21 0.00004 -0.00043 0.00128
Cl22 0.00007 -0.00031 0.00101
Cl23 -0.00032 0.00097 -0.00111
Cl24 -0.00041 0.00039 -0.00110
Cl25 -0.00029 -0.00079 0.00124
Cl26 0.00006 0.00068 -0.00078
Cl27 -0.00009 -0.00087 0.00102
Cl28 -0.00008 -0.00070 0.00101
Cl29 0.00033 0.00038 -0.00115
Cl30 0.00000 0.00057 -0.00066
Cl31 0.00018 -0.00036 0.00112
Cl32 -0.00001 0.00074 -0.00144
Cl33 -0.00015 -0.00044 0.00078
Cl34 0.00003 -0.00073 0.00156
Cl35 -0.00007 0.00029 -0.00123
Cl36 0.00010 0.00074 -0.00155
Mn1 0.00025 0.00013 0.00044
Mn2 -0.00057 0.00058 0.00019
Mn3 -0.00522 0.00260 -0.00451
Mn4 0.02091 -0.00290 0.00440
Ni1 -0.00559 0.00250 -0.00470
Ni2 0.00097 -0.00012 0.00028
Ni3 -0.00026 -0.00001 0.00030
Ni4 -0.00036 -0.00023 0.00039
Cu1 0.00042 0.00021 -0.00008
Cu2 -0.00041 -0.00012 -0.00085
Cu3 0.00075 0.00010 0.00045
Cu4 -0.00009 0.00028 -0.00016
Zn1 0.00165 -0.00042 0.00058
Zn2 -0.06743 0.00341 -0.00410
Zn3 0.02251 -0.00319 0.00542
Zn4 0.00006 -0.00045 0.00030
Zn5 -0.00021 -0.00021 -0.00007
Zn6 -0.00133 0.00025 -0.00096

Zn2 moved by -0.01500 0.00001 -0.00001
Cl1 0.00012 0.00105 0.00168
Cl2 -0.00015 0.00094 -0.00146
Cl3 0.00018 -0.00124 0.00087
Cl4 -0.00557 0.00850 -0.00366
Cl5 0.00020 -0.00097 -0.00207
Cl6 0.00025 0.00142 -0.00183
Cl7 -0.00003 0.00005 0.00091
Cl8 -0.00008 0.00020 -0.00179
Cl9 -0.00006 0.00014 0.00123
Cl10 -0.00001 -0.00015 0.00153
Cl11 0.00003 0.00072 -0.00114
Cl12 0.00058 0.00195 -0.00104
Cl13 -0.00520 -0.00037 -0.00767
Cl14 -0.00778 -0.00828 0.01409
Cl15 -0.00588 -0.00863 0.01542
Cl16 0.00035 -0.00156 0.00016
Cl17 -0.00513 0.00827 -0.00648
Cl18 -0.00528 0.00002 -0.01085
Cl19 0.00019 -0.00057 0.00094
Cl20 -0.00018 0.00141 -0.00072
Cl21 -0.00004 -0.00039 0.00098
Cl22 0.00013 -0.00041 0.00095
Cl23 -0.00011 0.00068 -0.00140
Cl24 -0.00008 0.00024 -0.00141
Cl25 -0.00006 -0.00061 0.00105
Cl26 0.00016 0.00073 -0.00094
Cl27 0.00014 -0.00080 0.00114
Cl28 -0.00020 -0.00051 0.00104
Cl29 0.00016 0.00071 -0.00099
Cl30 -0.00015 0.00064 -0.00061
Cl31 0.00015 -0.00062 0.00185
Cl32 -0.00011 0.00066 -0.00133
Cl33 -0.00009 -0.00057 0.00085
Cl34 -0.00034 -0.00085 0.00063
Cl35 0.00014 0.00027 -0.00129
Cl36 0.00004 0.00051 -0.00122
Mn1 -0.00059 -0.00023 0.00014
Mn2 0.00080 -0.00052 0.00071
Mn3 0.00530 -0.00266 0.00466
Mn4 -0.02086 0.00283 -0.00497
Ni1 0.00624 -0.00230 0.00382
Ni2 -0.00110 0.00019 -0.00005
Ni3 -0.00066 -0.00012 -0.00020
Ni4 0.00013 -0.00001 0.00045
Cu1 -0.00034 0.00000 -0.00061
Cu2 0.00001 -0.00066 -0.00017
Cu3 0.00019 0.00047 0.00035
Cu4 0.00053 0.00066 0.00019
Zn1 -0.00122 0.00032 -0.00049
Zn2 0.06761 -0.00329 0.00383
Zn3 -0.02256 0.00362 -0.00618
Zn4 -0.00024 0.00024 0.00037
Zn5 0.00017 -0.00029 0.00099
Zn6 0.00031 -0.00085 -0.00029

Zn2 moved by 0.00289 0.01472 0.00000
Cl1 -0.00012 -0.00389 -0.00061
Cl2 0.00019 0.00127 -0.00072
Cl3 0.00058 -0.00370 0.00000
Cl4 -0.00554 0.02361 -0.00942
Cl5 0.00063 0.00034 -0.00296
Cl6 0.00028 0.00003 -0.00046
Cl7 0.00026 -0.00131 0.00187
Cl8 0.00010 -0.00221 -0.00237
Cl9 -0.00024 -0.00253 -0.00007
Cl10 -0.00012 -0.00211 0.00113
Cl11 0.00010 -0.00124 -0.00114
Cl12 -0.00018 -0.00203 -0.00277
Cl13 0.00149 0.00439 0.01005
Cl14 0.00349 0.01392 -0.00731
Cl15 0.00456 0.01176 -0.00513
Cl16 0.00092 -0.00157 -0.00114
Cl17 -0.00405 0.02167 -0.01184
Cl18 0.00211 0.00624 0.01022
Cl19 0.00002 -0.00035 0.00088
Cl20 -0.00022 -0.00151 -0.00228
Cl21 0.00006 -0.00045 0.00135
Cl22 0.00007 -0.00027 0.00062
Cl23 -0.00041 0.00141 -0.00154
Cl24 -0.00004 -0.00094 -0.00165
Cl25 -0.00016 -0.00192 0.00070
Cl26 0.00008 0.00052 -0.00082
Cl27 0.00023 -0.00092 0.00173
Cl28 0.00002 -0.00128 0.00114
Cl29 0.00037 -0.00025 -0.00094
Cl30 -0.00011 0.00067 -0.00064
Cl31 0.00006 0.00001 0.00081
Cl32 -0.00005 0.00074 -0.00180
Cl33 -0.00011 -0.00032 0.00040
Cl34 -0.00019 -0.00034 0.00121
Cl35 -0.00003 0.00038 -0.00150
Cl36 0.00004 0.00097 -0.00191
Mn1 0.00014 0.00139 -0.00065
Mn2 0.00044 0.00332 0.00099
Mn3 0.00162 0.01022 0.01010
Mn4 0.00083 -0.00827 0.00640
Ni1 0.00168 0.01011 0.00948
Ni2 -0.00008 0.00364 0.00210
Ni3 -0.00040 -0.00011 0.00101
Ni4 -0.00031 -0.00031 0.00116
Cu1 0.00018 0.00141 -0.00080
Cu2 -0.00014 -0.00069 -0.00136
Cu3 0.00039 -0.00049 0.00021
Cu4 0.00005 0.00013 0.00043
Zn1 0.00035 0.00439 0.00283
Zn2 -0.00962 -0.07585 -0.01222
Zn3 0.00132 -0.00952 0.00689
Zn4 -0.00031 -0.00096 0.00044
Zn5 -0.00002 -0.00066 -0.00055
Zn6 -0.00018 0.00348 0.00044

Zn2 moved by -0.00289 -0.01472 0.00000
Cl1 -0.00034 0.00200 0.00292
Cl2 -0.00012 0.00079 -0.00195
Cl3 0.00021 0.00240 0.00312
Cl4 0.00450 -0.02341 0.01134
Cl5 -0.00092 0.00074 0.00167
Cl6 -0.00021 0.00184 -0.00243
Cl7 -0.00026 0.00066 0.00039
Cl8 -0.00029 0.00367 0.00002
Cl9 0.00018 0.00120 0.00215
Cl10 0.00013 0.00169 0.00121
Cl11 0.00009 0.00270 -0.00167
Cl12 0.00055 0.00351 0.00043
Cl13 -0.00201 -0.00631 -0.00786
Cl14 -0.00380 -0.01279 0.00539
Cl15 -0.00380 -0.01364 0.00738
Cl16 -0.00097 0.00003 0.00342
Cl17 0.00516 -0.02227 0.00968
Cl18 -0.00187 -0.00524 -0.01171
Cl19 0.00032 -0.00066 0.00100
Cl20 0.00037 0.00255 0.00038
Cl21 -0.00007 -0.00037 0.00091
Cl22 0.00013 -0.00045 0.00134
Cl23 -0.00002 0.00025 -0.00097
Cl24 -0.00044 0.00157 -0.00087
Cl25 -0.00018 0.00053 0.00159
Cl26 0.00014 0.00089 -0.00090
Cl27 -0.00018 -0.00076 0.00043
Cl28 -0.00030 0.00007 0.00092
Cl29 0.00012 0.00135 -0.00120
Cl30 -0.00004 0.00054 -0.00063
Cl31 0.00028 -0.00099 0.00216
Cl32 -0.00007 0.00066 -0.00097
Cl33 -0.00013 -0.00068 0.00122
Cl34 -0.00012 -0.00124 0.00099
Cl35 0.00010 0.00018 -0.00101
Cl36 0.00010 0.00027 -0.00086
Mn1 -0.00048 -0.00149 0.00122
Mn2 -0.00022 -0.00327 -0.00009
Mn3 -0.00155 -0.01038 -0.01008
Mn4 -0.00079 0.00849 -0.00689
Ni1 -0.00103 -0.00978 -0.01022
Ni2 -0.00005 -0.00357 -0.00188
Ni3 -0.00052 -0.00002 -0.00091
Ni4 0.00008 0.00007 -0.00032
Cu1 -0.00010 -0.00119 0.00012
Cu2 -0.00026 -0.00008 0.00035
Cu3 0.00055 0.00106 0.00059
Cu4 0.00039 0.00081 -0.00041
Zn1 0.00008 -0.00449 -0.00272
Zn2 0.00976 0.07607 0.01194
Zn3 -0.00137 0.00966 -0.00775
Zn4 0.00013 0.00075 0.00023
Zn5 -0.00003 0.00015 0.00147
Zn6 -0.00085 -0.00407 -0.00168

Zn2 moved by 0.00149 0.00334 0.01455
Cl1 -0.00133 -0.00302 0.00355
Cl2 0.00020 0.00164 -0.00254
Cl3 0.00068 -0.00177 0.00233
Cl4 0.00140 0.00131 0.00656
Cl5 -0.00071 -0.00213 -0.00030
Cl6 0.00018 0.00122 -0.00145
Cl7 0.00010 -0.00023 0.00127
Cl8 0.00001 -0.00033 -0.00048
Cl9 -0.00021 -0.00323 0.00022
Cl10 -0.00007 -0.00079 0.00151
Cl11 0.00007 0.00009 -0.00107
Cl12 -0.00088 -0.00150 0.00073
Cl13 0.00503 -0.00190 0.02682
Cl14 -0.00365 0.00024 0.01252
Cl15 -0.00267 -0.00063 0.01542
Cl16 -0.00006 -0.00336 0.00133
Cl17 0.00138 0.00235 0.00491
Cl18 0.00729 0.00282 0.02921
Cl19 0.00007 -0.00067 -0.00030
Cl20 0.00005 -0.00235 -0.00161
Cl21 -0.00011 -0.00018 0.00033
Cl22 0.00013 -0.00080 -0.00020
Cl23 -0.00043 0.00104 -0.00280
Cl24 -0.00021 -0.00049 -0.00159
Cl25 -0.00020 -0.00125 0.00068
Cl26 0.00002 0.00063 -0.00134
Cl27 -0.00017 -0.00033 0.00059
Cl28 -0.00005 -0.00053 0.00041
Cl29 0.00031 0.00020 -0.00157
Cl30 -0.00005 0.00057 -0.00125
Cl31 0.00012 -0.00051 0.00011
Cl32 -0.00005 0.00009 -0.00247
Cl33 0.00002 -0.00101 -0.00016
Cl34 -0.00034 -0.00056 0.00027
Cl35 -0.00007 -0.00007 -0.00228
Cl36 0.00009 0.00026 -0.00285
Mn1 0.00001 -0.00066 0.00083
Mn2 -0.00010 0.00136 0.00042
Mn3 -0.00433 0.01337 -0.00304
Mn4 0.00646 0.00380 -0.01433
Ni1 -0.00414 0.01290 -0.00325
Ni2 0.00025 0.00283 -0.00026
Ni3 -0.00017 0.00113 0.00261
Ni4 -0.00025 0.00097 0.00293
Cu1 0.00015 -0.00013 -0.00018
Cu2 -0.00036 -0.00092 0.00006
Cu3 0.00061 0.00006 0.00197
Cu4 0.00007 0.00115 0.00199
Zn1 0.00047 0.00340 -0.00039
Zn2 -0.00976 -0.02816 -0.06242
Zn3 0.00668 0.00381 -0.01610
Zn4 -0.00009 -0.00013 0.00326
Zn5 -0.00054 -0.00121 0.00204
Zn6 -0.00084 0.00162 -0.00068

Zn2 moved by -0.00149 -0.00334 -0.01455
Cl1 0.00085 0.00111 -0.00120
Cl2 -0.00013 0.00040 -0.00013
Cl3 0.00010 0.00048 0.00080
Cl4 -0.00138 -0.00306 -0.00426
Cl5 0.00042 0.00319 -0.00095
Cl6 -0.00011 0.00065 -0.00145
Cl7 -0.00010 -0.00042 0.00100
Cl8 -0.00020 0.00179 -0.00189
Cl9 0.00014 0.00192 0.00186
Cl10 0.00008 0.00037 0.00085
Cl11 0.00012 0.00137 -0.00175
Cl12 0.00125 0.00299 -0.00311
Cl13 -0.00651 -0.00087 -0.02646
Cl14 0.00348 0.00080 -0.01465
Cl15 0.00324 -0.00117 -0.01293
Cl16 0.00002 0.00184 0.00092
Cl17 -0.00129 -0.00098 -0.00751
Cl18 -0.00603 -0.00087 -0.02889
Cl19 0.00026 -0.00034 0.00218
Cl20 0.00009 0.00337 -0.00029
Cl21 0.00010 -0.00065 0.00193
Cl22 0.00008 0.00008 0.00216
Cl23 0.00001 0.00062 0.00030
Cl24 -0.00027 0.00111 -0.00092
Cl25 -0.00014 -0.00014 0.00161
Cl26 0.00020 0.00078 -0.00038
Cl27 0.00022 -0.00134 0.00157
Cl28 -0.00023 -0.00068 0.00165
Cl29 0.00019 0.00090 -0.00057
Cl30 -0.00010 0.00065 -0.00002
Cl31 0.00022 -0.00048 0.00285
Cl32 -0.00007 0.00131 -0.00030
Cl33 -0.00026 0.00001 0.00179
Cl34 0.00003 -0.00101 0.00192
Cl35 0.00013 0.00063 -0.00023
Cl36 0.00005 0.00098 0.00008
Mn1 -0.00035 0.00056 -0.00024
Mn2 0.00033 -0.00132 0.00049
Mn3 0.00445 -0.01358 0.00322
Mn4 -0.00652 -0.00364 0.01399
Ni1 0.00475 -0.01255 0.00235
Ni2 -0.00038 -0.00277 0.00050
Ni3 -0.00075 -0.00126 -0.00251
Ni4 0.00002 -0.00121 -0.00210
Cu1 -0.00007 0.00034 -0.00051
Cu2 -0.00004 0.00013 -0.00109
Cu3 0.00034 0.00050 -0.00118
Cu4 0.00036 -0.00021 -0.00197
Zn1 -0.00004 -0.00348 0.00047
Zn2 0.00983 0.02831 0.06218
Zn3 -0.00660 -0.00360 0.01509
Zn4 -0.00009 -0.00007 -0.00260
Zn5 0.00050 0.00072 -0.00111
Zn6 -0.00019 -0.00220 -0.00058

Zn3 moved by 0.01500 -0.00001 0.00001
Cl1 0.00580 -0.00989 0.00667
Cl2 -0.00010 0.00116 -0.00123
Cl3 -0.00019 -0.00185 0.00139
Cl4 0.00666 0.00778 -0.01254
Cl5 0.00592 0.00070 0.01003
Cl6 0.00024 0.00100 -0.00137
Cl7 -0.00005 -0.00025 0.00082
Cl8 0.00002 0.00071 -0.00145
Cl9 -0.00009 -0.00069 0.00113
Cl10 0.00006 0.00079 0.00201
Cl11 -0.00006 0.00036 -0.00118
Cl12 0.00027 0.00126 -0.00064
Cl13 -0.00053 0.00044 0.00287
Cl14 0.00614 -0.00947 0.00443
Cl15 0.00590 -0.00091 0.01118
Cl16 0.00010 -0.00152 0.00093
Cl17 -0.00032 -0.00148 -0.00156
Cl18 0.00660 0.00771 -0.01539
Cl19 0.00013 -0.00048 0.00096
Cl20 -0.00051 0.00131 0.00004
Cl21 -0.00002 -0.00035 0.00110
Cl22 0.00008 -0.00033 0.00090
Cl23 -0.00018 0.00091 -0.00143
Cl24 -0.00008 -0.00092 -0.00175
Cl25 -0.00012 -0.00079 0.00109
Cl26 0.00017 0.00062 -0.00093
Cl27 0.00016 -0.00102 0.00120
Cl28 -0.00011 -0.00064 0.00112
Cl29 0.00011 0.00062 -0.00096
Cl30 -0.00011 0.00054 -0.00059
Cl31 0.00019 -0.00045 0.00204
Cl32 -0.00014 0.00071 -0.00132
Cl33 -0.00004 -0.00038 0.00061
Cl34 -0.00027 -0.00081 0.00103
Cl35 0.00010 0.00028 -0.00126
Cl36 0.00009 0.00066 -0.00144
Mn1 -0.00032 0.00007 -0.00021
Mn2 0.00047 0.00013 0.00064
Mn3 0.00121 -0.00034 0.00045
Mn4 -0.00602 0.00261 -0.00471
Ni1 0.02018 -0.00265 0.00445
Ni2 -0.00080 0.00047 -0.00014
Ni3 -0.00080 -0.00026 -0.00011
Ni4 0.00004 -0.00010 0.00064
Cu1 -0.00075 0.00056 -0.00080
Cu2 0.00007 -0.00030 -0.00022
Cu3 0.00028 0.00056 0.00011
Cu4 0.00053 0.00034 0.00004
Zn1 -0.00591 0.00275 -0.00504
Zn2 0.02262 -0.00303 0.00507
Zn3 -0.06720 0.00515 -0.00725
Zn4 -0.00029 -0.00017 0.00038
Zn5 0.00012 -0.00051 0.00051
Zn6 0.00076 -0.00060 -0.00034

Zn3 moved by -0.01500 0.00001 -0.00001
Cl1 -0.00633 0.00841 -0.00439
Cl2 0.00017 0.00090 -0.00144
Cl3 0.00098 0.00054 0.00172
Cl4 -0.00525 -0.00876 0.01385
Cl5 -0.00615 0.00056 -0.01092
Cl6 -0.00017 0.00086 -0.00152
Cl7 0.00005 -0.00040 0.00146
Cl8 -0.00022 0.00075 -0.00092
Cl9 0.00002 -0.00063 0.00094
Cl10 -0.00005 -0.00121 0.00035
Cl11 0.00024 0.00110 -0.00164
Cl12 0.00010 0.00021 -0.00173
Cl13 0.00016 -0.00231 -0.00035
Cl14 -0.00608 0.01011 -0.00646
Cl15 -0.00554 -0.00112 -0.00914
Cl16 -0.00014 -0.00001 0.00133
Cl17 0.00050 0.00264 -0.00094
Cl18 -0.00813 -0.00728 0.01452
Cl19 0.00021 -0.00054 0.00092
Cl20 0.00065 -0.00029 -0.00194
Cl21 0.00001 -0.00047 0.00116
Cl22 0.00012 -0.00039 0.00105
Cl23 -0.00024 0.00074 -0.00108
Cl24 -0.00041 0.00155 -0.00077
Cl25 -0.00022 -0.00060 0.00120
Cl26 0.00005 0.00079 -0.00079
Cl27 -0.00012 -0.00065 0.00096
Cl28 -0.00017 -0.00057 0.00093
Cl29 0.00038 0.00047 -0.00118
Cl30 -0.00003 0.00068 -0.00068
Cl31 0.00015 -0.00053 0.00092
Cl32 0.00002 0.00069 -0.00145
Cl33 -0.00020 -0.00063 0.00102
Cl34 -0.00004 -0.00076 0.00116
Cl35 -0.00003 0.00028 -0.00125
Cl36 0.00005 0.00059 -0.00133
Mn1 -0.00001 -0.00017 0.00079
Mn2 -0.00025 -0.00008 0.00026
Mn3 -0.00112 0.00024 -0.00032
Mn4 0.00607 -0.00242 0.00428
Ni1 -0.01953 0.00309 -0.00519
Ni2 0.00067 -0.00040 0.00037
Ni3 -0.00012 0.00013 0.00021
Ni4 -0.00027 -0.00014 0.00020
Cu1 0.00083 -0.00035 0.00010
Cu2 -0.00047 -0.00048 -0.00080
Cu3 0.00067 0.00001 0.00068
Cu4 -0.00010 0.00060 -0.00002
Zn1 0.00634 -0.00289 0.00511
Zn2 -0.02245 0.00305 -0.00539
Zn3 0.06725 -0.00488 0.00630
Zn4 0.00011 -0.00004 0.00028
Zn5 -0.00017 0.00001 0.00042
Zn6 -0.00178 0.00001 -0.00091

Zn3 moved by 0.00289 0.01472 0.00000
Cl1 -0.00627 0.02054 -0.00908
Cl2 -0.00010 0.00158 -0.00173
Cl3 0.00002 -0.00315 -0.00028
Cl4 0.00314 0.01222 -0.00457
Cl5 0.00250 0.00602 0.00925
Cl6 0.00019 0.00117 -0.00080
Cl7 0.00005 -0.00214 0.00126
Cl8 -0.00020 -0.00109 -0.00094
Cl9 -0.00002 -0.00181 0.00065
Cl10 -0.00007 -0.00311 -0.00056
Cl11 0.00036 -0.00032 -0.00060
Cl12 0.00031 -0.00215 -0.00241
Cl13 0.00076 -0.00129 -0.00119
Cl14 -0.00456 0.02277 -0.01189
Cl15 0.00168 0.00444 0.01074
Cl16 -0.00013 -0.00270 -0.00004
Cl17 0.00032 -0.00272 -0.00299
Cl18 0.00360 0.01236 -0.00678
Cl19 0.00013 -0.00043 0.00055
Cl20 0.00106 -0.00014 -0.00332
Cl21 -0.00014 -0.00020 0.00107
Cl22 0.00010 -0.00025 0.00042
Cl23 -0.00023 0.00116 -0.00183
Cl24 -0.00013 -0.00149 -0.00205
Cl25 -0.00012 -0.00132 0.00120
Cl26 -0.00001 0.00021 -0.00095
Cl27 0.00037 -0.00180 0.00162
Cl28 -0.00006 -0.00064 0.00118
Cl29 0.00039 -0.00057 -0.00133
Cl30 -0.00006 0.00036 -0.00062
Cl31 0.00000 -0.00003 0.00157
Cl32 -0.00009 0.00077 -0.00158
Cl33 -0.00016 -0.00008 0.00035
Cl34 0.00003 -0.00087 0.00175
Cl35 -0.00006 0.00030 -0.00131
Cl36 0.00006 0.00073 -0.00188
Mn1 -0.00009 -0.00036 -0.00058
Mn2 0.00043 0.00138 -0.00048
Mn3 0.00013 0.00415 0.00248
Mn4 0.00133 0.01062 0.01003
Ni1 0.00130 -0.00790 0.00555
Ni2 0.00027 0.00291 0.00071
Ni3 -0.00069 -0.00039 0.00056
Ni4 -0.00013 -0.00015 0.00135
Cu1 0.00038 0.00271 0.00052
Cu2 -0.00013 0.00067 -0.00100
Cu3 0.00060 0.00031 -0.00013
Cu4 0.00021 -0.00018 -0.00024
Zn1 0.00178 0.01171 0.01135
Zn2 0.00107 -0.00936 0.00703
Zn3 -0.00808 -0.07511 -0.01394
Zn4 -0.00018 -0.00036 0.00136
Zn5 -0.00033 -0.00112 0.00058
Zn6 -0.00052 0.00417 0.00198

Zn3 moved by -0.00289 -0.01472 0.00000
Cl1 0.00487 -0.02083 0.01109
Cl2 0.00018 0.00048 -0.00094
Cl3 0.00076 0.00186 0.00339
Cl4 -0.00292 -0.01377 0.00667
Cl5 -0.00261 -0.00492 -0.01014
Cl6 -0.00012 0.00069 -0.00209
Cl7 -0.00005 0.00149 0.00100
Cl8 0.00001 0.00255 -0.00142
Cl9 -0.00004 0.00049 0.00143
Cl10 0.00008 0.00269 0.00290
Cl11 -0.00017 0.00178 -0.00221
Cl12 0.00005 0.00363 0.00005
Cl13 -0.00114 -0.00061 0.00372
Cl14 0.00552 -0.02336 0.01017
Cl15 -0.00141 -0.00630 -0.00865
Cl16 0.00010 0.00115 0.00231
Cl17 -0.00013 0.00388 0.00049
Cl18 -0.00382 -0.01134 0.00504
Cl19 0.00021 -0.00059 0.00133
Cl20 -0.00091 0.00118 0.00140
Cl21 0.00014 -0.00063 0.00119
Cl22 0.00010 -0.00047 0.00154
Cl23 -0.00020 0.00049 -0.00068
Cl24 -0.00035 0.00213 -0.00047
Cl25 -0.00022 -0.00008 0.00110
Cl26 0.00023 0.00120 -0.00077
Cl27 -0.00032 0.00012 0.00054
Cl28 -0.00022 -0.00056 0.00087
Cl29 0.00010 0.00167 -0.00081
Cl30 -0.00009 0.00086 -0.00066
Cl31 0.00034 -0.00095 0.00141
Cl32 -0.00003 0.00063 -0.00119
Cl33 -0.00008 -0.00092 0.00128
Cl34 -0.00034 -0.00071 0.00044
Cl35 0.00013 0.00026 -0.00120
Cl36 0.00008 0.00052 -0.00090
Mn1 -0.00024 0.00026 0.00116
Mn2 -0.00020 -0.00133 0.00138
Mn3 -0.00005 -0.00426 -0.00237
Mn4 -0.00129 -0.01055 -0.01059
Ni1 -0.00065 0.00808 -0.00637
Ni2 -0.00040 -0.00284 -0.00048
Ni3 -0.00023 0.00027 -0.00046
Ni4 -0.00010 -0.00009 -0.00051
Cu1 -0.00030 -0.00250 -0.00121
Cu2 -0.00027 -0.00145 -0.00002
Cu3 0.00034 0.00027 0.00093
Cu4 0.00023 0.00113 0.00026
Zn1 -0.00134 -0.01172 -0.01112
Zn2 -0.00090 0.00968 -0.00726
Zn3 0.00794 0.07535 0.01296
Zn4 -0.00001 0.00016 -0.00069
Zn5 0.00028 0.00062 0.00035
Zn6 -0.00050 -0.00476 -0.00321

Zn3 moved by 0.00149 0.00334 0.01455
Cl1 0.00124 0.00066 0.00729
Cl2 -0.00018 0.00120 -0.00304
Cl3 -0.00088 -0.00287 0.00365
Cl4 -0.00224 -0.00065 0.01346
Cl5 0.00803 0.00153 0.02729
Cl6 0.00011 0.00163 -0.00262
Cl7 0.00000 -0.00083 0.00153
Cl8 -0.00014 0.00014 -0.00083
Cl9 -0.00002 -0.00121 0.00060
Cl10 -0.00008 -0.00054 0.00192
Cl11 0.00021 0.00088 -0.00133
Cl12 0.00030 -0.00040 -0.00049
Cl13 -0.00084 -0.00390 0.00143
Cl14 0.00196 0.00198 0.00501
Cl15 0.00597 -0.00126 0.02846
Cl16 -0.00009 -0.00330 0.00042
Cl17 -0.00124 -0.00175 0.00120
Cl18 -0.00282 0.00097 0.01251
Cl19 0.00019 -0.00094 -0.00033
Cl20 -0.00014 -0.00206 -0.00030
Cl21 -0.00010 -0.00043 -0.00008
Cl22 0.00012 -0.00084 -0.00026
Cl23 -0.00018 0.00047 -0.00280
Cl24 -0.00023 -0.00288 -0.00211
Cl25 -0.00013 -0.00071 0.00061
Cl26 0.00006 0.00047 -0.00129
Cl27 0.00017 -0.00081 0.00130
Cl28 -0.00024 -0.00033 0.00018
Cl29 0.00022 -0.00018 -0.00143
Cl30 -0.00012 0.00060 -0.00110
Cl31 -0.00006 -0.00003 0.00062
Cl32 -0.00008 0.00028 -0.00227
Cl33 -0.00001 -0.00061 -0.00030
Cl34 -0.00039 -0.00028 0.00059
Cl35 -0.00005 0.00020 -0.00213
Cl36 0.00009 0.00009 -0.00264
Mn1 -0.00063 -0.00100 0.00172
Mn2 0.00036 -0.00060 0.00090
Mn3 0.00029 0.00329 -0.00028
Mn4 -0.00430 0.01376 -0.00342
Ni1 0.00658 0.00304 -0.01334
Ni2 -0.00028 0.00134 -0.00003
Ni3 -0.00066 0.00056 0.00219
Ni4 0.00007 0.00106 0.00295
Cu1 -0.00045 0.00151 -0.00065
Cu2 0.00000 -0.00069 -0.00050
Cu3 0.00040 -0.00031 0.00104
Cu4 0.00026 0.00033 0.00163
Zn1 -0.00471 0.01465 -0.00318
Zn2 0.00713 0.00393 -0.01570
Zn3 -0.01211 -0.02872 -0.06195
Zn4 -0.00007 0.00088 0.00344
Zn5 -0.00013 -0.00035 0.00338
Zn6 -0.00018 0.00307 -0.00095

Zn3 moved by -0.00149 -0.00334 -0.01455
Cl1 -0.00161 -0.00277 -0.00490
Cl2 0.00025 0.00086 0.00037
Cl3 0.00164 0.00156 -0.00050
Cl4 0.00228 -0.00085 -0.01116
Cl5 -0.00713 0.00046 -0.02646
Cl6 -0.00004 0.00022 -0.00027
Cl7 0.00000 0.00018 0.00074
Cl8 -0.00005 0.00132 -0.00154
Cl9 -0.00004 -0.00011 0.00147
Cl10 0.00008 0.00012 0.00044
Cl11 -0.00002 0.00058 -0.00150
Cl12 0.00006 0.00188 -0.00189
Cl13 0.00047 0.00202 0.00107
Cl14 -0.00208 -0.00067 -0.00717
Cl15 -0.00674 -0.00147 -0.02823
Cl16 0.00006 0.00178 0.00185
Cl17 0.00143 0.00292 -0.00374
Cl18 0.00275 -0.00003 -0.01447
Cl19 0.00014 -0.00007 0.00221
Cl20 0.00028 0.00308 -0.00158
Cl21 0.00009 -0.00039 0.00234
Cl22 0.00009 0.00012 0.00222
Cl23 -0.00025 0.00119 0.00030
Cl24 -0.00025 0.00348 -0.00041
Cl25 -0.00021 -0.00068 0.00168
Cl26 0.00016 0.00094 -0.00042
Cl27 -0.00012 -0.00086 0.00087
Cl28 -0.00003 -0.00088 0.00187
Cl29 0.00026 0.00127 -0.00071
Cl30 -0.00003 0.00062 -0.00017
Cl31 0.00039 -0.00095 0.00235
Cl32 -0.00004 0.00112 -0.00050
Cl33 -0.00022 -0.00039 0.00193
Cl34 0.00007 -0.00128 0.00160
Cl35 0.00011 0.00037 -0.00039
Cl36 0.00005 0.00116 -0.00013
Mn1 0.00030 0.00091 -0.00113
Mn2 -0.00014 0.00066 0.00001
Mn3 -0.00021 -0.00340 0.00042
Mn4 0.00439 -0.01372 0.00302
Ni1 -0.00583 -0.00281 0.01239
Ni2 0.00016 -0.00127 0.00027
Ni3 -0.00027 -0.00069 -0.00209
Ni4 -0.00030 -0.00130 -0.00211
Cu1 0.00052 -0.00129 -0.00005
Cu2 -0.00039 -0.00009 -0.00053
Cu3 0.00054 0.00087 -0.00025
Cu4 0.00017 0.00060 -0.00161
Zn1 0.00509 -0.01462 0.00321
Zn2 -0.00709 -0.00368 0.01563
Zn3 0.01214 0.02888 0.06117
Zn4 -0.00011 -0.00109 -0.00277
Zn5 0.00008 -0.00015 -0.00246
Zn6 -0.00084 -0.00365 -0.00031

Zn4 moved by 0.01500 -0.00001 0.00001
Cl1 -0.00023 -0.00094 0.00107
Cl2 0.00587 0.00135 0.00916
Cl3 0.00030 -0.00060 0.00166
Cl4 0.00000 -0.00068 0.00095
Cl5 -0.00015 0.00057 -0.00072
Cl6 -0.00032 0.00227 0.00015
Cl7 -0.00002 -0.00043 0.00120
Cl8 -0.00016 0.00070 -0.00109
Cl9 0.00009 -0.00067 0.00078
Cl10 0.00009 -0.00018 0.00115
Cl11 0.00021 -0.00002 -0.00160
Cl12 0.00023 0.00065 -0.00123
Cl13 0.00002 -0.00087 0.00133
Cl14 -0.00002 0.00060 -0.00107
Cl15 0.00009 -0.00080 0.00131
Cl16 -0.00017 -0.00114 0.00136
Cl17 0.00012 0.00054 -0.00116
Cl18 -0.00002 0.00051 -0.00092
Cl19 0.00707 0.00697 -0.01351
Cl20 0.00018 0.00065 -0.00119
Cl21 0.00588 -0.00943 0.00640
Cl22 0.00613 0.00090 0.01236
Cl23 0.00397 0.00823 -0.01340
Cl24 -0.00034 0.00033 -0.00077
Cl25 -0.00008 -0.00016 0.00170
Cl26 0.00024 0.00050 -0.00076
Cl27 0.00007 -0.00088 0.00104
Cl28 -0.00054 -0.00264 0.00073
Cl29 0.00024 0.00046 -0.00119
Cl30 -0.00018 0.00067 -0.00085
Cl31 0.00046 -0.00144 0.00139
Cl32 -0.00064 -0.00035 -0.00167
Cl33 -0.00074 0.00036 0.00160
Cl34 -0.00024 -0.00079 0.00117
Cl35 0.00026 0.00080 -0.00049
Cl36 0.00598 -0.00965 0.00358
Mn1 -0.00618 0.00241 -0.00424
Mn2 0.00127 -0.00026 0.00082
Mn3 0.00040 0.00004 0.00026
Mn4 -0.00013 0.00019 -0.00072
Ni1 0.00050 0.00015 -0.00019
Ni2 -0.00080 0.00046 -0.00014
Ni3 -0.00580 0.00235 -0.00427
Ni4 0.01975 -0.00300 0.00516
Cu1 -0.00014 0.00035 -0.00062
Cu2 0.00000 -0.00025 -0.00025
Cu3 -0.00012 0.00072 -0.00006
Cu4 0.00130 0.00017 0.00034
Zn1 -0.00012 -0.00026 -0.00009
Zn2 0.00023 -0.00013 -0.00005
Zn3 -0.00022 0.00006 -0.00039
Zn4 -0.06570 0.00506 -0.00917
Zn5 0.02229 -0.00301 0.00572
Zn6 -0.00016 -0.00045 -0.00059

Zn4 moved by -0.01500 0.00001 -0.00001
Cl1 -0.00023 -0.00096 0.00125
Cl2 -0.00571 0.00089 -0.01144
Cl3 0.00048 -0.00069 0.00147
Cl4 -0.00006 -0.00085 0.00130
Cl5 -0.00015 0.00050 -0.00056
Cl6 0.00039 -0.00042 -0.00304
Cl7 0.00002 -0.00023 0.00108
Cl8 -0.00004 0.00076 -0.00127
Cl9 -0.00015 -0.00065 0.00129
Cl10 -0.00008 -0.00024 0.00120
Cl11 -0.00002 0.00148 -0.00122
Cl12 0.00014 0.00083 -0.00113
Cl13 -0.00039 -0.00101 0.00119
Cl14 0.00000 0.00049 -0.00101
Cl15 0.00036 -0.00104 0.00111
Cl16 0.00014 -0.00039 0.00090
Cl17 0.00006 0.00061 -0.00135
Cl18 0.00007 0.00047 -0.00097
Cl19 -0.00524 -0.00747 0.01443
Cl20 -0.00004 0.00038 -0.00071
Cl21 -0.00598 0.00904 -0.00419
Cl22 -0.00598 -0.00182 -0.01080
Cl23 -0.00579 -0.00709 0.01178
Cl24 -0.00015 0.00029 -0.00174
Cl25 -0.00026 -0.00123 0.00060
Cl26 -0.00002 0.00090 -0.00096
Cl27 -0.00002 -0.00080 0.00112
Cl28 0.00025 0.00143 0.00131
Cl29 0.00025 0.00063 -0.00094
Cl30 0.00003 0.00054 -0.00042
Cl31 -0.00013 0.00045 0.00158
Cl32 0.00051 0.00176 -0.00110
Cl33 0.00050 -0.00135 0.00003
Cl34 -0.00008 -0.00079 0.00103
Cl35 -0.00020 -0.00024 -0.00203
Cl36 -0.00578 0.01047 -0.00631
Mn1 0.00585 -0.00256 0.00479
Mn2 -0.00104 0.00031 0.00008
Mn3 -0.00032 -0.00015 -0.00014
Mn4 0.00018 -0.00005 0.00026
Ni1 0.00015 0.00010 -0.00066
Ni2 0.00067 -0.00039 0.00037
Ni3 0.00488 -0.00243 0.00439
Ni4 -0.01998 0.00256 -0.00443
Cu1 0.00021 -0.00013 -0.00007
Cu2 -0.00040 -0.00053 -0.00077
Cu3 0.00107 -0.00015 0.00086
Cu4 -0.00086 0.00077 -0.00032
Zn1 0.00055 0.00016 0.00018
Zn2 -0.00007 0.00037 -0.00014
Zn3 0.00018 0.00015 -0.00049
Zn4 0.06544 -0.00530 0.00991
Zn5 -0.02234 0.00274 -0.00467
Zn6 -0.00086 -0.00015 -0.00066

Zn4 moved by 0.00289 0.01472 0.00000
Cl1 -0.00026 -0.00088 0.00057
Cl2 0.00179 0.00642 0.00877
Cl3 0.00028 -0.00059 0.00128
Cl4 -0.00006 -0.00044 0.00053
Cl5 -0.00017 0.00068 -0.00121
Cl6 0.00099 0.00054 -0.00395
Cl7 0.00007 -0.00074 0.00121
Cl8 -0.00009 -0.00041 -0.00160
Cl9 -0.00014 -0.00246 0.00125
Cl10 -0.00009 -0.00017 0.00116
Cl11 -0.00003 -0.00120 -0.00259
Cl12 0.00023 0.00012 -0.00116
Cl13 -0.00003 -0.00071 0.00186
Cl14 -0.00014 0.00075 -0.00115
Cl15 0.00008 -0.00038 0.00078
Cl16 0.00025 -0.00181 0.00190
Cl17 0.00017 0.00052 -0.00114
Cl18 -0.00002 0.00056 -0.00137
Cl19 0.00342 0.01114 -0.00454
Cl20 0.00013 0.00095 -0.00152
Cl21 -0.00499 0.02239 -0.00992
Cl22 0.00370 0.00563 0.01260
Cl23 0.00211 0.01346 -0.00650
Cl24 -0.00040 0.00075 -0.00114
Cl25 -0.00004 -0.00357 -0.00009
Cl26 0.00045 -0.00032 -0.00035
Cl27 -0.00007 -0.00156 0.00090
Cl28 0.00009 -0.00394 -0.00069
Cl29 0.00035 0.00017 -0.00026
Cl30 0.00017 -0.00101 -0.00053
Cl31 -0.00002 -0.00222 0.00041
Cl32 -0.00051 -0.00127 -0.00316
Cl33 0.00087 -0.00117 -0.00100
Cl34 -0.00021 -0.00166 0.00072
Cl35 0.00005 -0.00233 -0.00256
Cl36 -0.00563 0.02267 -0.01105
Mn1 0.00114 0.01056 0.01062
Mn2 0.00019 0.00424 0.00287
Mn3 0.00035 0.00131 -0.00080
Mn4 0.00010 -0.00022 -0.00102
Ni1 0.00035 0.00012 0.00056
Ni2 0.00027 0.00289 0.00076
Ni3 0.00098 0.01037 0.00968
Ni4 0.00079 -0.00773 0.00647
Cu1 0.00032 0.00028 -0.00099
Cu2 -0.00015 0.00131 -0.00068
Cu3 0.00063 0.00289 0.00134
Cu4 0.00038 0.00394 0.00206
Zn1 -0.00004 -0.00048 0.00068
Zn2 -0.00023 -0.00071 0.00010
Zn3 -0.00012 -0.00015 0.00062
Zn4 -0.00760 -0.07596 -0.01542
Zn5 0.00093 -0.00960 0.00762
Zn6 -0.00059 -0.00097 -0.00094

Zn4 moved by -0.00289 -0.01472 0.00000
Cl1 -0.00020 -0.00102 0.00175
Cl2 -0.00155 -0.00434 -0.01109
Cl3 0.00050 -0.00070 0.00185
Cl4 -0.00001 -0.00109 0.00172
Cl5 -0.00013 0.00039 -0.00007
Cl6 -0.00091 0.00134 0.00104
Cl7 -0.00007 0.00009 0.00106
Cl8 -0.00011 0.00187 -0.00077
Cl9 0.00007 0.00114 0.00082
Cl10 0.00010 -0.00025 0.00119
Cl11 0.00021 0.00267 -0.00023
Cl12 0.00013 0.00136 -0.00120
Cl13 -0.00034 -0.00118 0.00066
Cl14 0.00012 0.00033 -0.00093
Cl15 0.00037 -0.00146 0.00165
Cl16 -0.00029 0.00027 0.00036
Cl17 0.00001 0.00063 -0.00137
Cl18 0.00007 0.00041 -0.00052
Cl19 -0.00283 -0.01219 0.00629
Cl20 0.00001 0.00009 -0.00038
Cl21 0.00403 -0.02158 0.01184
Cl22 -0.00371 -0.00637 -0.01108
Cl23 -0.00281 -0.01178 0.00413
Cl24 -0.00008 -0.00013 -0.00138
Cl25 -0.00030 0.00218 0.00238
Cl26 -0.00022 0.00172 -0.00136
Cl27 0.00012 -0.00011 0.00127
Cl28 -0.00038 0.00274 0.00273
Cl29 0.00014 0.00093 -0.00187
Cl30 -0.00032 0.00223 -0.00074
Cl31 0.00036 0.00123 0.00256
Cl32 0.00040 0.00267 0.00040
Cl33 -0.00112 0.00015 0.00265
Cl34 -0.00010 0.00008 0.00148
Cl35 0.00002 0.00289 0.00006
Cl36 0.00677 -0.02313 0.00861
Mn1 -0.00147 -0.01060 -0.00993
Mn2 0.00004 -0.00419 -0.00196
Mn3 -0.00027 -0.00142 0.00093
Mn4 -0.00005 0.00036 0.00056
Ni1 0.00030 0.00013 -0.00141
Ni2 -0.00040 -0.00282 -0.00052
Ni3 -0.00191 -0.01059 -0.00969
Ni4 -0.00103 0.00755 -0.00566
Cu1 -0.00024 -0.00007 0.00030
Cu2 -0.00024 -0.00209 -0.00035
Cu3 0.00031 -0.00232 -0.00055
Cu4 0.00005 -0.00299 -0.00205
Zn1 0.00047 0.00038 -0.00058
Zn2 0.00039 0.00096 -0.00029
Zn3 0.00008 0.00037 -0.00151
Zn4 0.00745 0.07584 0.01618
Zn5 -0.00098 0.00902 -0.00666
Zn6 -0.00044 0.00037 -0.00032

Zn4 moved by 0.00149 0.00334 0.01455
Cl1 -0.00020 -0.00151 -0.00021
Cl2 0.00728 0.00186 0.02862
Cl3 0.00034 -0.00103 0.00042
Cl4 -0.00001 -0.00109 -0.00043
Cl5 -0.00014 0.00006 -0.00197
Cl6 -0.00062 -0.00204 -0.00124
Cl7 -0.00013 -0.00036 0.00038
Cl8 -0.00008 0.00019 -0.00158
Cl9 -0.00008 -0.00123 0.00142
Cl10 -0.00008 -0.00028 0.00022
Cl11 0.00001 -0.00181 -0.00210
Cl12 0.00022 0.00074 -0.00172
Cl13 -0.00010 -0.00023 0.00007
Cl14 -0.00010 0.00053 -0.00229
Cl15 0.00000 -0.00075 -0.00050
Cl16 0.00009 -0.00059 0.00120
Cl17 -0.00001 0.00085 -0.00211
Cl18 0.00004 0.00006 -0.00222
Cl19 -0.00217 0.00004 0.01418
Cl20 0.00016 0.00038 -0.00249
Cl21 0.00204 0.00082 0.00719
Cl22 0.00810 0.00227 0.02972
Cl23 -0.00226 0.00108 0.01084
Cl24 -0.00039 0.00069 -0.00217
Cl25 -0.00004 -0.00182 0.00186
Cl26 0.00027 0.00063 -0.00070
Cl27 0.00001 -0.00109 0.00064
Cl28 -0.00145 -0.00300 0.00355
Cl29 0.00003 0.00119 -0.00160
Cl30 0.00002 0.00016 -0.00035
Cl31 0.00031 -0.00303 0.00083
Cl32 -0.00130 -0.00104 0.00014
Cl33 -0.00036 -0.00269 0.00143
Cl34 -0.00027 -0.00128 0.00070
Cl35 0.00036 -0.00063 -0.00050
Cl36 0.00068 0.00271 0.00370
Mn1 -0.00453 0.01371 -0.00295
Mn2 0.00036 0.00335 0.00002
Mn3 0.00027 -0.00071 0.00050
Mn4 -0.00044 -0.00089 0.00124
Ni1 0.00060 0.00121 0.00217
Ni2 -0.00027 0.00130 -0.00005
Ni3 -0.00491 0.01260 -0.00230
Ni4 0.00632 0.00295 -0.01229
Cu1 -0.00001 -0.00046 0.00032
Cu2 0.00008 -0.00057 -0.00023
Cu3 0.00013 0.00171 0.00014
Cu4 0.00025 0.00302 -0.00008
Zn1 -0.00003 0.00064 0.00275
Zn2 -0.00002 0.00002 0.00286
Zn3 -0.00001 0.00105 0.00267
Zn4 -0.01468 -0.03079 -0.06414
Zn5 0.00722 0.00364 -0.01519
Zn6 -0.00052 -0.00053 0.00162

Zn4 moved by -0.00149 -0.00334 -0.01455
Cl1 -0.00026 -0.00039 0.00254
Cl2 -0.00598 0.00111 -0.02907
Cl3 0.00044 -0.00026 0.00271
Cl4 -0.00006 -0.00043 0.00267
Cl5 -0.00016 0.00101 0.00070
Cl6 0.00069 0.00389 -0.00164
Cl7 0.00013 -0.00029 0.00189
Cl8 -0.00011 0.00127 -0.00078
Cl9 0.00001 -0.00009 0.00066
Cl10 0.00009 -0.00015 0.00212
Cl11 0.00018 0.00326 -0.00072
Cl12 0.00015 0.00075 -0.00064
Cl13 -0.00026 -0.00164 0.00244
Cl14 0.00007 0.00056 0.00021
Cl15 0.00044 -0.00109 0.00292
Cl16 -0.00013 -0.00094 0.00108
Cl17 0.00019 0.00031 -0.00040
Cl18 0.00000 0.00092 0.00033
Cl19 0.00261 -0.00102 -0.01224
Cl20 -0.00001 0.00065 0.00060
Cl21 -0.00195 -0.00187 -0.00485
Cl22 -0.00919 -0.00402 -0.03005
Cl23 0.00173 0.00055 -0.01339
Cl24 -0.00010 -0.00007 -0.00035
Cl25 -0.00030 0.00043 0.00044
Cl26 -0.00005 0.00078 -0.00103
Cl27 0.00004 -0.00059 0.00152
Cl28 0.00115 0.00179 -0.00147
Cl29 0.00046 -0.00010 -0.00054
Cl30 -0.00017 0.00106 -0.00092
Cl31 0.00002 0.00207 0.00214
Cl32 0.00119 0.00246 -0.00293
Cl33 0.00012 0.00170 0.00019
Cl34 -0.00005 -0.00030 0.00149
Cl35 -0.00030 0.00118 -0.00202
Cl36 -0.00063 -0.00124 -0.00652
Mn1 0.00416 -0.01371 0.00348
Mn2 -0.00013 -0.00329 0.00087
Mn3 -0.00019 0.00059 -0.00038
Mn4 0.00048 0.00102 -0.00170
Ni1 0.00005 -0.00097 -0.00302
Ni2 0.00013 -0.00122 0.00027
Ni3 0.00403 -0.01284 0.00244
Ni4 -0.00665 -0.00318 0.01323
Cu1 0.00009 0.00068 -0.00100
Cu2 -0.00048 -0.00021 -0.00078
Cu3 0.00081 -0.00114 0.00066
Cu4 0.00019 -0.00208 0.00011
Zn1 0.00047 -0.00074 -0.00265
Zn2 0.00018 0.00022 -0.00305
Zn3 -0.00004 -0.00084 -0.00355
Zn4 0.01452 0.03069 0.06486
Zn5 -0.00714 -0.00415 0.01599
Zn6 -0.00050 -0.00006 -0.00287

Zn5 moved by 0.01500 -0.00001 0.00001
Cl1 -0.00020 -0.00083 0.00099
Cl2 0.00623 0.00881 -0.01559
Cl3 0.00040 -0.00063 0.00148
Cl4 -0.00014 -0.00063 0.00126
Cl5 -0.00019 0.00059 -0.00060
Cl6 0.00504 0.00041 0.00747
Cl7 0.00010 -0.00034 0.00116
Cl8 -0.00007 -0.00007 -0.00137
Cl9 -0.00005 -0.00014 0.00162
Cl10 -0.00012 -0.00020 0.00126
Cl11 -0.00027 0.00152 -0.00044
Cl12 0.00007 0.00065 -0.00109
Cl13 -0.00040 -0.00143 0.00164
Cl14 0.00003 0.00052 -0.00089
Cl15 0.00042 -0.00083 0.00133
Cl16 0.00005 -0.00075 0.00086
Cl17 0.00015 0.00048 -0.00127
Cl18 0.00000 0.00055 -0.00095
Cl19 0.00540 -0.00018 0.01042
Cl20 0.00007 0.00059 -0.00099
Cl21 0.00836 0.00850 -0.01448
Cl22 -0.00021 0.00114 0.00244
Cl23 0.00517 -0.00800 0.00355
Cl24 -0.00014 0.00047 -0.00152
Cl25 -0.00057 -0.00191 0.00100
Cl26 0.00000 0.00066 -0.00092
Cl27 -0.00002 -0.00092 0.00113
Cl28 0.00508 -0.00840 0.00633
Cl29 0.00027 0.00057 -0.00038
Cl30 0.00007 0.00036 -0.00052
Cl31 0.00002 -0.00042 0.00152
Cl32 0.00013 0.00124 -0.00075
Cl33 0.00017 -0.00136 0.00063
Cl34 -0.00010 -0.00086 0.00103
Cl35 -0.00004 0.00040 -0.00165
Cl36 -0.00021 -0.00136 -0.00187
Mn1 0.02074 -0.00273 0.00509
Mn2 -0.00515 0.00257 -0.00416
Mn3 -0.00064 0.00050 -0.00019
Mn4 0.00044 0.00026 -0.00008
Ni1 0.00008 0.00003 -0.00045
Ni2 0.00097 -0.00012 0.00029
Ni3 0.00081 -0.00046 0.00055
Ni4 -0.00589 0.00221 -0.00374
Cu1 0.00038 -0.00003 -0.00034
Cu2 -0.00039 -0.00007 -0.00080
Cu3 0.00075 0.00040 0.00072
Cu4 -0.00055 0.00090 -0.00028
Zn1 0.00040 -0.00004 0.00031
Zn2 -0.00011 0.00016 -0.00062
Zn3 0.00012 -0.00023 -0.00048
Zn4 0.02222 -0.00361 0.00617
Zn5 -0.06782 0.00261 -0.00293
Zn6 -0.00088 -0.00052 -0.00088

Zn5 moved by -0.01500 0.00001 -0.00001
Cl1 -0.00026 -0.00107 0.00134
Cl2 -0.00768 -0.00732 0.01392
Cl3 0.00038 -0.00066 0.00165
Cl4 0.00007 -0.00090 0.00098
Cl5 -0.00011 0.00048 -0.00067
Cl6 -0.00493 0.00161 -0.01007
Cl7 -0.00010 -0.00031 0.00111
Cl8 -0.00012 0.00153 -0.00099
Cl9 -0.00002 -0.00118 0.00046
Cl10 0.00013 -0.00022 0.00109
Cl11 0.00046 -0.00007 -0.00238
Cl12 0.00029 0.00083 -0.00127
Cl13 0.00004 -0.00045 0.00088
Cl14 -0.00005 0.00057 -0.00119
Cl15 0.00003 -0.00101 0.00109
Cl16 -0.00009 -0.00078 0.00140
Cl17 0.00003 0.00068 -0.00124
Cl18 0.00004 0.00043 -0.00094
Cl19 -0.00512 -0.00100 -0.00888
Cl20 0.00007 0.00044 -0.00091
Cl21 -0.00680 -0.00876 0.01569
Cl22 0.00041 -0.00184 -0.00048
Cl23 -0.00555 0.00928 -0.00602
Cl24 -0.00034 0.00016 -0.00099
Cl25 0.00023 0.00051 0.00129
Cl26 0.00022 0.00075 -0.00080
Cl27 0.00007 -0.00076 0.00103
Cl28 -0.00540 0.00754 -0.00431
Cl29 0.00022 0.00052 -0.00175
Cl30 -0.00022 0.00086 -0.00075
Cl31 0.00031 -0.00056 0.00145
Cl32 -0.00025 0.00016 -0.00203
Cl33 -0.00041 0.00035 0.00100
Cl34 -0.00022 -0.00072 0.00116
Cl35 0.00011 0.00016 -0.00086
Cl36 0.00036 0.00261 -0.00089
Mn1 -0.02108 0.00283 -0.00440
Mn2 0.00537 -0.00256 0.00504
Mn3 0.00072 -0.00061 0.00032
Mn4 -0.00040 -0.00012 -0.00038
Ni1 0.00057 0.00022 -0.00040
Ni2 -0.00110 0.00019 -0.00006
Ni3 -0.00173 0.00033 -0.00045
Ni4 0.00566 -0.00241 0.00460
Cu1 -0.00030 0.00024 -0.00036
Cu2 -0.00001 -0.00071 -0.00022
Cu3 0.00019 0.00018 0.00007
Cu4 0.00098 0.00004 0.00031
Zn1 0.00003 -0.00006 -0.00022
Zn2 0.00027 0.00008 0.00043
Zn3 -0.00017 0.00045 -0.00040
Zn4 -0.02241 0.00319 -0.00562
Zn5 0.06773 -0.00304 0.00394
Zn6 -0.00015 -0.00007 -0.00037

Zn5 moved by 0.00289 0.01472 0.00000
Cl1 -0.00025 -0.00059 0.00059
Cl2 0.00409 0.01371 -0.00755
Cl3 0.00037 -0.00058 0.00099
Cl4 -0.00023 -0.00019 0.00084
Cl5 -0.00020 0.00066 -0.00102
Cl6 0.00190 0.00630 0.00777
Cl7 -0.00008 -0.00035 0.00106
Cl8 -0.00030 -0.00114 -0.00229
Cl9 0.00016 -0.00357 -0.00011
Cl10 -0.00006 -0.00010 0.00093
Cl11 0.00102 -0.00009 -0.00368
Cl12 0.00019 -0.00048 -0.00164
Cl13 0.00007 -0.00185 0.00223
Cl14 0.00006 0.00051 -0.00084
Cl15 0.00038 -0.00069 0.00181
Cl16 -0.00002 -0.00273 0.00138
Cl17 0.00025 -0.00011 -0.00116
Cl18 -0.00014 0.00065 -0.00101
Cl19 0.00210 0.00502 0.01141
Cl20 0.00008 0.00071 -0.00153
Cl21 0.00408 0.01292 -0.00556
Cl22 0.00097 -0.00058 -0.00123
Cl23 -0.00459 0.02270 -0.01146
Cl24 -0.00025 0.00081 -0.00183
Cl25 -0.00054 -0.00347 -0.00046
Cl26 0.00032 0.00058 -0.00022
Cl27 0.00004 -0.00113 0.00108
Cl28 -0.00516 0.02206 -0.00986
Cl29 0.00011 0.00102 -0.00090
Cl30 0.00026 -0.00042 -0.00006
Cl31 0.00020 -0.00159 0.00105
Cl32 -0.00008 -0.00175 -0.00293
Cl33 -0.00025 -0.00231 -0.00025
Cl34 -0.00028 -0.00136 0.00099
Cl35 0.00009 -0.00147 -0.00107
Cl36 0.00018 -0.00218 -0.00303
Mn1 0.00079 -0.00838 0.00698
Mn2 0.00165 0.01044 0.01050
Mn3 0.00036 0.00325 0.00061
Mn4 0.00034 0.00152 -0.00113
Ni1 0.00016 -0.00010 0.00034
Ni2 -0.00007 0.00364 0.00212
Ni3 -0.00034 0.00367 0.00241
Ni4 0.00115 0.01011 0.01036
Cu1 0.00001 -0.00057 -0.00060
Cu2 -0.00006 -0.00030 -0.00103
Cu3 0.00052 0.00153 -0.00005
Cu4 0.00059 0.00335 0.00093
Zn1 0.00022 -0.00018 0.00121
Zn2 0.00008 -0.00028 -0.00108
Zn3 -0.00025 -0.00077 -0.00033
Zn4 0.00137 -0.00948 0.00769
Zn5 -0.01026 -0.07564 -0.01138
Zn6 -0.00075 -0.00072 -0.00002

Zn5 moved by -0.00289 -0.01472 0.00000
Cl1 -0.00021 -0.00131 0.00174
Cl2 -0.00434 -0.01161 0.00506
Cl3 0.00041 -0.00072 0.00213
Cl4 0.00016 -0.00134 0.00141
Cl5 -0.00010 0.00041 -0.00026
Cl6 -0.00168 -0.00440 -0.01032
Cl7 0.00008 -0.00030 0.00121
Cl8 0.00010 0.00261 -0.00008
Cl9 -0.00022 0.00225 0.00219
Cl10 0.00007 -0.00032 0.00142
Cl11 -0.00082 0.00156 0.00085
Cl12 0.00017 0.00196 -0.00073
Cl13 -0.00043 -0.00004 0.00029
Cl14 -0.00008 0.00057 -0.00124
Cl15 0.00007 -0.00116 0.00061
Cl16 -0.00002 0.00120 0.00087
Cl17 -0.00007 0.00126 -0.00135
Cl18 0.00018 0.00032 -0.00088
Cl19 -0.00196 -0.00606 -0.00993
Cl20 0.00006 0.00032 -0.00037
Cl21 -0.00380 -0.01379 0.00766
Cl22 -0.00078 -0.00014 0.00320
Cl23 0.00512 -0.02275 0.00928
Cl24 -0.00023 -0.00019 -0.00068
Cl25 0.00019 0.00207 0.00273
Cl26 -0.00010 0.00083 -0.00149
Cl27 0.00001 -0.00054 0.00108
Cl28 0.00395 -0.02153 0.01156
Cl29 0.00038 0.00008 -0.00124
Cl30 -0.00040 0.00163 -0.00121
Cl31 0.00014 0.00061 0.00192
Cl32 -0.00004 0.00315 0.00016
Cl33 0.00001 0.00130 0.00188
Cl34 -0.00004 -0.00022 0.00120
Cl35 -0.00002 0.00204 -0.00143
Cl36 -0.00004 0.00342 0.00027
Mn1 -0.00112 0.00819 -0.00636
Mn2 -0.00142 -0.01033 -0.00949
Mn3 -0.00028 -0.00336 -0.00048
Mn4 -0.00029 -0.00138 0.00067
Ni1 0.00049 0.00034 -0.00120
Ni2 -0.00006 -0.00357 -0.00187
Ni3 -0.00059 -0.00380 -0.00232
Ni4 -0.00139 -0.01044 -0.00963
Cu1 0.00007 0.00078 -0.00010
Cu2 -0.00034 -0.00049 0.00001
Cu3 0.00042 -0.00096 0.00084
Cu4 -0.00015 -0.00241 -0.00092
Zn1 0.00021 0.00008 -0.00112
Zn2 0.00008 0.00053 0.00089
Zn3 0.00021 0.00099 -0.00055
Zn4 -0.00156 0.00935 -0.00705
Zn5 0.01025 0.07515 0.01239
Zn6 -0.00027 0.00013 -0.00123

Zn5 moved by 0.00149 0.00334 0.01455
Cl1 -0.00020 -0.00131 -0.00039
Cl2 -0.00304 0.00122 0.01278
Cl3 0.00044 -0.00125 0.00019
Cl4 -0.00026 -0.00050 -0.00040
Cl5 -0.00016 0.00012 -0.00191
Cl6 0.00637 0.00098 0.02651
Cl7 -0.00012 -0.00037 0.00012
Cl8 -0.00026 -0.00185 -0.00195
Cl9 0.00007 -0.00171 0.00178
Cl10 -0.00008 -0.00062 0.00004
Cl11 0.00004 -0.00188 -0.00115
Cl12 0.00015 0.00018 -0.00165
Cl13 -0.00003 -0.00065 0.00127
Cl14 -0.00011 0.00080 -0.00187
Cl15 0.00039 -0.00028 0.00001
Cl16 -0.00005 -0.00140 0.00148
Cl17 0.00018 0.00065 -0.00188
Cl18 -0.00008 0.00036 -0.00218
Cl19 0.00616 0.00060 0.02833
Cl20 0.00008 -0.00002 -0.00236
Cl21 -0.00371 -0.00076 0.01481
Cl22 -0.00053 -0.00286 0.00128
Cl23 0.00116 0.00306 0.00419
Cl24 -0.00011 0.00020 -0.00262
Cl25 -0.00125 -0.00294 0.00309
Cl26 -0.00008 0.00118 -0.00135
Cl27 -0.00002 -0.00086 0.00062
Cl28 0.00134 0.00090 0.00740
Cl29 0.00006 0.00101 -0.00200
Cl30 0.00006 0.00063 -0.00048
Cl31 0.00018 -0.00110 0.00112
Cl32 0.00016 -0.00013 -0.00080
Cl33 -0.00003 -0.00307 0.00031
Cl34 -0.00022 -0.00101 0.00063
Cl35 0.00012 -0.00034 -0.00087
Cl36 -0.00111 -0.00136 0.00088
Mn1 0.00648 0.00366 -0.01396
Mn2 -0.00434 0.01350 -0.00287
Mn3 -0.00019 0.00129 -0.00001
Mn4 0.00021 -0.00055 0.00032
Ni1 0.00025 0.00105 0.00211
Ni2 0.00027 0.00283 -0.00030
Ni3 -0.00034 0.00281 -0.00024
Ni4 -0.00440 0.01267 -0.00231
Cu1 0.00008 -0.00012 0.00130
Cu2 -0.00024 -0.00104 0.00017
Cu3 0.00065 0.00006 0.00049
Cu4 -0.00026 0.00192 -0.00004
Zn1 0.00045 0.00131 0.00323
Zn2 -0.00045 -0.00087 0.00148
Zn3 -0.00002 -0.00001 0.00247
Zn4 0.00647 0.00365 -0.01510
Zn5 -0.00942 -0.02826 -0.06187
Zn6 -0.00070 0.00046 0.00211

Zn5 moved by -0.00149 -0.00334 -0.01455
Cl1 -0.00026 -0.00059 0.00271
Cl2 0.00299 0.00079 -0.01551
Cl3 0.00034 -0.00005 0.00293
Cl4 0.00019 -0.00102 0.00265
Cl5 -0.00014 0.00095 0.00064
Cl6 -0.00518 0.00178 -0.02723
Cl7 0.00012 -0.00028 0.00215
Cl8 0.00006 0.00330 -0.00041
Cl9 -0.00014 0.00039 0.00031
Cl10 0.00010 0.00020 0.00231
Cl11 0.00015 0.00332 -0.00165
Cl12 0.00021 0.00130 -0.00072
Cl13 -0.00034 -0.00123 0.00126
Cl14 0.00008 0.00029 -0.00021
Cl15 0.00006 -0.00156 0.00241
Cl16 0.00001 -0.00013 0.00079
Cl17 0.00000 0.00051 -0.00063
Cl18 0.00012 0.00062 0.00028
Cl19 -0.00701 -0.00259 -0.02866
Cl20 0.00006 0.00105 0.00046
Cl21 0.00386 -0.00001 -0.01249
Cl22 0.00073 0.00215 0.00066
Cl23 -0.00167 -0.00119 -0.00675
Cl24 -0.00037 0.00042 0.00011
Cl25 0.00090 0.00153 -0.00078
Cl26 0.00030 0.00022 -0.00037
Cl27 0.00007 -0.00081 0.00154
Cl28 -0.00153 -0.00232 -0.00526
Cl29 0.00044 0.00008 -0.00014
Cl30 -0.00021 0.00058 -0.00080
Cl31 0.00015 0.00012 0.00185
Cl32 -0.00028 0.00153 -0.00197
Cl33 -0.00020 0.00207 0.00132
Cl34 -0.00010 -0.00057 0.00156
Cl35 -0.00005 0.00090 -0.00165
Cl36 0.00126 0.00262 -0.00368
Mn1 -0.00671 -0.00378 0.01442
Mn2 0.00452 -0.01335 0.00371
Mn3 0.00026 -0.00139 0.00012
Mn4 -0.00016 0.00068 -0.00079
Ni1 0.00040 -0.00081 -0.00296
Ni2 -0.00040 -0.00274 0.00052
Ni3 -0.00058 -0.00295 0.00035
Ni4 0.00421 -0.01302 0.00319
Cu1 0.00000 0.00034 -0.00199
Cu2 -0.00015 0.00027 -0.00119
Cu3 0.00029 0.00052 0.00031
Cu4 0.00070 -0.00098 0.00007
Zn1 -0.00002 -0.00141 -0.00313
Zn2 0.00061 0.00110 -0.00168
Zn3 -0.00002 0.00022 -0.00335
Zn4 -0.00677 -0.00385 0.01589
Zn5 0.00943 0.02783 0.06282
Zn6 -0.00032 -0.00105 -0.00336

Zn6 moved by 0.01500 -0.00001 0.00001
Cl1 -0.00043 0.00021 0.00261
Cl2 -0.00005 0.00107 -0.00124
Cl3 0.00645 0.00106 0.01319
Cl4 0.00015 -0.00163 0.00095
Cl5 -0.00037 -0.00123 -0.00081
Cl6 0.00004 0.00091 -0.00155
Cl7 0.00576 -0.01230 0.00672
Cl8 -0.00025 0.00086 -0.00102
Cl9 -0.00004 -0.00061 0.00102
Cl10 -0.00020 0.00420 -0.00877
Cl11 0.00015 0.00081 -0.00163
Cl12 0.00032 0.00079 -0.00116
Cl13 -0.00014 -0.00108 0.00119
Cl14 0.00006 0.00052 -0.00128
Cl15 0.00011 -0.00091 0.00138
Cl16 -0.00002 -0.00077 0.00121
Cl17 -0.00001 0.00029 -0.00100
Cl18 0.00019 0.00104 -0.00025
Cl19 0.00006 -0.00052 0.00139
Cl20 0.00559 -0.00914 0.00356
Cl21 0.00013 -0.00027 0.00081
Cl22 0.00022 -0.00042 0.00093
Cl23 -0.00015 0.00086 -0.00127
Cl24 -0.00171 0.00606 -0.00961
Cl25 -0.00021 -0.00067 0.00116
Cl26 0.00007 0.00153 0.00043
Cl27 0.00003 -0.00242 0.00108
Cl28 -0.00012 -0.00058 0.00098
Cl29 0.00593 0.00255 0.01333
Cl30 0.00004 -0.00004 -0.00086
Cl31 0.00009 -0.00038 0.00133
Cl32 -0.00007 0.00066 -0.00146
Cl33 -0.00018 -0.00057 0.00081
Cl34 -0.00009 -0.00023 0.00158
Cl35 -0.00003 0.00026 -0.00125
Cl36 0.00009 0.00050 -0.00135
Mn1 0.00002 -0.00001 0.00058
Mn2 -0.00011 -0.00005 0.00047
Mn3 -0.00014 0.00006 -0.00042
Mn4 0.00042 0.00013 -0.00004
Ni1 -0.00513 0.00255 -0.00478
Ni2 0.00013 -0.00020 0.00017
Ni3 -0.00033 0.00006 0.00032
Ni4 -0.00027 0.00019 0.00025
Cu1 0.01634 -0.00238 0.00457
Cu2 -0.00450 0.00175 -0.00465
Cu3 0.00125 -0.00010 0.00089
Cu4 -0.00019 0.00072 -0.00037
Zn1 0.02025 -0.00261 0.00439
Zn2 -0.00074 0.00063 -0.00046
Zn3 0.00124 -0.00015 -0.00017
Zn4 0.00026 -0.00025 0.00033
Zn5 -0.00039 -0.00042 0.00034
Zn6 -0.04953 0.00970 -0.02259

Zn6 moved by -0.01500 0.00001 -0.00001
Cl1 -0.00004 -0.00209 -0.00028
Cl2 0.00013 0.00099 -0.00144
Cl3 -0.00573 -0.00256 -0.01043
Cl4 -0.00022 0.00010 0.00129
Cl5 0.00007 0.00231 -0.00045
Cl6 0.00003 0.00095 -0.00135
Cl7 -0.00567 0.01191 -0.00447
Cl8 0.00006 0.00061 -0.00134
Cl9 -0.00003 -0.00071 0.00106
Cl10 0.00123 -0.00425 0.01050
Cl11 0.00004 0.00065 -0.00118
Cl12 0.00005 0.00069 -0.00121
Cl13 -0.00023 -0.00081 0.00133
Cl14 -0.00008 0.00057 -0.00080
Cl15 0.00033 -0.00094 0.00104
Cl16 -0.00002 -0.00077 0.00105
Cl17 0.00019 0.00086 -0.00151
Cl18 -0.00014 -0.00007 -0.00164
Cl19 0.00028 -0.00049 0.00048
Cl20 -0.00538 0.00978 -0.00543
Cl21 -0.00013 -0.00056 0.00145
Cl22 -0.00002 -0.00030 0.00102
Cl23 -0.00028 0.00080 -0.00124
Cl24 0.00022 -0.00576 0.00773
Cl25 -0.00013 -0.00073 0.00114
Cl26 0.00014 -0.00014 -0.00215
Cl27 0.00002 0.00074 0.00107
Cl28 -0.00016 -0.00063 0.00107
Cl29 -0.00554 -0.00133 -0.01524
Cl30 -0.00019 0.00127 -0.00041
Cl31 0.00024 -0.00061 0.00165
Cl32 -0.00004 0.00074 -0.00131
Cl33 -0.00006 -0.00043 0.00082
Cl34 -0.00024 -0.00134 0.00062
Cl35 0.00010 0.00030 -0.00127
Cl36 0.00005 0.00075 -0.00142
Mn1 -0.00036 -0.00009 0.00000
Mn2 0.00033 0.00010 0.00043
Mn3 0.00022 -0.00016 0.00053
Mn4 -0.00036 0.00001 -0.00042
Ni1 0.00578 -0.00225 0.00396
Ni2 -0.00026 0.00027 0.00006
Ni3 -0.00059 -0.00019 -0.00022
Ni4 0.00004 -0.00043 0.00059
Cu1 -0.01626 0.00279 -0.00515
Cu2 0.00410 -0.00259 0.00360
Cu3 -0.00030 0.00068 -0.00009
Cu4 0.00062 0.00021 0.00038
Zn1 -0.01982 0.00225 -0.00444
Zn2 0.00090 -0.00038 0.00027
Zn3 -0.00129 0.00037 -0.00071
Zn4 -0.00045 0.00005 0.00034
Zn5 0.00034 -0.00008 0.00059
Zn6 0.04849 -0.01007 0.02148

Zn6 moved by 0.00289 0.01472 0.00000
Cl1 0.00064 -0.00136 -0.00108
Cl2 -0.00008 0.00108 -0.00171
Cl3 0.00365 0.00557 0.01475
Cl4 -0.00034 -0.00290 -0.00009
Cl5 -0.00016 -0.00223 -0.00206
Cl6 -0.00001 0.00098 -0.00222
Cl7 -0.01270 0.03581 -0.01272
Cl8 -0.00027 0.00128 -0.00161
Cl9 -0.00013 -0.00049 0.00089
Cl10 0.00081 0.00941 -0.00270
Cl11 0.00008 0.00108 -0.00215
Cl12 0.00027 0.00082 -0.00059
Cl13 -0.00008 -0.00173 0.00127
Cl14 -0.00011 -0.00171 -0.00096
Cl15 0.00037 -0.00226 0.00067
Cl16 0.00005 -0.00086 0.00118
Cl17 0.00034 -0.00067 -0.00068
Cl18 0.00024 -0.00253 -0.00240
Cl19 0.00006 -0.00021 0.00099
Cl20 -0.00448 0.02351 -0.01111
Cl21 0.00012 0.00004 0.00041
Cl22 0.00007 -0.00068 0.00164
Cl23 -0.00030 0.00088 -0.00128
Cl24 -0.00051 0.01088 -0.00423
Cl25 -0.00019 -0.00059 0.00062
Cl26 0.00131 0.00064 -0.00147
Cl27 -0.00008 -0.00245 -0.00026
Cl28 -0.00017 -0.00042 0.00036
Cl29 0.00596 0.00798 0.01761
Cl30 -0.00048 -0.00071 -0.00162
Cl31 0.00037 -0.00223 0.00171
Cl32 -0.00022 -0.00022 -0.00163
Cl33 0.00029 -0.00195 0.00105
Cl34 0.00033 -0.00345 -0.00001
Cl35 0.00008 -0.00060 -0.00168
Cl36 0.00016 0.00026 -0.00134
Mn1 -0.00012 -0.00014 0.00171
Mn2 -0.00008 -0.00029 0.00164
Mn3 0.00023 -0.00019 -0.00058
Mn4 0.00024 0.00176 -0.00096
Ni1 0.00173 0.01040 0.00918
Ni2 -0.00035 -0.00075 0.00035
Ni3 -0.00027 0.00170 -0.00031
Ni4 0.00019 0.00037 -0.00003
Cu1 0.00134 -0.00655 0.00425
Cu2 0.00123 0.01030 0.01046
Cu3 0.00034 0.00271 0.00205
Cu4 0.00032 0.00372 0.00137
Zn1 0.00051 -0.00864 0.00577
Zn2 0.00046 0.00389 0.00086
Zn3 -0.00008 0.00458 0.00199
Zn4 -0.00017 -0.00077 0.00026
Zn5 -0.00032 -0.00066 0.00131
Zn6 -0.00010 -0.09141 -0.02686

Zn6 moved by -0.00289 -0.01472 0.00000
Cl1 -0.00112 -0.00055 0.00342
Cl2 0.00015 0.00098 -0.00096
Cl3 -0.00309 -0.00689 -0.01211
Cl4 0.00027 0.00137 0.00234
Cl5 -0.00013 0.00330 0.00080
Cl6 0.00008 0.00089 -0.00067
Cl7 0.01144 -0.03387 0.01440
Cl8 0.00008 0.00018 -0.00075
Cl9 0.00007 -0.00083 0.00119
Cl10 -0.00060 -0.00984 0.00497
Cl11 0.00011 0.00038 -0.00067
Cl12 0.00009 0.00066 -0.00177
Cl13 -0.00028 -0.00016 0.00125
Cl14 0.00009 0.00280 -0.00112
Cl15 0.00008 0.00042 0.00176
Cl16 -0.00008 -0.00068 0.00108
Cl17 -0.00016 0.00183 -0.00182
Cl18 -0.00020 0.00351 0.00052
Cl19 0.00027 -0.00081 0.00089
Cl20 0.00560 -0.02427 0.00958
Cl21 -0.00013 -0.00086 0.00185
Cl22 0.00013 -0.00004 0.00031
Cl23 -0.00013 0.00077 -0.00123
Cl24 -0.00011 -0.01028 0.00180
Cl25 -0.00015 -0.00081 0.00167
Cl26 -0.00108 0.00076 -0.00026
Cl27 0.00011 0.00079 0.00241
Cl28 -0.00011 -0.00078 0.00170
Cl29 -0.00531 -0.00697 -0.01926
Cl30 0.00034 0.00194 0.00036
Cl31 -0.00004 0.00125 0.00126
Cl32 0.00010 0.00163 -0.00114
Cl33 -0.00053 0.00095 0.00058
Cl34 -0.00065 0.00188 0.00220
Cl35 -0.00002 0.00116 -0.00083
Cl36 -0.00002 0.00099 -0.00143
Mn1 -0.00021 0.00004 -0.00113
Mn2 0.00030 0.00034 -0.00074
Mn3 -0.00015 0.00009 0.00071
Mn4 -0.00020 -0.00163 0.00050
Ni1 -0.00109 -0.01024 -0.01014
Ni2 0.00022 0.00082 -0.00012
Ni3 -0.00066 -0.00183 0.00041
Ni4 -0.00042 -0.00061 0.00088
Cu1 -0.00125 0.00672 -0.00493
Cu2 -0.00162 -0.01099 -0.01136
Cu3 0.00060 -0.00214 -0.00125
Cu4 0.00012 -0.00278 -0.00135
Zn1 -0.00007 0.00861 -0.00572
Zn2 -0.00030 -0.00365 -0.00106
Zn3 0.00003 -0.00437 -0.00289
Zn4 -0.00001 0.00057 0.00041
Zn5 0.00027 0.00016 -0.00039
Zn6 -0.00065 0.09011 0.02585

Zn6 moved by 0.00149 0.00334 0.01455
Cl1 -0.00065 -0.00338 0.00157
Cl2 -0.00003 0.00070 -0.00258
Cl3 0.00842 0.00300 0.03370
Cl4 -0.00008 -0.00369 0.00046
Cl5 -0.00127 -0.00173 0.00160
Cl6 0.00004 0.00038 -0.00297
Cl7 0.00070 0.00274 0.00574
Cl8 -0.00030 0.00107 -0.00260
Cl9 -0.00006 -0.00068 -0.00003
Cl10 -0.00048 0.00125 0.01149
Cl11 0.00015 0.00047 -0.00294
Cl12 0.00023 0.00137 -0.00200
Cl13 -0.00017 -0.00117 0.00068
Cl14 -0.00016 -0.00028 -0.00069
Cl15 0.00025 -0.00171 0.00074
Cl16 -0.00007 -0.00059 0.00043
Cl17 0.00013 0.00064 -0.00112
Cl18 0.00034 -0.00069 -0.00027
Cl19 0.00004 -0.00028 -0.00011
Cl20 0.00125 0.00254 0.00394
Cl21 0.00021 -0.00045 -0.00054
Cl22 0.00007 0.00001 0.00041
Cl23 -0.00028 0.00089 -0.00222
Cl24 -0.00152 0.00083 0.00871
Cl25 -0.00019 -0.00109 -0.00014
Cl26 -0.00021 -0.00103 -0.00033
Cl27 -0.00134 -0.00167 0.00235
Cl28 -0.00012 -0.00108 -0.00035
Cl29 0.01633 0.00821 0.04549
Cl30 -0.00043 -0.00182 -0.00171
Cl31 0.00011 -0.00111 0.00180
Cl32 -0.00017 0.00040 -0.00188
Cl33 0.00000 -0.00084 0.00081
Cl34 0.00019 -0.00136 0.00170
Cl35 -0.00004 -0.00013 -0.00167
Cl36 0.00004 0.00071 -0.00199
Mn1 0.00010 0.00112 0.00341
Mn2 -0.00001 0.00084 0.00334
Mn3 -0.00032 -0.00090 0.00127
Mn4 0.00028 -0.00019 0.00009
Ni1 -0.00410 0.01303 -0.00315
Ni2 -0.00017 -0.00017 0.00238
Ni3 -0.00013 -0.00011 0.00026
Ni4 -0.00037 -0.00056 0.00128
Cu1 0.00476 0.00206 -0.01055
Cu2 -0.00450 0.01369 -0.00332
Cu3 0.00068 0.00234 -0.00006
Cu4 0.00000 0.00252 -0.00011
Zn1 0.00774 0.00276 -0.01387
Zn2 -0.00020 0.00211 -0.00017
Zn3 0.00031 0.00361 -0.00079
Zn4 -0.00006 -0.00058 0.00263
Zn5 -0.00036 0.00029 0.00326
Zn6 -0.02461 -0.04230 -0.08138

Zn6 moved by -0.00149 -0.00334 -0.01455
Cl1 0.00019 0.00149 0.00074
Cl2 0.00011 0.00136 -0.00010
Cl3 -0.00897 -0.00543 -0.03309
Cl4 0.00001 0.00218 0.00179
Cl5 0.00098 0.00282 -0.00290
Cl6 0.00003 0.00149 0.00008
Cl7 -0.00059 -0.00374 -0.00342
Cl8 0.00011 0.00038 0.00024
Cl9 -0.00001 -0.00065 0.00212
Cl10 0.00052 -0.00167 -0.00913
Cl11 0.00004 0.00099 0.00013
Cl12 0.00013 0.00010 -0.00036
Cl13 -0.00020 -0.00072 0.00184
Cl14 0.00014 0.00137 -0.00139
Cl15 0.00020 -0.00013 0.00169
Cl16 0.00003 -0.00095 0.00183
Cl17 0.00005 0.00051 -0.00140
Cl18 -0.00030 0.00166 -0.00163
Cl19 0.00029 -0.00073 0.00199
Cl20 -0.00120 -0.00127 -0.00590
Cl21 -0.00022 -0.00037 0.00280
Cl22 0.00014 -0.00072 0.00155
Cl23 -0.00015 0.00077 -0.00029
Cl24 0.00095 -0.00022 -0.01127
Cl25 -0.00015 -0.00031 0.00244
Cl26 0.00044 0.00243 -0.00137
Cl27 0.00137 -0.00002 -0.00017
Cl28 -0.00016 -0.00012 0.00241
Cl29 -0.01431 -0.00569 -0.04413
Cl30 0.00029 0.00302 0.00043
Cl31 0.00022 0.00012 0.00118
Cl32 0.00005 0.00101 -0.00088
Cl33 -0.00024 -0.00016 0.00082
Cl34 -0.00052 -0.00019 0.00049
Cl35 0.00010 0.00069 -0.00084
Cl36 0.00010 0.00055 -0.00078
Mn1 -0.00043 -0.00122 -0.00283
Mn2 0.00023 -0.00079 -0.00244
Mn3 0.00040 0.00080 -0.00115
Mn4 -0.00024 0.00033 -0.00054
Ni1 0.00479 -0.01290 0.00234
Ni2 0.00004 0.00025 -0.00216
Ni3 -0.00079 -0.00003 -0.00017
Ni4 0.00014 0.00031 -0.00045
Cu1 -0.00461 -0.00186 0.00980
Cu2 0.00407 -0.01435 0.00227
Cu3 0.00026 -0.00176 0.00085
Cu4 0.00043 -0.00158 0.00012
Zn1 -0.00743 -0.00286 0.01408
Zn2 0.00036 -0.00188 -0.00002
Zn3 -0.00036 -0.00341 -0.00008
Zn4 -0.00012 0.00037 -0.00196
Zn5 0.00031 -0.00080 -0.00233
Zn6 0.02345 0.04153 0.07915
```

### The modes' shifts

Each relaxed mode's eigenvector was applied to the two cells' dynamical matrices, which gives its frequency in each to first order and keeps the modes paired. The bulk modulus from the two cells is 0.5286/0.02400 = 22.0 GPa. For the highest mode the slope is (305.91 − 303.68)/0.5286 = 4.22 cm⁻¹ per GPa, and its Grüneisen parameter, the modulus times the slope over the frequency, is 22.0 × 4.22/304.8 = 0.30. An error bar is half the difference between the slopes from squeezing and from stretching, so it holds both the noise and the curvature.

| cm⁻¹ | Symmetry | Squeezed | Stretched | Slope (cm⁻¹ per GPa) | Grüneisen parameter | Kinetic energy and motion |
| --- | --- | --- | --- | --- | --- | --- |
| 35.81 | A | 36.99 | 34.73 | 4.26 ± 0.03 | 2.62 | Cl 49%, Zn 27% |
| 36.22 | A | 37.39 | 35.15 | 4.25 ± 0.03 | 2.58 | Cl 51%, Cu 18% |
| 43.29 | A | 46.36 | 40.41 | 11.25 ± 0.07 | 5.72 | Cl 51%, Zn 28%, Ni 15% |
| 44.46 | A | 47.44 | 41.63 | 10.99 ± 0.10 | 5.45 | Cl 51%, Cu 20% |
| 49.68 | A | 52.03 | 47.53 | 8.52 ± 0.07 | 3.78 | Cl 47%, Zn 23% |
| 50.24 | A | 52.69 | 47.90 | 9.07 ± 0.13 | 3.97 | Cl 49%, Mn 22%, Zn 22% |
| 53.38 | A | 54.08 | 52.67 | 2.67 ± 0.14 | 1.10 | Cl 37%, Zn 36%, Mn 16% |
| 56.78 | A | 57.78 | 55.86 | 3.63 ± 0.02 | 1.41 | Cl 48%, Zn 31% |
| 57.02 | A | 58.25 | 55.88 | 4.47 ± 0.03 | 1.73 | Cl 47%, Zn 20% |
| 57.86 | A | 58.94 | 56.84 | 3.98 ± 0.03 | 1.51 | Zn 41%, Cl 35% |
| 60.77 | A | 61.78 | 59.82 | 3.70 ± 0.02 | 1.34 | Cl 42%, Zn 20%, Cu 19% |
| 61.64 | A | 62.45 | 60.85 | 3.02 ± 0.06 | 1.08 | Zn 36%, Cl 35%, Mn 17% |
| 63.66 | A | 64.47 | 62.89 | 2.99 ± 0.03 | 1.03 | Zn 47%, Cl 29% |
| 67.68 | A | 68.13 | 67.26 | 1.63 ± 0.01 | 0.53 | Zn 65%, Cl 17% |
| 68.80 | A | 69.43 | 68.22 | 2.29 ± 0.01 | 0.73 | Zn 56%, Cl 19%, Cu 17% |
| 71.09 | A | 71.11 | 71.11 | 0.00 ± 0.07 | 0.00 | Mn 62%, Cl 25% |
| 72.99 | A | 73.59 | 72.46 | 2.13 ± 0.05 | 0.64 | Mn 36%, Cl 27%, Cu 22% |
| 73.68 | A | 74.45 | 72.95 | 2.85 ± 0.05 | 0.85 | Cu 37%, Cl 27%, Zn 20% |
| 80.76 | A | 81.46 | 80.07 | 2.64 ± 0.10 | 0.72 | Cu 65%, Cl 17% |
| 82.79 | A | 83.38 | 82.23 | 2.16 ± 0.03 | 0.58 | Cu 35%, Zn 24%, Cl 24% |
| 87.77 | A | 88.27 | 87.19 | 2.04 ± 0.21 | 0.51 | Cu 30%, Cl 28%, Zn 22% |
| 90.53 | A | 91.04 | 90.01 | 1.94 ± 0.10 | 0.47 | Cl 33%, Zn 24%, Cu 21% |
| 93.48 | A | 93.96 | 93.02 | 1.78 ± 0.02 | 0.42 | Cl 36%, Zn 31%, Cu 25% |
| 95.14 | A | 95.83 | 94.50 | 2.52 ± 0.01 | 0.58 | Ni 39%, Zn 27%, Cl 26% |
| 96.71 | A | 97.39 | 96.06 | 2.53 ± 0.03 | 0.58 | Cl 47%, Zn 21% |
| 98.32 | A | 98.86 | 97.83 | 1.96 ± 0.04 | 0.44 | Ni 41%, Cl 31%, Mn 22% |
| 100.74 | A | 101.50 | 100.00 | 2.84 ± 0.05 | 0.62 | Cl 45%, Zn 32% |
| 101.91 | A | 103.28 | 100.50 | 5.25 ± 0.29 | 1.13 | Cl 47%, Cu 26%, Zn 22% |
| 103.22 | A | 103.93 | 102.51 | 2.68 ± 0.13 | 0.57 | Ni 38%, Cl 31%, Cu 21% |
| 105.75 | A | 106.00 | 105.51 | 0.93 ± 0.04 | 0.19 | Cl 29%, Zn 29%, Mn 26% |
| 108.46 | A | 109.66 | 107.26 | 4.53 ± 0.18 | 0.92 | Cu 58%, Cl 26% |
| 109.53 | A | 109.89 | 109.18 | 1.35 ± 0.04 | 0.27 | Zn 47%, Cl 25%, Mn 15% |
| 111.63 | A | 112.72 | 110.58 | 4.05 ± 0.09 | 0.80 | Cl 46%, Cu 32%; stretches Cu–Cl |
| 114.66 | A | 115.37 | 113.93 | 2.73 ± 0.16 | 0.52 | Cl 33%, Zn 28%, Cu 17% |
| 115.40 | A | 116.18 | 114.62 | 2.95 ± 0.11 | 0.56 | Cl 33%, Cu 30%, Zn 21% |
| 119.36 | A | 120.40 | 118.27 | 4.02 ± 0.26 | 0.74 | Cl 50%, Zn 20%, Cu 15% |
| 121.36 | A | 122.57 | 120.16 | 4.56 ± 0.15 | 0.83 | Cl 89%; stretches Cu–Cl |
| 122.43 | A | 123.39 | 121.44 | 3.68 ± 0.20 | 0.66 | Cl 50%, Zn 23%, Cu 19% |
| 124.50 | A | 125.65 | 123.37 | 4.32 ± 0.12 | 0.76 | Cl 43%, Zn 32%, Mn 16% |
| 125.26 | A | 126.37 | 124.18 | 4.14 ± 0.10 | 0.73 | Cl 37%, Zn 37% |
| 126.94 | A | 127.83 | 126.00 | 3.47 ± 0.22 | 0.60 | Cl 48%, Zn 38% |
| 127.53 | A | 128.81 | 126.22 | 4.89 ± 0.23 | 0.84 | Cl 51%, Zn 31% |
| 129.07 | A | 130.41 | 127.80 | 4.94 ± 0.07 | 0.84 | Cl 50%, Zn 24%, Mn 22% |
| 129.60 | A | 131.16 | 128.01 | 5.94 ± 0.29 | 1.01 | Cl 56%, Zn 35% |
| 130.95 | A | 132.24 | 129.55 | 5.08 ± 0.41 | 0.85 | Cl 68%, Zn 26% |
| 131.98 | A | 133.32 | 130.68 | 5.01 ± 0.12 | 0.84 | Cl 73% |
| 134.25 | A | 135.27 | 133.24 | 3.85 ± 0.12 | 0.63 | Cl 65%, Ni 17% |
| 135.51 | A | 136.43 | 134.60 | 3.47 ± 0.12 | 0.56 | Cl 56%, Mn 38% |
| 138.06 | A | 139.45 | 136.65 | 5.30 ± 0.21 | 0.85 | Cl 74% |
| 138.50 | A | 139.81 | 137.17 | 4.99 ± 0.22 | 0.79 | Cl 76% |
| 139.90 | A | 141.05 | 138.75 | 4.35 ± 0.20 | 0.68 | Cl 71% |
| 140.49 | A | 141.74 | 139.24 | 4.74 ± 0.19 | 0.74 | Cl 69% |
| 141.43 | A | 142.53 | 140.35 | 4.11 ± 0.11 | 0.64 | Cl 59%, Ni 19% |
| 143.72 | A | 144.77 | 142.68 | 3.96 ± 0.13 | 0.61 | Cl 77% |
| 143.77 | A | 144.89 | 142.64 | 4.27 ± 0.18 | 0.65 | Cl 73% |
| 144.57 | A | 145.84 | 143.29 | 4.82 ± 0.23 | 0.73 | Cl 83% |
| 145.26 | A | 146.46 | 144.01 | 4.64 ± 0.27 | 0.70 | Cl 80% |
| 147.39 | A | 148.90 | 145.90 | 5.68 ± 0.16 | 0.85 | Cl 83% |
| 149.00 | A | 150.43 | 147.52 | 5.49 ± 0.29 | 0.81 | Cl 70%, Ni 19% |
| 150.86 | A | 152.18 | 149.53 | 5.01 ± 0.19 | 0.73 | Cl 77% |
| 151.32 | A | 152.74 | 149.92 | 5.34 ± 0.16 | 0.78 | Cl 82% |
| 154.04 | A | 155.28 | 152.79 | 4.72 ± 0.22 | 0.68 | Cl 85% |
| 154.26 | A | 156.03 | 152.47 | 6.74 ± 0.32 | 0.96 | Cl 71%, Ni 16% |
| 156.31 | A | 157.48 | 155.09 | 4.52 ± 0.28 | 0.64 | Cl 71%, Mn 17% |
| 156.71 | A | 158.07 | 155.35 | 5.16 ± 0.20 | 0.72 | Cl 84% |
| 157.83 | A | 159.17 | 156.48 | 5.09 ± 0.24 | 0.71 | Cl 72%, Mn 16% |
| 159.20 | A | 160.51 | 157.86 | 5.00 ± 0.23 | 0.69 | Cl 84% |
| 160.65 | A | 162.10 | 159.14 | 5.59 ± 0.34 | 0.77 | Cl 85% |
| 162.79 | A | 164.39 | 161.20 | 6.04 ± 0.22 | 0.82 | Cl 66%, Ni 17% |
| 162.92 | A | 164.04 | 161.81 | 4.22 ± 0.14 | 0.57 | Cl 70%, Cu 16% |
| 163.70 | A | 165.17 | 162.20 | 5.62 ± 0.27 | 0.76 | Cl 87% |
| 165.97 | A | 167.53 | 164.39 | 5.95 ± 0.26 | 0.79 | Cl 76% |
| 166.72 | A | 167.87 | 165.61 | 4.27 ± 0.08 | 0.56 | Cl 74%, Cu 17% |
| 169.27 | A | 171.03 | 167.50 | 6.68 ± 0.25 | 0.87 | Cl 83% |
| 172.13 | A | 173.71 | 170.56 | 5.96 ± 0.21 | 0.76 | Cl 88% |
| 172.81 | A | 174.51 | 171.13 | 6.41 ± 0.21 | 0.82 | Cl 87% |
| 174.11 | A | 175.96 | 172.31 | 6.90 ± 0.17 | 0.87 | Cl 89% |
| 174.27 | A | 175.73 | 172.83 | 5.48 ± 0.18 | 0.69 | Cl 83% |
| 174.86 | A | 176.25 | 173.50 | 5.20 ± 0.15 | 0.66 | Cl 82% |
| 175.55 | A | 177.28 | 173.86 | 6.48 ± 0.18 | 0.81 | Cl 87% |
| 177.07 | A | 178.39 | 175.69 | 5.10 ± 0.30 | 0.63 | Cl 89% |
| 178.39 | A | 180.14 | 176.70 | 6.51 ± 0.13 | 0.80 | Cl 89% |
| 179.23 | A | 180.83 | 177.66 | 6.00 ± 0.19 | 0.74 | Cl 86% |
| 179.73 | A | 181.24 | 178.25 | 5.66 ± 0.15 | 0.69 | Cl 84% |
| 180.63 | A | 182.09 | 179.15 | 5.56 ± 0.25 | 0.68 | Cl 86% |
| 183.01 | A | 184.33 | 181.70 | 4.97 ± 0.16 | 0.60 | Cl 83% |
| 184.67 | A | 186.19 | 183.17 | 5.72 ± 0.18 | 0.68 | Cl 89% |
| 185.59 | A | 187.34 | 183.82 | 6.66 ± 0.30 | 0.79 | Cl 84% |
| 186.83 | A | 188.54 | 185.18 | 6.35 ± 0.14 | 0.75 | Cl 89% |
| 189.11 | A | 190.37 | 187.79 | 4.88 ± 0.30 | 0.57 | Cl 85% |
| 189.73 | A | 191.16 | 188.27 | 5.46 ± 0.27 | 0.63 | Cl 81% |
| 192.93 | A | 194.26 | 191.56 | 5.11 ± 0.25 | 0.58 | Cl 76% |
| 193.38 | A | 194.88 | 191.89 | 5.66 ± 0.20 | 0.64 | Cl 69% |
| 195.65 | A | 197.72 | 193.56 | 7.86 ± 0.32 | 0.89 | Cl 81% |
| 198.51 | A | 200.15 | 196.87 | 6.21 ± 0.24 | 0.69 | Cl 69% |
| 199.02 | A | 200.63 | 197.39 | 6.14 ± 0.25 | 0.68 | Cl 67%, Ni 16% |
| 200.30 | A | 202.27 | 198.36 | 7.41 ± 0.23 | 0.81 | Cl 79% |
| 203.56 | A | 205.69 | 201.38 | 8.16 ± 0.41 | 0.88 | Cl 73%, Mn 19% |
| 208.01 | A | 209.91 | 206.11 | 7.19 ± 0.26 | 0.76 | Cl 80% |
| 209.35 | A | 210.41 | 208.30 | 3.99 ± 0.13 | 0.42 | Cl 65%, Zn 20% |
| 212.31 | A | 213.91 | 210.73 | 6.02 ± 0.19 | 0.62 | Cl 80% |
| 212.95 | A | 214.48 | 211.43 | 5.77 ± 0.22 | 0.60 | Cl 78% |
| 214.13 | A | 215.84 | 212.42 | 6.47 ± 0.24 | 0.67 | Cl 84% |
| 217.87 | A | 219.28 | 216.45 | 5.35 ± 0.21 | 0.54 | Cl 78% |
| 219.71 | A | 221.36 | 218.08 | 6.21 ± 0.19 | 0.62 | Cl 81% |
| 221.08 | A | 222.68 | 219.50 | 6.02 ± 0.18 | 0.60 | Cl 80% |
| 222.98 | A | 224.90 | 221.10 | 7.18 ± 0.20 | 0.71 | Cl 82%; stretches Ni–Cl |
| 226.37 | A | 227.71 | 225.03 | 5.06 ± 0.18 | 0.49 | Cl 84% |
| 227.26 | A | 228.71 | 225.83 | 5.45 ± 0.17 | 0.53 | Cl 84% |
| 229.86 | A | 231.33 | 228.41 | 5.52 ± 0.19 | 0.53 | Cl 83%; stretches Ni–Cl |
| 230.48 | A | 232.43 | 228.56 | 7.31 ± 0.23 | 0.70 | Cl 75%, Mn 15% |
| 232.27 | A | 233.73 | 230.82 | 5.50 ± 0.18 | 0.52 | Cl 81% |
| 235.15 | A | 236.39 | 233.93 | 4.65 ± 0.14 | 0.44 | Cl 76% |
| 235.96 | A | 237.39 | 234.57 | 5.33 ± 0.13 | 0.50 | Cl 84% |
| 238.79 | A | 240.31 | 237.32 | 5.65 ± 0.13 | 0.52 | Cl 96% |
| 239.77 | A | 241.09 | 238.49 | 4.91 ± 0.11 | 0.45 | Cl 88% |
| 242.03 | A | 243.48 | 240.62 | 5.43 ± 0.13 | 0.49 | Cl 94% |
| 243.40 | A | 244.96 | 241.89 | 5.81 ± 0.15 | 0.53 | Cl 82% |
| 243.61 | A | 245.19 | 242.08 | 5.88 ± 0.15 | 0.53 | Cl 90% |
| 244.12 | A | 245.70 | 242.59 | 5.87 ± 0.14 | 0.53 | Cl 90% |
| 244.65 | A | 246.26 | 243.07 | 6.04 ± 0.16 | 0.54 | Cl 89% |
| 245.49 | A | 247.16 | 243.88 | 6.20 ± 0.13 | 0.56 | Cl 92% |
| 246.84 | A | 248.83 | 244.92 | 7.39 ± 0.17 | 0.66 | Cl 86% |
| 247.76 | A | 249.34 | 246.22 | 5.91 ± 0.14 | 0.53 | Cl 83% |
| 248.43 | A | 250.14 | 246.77 | 6.38 ± 0.16 | 0.57 | Cl 83% |
| 248.64 | A | 250.65 | 246.68 | 7.51 ± 0.16 | 0.67 | Cl 77% |
| 250.09 | A | 251.64 | 248.60 | 5.75 ± 0.13 | 0.51 | Cl 85% |
| 250.34 | A | 252.04 | 248.70 | 6.31 ± 0.13 | 0.55 | Cl 76% |
| 252.65 | A | 254.30 | 251.05 | 6.14 ± 0.13 | 0.54 | Cl 81% |
| 254.19 | A | 255.85 | 252.58 | 6.19 ± 0.15 | 0.54 | Cl 81% |
| 254.68 | A | 256.15 | 253.24 | 5.51 ± 0.13 | 0.48 | Cl 89% |
| 255.23 | A | 256.88 | 253.63 | 6.14 ± 0.14 | 0.53 | Cl 85% |
| 255.68 | A | 257.21 | 254.19 | 5.72 ± 0.14 | 0.49 | Cl 80% |
| 256.34 | A | 258.00 | 254.73 | 6.17 ± 0.15 | 0.53 | Cl 86% |
| 256.99 | A | 258.80 | 255.22 | 6.76 ± 0.17 | 0.58 | Cl 78% |
| 257.57 | A | 259.13 | 256.10 | 5.73 ± 0.05 | 0.49 | Cl 96% |
| 257.67 | A | 259.37 | 256.02 | 6.34 ± 0.15 | 0.54 | Cl 75% |
| 260.16 | A | 261.90 | 258.47 | 6.49 ± 0.14 | 0.55 | Cl 73% |
| 261.57 | A | 263.31 | 259.88 | 6.49 ± 0.14 | 0.55 | Cl 74% |
| 263.02 | A | 264.62 | 261.45 | 6.00 ± 0.14 | 0.50 | Cl 67%, Ni 16%; stretches Ni–Cl |
| 264.60 | A | 266.02 | 263.23 | 5.29 ± 0.09 | 0.44 | Cl 79% |
| 265.90 | A | 267.09 | 264.75 | 4.42 ± 0.09 | 0.37 | Cl 83% |
| 266.26 | A | 267.72 | 264.84 | 5.45 ± 0.11 | 0.45 | Cl 68%, Ni 17% |
| 267.30 | A | 268.72 | 265.94 | 5.26 ± 0.09 | 0.43 | Cl 76%, Ni 15% |
| 269.02 | A | 271.04 | 267.06 | 7.52 ± 0.16 | 0.62 | Cl 59%, Mn 25% |
| 269.52 | A | 271.05 | 268.03 | 5.71 ± 0.12 | 0.47 | Cl 69% |
| 271.30 | A | 272.62 | 270.03 | 4.89 ± 0.09 | 0.40 | Cl 79% |
| 273.84 | A | 275.32 | 272.40 | 5.52 ± 0.13 | 0.44 | Cl 66% |
| 275.67 | A | 277.29 | 274.10 | 6.04 ± 0.13 | 0.48 | Cl 60%, Mn 19% |
| 277.92 | A | 279.37 | 276.53 | 5.38 ± 0.11 | 0.43 | Cl 67%; stretches Cu–Cl |
| 279.29 | A | 280.32 | 278.28 | 3.86 ± 0.11 | 0.30 | Cl 65%, Cu 23%; stretches Cu–Cl |
| 281.17 | A | 282.34 | 280.03 | 4.38 ± 0.11 | 0.34 | Cl 68%, Cu 19%; stretches Cu–Cl |
| 285.78 | A | 286.95 | 284.65 | 4.35 ± 0.09 | 0.34 | Cl 54%, Cu 20%; stretches Cu–Cl |
| 291.20 | A | 292.23 | 290.22 | 3.80 ± 0.06 | 0.29 | Cl 66%, Cu 24%; stretches Cu–Cl |
| 294.79 | A | 295.91 | 293.72 | 4.14 ± 0.08 | 0.31 | Cl 67%, Cu 20%; stretches Cu–Cl |
| 296.02 | A | 297.22 | 294.83 | 4.51 ± 0.14 | 0.34 | Cl 54%, Cu 42%; stretches Cu–Cl |
| 300.86 | A | 301.91 | 299.82 | 3.94 ± 0.11 | 0.29 | Cl 53%, Cu 38%; stretches Cu–Cl |
| 302.71 | A | 303.84 | 301.63 | 4.19 ± 0.07 | 0.30 | Cl 60%, Cu 35%; stretches Cu–Cl |
| 304.77 | A | 305.91 | 303.68 | 4.22 ± 0.07 | 0.30 | Cl 62%, Cu 36%; stretches Cu–Cl |

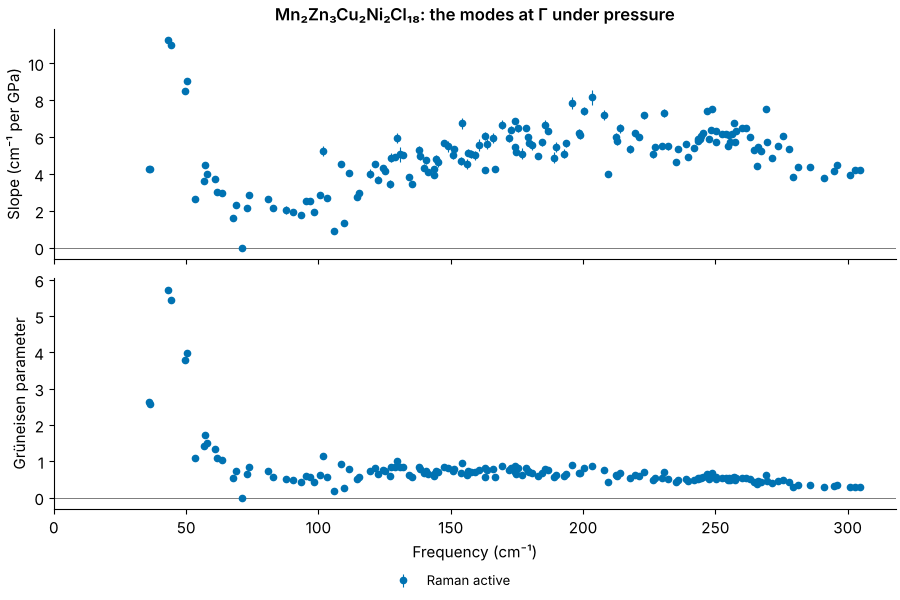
The slope with pressure (top) and the Grüneisen parameter (bottom) of each mode at Γ of ordering S469 (P1). An error bar is half the difference between the slopes from squeezing and from stretching.

The error bars are numerical, and rounded up. They leave out the functional's own error, which is usually the larger, and all effects of temperature.
